# Simulated properties of MgGa2Ge20, polymorph F2

MgGa2Ge20 is treated as an alloy, with no charges. A structure search gave the polymorphs and their orderings their names. “The learned potential” is the interatomic potential of that search. PET-MAD and PET-OMat are open learned potentials, and are named wherever they're used. Our DFT code, like VASP, is a plane-wave DFT code. These logs supplement a report on the compound, whose other calculations supply the inputs that aren't derived here.

F2-1, one ordering of polymorph F2, as partly relaxed in r²SCAN+rVV10 with no U, in fractional coordinates:
Cm; a 6.985, b 4.034, c 72.856, α 90.0, β 91.8, γ 90.0
Mg 2a 0.391 0.500 0.360
Mg 2a 0.393 0.000 0.862
Ga 2a 0.047 0.500 0.328
Ga 2a 0.069 0.500 0.391
Ga 2a 0.052 0.000 0.838
Ga 2a 0.736 0.000 0.892
Ge 2a 0.281 0.500 0.026
Ge 2a 0.310 0.500 0.116
Ge 2a 0.002 0.500 0.194
Ge 2a 0.354 0.500 0.250
Ge 2a 0.218 0.000 0.340
Ge 2a 0.081 0.500 0.424
Ge 2a 0.231 0.000 0.379
Ge 2a 0.036 0.500 0.295
Ge 2a 0.184 0.000 0.239
Ge 2a 0.365 0.500 0.284
Ge 2a 0.430 0.500 0.469
Ge 2a 0.418 0.500 0.435
Ge 2a 0.944 0.500 0.015
Ge 2a 0.321 0.500 0.150
Ge 2a 0.267 0.000 0.480
Ge 2a 0.640 0.500 0.105
Ge 2a 0.629 0.500 0.071
Ge 2a 0.292 0.500 0.060
Ge 2a 0.173 0.000 0.205
Ge 2a 0.991 0.500 0.161
Ge 2a 0.116 0.500 0.525
Ge 2a 0.146 0.500 0.615
Ge 2a 0.338 0.000 0.693
Ge 2a 0.689 0.000 0.749
Ge 2a 0.382 0.000 0.827
Ge 2a 0.747 0.000 0.926
Ge 2a 0.065 0.000 0.879
Ge 2a 0.370 0.000 0.793
Ge 2a 0.019 0.000 0.738
Ge 2a 0.700 0.000 0.783
Ge 2a 0.096 0.000 0.970
Ge 2a 0.084 0.000 0.937
Ge 2a 0.279 0.000 0.514
Ge 2a 0.157 0.500 0.648
Ge 2a 0.433 0.000 0.981
Ge 2a 0.476 0.500 0.604
Ge 2a 0.464 0.500 0.570
Ge 2a 0.127 0.500 0.559
Ge 2a 0.008 0.000 0.704
Ge 2a 0.327 0.000 0.659
Mg has 7 or 12 neighbours at 2.58–3.25 Å (uncounted ones from 3.17); Ga has 4 to 7 neighbours at 2.45–3.17 Å (uncounted ones from 2.98); Ge has 4 to 7 neighbours at 2.44–2.80 Å.

F2-3, an ordering of polymorph F2, as partly relaxed in r²SCAN+rVV10 with no U, in fractional coordinates:
P1; a 4.033, b 4.033, c 72.573, α 88.4, β 88.4, γ 60.0
Mg 0.108 0.105 0.360
Mg 0.607 0.606 0.863
Ga 0.782 0.780 0.339
Ga 0.431 0.428 0.390
Ga 0.950 0.949 0.838
Ga 0.264 0.264 0.892
Ge 0.219 0.227 0.026
Ge 0.188 0.199 0.116
Ge 0.496 0.505 0.194
Ge 0.144 0.150 0.250
Ge 0.420 0.414 0.424
Ge 0.769 0.766 0.378
Ge 0.463 0.466 0.295
Ge 0.814 0.821 0.239
Ge 0.452 0.450 0.329
Ge 0.133 0.137 0.284
Ge 0.072 0.064 0.469
Ge 0.083 0.077 0.435
Ge 0.556 0.563 0.015
Ge 0.177 0.188 0.149
Ge 0.735 0.727 0.480
Ge 0.859 0.869 0.105
Ge 0.870 0.880 0.071
Ge 0.207 0.217 0.060
Ge 0.825 0.834 0.205
Ge 0.506 0.517 0.160
Ge 0.387 0.377 0.525
Ge 0.359 0.344 0.616
Ge 0.667 0.651 0.694
Ge 0.315 0.301 0.749
Ge 0.621 0.619 0.827
Ge 0.254 0.255 0.925
Ge 0.935 0.934 0.879
Ge 0.633 0.621 0.794
Ge 0.986 0.971 0.739
Ge 0.304 0.291 0.783
Ge 0.906 0.909 0.970
Ge 0.917 0.918 0.936
Ge 0.724 0.714 0.514
Ge 0.348 0.332 0.649
Ge 0.568 0.572 0.981
Ge 0.030 0.014 0.604
Ge 0.040 0.027 0.570
Ge 0.377 0.364 0.559
Ge 0.997 0.981 0.705
Ge 0.678 0.662 0.660
Mg has 7 or 9 neighbours at 2.56–3.22 Å (uncounted ones from 3.14); Ga has 4 or 7 neighbours at 2.44–3.14 Å (uncounted ones from 3.21); Ge has 4 to 7 neighbours at 2.43–2.81 Å.

A calculation below may use another cell or other axes, or relax the structure again.

## Charges and bonding of MgGa2Ge20 in polymorph F2

Values are for ordering F2-1 (Cm) alone. It stands for 69% of this polymorph's weight at 300 K, which includes any orderings that have no DFT of their own.

Bader's analysis divides space at the surfaces across which the electron density has no gradient, so that each nucleus has a basin. The basins were found in the density of all electrons, rebuilt from the projector-augmented waves, with the weights of Yu and Trinkle in critic2. The smooth valence density was then added up in them, since a grid can't resolve the cusps at the nuclei.

The cell has 46 atoms, and these vectors in Å, which fix the axes x, y and z and all fractional coordinates: a₁ = (3.4926, -2.0168, 0.0000); a₂ = (3.4926, 2.0168, 0.0000); a₃ = (1.1613, 2.0168, 72.8183). The density is that of r²SCAN+rVV10 in VASP at 600 eV, on a 7×7×1 mesh of k-points, and is tabulated on a grid of 72×72×1250 points.

```
       N       E                     dE             d eps       ncg     rms          rms(c)
DAV:   1    -0.590125699218E+03   -0.59013E+03   -0.24569E-03 22005   0.173E-01    0.149E-01
DAV:   2    -0.590125670692E+03    0.28526E-04   -0.19008E-04 19320   0.106E-01    0.113E-01
DAV:   3    -0.590125591115E+03    0.79577E-04   -0.56652E-05 14100   0.258E-01    0.982E-02
DAV:   4    -0.590125574861E+03    0.16253E-04   -0.21415E-05 14130   0.150E-01    0.875E-02
DAV:   5    -0.590125544132E+03    0.30729E-04   -0.32217E-05 14040   0.161E-01    0.472E-02
DAV:   6    -0.590125524172E+03    0.19960E-04   -0.31494E-05 14445   0.137E-01    0.912E-03
DAV:   7    -0.590125527352E+03   -0.31797E-05   -0.35480E-05 17010   0.219E-02
   1 F= -.59012553E+03 E0= -.59011919E+03  d E =-.126662E-01
```

This is critic2's table, with the atoms in order of atomic number. Volumes are in bohr³, each of 0.14818 Å³. The last column has the valence electrons in each basin, and the columns cp, ncp and mult, which label the sites, aren't used. Nor are Pop and Lap, the sums of the whole density and its Laplacian, which the cusps spoil.

```
* Integrated atomic properties
# Integrable properties 1 to 4
# Id   cp   ncp   Name  Z   mult     Volume            Pop             Lap          electrons
  1    1    1      Mg   12  --   4.27685020E+01  1.03091723E+01 -7.80669228E-02  4.34791712E-01
  2    2    2      Mg   12  --   4.29789108E+01  1.03925507E+01  9.48722897E-02  4.42523909E-01
  3    3    3      Ga   31  --   1.27598107E+02  2.96910409E+01 -9.53034019E-02  1.26942228E+01
  4    4    4      Ga   31  --   1.27537519E+02  3.00666830E+01 -1.69413227E-01  1.26940280E+01
  5    5    5      Ga   31  --   1.42163775E+02  3.04478868E+01  1.11072835E-02  1.29887311E+01
  6    6    6      Ga   31  --   1.30408513E+02  3.12563622E+01 -3.53481900E-01  1.26722045E+01
  7    7    7      Ge   32  --   1.54587291E+02  3.07606194E+01 -1.79129692E-01  1.39970343E+01
  8    8    8      Ge   32  --   1.53777311E+02  3.25215059E+01 -6.87138717E-03  1.39994736E+01
  9    9    9      Ge   32  --   1.54784215E+02  3.23737897E+01  2.78766923E-01  1.39998586E+01
  10   10   10     Ge   32  --   1.54789470E+02  3.07420098E+01 -1.44262893E-01  1.39991120E+01
  11   11   11     Ge   32  --   1.78027361E+02  3.20512791E+01  7.69973224E-02  1.50279926E+01
  12   12   12     Ge   32  --   1.60154791E+02  3.11394818E+01  1.24958631E-01  1.40683640E+01
  13   13   13     Ge   32  --   1.78002836E+02  3.18775045E+01  8.39854738E-03  1.50271483E+01
  14   14   14     Ge   32  --   1.60155074E+02  3.08722384E+01  7.17393146E-02  1.40686770E+01
  15   15   15     Ge   32  --   1.54811406E+02  3.19623146E+01  2.44864586E-01  1.40000458E+01
  16   16   16     Ge   32  --   1.54831051E+02  3.13233819E+01  1.33647041E-01  1.39926160E+01
  17   17   17     Ge   32  --   1.54721641E+02  3.12773589E+01 -1.91540257E-01  1.39988260E+01
  18   18   18     Ge   32  --   1.54837069E+02  3.14955832E+01  1.68760830E-01  1.39930613E+01
  19   19   19     Ge   32  --   1.54685488E+02  3.49653960E+01  3.73128325E-01  1.39994351E+01
  20   20   20     Ge   32  --   1.54635430E+02  3.18261909E+01  1.50012235E-01  1.39973247E+01
  21   21   21     Ge   32  --   1.54742905E+02  3.17049496E+01  3.38941381E-01  1.40000572E+01
  22   22   22     Ge   32  --   1.57164544E+02  3.16803083E+01  1.92957191E-01  1.40039096E+01
  23   23   23     Ge   32  --   1.57175072E+02  3.07940641E+01 -2.05732948E-01  1.40039025E+01
  24   24   24     Ge   32  --   1.53791181E+02  3.14216855E+01 -1.50416820E-02  1.39998264E+01
  25   25   25     Ge   32  --   1.54810281E+02  3.09396514E+01 -2.46312514E-01  1.40001438E+01
  26   26   26     Ge   32  --   1.54721316E+02  3.15803446E+01 -2.64500054E-01  1.39994314E+01
  27   27   27     Ge   32  --   1.54590648E+02  3.16201010E+01  3.77920576E-01  1.39972914E+01
  28   28   28     Ge   32  --   1.53757965E+02  3.08733500E+01 -8.04833086E-02  1.39995155E+01
  29   29   29     Ge   32  --   1.54755316E+02  3.09464556E+01 -1.46161811E-01  1.39999888E+01
  30   30   30     Ge   32  --   1.54994957E+02  3.13401292E+01  2.58773694E-02  1.40033479E+01
  31   31   31     Ge   32  --   1.68133420E+02  3.13831212E+01  8.58579605E-02  1.45514330E+01
  32   32   32     Ge   32  --   1.62485424E+02  3.64508724E+01  2.68625150E-01  1.40747924E+01
  33   33   33     Ge   32  --   1.94110464E+02  3.23167866E+01  1.10205678E-01  1.53345992E+01
  34   34   34     Ge   32  --   1.52231587E+02  3.12009751E+01 -2.80565359E-01  1.39513092E+01
  35   35   35     Ge   32  --   1.54753862E+02  3.10955766E+01 -8.22117312E-02  1.39991354E+01
  36   36   36     Ge   32  --   1.54209947E+02  3.14852936E+01  1.35893691E-02  1.39947895E+01
  37   37   37     Ge   32  --   1.54577965E+02  4.05383306E+01  4.93064288E-01  1.39967060E+01
  38   38   38     Ge   32  --   1.53889532E+02  3.17941858E+01 -3.51994951E-01  1.39916294E+01
  39   39   39     Ge   32  --   1.54680974E+02  3.22294071E+01 -3.44771765E-01  1.39994588E+01
  40   40   40     Ge   32  --   1.54598119E+02  3.09271831E+01 -1.59749369E-01  1.39969456E+01
  41   41   41     Ge   32  --   1.54718306E+02  3.10724194E+01 -3.75126568E-01  1.39997880E+01
  42   42   42     Ge   32  --   1.57156165E+02  3.10830486E+01 -1.45035410E-01  1.40038639E+01
  43   43   43     Ge   32  --   1.57127527E+02  3.14364371E+01  1.48219830E-01  1.40039174E+01
  44   44   44     Ge   32  --   1.53705250E+02  3.50675490E+01 -1.02810772E-01  1.39994026E+01
  45   45   45     Ge   32  --   1.54771972E+02  3.15343455E+01  8.24419082E-02  1.39998451E+01
  46   46   46     Ge   32  --   1.54702134E+02  3.13758163E+01  1.43613893E-01  1.39994995E+01
------------------------------------------------------------------------------------------------
  Sum                            6.92261259E+03  1.42124474E+03  7.27798377E-12  6.16000001E+02
```

critic2 took 16.1 s, reading the grids included, with 16 threads (AMD EPYC).

The basins hold 616.000 of the cell's 616 valence electrons, and fill 1025.83 of its 1025.83 Å³. An atom's charge is the valence count that the calculation gives it, less the electrons N in its basin. Its radius is that of a sphere of the basin's volume.

| Site | Atoms | Fractional position | Valence | N | Charge (e) | Volume (Å³) | Radius (Å) |
| --- | --- | --- | --- | --- | --- | --- | --- |
| Mg1 | 1 | 0.891 0.532 0.360 | 2 | 0.435 | +1.565 | 6.34 | 1.15 |
| Mg2 | 1 | 0.393 0.531 0.862 | 2 | 0.443 | +1.558 | 6.37 | 1.15 |
| Ga1 | 1 | 0.547 0.219 0.328 | 13 | 12.694 | +0.306 | 18.91 | 1.65 |
| Ga2 | 1 | 0.569 0.178 0.391 | 13 | 12.694 | +0.306 | 18.90 | 1.65 |
| Ga3 | 1 | 0.052 0.214 0.838 | 13 | 12.989 | +0.011 | 21.07 | 1.71 |
| Ga4 | 1 | 0.736 0.845 0.892 | 13 | 12.672 | +0.328 | 19.32 | 1.66 |
| Ge1 | 1 | 0.781 0.755 0.026 | 14 | 13.997 | +0.003 | 22.91 | 1.76 |
| Ge2 | 1 | 0.810 0.694 0.116 | 14 | 13.999 | +0.001 | 22.79 | 1.76 |
| Ge3 | 1 | 0.502 0.308 0.194 | 14 | 14.000 | 0.000 | 22.94 | 1.76 |
| Ge4 | 1 | 0.854 0.604 0.250 | 14 | 13.999 | +0.001 | 22.94 | 1.76 |
| Ge5 | 1 | 0.218 0.878 0.340 | 14 | 15.028 | -1.028 | 26.38 | 1.85 |
| Ge6 | 1 | 0.581 0.156 0.424 | 14 | 14.068 | -0.068 | 23.73 | 1.78 |
| Ge7 | 1 | 0.231 0.852 0.379 | 14 | 15.027 | -1.027 | 26.38 | 1.85 |
| Ge8 | 1 | 0.536 0.241 0.295 | 14 | 14.069 | -0.069 | 23.73 | 1.78 |
| Ge9 | 1 | 0.184 0.945 0.239 | 14 | 14.000 | 0.000 | 22.94 | 1.76 |
| Ge10 | 1 | 0.865 0.582 0.284 | 14 | 13.993 | +0.007 | 22.94 | 1.76 |
| Ge11 | 1 | 0.930 0.461 0.469 | 14 | 13.999 | +0.001 | 22.93 | 1.76 |
| Ge12 | 1 | 0.918 0.482 0.435 | 14 | 13.993 | +0.007 | 22.94 | 1.76 |
| Ge13 | 1 | 0.444 0.429 0.015 | 14 | 13.999 | +0.001 | 22.92 | 1.76 |
| Ge14 | 1 | 0.821 0.671 0.150 | 14 | 13.997 | +0.003 | 22.91 | 1.76 |
| Ge15 | 1 | 0.267 0.787 0.480 | 14 | 14.000 | 0.000 | 22.93 | 1.76 |
| Ge16 | 1 | 0.140 0.035 0.105 | 14 | 14.004 | -0.004 | 23.29 | 1.77 |
| Ge17 | 1 | 0.129 0.058 0.071 | 14 | 14.004 | -0.004 | 23.29 | 1.77 |
| Ge18 | 1 | 0.792 0.732 0.060 | 14 | 14.000 | 0.000 | 22.79 | 1.76 |
| Ge19 | 1 | 0.173 0.967 0.205 | 14 | 14.000 | 0.000 | 22.94 | 1.76 |
| Ge20 | 1 | 0.491 0.331 0.161 | 14 | 13.999 | +0.001 | 22.93 | 1.76 |
| Ge21 | 1 | 0.616 0.091 0.525 | 14 | 13.997 | +0.003 | 22.91 | 1.76 |
| Ge22 | 1 | 0.646 0.031 0.615 | 14 | 13.999 | +0.001 | 22.78 | 1.76 |
| Ge23 | 1 | 0.338 0.645 0.693 | 14 | 14.000 | 0.000 | 22.93 | 1.76 |
| Ge24 | 1 | 0.689 0.941 0.749 | 14 | 14.003 | -0.003 | 22.97 | 1.76 |
| Ge25 | 1 | 0.382 0.555 0.827 | 14 | 14.551 | -0.551 | 24.91 | 1.81 |
| Ge26 | 1 | 0.747 0.821 0.926 | 14 | 14.075 | -0.075 | 24.08 | 1.79 |
| Ge27 | 1 | 0.065 0.187 0.879 | 14 | 15.335 | -1.335 | 28.76 | 1.90 |
| Ge28 | 1 | 0.370 0.577 0.793 | 14 | 13.951 | +0.049 | 22.56 | 1.75 |
| Ge29 | 1 | 0.019 0.281 0.738 | 14 | 13.999 | +0.001 | 22.93 | 1.76 |
| Ge30 | 1 | 0.700 0.918 0.783 | 14 | 13.995 | +0.005 | 22.85 | 1.76 |
| Ge31 | 1 | 0.096 0.125 0.970 | 14 | 13.997 | +0.003 | 22.91 | 1.76 |
| Ge32 | 1 | 0.084 0.147 0.937 | 14 | 13.992 | +0.008 | 22.80 | 1.76 |
| Ge33 | 1 | 0.279 0.765 0.514 | 14 | 13.999 | +0.001 | 22.92 | 1.76 |
| Ge34 | 1 | 0.657 0.009 0.648 | 14 | 13.997 | +0.003 | 22.91 | 1.76 |
| Ge35 | 1 | 0.433 0.451 0.981 | 14 | 14.000 | 0.000 | 22.93 | 1.76 |
| Ge36 | 1 | 0.976 0.372 0.604 | 14 | 14.004 | -0.004 | 23.29 | 1.77 |
| Ge37 | 1 | 0.964 0.395 0.570 | 14 | 14.004 | -0.004 | 23.28 | 1.77 |
| Ge38 | 1 | 0.627 0.069 0.559 | 14 | 13.999 | +0.001 | 22.78 | 1.76 |
| Ge39 | 1 | 0.008 0.304 0.704 | 14 | 14.000 | 0.000 | 22.93 | 1.76 |
| Ge40 | 1 | 0.327 0.668 0.659 | 14 | 13.999 | +0.001 | 22.92 | 1.76 |

For an error bar the charges were found again in r²SCAN with lighter settings: 500 eV, a 7×7×1 mesh, a grid of 60×60×1000 points and no rVV10.

```
* Integrated atomic properties
# Integrable properties 1 to 4
# Id   cp   ncp   Name  Z   mult     Volume            Pop             Lap          electrons
  1    1    1      Mg   12  --   4.29479219E+01  1.02295503E+01 -8.87768582E-02  4.36257462E-01
  2    2    2      Mg   12  --   4.30524719E+01  1.02817984E+01 -3.94017411E-01  4.43071404E-01
  3    3    3      Ga   31  --   1.27421556E+02  2.95984423E+01 -2.53841515E-01  1.26930956E+01
  4    4    4      Ga   31  --   1.27407319E+02  3.00370717E+01  4.24562879E-02  1.26941673E+01
  5    5    5      Ga   31  --   1.42352109E+02  3.36069655E+01 -1.94221058E-01  1.29893734E+01
  6    6    6      Ga   31  --   1.30193842E+02  3.07633383E+01 -8.21316223E-02  1.26696876E+01
  7    7    7      Ge   32  --   1.54579366E+02  3.42968734E+01 -1.84285147E-01  1.39966394E+01
  8    8    8      Ge   32  --   1.53729126E+02  3.09706535E+01 -3.18923279E-01  1.39992480E+01
  9    9    9      Ge   32  --   1.54782867E+02  3.08332913E+01 -1.00983300E-01  1.39998337E+01
  10   10   10     Ge   32  --   1.54799211E+02  3.13888042E+01 -1.87761814E-01  1.39993232E+01
  11   11   11     Ge   32  --   1.78107942E+02  3.17869500E+01 -6.38254050E-01  1.50272812E+01
  12   12   12     Ge   32  --   1.60086193E+02  3.07833952E+01 -5.22058250E-02  1.40677286E+01
  13   13   13     Ge   32  --   1.78052444E+02  3.68311791E+01  7.23509050E-01  1.50268497E+01
  14   14   14     Ge   32  --   1.60127745E+02  3.10193161E+01  1.04513770E-01  1.40691186E+01
  15   15   15     Ge   32  --   1.54802960E+02  3.38854834E+01 -2.75059342E-01  1.39998472E+01
  16   16   16     Ge   32  --   1.54870493E+02  3.26540294E+01  2.57017507E-01  1.39927638E+01
  17   17   17     Ge   32  --   1.54712464E+02  3.09022874E+01 -1.79467295E-01  1.39985804E+01
  18   18   18     Ge   32  --   1.54889265E+02  3.09439784E+01  1.35251916E-01  1.39935759E+01
  19   19   19     Ge   32  --   1.54690292E+02  3.10176166E+01 -2.21709256E-01  1.39996991E+01
  20   20   20     Ge   32  --   1.54650901E+02  3.04769474E+01  1.71307619E-01  1.39977136E+01
  21   21   21     Ge   32  --   1.54753923E+02  3.33221948E+01  1.00562635E-01  1.40003880E+01
  22   22   22     Ge   32  --   1.57240103E+02  3.09578641E+01  2.56676888E-01  1.40041880E+01
  23   23   23     Ge   32  --   1.57192042E+02  3.12571836E+01 -2.38730102E-01  1.40035353E+01
  24   24   24     Ge   32  --   1.53738372E+02  3.07638682E+01  3.41692290E-01  1.40001590E+01
  25   25   25     Ge   32  --   1.54820295E+02  3.08582739E+01  3.48615541E-01  1.40003991E+01
  26   26   26     Ge   32  --   1.54720195E+02  3.05516619E+01  8.47468172E-02  1.39994255E+01
  27   27   27     Ge   32  --   1.54596519E+02  3.15475836E+01 -2.39126306E-01  1.39975019E+01
  28   28   28     Ge   32  --   1.53702436E+02  3.10193245E+01 -1.76440241E-01  1.39995656E+01
  29   29   29     Ge   32  --   1.54762938E+02  3.38527305E+01 -2.64515923E-01  1.40000965E+01
  30   30   30     Ge   32  --   1.54969572E+02  3.08967912E+01 -2.53784870E-01  1.40027436E+01
  31   31   31     Ge   32  --   1.67891843E+02  3.47471920E+01  3.65098340E-01  1.45510701E+01
  32   32   32     Ge   32  --   1.62566599E+02  3.08977182E+01  5.99304126E-02  1.40758309E+01
  33   33   33     Ge   32  --   1.94195684E+02  3.31839089E+01  1.58303584E-01  1.53352125E+01
  34   34   34     Ge   32  --   1.52269549E+02  3.05733940E+01  3.41060035E-02  1.39511478E+01
  35   35   35     Ge   32  --   1.54768836E+02  3.37356983E+01  2.91882767E-01  1.39996644E+01
  36   36   36     Ge   32  --   1.54214288E+02  3.09512640E+01  1.79263328E-01  1.39951419E+01
  37   37   37     Ge   32  --   1.54592789E+02  3.05953231E+01  2.63338461E-01  1.39969556E+01
  38   38   38     Ge   32  --   1.53877162E+02  3.20088191E+01 -2.69951949E-01  1.39916838E+01
  39   39   39     Ge   32  --   1.54673126E+02  3.18013821E+01 -6.44131134E-03  1.39992248E+01
  40   40   40     Ge   32  --   1.54603202E+02  3.06508600E+01  8.51215620E-02  1.39968309E+01
  41   41   41     Ge   32  --   1.54715025E+02  3.13966875E+01  2.34740830E-01  1.39996026E+01
  42   42   42     Ge   32  --   1.57184658E+02  3.05739876E+01  2.09435318E-01  1.40035355E+01
  43   43   43     Ge   32  --   1.57187581E+02  3.06436975E+01 -2.05468778E-01  1.40041703E+01
  44   44   44     Ge   32  --   1.53657307E+02  3.06179126E+01  3.22262138E-01  1.39992289E+01
  45   45   45     Ge   32  --   1.54759719E+02  3.13340239E+01 -2.94690675E-01  1.39993996E+01
  46   46   46     Ge   32  --   1.54702342E+02  3.07458119E+01  3.50954862E-01  1.39994503E+01
------------------------------------------------------------------------------------------------
  Sum                            6.92261259E+03  1.41179313E+03  5.18973753E-12  6.16000008E+02
```

critic2 took 7.9 s, reading the grids included, with 16 threads (AMD EPYC).

The error bar is the size of the change in each element's mean. It covers the settings, but neither the functional nor the choice of how to divide space. The runs have the same k-points, so it doesn't cover those either.

| Element | First run (e) | Lighter settings (e) | ± |
| --- | --- | --- | --- |
| Mg | +1.561 | +1.560 | 0.001 |
| Ga | +0.238 | +0.238 | 0.001 |
| Ge | -0.102 | -0.102 | 0.000 |

Hirshfeld's rule divides space otherwise. It shares the density at each point among the atoms in proportion to their free, neutral densities, and usually gives smaller charges. Here it was applied to the smooth valence density of the first run.

```
* Integrated atomic properties
# Integrable properties 1 to 4
# Id   cp   ncp   Name  Z   mult     Volume            Pop             Lap          electrons
  1    1    1      Mg   12  --   1.09820641E+02  1.16834015E+01  1.11765322E+00  1.89784596E+00
  2    2    2      Mg   12  --   1.14736107E+02  1.17763697E+01  1.09539754E+00  1.91143737E+00
  3    3    3      Ga   31  --   1.37894881E+02  2.99479676E+01 -1.61400124E-01  1.29816630E+01
  4    4    4      Ga   31  --   1.37857179E+02  3.03239260E+01 -1.66542906E-01  1.29818095E+01
  5    5    5      Ga   31  --   1.37717341E+02  3.04391849E+01 -3.20565279E-01  1.29979348E+01
  6    6    6      Ga   31  --   1.40718251E+02  3.15168107E+01 -1.61704037E-01  1.29589802E+01
  7    7    7      Ge   32  --   1.54727432E+02  3.07625391E+01  4.51735219E-02  1.39989551E+01
  8    8    8      Ge   32  --   1.54490789E+02  3.25236673E+01 -1.00846799E-02  1.40016400E+01
  9    9    9      Ge   32  --   1.54787642E+02  3.23738755E+01 -1.43751087E-02  1.39999403E+01
  10   10   10     Ge   32  --   1.54860904E+02  3.07422004E+01  1.27827551E-02  1.39992950E+01
  11   11   11     Ge   32  --   1.37160097E+02  3.11568881E+01 -4.08923268E-01  1.40698407E+01
  12   12   12     Ge   32  --   1.56756104E+02  3.10879889E+01  2.34829179E-02  1.40064052E+01
  13   13   13     Ge   32  --   1.37158403E+02  3.09840726E+01 -4.02589546E-01  1.40700051E+01
  14   14   14     Ge   32  --   1.56754898E+02  3.08204113E+01  2.39344876E-02  1.40063834E+01
  15   15   15     Ge   32  --   1.54815148E+02  3.19620993E+01 -1.41588967E-02  1.39998205E+01
  16   16   16     Ge   32  --   1.55194687E+02  3.13259124E+01 -1.41629709E-02  1.39944183E+01
  17   17   17     Ge   32  --   1.54803508E+02  3.12777589E+01  4.80289354E-03  1.39992190E+01
  18   18   18     Ge   32  --   1.55180163E+02  3.14977621E+01 -1.25845928E-02  1.39945229E+01
  19   19   19     Ge   32  --   1.54726955E+02  3.49655439E+01 -5.42198885E-02  1.39995814E+01
  20   20   20     Ge   32  --   1.54757383E+02  3.18279388E+01  3.64075950E-03  1.39990729E+01
  21   21   21     Ge   32  --   1.54743926E+02  3.17046257E+01 -1.95817914E-03  1.39997259E+01
  22   22   22     Ge   32  --   1.56296196E+02  3.16762954E+01  3.43488451E-03  1.39998966E+01
  23   23   23     Ge   32  --   1.56293695E+02  3.07900395E+01  5.54856656E-03  1.39998766E+01
  24   24   24     Ge   32  --   1.54483566E+02  3.14235638E+01 -5.71921346E-03  1.40017051E+01
  25   25   25     Ge   32  --   1.54807087E+02  3.09394511E+01  1.52278065E-02  1.39999470E+01
  26   26   26     Ge   32  --   1.54766107E+02  3.15806051E+01  2.47844034E-03  1.39996940E+01
  27   27   27     Ge   32  --   1.54713265E+02  3.16218060E+01  2.04048794E-02  1.39990009E+01
  28   28   28     Ge   32  --   1.54461492E+02  3.08755808E+01  4.86926518E-03  1.40017497E+01
  29   29   29     Ge   32  --   1.54758036E+02  3.09467592E+01  4.95498477E-03  1.40002843E+01
  30   30   30     Ge   32  --   1.54781499E+02  3.13379535E+01 -2.91138454E-03  1.40011712E+01
  31   31   31     Ge   32  --   1.47353461E+02  3.09346035E+01 -9.36944433E-02  1.40572095E+01
  32   32   32     Ge   32  --   1.58238493E+02  3.63958978E+01 -4.54463771E-02  1.40095275E+01
  33   33   33     Ge   32  --   1.38621097E+02  3.11527853E+01 -5.12155057E-01  1.40989823E+01
  34   34   34     Ge   32  --   1.53854635E+02  3.12248140E+01  5.26030630E-03  1.39743632E+01
  35   35   35     Ge   32  --   1.54798615E+02  3.10966555E+01  3.21176289E-03  1.40002019E+01
  36   36   36     Ge   32  --   1.54283825E+02  3.14842717E+01 -8.39823092E-03  1.39935580E+01
  37   37   37     Ge   32  --   1.54761145E+02  4.05399710E+01 -1.25234035E-01  1.39983308E+01
  38   38   38     Ge   32  --   1.54998678E+02  3.17989410E+01  7.12465021E-02  1.39956958E+01
  39   39   39     Ge   32  --   1.54722065E+02  3.22296554E+01 -8.42406505E-03  1.39997055E+01
  40   40   40     Ge   32  --   1.54742611E+02  3.09293827E+01  3.98147410E-03  1.39991445E+01
  41   41   41     Ge   32  --   1.54732864E+02  3.10721137E+01  1.06834037E-01  1.39994830E+01
  42   42   42     Ge   32  --   1.56265741E+02  3.10791607E+01 -4.05954690E-03  1.39999673E+01
  43   43   43     Ge   32  --   1.56258199E+02  3.14325177E+01  3.25038215E-02  1.40000024E+01
  44   44   44     Ge   32  --   1.54434571E+02  3.50699668E+01 -4.86074576E-02  1.40018176E+01
  45   45   45     Ge   32  --   1.54786494E+02  3.15348231E+01 -4.90587059E-03  1.40003280E+01
  46   46   46     Ge   32  --   1.54736714E+02  3.13761782E+01 -3.99966998E-03  1.39998619E+01
------------------------------------------------------------------------------------------------
  Sum                            6.92261259E+03  1.42124474E+03 -1.18890482E-09  6.16000001E+02
```

critic2 took 39.9 s, reading the grids included, with 16 threads (AMD EPYC).

| Element | Valence | Mean N | Hirshfeld charge (e) | Bader charge (e) |
| --- | --- | --- | --- | --- |
| Mg | 2 | 1.905 | +0.095 | +1.561 |
| Ga | 13 | 12.980 | +0.020 | +0.238 |
| Ge | 14 | 14.007 | -0.007 | -0.102 |

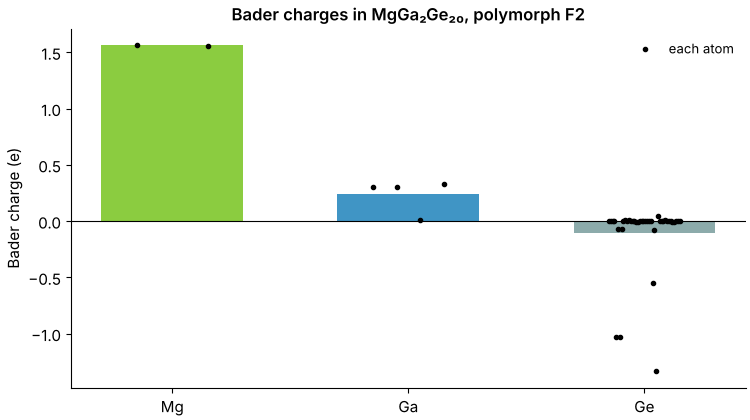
Ordering F2-1 (Cm). The Bader charge of each atom (dots) and each element's mean (bars).

Neighbours are pairs with no third atom in the sphere that they span, and within 1.2 times either atom's nearest distance, with each distance scaled by the two covalent radii. A contact with under a fifth of the density of the densest one between the same elements is left out, as is one whose line dips twice. Along each pair's straight line the density of all electrons was interpolated, and its least value found. That lies close to the bond critical point of an unbent bond. It is low where closed shells touch, and higher where electrons are shared. Its place divides the distance into two radii.

| Pair | Distance (Å) | In the cell | Least density (e/Å³) | First radius (Å) | Second radius (Å) |
| --- | --- | --- | --- | --- | --- |
| Ge25–Ge28 | 2.435 | 1 | 0.508 | 1.22 | 1.22 |
| Ge1–Ge18 | 2.450 | 1 | 0.514 | 1.23 | 1.23 |
| Ge14–Ge2 | 2.450 | 1 | 0.514 | 1.23 | 1.23 |
| Ge21–Ge38 | 2.450 | 1 | 0.514 | 1.23 | 1.23 |
| Ge22–Ge34 | 2.450 | 1 | 0.514 | 1.23 | 1.23 |
| Ge13–Ge35 | 2.451 | 1 | 0.513 | 1.23 | 1.23 |
| Ge15–Ge33 | 2.451 | 1 | 0.513 | 1.23 | 1.23 |
| Ge20–Ge3 | 2.451 | 1 | 0.514 | 1.23 | 1.23 |
| Ge23–Ge40 | 2.451 | 1 | 0.514 | 1.23 | 1.23 |
| Ge31–Ge32 | 2.451 | 1 | 0.513 | 1.23 | 1.23 |
| Ge19–Ge9 | 2.452 | 1 | 0.513 | 1.23 | 1.23 |
| Ge29–Ge39 | 2.452 | 1 | 0.513 | 1.23 | 1.23 |
| Ge10–Ge4 | 2.453 | 1 | 0.512 | 1.23 | 1.23 |
| Ge11–Ge12 | 2.453 | 1 | 0.512 | 1.23 | 1.23 |
| Ge24–Ge30 | 2.453 | 1 | 0.511 | 1.23 | 1.23 |
| Ge28–Ge30 | 2.461 | 3 | 0.507 | 1.23 | 1.23 |
| Ge1–Ge13 | 2.463 | 3 | 0.505 | 1.23 | 1.23 |
| Ge4–Ge9 | 2.463 | 1 | 0.505 | 1.23 | 1.23 |
| Ge11–Ge15 | 2.463 | 2 | 0.505 | 1.23 | 1.23 |
| Ge21–Ge33 | 2.463 | 2 | 0.505 | 1.23 | 1.23 |
| Ge23–Ge39 | 2.463 | 2 | 0.505 | 1.23 | 1.23 |
| Ge31–Ge35 | 2.463 | 3 | 0.505 | 1.23 | 1.23 |
| Ge34–Ge40 | 2.463 | 2 | 0.505 | 1.23 | 1.23 |
| Ge4–Ge9 | 2.464 | 2 | 0.505 | 1.23 | 1.23 |
| Ge11–Ge15 | 2.464 | 1 | 0.504 | 1.23 | 1.23 |
| Ge14–Ge20 | 2.464 | 3 | 0.505 | 1.23 | 1.23 |
| Ge19–Ge3 | 2.464 | 3 | 0.505 | 1.23 | 1.23 |
| Ge21–Ge33 | 2.464 | 1 | 0.505 | 1.23 | 1.23 |
| Ge23–Ge39 | 2.464 | 1 | 0.504 | 1.23 | 1.23 |
| Ge24–Ge29 | 2.464 | 3 | 0.504 | 1.23 | 1.23 |
| Ge34–Ge40 | 2.464 | 1 | 0.505 | 1.23 | 1.23 |
| Ge10–Ge8 | 2.465 | 3 | 0.502 | 1.23 | 1.23 |
| Ge12–Ge6 | 2.465 | 2 | 0.502 | 1.23 | 1.23 |
| Ge16–Ge2 | 2.465 | 2 | 0.504 | 1.23 | 1.23 |
| Ge17–Ge18 | 2.465 | 1 | 0.504 | 1.23 | 1.23 |
| Ge22–Ge36 | 2.465 | 3 | 0.504 | 1.23 | 1.23 |
| Ge26–Ge32 | 2.465 | 3 | 0.502 | 1.23 | 1.23 |
| Ge37–Ge38 | 2.465 | 3 | 0.504 | 1.23 | 1.23 |
| Ge12–Ge6 | 2.466 | 1 | 0.502 | 1.23 | 1.23 |
| Ge16–Ge2 | 2.466 | 1 | 0.504 | 1.23 | 1.23 |
| Ge17–Ge18 | 2.466 | 2 | 0.504 | 1.23 | 1.23 |
| Ge16–Ge17 | 2.471 | 1 | 0.500 | 1.24 | 1.24 |
| Ge36–Ge37 | 2.471 | 1 | 0.499 | 1.24 | 1.24 |
| Ge5–Ge7 | 2.796 | 1 | 0.300 | 1.40 | 1.40 |
| Ga1–Ge8 | 2.452 | 1 | 0.470 | 1.18 | 1.28 |
| Ga2–Ge6 | 2.452 | 1 | 0.470 | 1.18 | 1.28 |
| Ga3–Ge25 | 2.460 | 3 | 0.458 | 1.18 | 1.28 |
| Ga4–Ge26 | 2.461 | 1 | 0.467 | 1.18 | 1.28 |
| Ga2–Ge7 | 2.484 | 2 | 0.424 | 1.17 | 1.32 |
| Ga1–Ge5 | 2.485 | 3 | 0.423 | 1.17 | 1.32 |
| Ga2–Ge7 | 2.485 | 1 | 0.423 | 1.17 | 1.32 |
| Ga4–Ge27 | 2.516 | 3 | 0.403 | 1.18 | 1.33 |
| Mg2–Ge25 | 2.579 | 1 | 0.181 | 1.01 | 1.57 |
| Mg2–Ge27 | 2.616 | 2 | 0.180 | 0.99 | 1.62 |
| Mg2–Ge27 | 2.617 | 1 | 0.180 | 0.99 | 1.62 |
| Mg1–Ge5 | 2.715 | 1 | 0.156 | 1.03 | 1.68 |
| Mg1–Ge7 | 2.716 | 2 | 0.156 | 1.03 | 1.68 |
| Mg1–Ge5 | 2.716 | 2 | 0.156 | 1.03 | 1.68 |
| Mg1–Ge7 | 2.718 | 1 | 0.155 | 1.03 | 1.69 |
| Mg2–Ga3 | 2.933 | 1 | 0.128 | 1.09 | 1.85 |
| Mg2–Ga3 | 2.934 | 2 | 0.128 | 1.09 | 1.85 |
| Mg2–Ga4 | 3.166 | 1 | 0.112 | 1.14 | 2.03 |
| Mg2–Ga4 | 3.167 | 2 | 0.112 | 1.14 | 2.03 |
| Mg1–Ga2 | 3.247 | 1 | 0.101 | 1.17 | 2.08 |
| Mg1–Ga1 | 3.249 | 3 | 0.101 | 1.17 | 2.08 |
| Mg1–Ga2 | 3.250 | 2 | 0.101 | 1.17 | 2.08 |

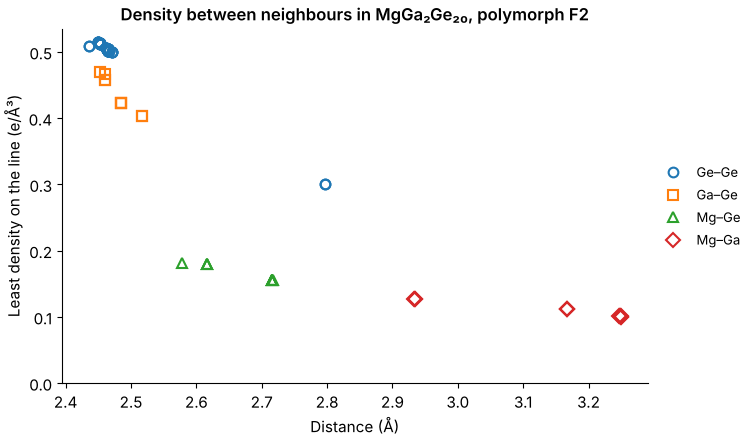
Ordering F2-1 (Cm). The least electron density on the straight line between each pair of neighbours, against their distance.

This is the density in e/Å³ along the densest contact of each pair of elements, against the share of the way from the first atom to the second.

| Share | Ge–Ge, 2.45 Å | Ga–Ge, 2.45 Å | Mg–Ge, 2.58 Å | Mg–Ga, 2.93 Å |
| --- | --- | --- | --- | --- |
| 0.15 | 25.5 | 25.4 | 8.5 | 5.25 |
| 0.20 | 7.45 | 8 | 2.62 | 1.38 |
| 0.25 | 2.45 | 2.68 | 0.838 | 0.407 |
| 0.30 | 1.11 | 1.16 | 0.328 | 0.177 |
| 0.35 | 0.725 | 0.685 | 0.197 | 0.13 |
| 0.40 | 0.591 | 0.53 | 0.182 | 0.13 |
| 0.45 | 0.532 | 0.477 | 0.207 | 0.143 |
| 0.50 | 0.514 | 0.472 | 0.251 | 0.163 |
| 0.55 | 0.532 | 0.501 | 0.312 | 0.194 |
| 0.60 | 0.589 | 0.569 | 0.407 | 0.242 |
| 0.65 | 0.725 | 0.714 | 0.553 | 0.328 |
| 0.70 | 1.11 | 1.11 | 0.883 | 0.521 |
| 0.75 | 2.45 | 2.44 | 1.91 | 1.1 |
| 0.80 | 7.45 | 7.42 | 5.8 | 3.34 |
| 0.85 | 25.5 | 25.4 | 21 | 12.9 |

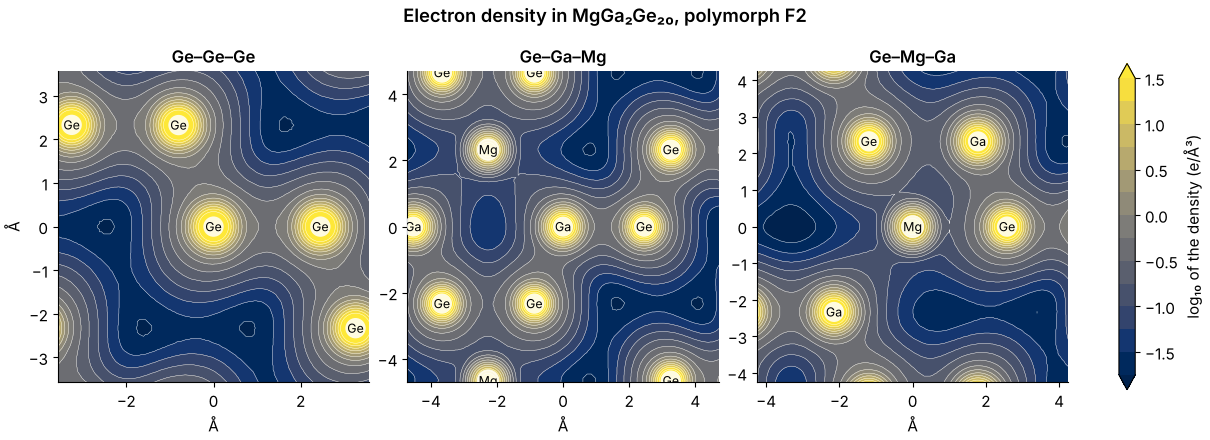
Ordering F2-1 (Cm). The density of all electrons in planes through Ge–Ge–Ge, Ge–Ga–Mg and Ge–Mg–Ga, with contours a quarter of a decade apart. Atoms within 0.35 Å of a plane are labelled.

The electron localisation function, ELF, is near 1 where electrons pair, 0.5 in a uniform gas, and near 0 between closed shells. It was found from the smooth valence orbitals on a grid of 24×24×448 points, so it is only qualitative near a nucleus, and means nothing inside the cores. These are its values along the same lines.

| Share | Ge–Ge | Ga–Ge | Mg–Ge | Mg–Ga |
| --- | --- | --- | --- | --- |
| 0.25 | 0.20 | 0.17 | 0.10 | 0.10 |
| 0.30 | 0.33 | 0.23 | 0.21 | 0.22 |
| 0.35 | 0.44 | 0.27 | 0.34 | 0.33 |
| 0.40 | 0.59 | 0.40 | 0.46 | 0.42 |
| 0.45 | 0.74 | 0.62 | 0.53 | 0.48 |
| 0.50 | 0.80 | 0.76 | 0.56 | 0.49 |
| 0.55 | 0.74 | 0.72 | 0.54 | 0.47 |
| 0.60 | 0.58 | 0.58 | 0.47 | 0.41 |
| 0.65 | 0.44 | 0.45 | 0.38 | 0.27 |
| 0.70 | 0.33 | 0.33 | 0.33 | 0.20 |
| 0.75 | 0.20 | 0.21 | 0.24 | 0.20 |

| Pair | Mean ELF where the density is least |
| --- | --- |
| Ge–Ge | 0.79 |
| Ga–Ge | 0.66 |
| Mg–Ge | 0.53 |
| Mg–Ga | 0.27 |

Only the outer shell of Mg counts in this ELF, which raises it beside that element even where a bond is ionic. A high value there doesn't show covalent bonding.

Its maxima above 0.6 that lie over 0.45 Å from every nucleus mark bonding pairs, lone pairs, or the closed outer shell of an anion or a cation. One this close to a heavy atom can lie inside its core. In a void with almost no density the function is unreliable. This is the highest beside each site.

| Nearest site | ELF | Fractional position | Distance (Å) | Next nearest | Its distance (Å) |
| --- | --- | --- | --- | --- | --- |
| Ge34 | 0.80 | 0.500 0.833 0.654 | 1.23 | Ge40 | 1.24 |
| Ge1 | 0.80 | 0.625 0.583 0.020 | 1.23 | Ge13 | 1.23 |
| Ge16 | 0.80 | 0.958 0.875 0.109 | 1.23 | Ge2 | 1.24 |
| Ge14 | 0.80 | 0.667 0.500 0.156 | 1.23 | Ge20 | 1.24 |
| Ge18 | 0.80 | 0.458 0.917 0.065 | 1.23 | Ge17 | 1.24 |
| Ge20 | 0.80 | 0.167 0.500 0.154 | 1.22 | Ge14 | 1.25 |
| Ge2 | 0.80 | 0.958 0.375 0.109 | 1.23 | Ge16 | 1.24 |
| Ge28 | 0.80 | 0.542 0.250 0.788 | 1.22 | Ge30 | 1.24 |
| Ge29 | 0.80 | 0.000 0.292 0.721 | 1.22 | Ge39 | 1.23 |
| Ge19 | 0.80 | 0.833 0.125 0.201 | 1.22 | Ge3 | 1.25 |
| Ge3 | 0.80 | 0.333 0.625 0.201 | 1.22 | Ge19 | 1.25 |
| Ge15 | 0.80 | 0.083 0.125 0.475 | 1.22 | Ge11 | 1.25 |
| Ge33 | 0.80 | 0.958 0.917 0.520 | 1.21 | Ge21 | 1.25 |
| Ge21 | 0.80 | 0.458 0.917 0.520 | 1.22 | Ge33 | 1.25 |
| Ge31 | 0.80 | 0.250 0.792 0.975 | 1.21 | Ge35 | 1.25 |
| Ge36 | 0.80 | 0.958 0.375 0.587 | 1.21 | Ge37 | 1.27 |
| Ge9 | 0.80 | 0.042 0.750 0.243 | 1.22 | Ge4 | 1.26 |
| Ge40 | 0.80 | 0.000 0.833 0.654 | 1.20 | Ge34 | 1.26 |
| Ge23 | 0.80 | 0.667 0.458 0.699 | 1.21 | Ge39 | 1.25 |
| Ge24 | 0.79 | 0.833 0.125 0.743 | 1.21 | Ge29 | 1.26 |
| Ge37 | 0.79 | 0.792 0.250 0.562 | 1.23 | Ge38 | 1.25 |
| Ge22 | 0.79 | 0.792 0.708 0.609 | 1.21 | Ge36 | 1.26 |
| Ge35 | 0.79 | 0.250 0.292 0.978 | 1.23 | Ge31 | 1.25 |
| Ge11 | 0.79 | 0.083 0.625 0.475 | 1.21 | Ge15 | 1.26 |
| Ge4 | 0.79 | 0.000 0.292 0.243 | 1.21 | Ge9 | 1.26 |
| Ge10 | 0.79 | 0.208 0.417 0.288 | 1.23 | Ge8 | 1.24 |
| Ge26 | 0.79 | 0.417 0.000 0.931 | 1.22 | Ge32 | 1.25 |
| Ge12 | 0.79 | 0.250 0.333 0.431 | 1.22 | Ge6 | 1.26 |
| Ge39 | 0.79 | 0.167 0.958 0.701 | 1.24 | Ge23 | 1.25 |
| Ge6 | 0.79 | 0.750 0.833 0.431 | 1.21 | Ge12 | 1.26 |
| Ge32 | 0.79 | 0.083 0.167 0.953 | 1.20 | Ge31 | 1.26 |
| Ge17 | 0.79 | 0.958 0.375 0.062 | 1.25 | Ge18 | 1.26 |
| Ge38 | 0.79 | 0.792 0.208 0.567 | 1.24 | Ge37 | 1.27 |
| Ge8 | 0.78 | 0.667 0.417 0.286 | 1.25 | Ge10 | 1.28 |
| Ge25 | 0.77 | 0.375 0.583 0.810 | 1.21 | Ge28 | 1.23 |
| Ga4 | 0.75 | 0.750 0.833 0.908 | 1.22 | Ge26 | 1.24 |
| Ge7 | 0.70 | 0.417 0.000 0.382 | 1.19 | Ga2 | 1.34 |
| Ge5 | 0.70 | 0.375 0.542 0.337 | 1.21 | Ga1 | 1.31 |
| Ge27 | 0.69 | 0.875 0.042 0.882 | 1.19 | Ga4 | 1.38 |
| Mg2 | 0.69 | 0.208 0.875 0.868 | 1.29 | Ge27 | 1.35 |

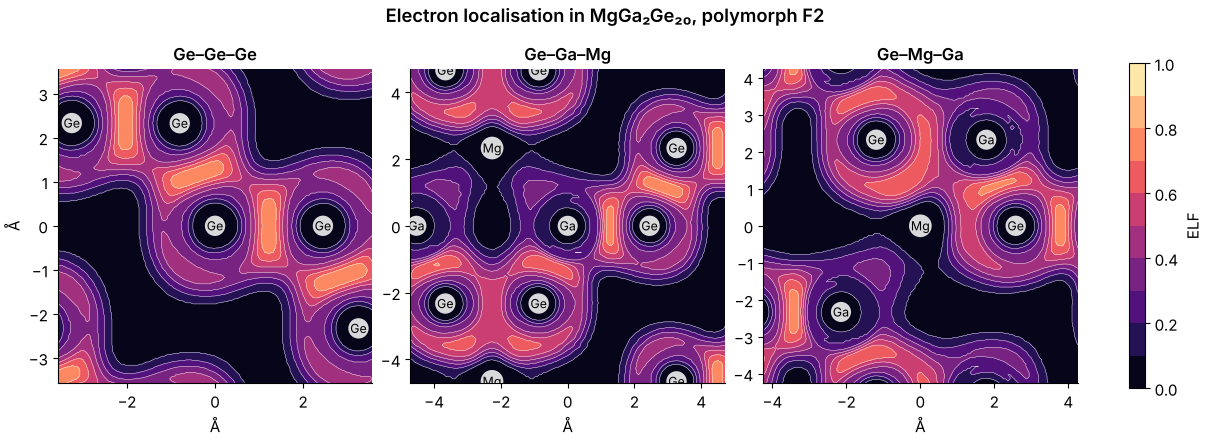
Ordering F2-1 (Cm). The electron localisation function of the valence electrons in planes through Ge–Ge–Ge, Ge–Ga–Mg and Ge–Mg–Ga. Atoms within 0.35 Å of a plane are labelled, and values inside their cores mean nothing. Any specks or ragged edges where the density is low are numerical noise.

VASP averages an electron's electrostatic energy in the smooth density over a small sphere round each nucleus. Between atoms of one element, a lower energy tends to bind the core electrons more tightly. It isn't a core level, which also feels exchange and correlation, and the true shape of the atom's own shells inside its sphere. So calculated core levels can split by more or less. These are VASP's values in eV, with the atoms in order of atomic number.

```
 average (electrostatic) potential at core
       1 -42.9202       2 -42.8467       3-118.4014       4-118.4054       5-118.3585
       6-118.6013       7 -36.5622       8 -36.5106       9 -36.5101      10 -36.4960
      11 -36.4259      12 -36.4520      13 -36.4274      14 -36.4403      15 -36.4985
      16 -36.5010      17 -36.5236      18 -36.5163      19 -36.5642      20 -36.5199
      21 -36.5295      22 -36.5104      23 -36.5225      24 -36.5299      25 -36.5076
      26 -36.5149      27 -36.5548      28 -36.5986      29 -36.6976      30 -36.7845
      31 -36.3865      32 -36.5231      33 -36.4341      34 -36.9289      35 -36.7687
      36 -36.8410      37 -36.5831      38 -36.5923      39 -36.5461      40 -36.6476
      41 -36.5768      42 -36.5856      43 -36.5584      44 -36.5541      45 -36.7118
      46 -36.6568
```

| Site | Energy at the core (eV) | Below the element's mean (eV) | Madelung potential of the Bader charges (V) |
| --- | --- | --- | --- |
| Mg1 | -42.920 | +0.04 | -9.53 |
| Mg2 | -42.847 | -0.04 | -8.13 |
| Ga1 | -118.401 | -0.04 | -1.86 |
| Ga2 | -118.405 | -0.04 | -1.84 |
| Ga3 | -118.359 | -0.08 | +3.04 |
| Ga4 | -118.601 | +0.16 | -2.30 |
| Ge1 | -36.562 | 0.00 | -0.78 |
| Ge2 | -36.511 | -0.05 | – |
| Ge3 | -36.510 | -0.05 | – |
| Ge4 | -36.496 | -0.07 | – |
| Ge5 | -36.426 | -0.14 | +12.14 |
| Ge6 | -36.452 | -0.11 | +0.48 |
| Ge7 | -36.427 | -0.14 | +12.14 |
| Ge8 | -36.440 | -0.12 | +0.45 |
| Ge9 | -36.498 | -0.07 | – |
| Ge10 | -36.501 | -0.06 | -0.58 |
| Ge11 | -36.524 | -0.04 | -0.55 |
| Ge12 | -36.516 | -0.05 | -0.54 |
| Ge13 | -36.564 | 0.00 | – |
| Ge14 | -36.520 | -0.04 | -0.71 |
| Ge15 | -36.529 | -0.04 | – |
| Ge16 | -36.510 | -0.05 | -0.79 |
| Ge17 | -36.523 | -0.04 | -0.81 |
| Ge18 | -36.530 | -0.03 | – |
| Ge19 | -36.508 | -0.06 | – |
| Ge20 | -36.515 | -0.05 | – |
| Ge21 | -36.555 | -0.01 | -0.59 |
| Ge22 | -36.599 | +0.03 | – |
| Ge23 | -36.698 | +0.13 | – |
| Ge24 | -36.785 | +0.22 | -0.54 |
| Ge25 | -36.386 | -0.18 | +6.45 |
| Ge26 | -36.523 | -0.04 | +0.22 |
| Ge27 | -36.434 | -0.13 | +15.69 |
| Ge28 | -36.929 | +0.36 | -1.45 |
| Ge29 | -36.769 | +0.20 | – |
| Ge30 | -36.841 | +0.28 | -0.69 |
| Ge31 | -36.583 | +0.02 | -0.80 |
| Ge32 | -36.592 | +0.03 | -0.89 |
| Ge33 | -36.546 | -0.02 | – |
| Ge34 | -36.648 | +0.08 | -0.60 |
| Ge35 | -36.577 | +0.01 | – |
| Ge36 | -36.586 | +0.02 | -0.65 |
| Ge37 | -36.558 | -0.01 | -0.64 |
| Ge38 | -36.554 | -0.01 | – |
| Ge39 | -36.712 | +0.15 | – |
| Ge40 | -36.657 | +0.09 | – |

The Madelung potentials are Ewald sums over point charges at the other nuclei. A higher one binds electrons more tightly, but it leaves out the atom's own charge and the shapes of its neighbours, so it need not follow small shifts. Their energy, E = ½ Σ qV, is -0.86 eV per atom with the Bader charges.

Ordering F2-3 (P1) is left out, because it ran out of time.

## Vibrations at the zone centre, in DFT: polymorph F2 of MgGa2Ge20

Polymorph F2 of MgGa2Ge20 has several orderings, and each that is calculated stands for those nearest to it. At 300 K, ordering F2-1 (Cm) stands for 69% of the polymorph. Orderings that stand for the other 31% weren't taken further.

### The relaxed cell

Frequencies are curvatures of the energy at its minimum, and a low one moves a lot with a small error in the structure. So the cell and the atoms were relaxed again with the settings that give the forces: r²SCAN+rVV10 in our DFT code, with projector-augmented waves up to 500 eV and a mesh of 10×10×1 k-points through Γ. All the runs here are without spin polarisation or spin–orbit coupling, so what follows holds for the unpolarised crystal only. Our DFT code's steps follow, between which the energy can also shift slightly as the basis follows the cell. The aim was forces under 0.004 eV/Å and stresses under 0.01 GPa.

| Step | Energy above the lowest (meV/atom) | Largest force component (eV/Å) | Pressure (GPa) |
| --- | --- | --- | --- |
| 1 | 0.181 | 0.0657 | -0.223 |
| 2 | 0.031 | 0.0783 | -0.007 |
| 3 | 0.002 | 0.0127 | -0.005 |
| 4 | 0.000 | 0.0056 | 0.001 |
| 5 | 0.000 | 0.0020 | 0.002 |
| 6 | 0.024 | 0.0020 | 0.001 |

The volume went from 22.301 to 22.227 Å³ per atom. The total energy at rest is -4153.8313 eV per atom, which compares only with runs of the same build and settings. The space group is Cm and the point group m. The primitive cell that it returned, averaged over that symmetry, has these vectors, as rows in Å. They fix the Cartesian axes x, y and z of every tensor below:

```
 3.4896  -2.0148   0.0001
 3.4896   2.0148   0.0001
 1.1619   2.0148  72.7109
```

The conventional cell, to whose axes a, b and c the modes' labels refer, is:

```
 -6.9793    0.0000   -0.0001
  0.0000    4.0295    0.0000
  2.3278    0.0000  -72.7108
```

| Atom | Fractional coordinates in the primitive cell |
| --- | --- |
| Mg1 | 0.89217 0.53259 0.35959 |
| Mg2 | 0.39336 0.53093 0.86243 |
| Ga1 | 0.54853 0.21984 0.32870 |
| Ga2 | 0.56916 0.17867 0.39048 |
| Ga3 | 0.05193 0.21393 0.83801 |
| Ga4 | 0.73640 0.84480 0.89161 |
| Ge1 | 0.78090 0.75489 0.02601 |
| Ge2 | 0.81079 0.69485 0.11594 |
| Ge3 | 0.50359 0.30921 0.19438 |
| Ge4 | 0.85558 0.60532 0.25025 |
| Ge5 | 0.21909 0.87874 0.34036 |
| Ge6 | 0.58056 0.15648 0.42409 |
| Ge7 | 0.23194 0.85310 0.37884 |
| Ge8 | 0.53722 0.24213 0.29509 |
| Ge9 | 0.18521 0.94604 0.23918 |
| Ge10 | 0.86684 0.58288 0.28396 |
| Ge11 | 0.92887 0.45994 0.46893 |
| Ge12 | 0.91762 0.48240 0.43522 |
| Ge13 | 0.44389 0.42894 0.01494 |
| Ge14 | 0.82200 0.67239 0.14961 |
| Ge15 | 0.26591 0.78590 0.48000 |
| Ge16 | 0.14042 0.03561 0.10481 |
| Ge17 | 0.12912 0.05831 0.07081 |
| Ge18 | 0.79208 0.73241 0.05967 |
| Ge19 | 0.17395 0.96849 0.20546 |
| Ge20 | 0.49236 0.33168 0.16068 |
| Ge21 | 0.61423 0.08945 0.52478 |
| Ge22 | 0.64429 0.02960 0.61469 |
| Ge23 | 0.33710 0.64400 0.69310 |
| Ge24 | 0.68902 0.94009 0.74893 |
| Ge25 | 0.38166 0.55455 0.82711 |
| Ge26 | 0.74748 0.82213 0.92535 |
| Ge27 | 0.06541 0.18680 0.87862 |
| Ge28 | 0.37053 0.57689 0.79364 |
| Ge29 | 0.01867 0.28081 0.73787 |
| Ge30 | 0.70021 0.91755 0.78266 |
| Ge31 | 0.09571 0.12553 0.97018 |
| Ge32 | 0.08452 0.14803 0.93649 |
| Ge33 | 0.27720 0.76349 0.51371 |
| Ge34 | 0.65552 0.00717 0.64835 |
| Ge35 | 0.43272 0.45148 0.98124 |
| Ge36 | 0.97391 0.37034 0.60357 |
| Ge37 | 0.96254 0.39297 0.56957 |
| Ge38 | 0.62550 0.06705 0.55845 |
| Ge39 | 0.00745 0.30329 0.70416 |
| Ge40 | 0.32587 0.66647 0.65940 |

Within 0.02 Å the structure has the symmetry R3m, so a line or a tensor's entry that only Cm allows may be a remnant of the relaxation.

On the 10×10×1 k-mesh, r²SCAN+rVV10 gives this structure no gap. The levels are filled as a metal's, with a Gaussian smearing of 0.1 eV, and the frequencies can depend on both that width and the mesh. The response to an electric field wasn't calculated, as that is done here only for gaps above 0.3 eV.

### Displaced cells and force constants

Each atom that symmetry doesn't relate to an earlier one was moved by 0.015 Å, in as many directions as its site's symmetry needs, and in both senses unless symmetry turns one into the other. That takes 184 cells, where there would be 276 without symmetry. Our DFT code returned these energies in eV (at zero smearing) and forces along x, y and z in eV/Å, with the shifts in Å:

```
at rest; energy -191076.241566
Mg1 0.00011 0.00000 -0.00014
Mg2 0.00007 0.00000 0.00161
Ga1 -0.00006 0.00000 0.00179
Ga2 0.00055 -0.00001 -0.00201
Ga3 0.00052 0.00001 0.00048
Ga4 -0.00036 -0.00002 -0.00064
Ge1 0.00027 0.00000 0.00050
Ge2 0.00015 -0.00003 0.00065
Ge3 0.00011 0.00001 -0.00043
Ge4 -0.00002 -0.00001 0.00039
Ge5 -0.00011 -0.00001 -0.00095
Ge6 -0.00034 0.00001 0.00086
Ge7 -0.00006 0.00001 0.00127
Ge8 0.00013 -0.00001 -0.00083
Ge9 0.00016 0.00001 -0.00033
Ge10 0.00019 0.00001 0.00000
Ge11 0.00025 -0.00001 -0.00031
Ge12 -0.00024 0.00001 -0.00004
Ge13 -0.00009 0.00000 -0.00066
Ge14 0.00003 0.00000 -0.00048
Ge15 -0.00022 0.00000 0.00025
Ge16 0.00003 0.00002 -0.00023
Ge17 0.00017 0.00001 0.00015
Ge18 -0.00003 -0.00002 -0.00053
Ge19 0.00007 -0.00001 0.00032
Ge20 0.00013 0.00000 0.00014
Ge21 -0.00017 0.00000 0.00065
Ge22 -0.00015 -0.00002 0.00040
Ge23 -0.00018 0.00001 -0.00060
Ge24 -0.00006 -0.00001 0.00020
Ge25 -0.00077 -0.00001 -0.00063
Ge26 0.00017 0.00000 0.00007
Ge27 -0.00002 0.00003 -0.00079
Ge28 0.00020 -0.00002 0.00026
Ge29 -0.00021 0.00001 -0.00029
Ge30 -0.00018 0.00002 -0.00030
Ge31 -0.00017 -0.00001 -0.00014
Ge32 0.00019 0.00001 -0.00017
Ge33 0.00006 0.00001 -0.00033
Ge34 -0.00013 0.00000 -0.00035
Ge35 0.00016 0.00001 0.00081
Ge36 0.00000 0.00002 -0.00008
Ge37 -0.00018 0.00001 0.00019
Ge38 0.00004 -0.00002 -0.00042
Ge39 0.00005 -0.00002 -0.00005
Ge40 -0.00005 0.00000 0.00070

Mg1 moved by 0.01299 -0.00750 0.00000; energy -191076.241030
Mg1 -0.06268 0.03485 -0.00012
Mg2 0.00007 0.00000 0.00161
Ga1 0.00193 -0.00132 0.00175
Ga2 0.00256 -0.00133 -0.00197
Ga3 0.00052 0.00001 0.00048
Ga4 -0.00036 -0.00002 -0.00064
Ge1 0.00027 0.00000 0.00050
Ge2 0.00015 -0.00003 0.00065
Ge3 0.00011 0.00002 -0.00043
Ge4 -0.00001 -0.00001 0.00039
Ge5 0.02981 -0.01643 -0.00156
Ge6 -0.00060 0.00018 0.00085
Ge7 0.02968 -0.01633 0.00187
Ge8 -0.00012 0.00016 -0.00082
Ge9 0.00011 0.00004 -0.00033
Ge10 0.00003 0.00010 0.00000
Ge11 0.00026 -0.00001 -0.00031
Ge12 -0.00039 0.00009 -0.00003
Ge13 -0.00009 0.00000 -0.00066
Ge14 0.00003 0.00001 -0.00048
Ge15 -0.00027 0.00003 0.00025
Ge16 0.00003 0.00002 -0.00023
Ge17 0.00018 0.00001 0.00015
Ge18 -0.00003 -0.00002 -0.00053
Ge19 0.00007 -0.00002 0.00032
Ge20 0.00013 0.00000 0.00014
Ge21 -0.00018 0.00000 0.00065
Ge22 -0.00015 -0.00002 0.00040
Ge23 -0.00018 0.00001 -0.00060
Ge24 -0.00006 -0.00001 0.00020
Ge25 -0.00077 -0.00001 -0.00063
Ge26 0.00017 0.00000 0.00008
Ge27 -0.00002 0.00003 -0.00078
Ge28 0.00020 -0.00002 0.00026
Ge29 -0.00021 0.00001 -0.00029
Ge30 -0.00017 0.00002 -0.00030
Ge31 -0.00017 -0.00001 -0.00014
Ge32 0.00019 0.00001 -0.00017
Ge33 0.00008 0.00000 -0.00033
Ge34 -0.00013 0.00000 -0.00035
Ge35 0.00016 0.00001 0.00081
Ge36 0.00001 0.00001 -0.00008
Ge37 -0.00019 0.00002 0.00019
Ge38 0.00005 -0.00003 -0.00042
Ge39 0.00005 -0.00001 -0.00005
Ge40 -0.00005 0.00000 0.00070

Mg1 moved by -0.01299 0.00750 0.00000; energy -191076.241027
Mg1 0.06167 -0.03695 -0.00015
Mg2 0.00007 0.00000 0.00161
Ga1 -0.00221 0.00107 0.00175
Ga2 -0.00160 0.00107 -0.00197
Ga3 0.00052 0.00001 0.00048
Ga4 -0.00036 -0.00002 -0.00064
Ge1 0.00027 0.00000 0.00050
Ge2 0.00014 -0.00003 0.00065
Ge3 0.00012 0.00001 -0.00043
Ge4 -0.00003 0.00000 0.00039
Ge5 -0.02929 0.01768 -0.00155
Ge6 -0.00006 -0.00013 0.00085
Ge7 -0.02907 0.01761 0.00189
Ge8 0.00039 -0.00014 -0.00082
Ge9 0.00021 -0.00002 -0.00033
Ge10 0.00034 -0.00008 0.00000
Ge11 0.00025 0.00000 -0.00031
Ge12 -0.00010 -0.00008 -0.00003
Ge13 -0.00009 0.00000 -0.00066
Ge14 0.00004 0.00000 -0.00048
Ge15 -0.00016 -0.00003 0.00025
Ge16 0.00003 0.00002 -0.00023
Ge17 0.00017 0.00002 0.00015
Ge18 -0.00003 -0.00002 -0.00053
Ge19 0.00006 -0.00001 0.00032
Ge20 0.00012 0.00000 0.00014
Ge21 -0.00016 -0.00001 0.00065
Ge22 -0.00015 -0.00002 0.00040
Ge23 -0.00018 0.00002 -0.00060
Ge24 -0.00006 -0.00001 0.00020
Ge25 -0.00077 -0.00001 -0.00063
Ge26 0.00017 0.00000 0.00008
Ge27 -0.00003 0.00003 -0.00078
Ge28 0.00020 -0.00002 0.00026
Ge29 -0.00021 0.00001 -0.00029
Ge30 -0.00018 0.00002 -0.00030
Ge31 -0.00017 -0.00001 -0.00014
Ge32 0.00019 0.00001 -0.00017
Ge33 0.00005 0.00002 -0.00033
Ge34 -0.00013 0.00001 -0.00035
Ge35 0.00016 0.00001 0.00081
Ge36 -0.00001 0.00002 -0.00008
Ge37 -0.00017 0.00001 0.00019
Ge38 0.00003 -0.00002 -0.00042
Ge39 0.00005 -0.00002 -0.00005
Ge40 -0.00005 0.00000 0.00070

Mg1 moved by 0.00024 0.00042 0.01499; energy -191076.241010
Mg1 -0.00102 -0.00199 -0.07221
Mg2 0.00007 0.00000 0.00170
Ga1 -0.00003 0.00006 0.02696
Ga2 0.00059 0.00006 0.02371
Ga3 0.00052 0.00001 0.00055
Ga4 -0.00036 -0.00002 -0.00055
Ge1 0.00027 0.00000 0.00053
Ge2 0.00015 -0.00003 0.00071
Ge3 0.00011 0.00001 -0.00049
Ge4 -0.00002 -0.00001 0.00056
Ge5 0.00041 0.00090 0.00967
Ge6 -0.00035 0.00000 0.00121
Ge7 0.00049 0.00098 0.01168
Ge8 0.00012 -0.00001 -0.00040
Ge9 0.00016 0.00001 -0.00060
Ge10 0.00018 0.00001 -0.00033
Ge11 0.00025 -0.00001 -0.00018
Ge12 -0.00024 0.00000 -0.00022
Ge13 -0.00009 0.00000 -0.00069
Ge14 0.00003 0.00000 -0.00050
Ge15 -0.00022 0.00000 0.00003
Ge16 0.00003 0.00002 -0.00029
Ge17 0.00017 0.00001 0.00021
Ge18 -0.00003 -0.00002 -0.00060
Ge19 0.00007 -0.00001 0.00039
Ge20 0.00013 0.00000 0.00020
Ge21 -0.00017 0.00000 0.00060
Ge22 -0.00015 -0.00002 0.00022
Ge23 -0.00018 0.00001 -0.00055
Ge24 -0.00006 -0.00001 0.00016
Ge25 -0.00077 -0.00001 -0.00078
Ge26 0.00017 0.00000 0.00005
Ge27 -0.00002 0.00003 -0.00092
Ge28 0.00020 -0.00002 0.00029
Ge29 -0.00021 0.00001 -0.00026
Ge30 -0.00018 0.00002 -0.00029
Ge31 -0.00017 -0.00001 -0.00015
Ge32 0.00019 0.00001 -0.00018
Ge33 0.00006 0.00001 -0.00023
Ge34 -0.00013 0.00000 -0.00028
Ge35 0.00016 0.00001 0.00082
Ge36 0.00000 0.00002 0.00008
Ge37 -0.00018 0.00001 0.00005
Ge38 0.00004 -0.00002 -0.00024
Ge39 0.00005 -0.00001 -0.00008
Ge40 -0.00005 0.00000 0.00061

Mg1 moved by -0.00024 -0.00042 -0.01499; energy -191076.241026
Mg1 0.00124 0.00199 0.07194
Mg2 0.00007 0.00000 0.00153
Ga1 -0.00010 -0.00007 -0.02386
Ga2 0.00052 -0.00007 -0.02728
Ga3 0.00052 0.00001 0.00042
Ga4 -0.00036 -0.00002 -0.00073
Ge1 0.00027 0.00000 0.00046
Ge2 0.00015 -0.00003 0.00060
Ge3 0.00011 0.00001 -0.00039
Ge4 -0.00002 -0.00001 0.00024
Ge5 -0.00068 -0.00099 -0.01141
Ge6 -0.00033 0.00002 0.00047
Ge7 -0.00058 -0.00090 -0.00928
Ge8 0.00014 0.00000 -0.00120
Ge9 0.00016 0.00001 -0.00008
Ge10 0.00019 0.00002 0.00023
Ge11 0.00025 -0.00001 -0.00045
Ge12 -0.00024 0.00001 0.00023
Ge13 -0.00009 0.00000 -0.00064
Ge14 0.00003 0.00000 -0.00046
Ge15 -0.00022 0.00001 0.00049
Ge16 0.00003 0.00002 -0.00017
Ge17 0.00017 0.00001 0.00009
Ge18 -0.00003 -0.00002 -0.00046
Ge19 0.00006 -0.00002 0.00026
Ge20 0.00013 0.00000 0.00008
Ge21 -0.00017 0.00000 0.00071
Ge22 -0.00015 -0.00002 0.00058
Ge23 -0.00018 0.00002 -0.00065
Ge24 -0.00006 -0.00001 0.00025
Ge25 -0.00077 -0.00001 -0.00049
Ge26 0.00017 0.00000 0.00010
Ge27 -0.00002 0.00003 -0.00066
Ge28 0.00020 -0.00002 0.00024
Ge29 -0.00021 0.00001 -0.00032
Ge30 -0.00017 0.00002 -0.00031
Ge31 -0.00017 -0.00001 -0.00014
Ge32 0.00019 0.00001 -0.00017
Ge33 0.00006 0.00001 -0.00043
Ge34 -0.00013 0.00000 -0.00042
Ge35 0.00016 0.00000 0.00080
Ge36 0.00000 0.00002 -0.00025
Ge37 -0.00018 0.00002 0.00033
Ge38 0.00004 -0.00002 -0.00060
Ge39 0.00005 -0.00002 -0.00001
Ge40 -0.00005 0.00000 0.00080

Mg2 moved by 0.01299 -0.00750 0.00000; energy -191076.241030
Mg1 0.00011 0.00000 -0.00014
Mg2 -0.06134 0.03691 0.00076
Ga1 -0.00006 0.00000 0.00178
Ga2 0.00055 -0.00001 -0.00201
Ga3 0.01546 -0.00891 0.00021
Ga4 0.00446 -0.00261 -0.00058
Ge1 0.00028 0.00000 0.00050
Ge2 0.00015 -0.00003 0.00065
Ge3 0.00011 0.00001 -0.00043
Ge4 -0.00002 -0.00001 0.00039
Ge5 -0.00011 -0.00001 -0.00095
Ge6 -0.00034 0.00001 0.00086
Ge7 -0.00006 0.00001 0.00127
Ge8 0.00013 -0.00001 -0.00083
Ge9 0.00016 0.00001 -0.00033
Ge10 0.00019 0.00001 0.00000
Ge11 0.00025 -0.00001 -0.00031
Ge12 -0.00024 0.00001 -0.00004
Ge13 -0.00011 0.00001 -0.00066
Ge14 0.00003 0.00000 -0.00048
Ge15 -0.00022 0.00000 0.00025
Ge16 0.00003 0.00003 -0.00023
Ge17 0.00017 0.00001 0.00015
Ge18 -0.00003 -0.00002 -0.00053
Ge19 0.00007 -0.00001 0.00032
Ge20 0.00013 0.00000 0.00014
Ge21 -0.00017 0.00000 0.00065
Ge22 -0.00014 -0.00003 0.00040
Ge23 -0.00020 0.00003 -0.00060
Ge24 0.00034 -0.00024 0.00020
Ge25 -0.00807 0.00421 -0.00043
Ge26 -0.00024 0.00022 0.00007
Ge27 0.04694 -0.02843 0.00010
Ge28 0.00244 -0.00132 0.00025
Ge29 -0.00028 0.00005 -0.00029
Ge30 -0.00049 0.00021 -0.00030
Ge31 -0.00023 0.00003 -0.00015
Ge32 0.00030 -0.00005 -0.00017
Ge33 0.00007 0.00001 -0.00033
Ge34 -0.00013 0.00001 -0.00035
Ge35 0.00017 0.00000 0.00081
Ge36 0.00000 0.00002 -0.00008
Ge37 -0.00018 0.00001 0.00019
Ge38 0.00004 -0.00002 -0.00042
Ge39 0.00014 -0.00007 -0.00005
Ge40 -0.00003 -0.00002 0.00070

Mg2 moved by -0.01299 0.00750 0.00000; energy -191076.241028
Mg1 0.00011 0.00000 -0.00014
Mg2 0.06275 -0.03473 0.00078
Ga1 -0.00006 0.00000 0.00178
Ga2 0.00055 -0.00001 -0.00201
Ga3 -0.01469 0.00847 0.00019
Ga4 -0.00502 0.00286 -0.00058
Ge1 0.00026 0.00000 0.00050
Ge2 0.00014 -0.00003 0.00065
Ge3 0.00011 0.00001 -0.00043
Ge4 -0.00002 -0.00001 0.00039
Ge5 -0.00011 -0.00001 -0.00095
Ge6 -0.00034 0.00001 0.00086
Ge7 -0.00006 0.00001 0.00127
Ge8 0.00013 -0.00001 -0.00083
Ge9 0.00016 0.00001 -0.00033
Ge10 0.00019 0.00001 0.00000
Ge11 0.00025 -0.00001 -0.00031
Ge12 -0.00024 0.00001 -0.00004
Ge13 -0.00008 -0.00001 -0.00066
Ge14 0.00003 0.00000 -0.00048
Ge15 -0.00022 0.00000 0.00025
Ge16 0.00004 0.00002 -0.00023
Ge17 0.00017 0.00002 0.00015
Ge18 -0.00002 -0.00003 -0.00053
Ge19 0.00006 -0.00001 0.00032
Ge20 0.00013 0.00000 0.00014
Ge21 -0.00017 0.00000 0.00065
Ge22 -0.00016 -0.00002 0.00040
Ge23 -0.00016 0.00000 -0.00060
Ge24 -0.00046 0.00023 0.00020
Ge25 0.00654 -0.00422 -0.00041
Ge26 0.00058 -0.00025 0.00007
Ge27 -0.04815 0.02648 0.00009
Ge28 -0.00205 0.00128 0.00025
Ge29 -0.00013 -0.00004 -0.00029
Ge30 0.00014 -0.00016 -0.00030
Ge31 -0.00011 -0.00004 -0.00015
Ge32 0.00008 0.00008 -0.00017
Ge33 0.00006 0.00001 -0.00033
Ge34 -0.00012 0.00000 -0.00035
Ge35 0.00014 0.00001 0.00081
Ge36 0.00000 0.00002 -0.00008
Ge37 -0.00018 0.00002 0.00019
Ge38 0.00004 -0.00002 -0.00042
Ge39 -0.00004 0.00004 -0.00005
Ge40 -0.00007 0.00001 0.00070

Mg2 moved by 0.00024 0.00042 0.01499; energy -191076.240608
Mg1 0.00011 0.00000 -0.00005
Mg2 -0.00111 -0.00203 -0.11662
Ga1 -0.00007 0.00000 0.00207
Ga2 0.00055 -0.00001 -0.00214
Ga3 0.00080 0.00047 -0.00151
Ga4 -0.00027 0.00014 0.03218
Ge1 0.00027 0.00000 0.00039
Ge2 0.00015 -0.00003 0.00046
Ge3 0.00011 0.00001 -0.00040
Ge4 -0.00002 -0.00001 0.00037
Ge5 -0.00011 -0.00001 -0.00109
Ge6 -0.00034 0.00001 0.00088
Ge7 -0.00006 0.00001 0.00120
Ge8 0.00013 -0.00001 -0.00088
Ge9 0.00016 0.00001 -0.00030
Ge10 0.00019 0.00001 0.00001
Ge11 0.00025 -0.00001 -0.00033
Ge12 -0.00024 0.00001 -0.00003
Ge13 -0.00009 0.00000 -0.00051
Ge14 0.00003 0.00000 -0.00040
Ge15 -0.00022 0.00000 0.00026
Ge16 0.00003 0.00002 -0.00008
Ge17 0.00017 0.00001 -0.00003
Ge18 -0.00003 -0.00002 -0.00038
Ge19 0.00006 -0.00001 0.00029
Ge20 0.00013 0.00000 0.00008
Ge21 -0.00017 0.00000 0.00068
Ge22 -0.00015 -0.00002 0.00046
Ge23 -0.00018 0.00001 -0.00076
Ge24 -0.00005 0.00001 0.00042
Ge25 -0.00091 -0.00024 0.07266
Ge26 0.00016 -0.00002 0.00055
Ge27 0.00088 0.00160 0.01336
Ge28 0.00024 0.00006 0.00090
Ge29 -0.00021 0.00000 -0.00064
Ge30 -0.00018 0.00001 -0.00098
Ge31 -0.00017 -0.00001 -0.00001
Ge32 0.00019 0.00001 -0.00016
Ge33 0.00006 0.00001 -0.00034
Ge34 -0.00013 0.00000 -0.00040
Ge35 0.00016 0.00001 0.00056
Ge36 0.00000 0.00002 -0.00015
Ge37 -0.00018 0.00002 0.00023
Ge38 0.00004 -0.00002 -0.00051
Ge39 0.00005 -0.00001 -0.00007
Ge40 -0.00005 0.00000 0.00076

Mg2 moved by -0.00024 -0.00042 -0.01499; energy -191076.240699
Mg1 0.00011 0.00000 -0.00023
Mg2 0.00120 0.00193 0.12372
Ga1 -0.00006 0.00000 0.00148
Ga2 0.00055 -0.00001 -0.00186
Ga3 0.00022 -0.00049 0.00248
Ga4 -0.00045 -0.00016 -0.03304
Ge1 0.00027 0.00000 0.00060
Ge2 0.00015 -0.00003 0.00085
Ge3 0.00011 0.00001 -0.00047
Ge4 -0.00002 -0.00001 0.00041
Ge5 -0.00011 -0.00001 -0.00080
Ge6 -0.00034 0.00001 0.00084
Ge7 -0.00006 0.00000 0.00134
Ge8 0.00013 -0.00001 -0.00077
Ge9 0.00016 0.00001 -0.00036
Ge10 0.00019 0.00001 -0.00002
Ge11 0.00025 -0.00001 -0.00029
Ge12 -0.00024 0.00000 -0.00004
Ge13 -0.00009 0.00000 -0.00082
Ge14 0.00003 0.00000 -0.00055
Ge15 -0.00022 0.00000 0.00025
Ge16 0.00003 0.00002 -0.00038
Ge17 0.00017 0.00001 0.00032
Ge18 -0.00003 -0.00002 -0.00067
Ge19 0.00007 -0.00001 0.00035
Ge20 0.00013 0.00000 0.00021
Ge21 -0.00017 0.00000 0.00063
Ge22 -0.00015 -0.00002 0.00035
Ge23 -0.00018 0.00002 -0.00046
Ge24 -0.00007 -0.00002 0.00003
Ge25 -0.00062 0.00023 -0.07779
Ge26 0.00018 0.00001 -0.00042
Ge27 -0.00087 -0.00145 -0.01524
Ge28 0.00016 -0.00009 -0.00043
Ge29 -0.00020 0.00001 0.00006
Ge30 -0.00017 0.00003 0.00029
Ge31 -0.00017 -0.00001 -0.00029
Ge32 0.00019 0.00001 -0.00012
Ge33 0.00006 0.00001 -0.00031
Ge34 -0.00013 0.00000 -0.00031
Ge35 0.00016 0.00000 0.00106
Ge36 0.00000 0.00002 -0.00002
Ge37 -0.00018 0.00001 0.00015
Ge38 0.00004 -0.00002 -0.00034
Ge39 0.00005 -0.00002 -0.00003
Ge40 -0.00005 0.00000 0.00065

Ga1 moved by 0.01299 -0.00750 0.00000; energy -191076.240755
Mg1 0.00224 -0.00108 -0.00006
Mg2 0.00007 0.00000 0.00161
Ga1 -0.09209 0.05526 -0.00001
Ga2 0.00269 -0.00133 -0.00199
Ga3 0.00052 0.00001 0.00047
Ga4 -0.00036 -0.00002 -0.00065
Ge1 0.00027 0.00000 0.00049
Ge2 0.00016 -0.00004 0.00065
Ge3 0.00006 0.00005 -0.00044
Ge4 0.00146 -0.00087 0.00040
Ge5 0.08668 -0.05243 0.00069
Ge6 -0.00051 0.00014 0.00084
Ge7 -0.00417 0.00247 0.00101
Ge8 0.00320 -0.00179 -0.00044
Ge9 0.00002 0.00009 -0.00034
Ge10 0.00060 -0.00021 -0.00008
Ge11 0.00015 0.00006 -0.00032
Ge12 -0.00009 -0.00010 0.00002
Ge13 -0.00009 0.00000 -0.00066
Ge14 0.00002 0.00001 -0.00048
Ge15 -0.00016 -0.00003 0.00026
Ge16 0.00003 0.00002 -0.00023
Ge17 0.00017 0.00001 0.00014
Ge18 -0.00003 -0.00002 -0.00052
Ge19 0.00038 -0.00020 0.00032
Ge20 0.00020 -0.00004 0.00014
Ge21 -0.00017 0.00000 0.00066
Ge22 -0.00014 -0.00003 0.00039
Ge23 -0.00018 0.00002 -0.00059
Ge24 -0.00006 -0.00001 0.00020
Ge25 -0.00077 -0.00001 -0.00062
Ge26 0.00017 0.00000 0.00008
Ge27 -0.00003 0.00003 -0.00078
Ge28 0.00020 -0.00002 0.00025
Ge29 -0.00021 0.00001 -0.00028
Ge30 -0.00018 0.00002 -0.00029
Ge31 -0.00017 -0.00001 -0.00014
Ge32 0.00019 0.00001 -0.00018
Ge33 0.00005 0.00002 -0.00033
Ge34 -0.00013 0.00001 -0.00035
Ge35 0.00016 0.00001 0.00081
Ge36 -0.00002 0.00003 -0.00007
Ge37 -0.00016 0.00001 0.00018
Ge38 0.00003 -0.00002 -0.00041
Ge39 0.00005 -0.00002 -0.00005
Ge40 -0.00005 0.00000 0.00070

Ga1 moved by -0.01299 0.00750 0.00000; energy -191076.240757
Mg1 -0.00189 0.00131 -0.00006
Mg2 0.00007 0.00000 0.00161
Ga1 0.09381 -0.05205 0.00003
Ga2 -0.00167 0.00118 -0.00199
Ga3 0.00051 0.00001 0.00047
Ga4 -0.00036 -0.00002 -0.00065
Ge1 0.00027 0.00000 0.00049
Ge2 0.00014 -0.00002 0.00065
Ge3 0.00017 -0.00002 -0.00044
Ge4 -0.00150 0.00084 0.00040
Ge5 -0.08891 0.04893 0.00070
Ge6 -0.00015 -0.00007 0.00084
Ge7 0.00413 -0.00232 0.00101
Ge8 -0.00295 0.00177 -0.00049
Ge9 0.00030 -0.00007 -0.00034
Ge10 -0.00022 0.00025 -0.00008
Ge11 0.00035 -0.00006 -0.00032
Ge12 -0.00041 0.00008 0.00002
Ge13 -0.00009 0.00000 -0.00066
Ge14 0.00004 0.00000 -0.00048
Ge15 -0.00028 0.00003 0.00026
Ge16 0.00003 0.00002 -0.00023
Ge17 0.00017 0.00002 0.00014
Ge18 -0.00003 -0.00002 -0.00052
Ge19 -0.00025 0.00016 0.00032
Ge20 0.00005 0.00004 0.00014
Ge21 -0.00017 -0.00001 0.00066
Ge22 -0.00016 -0.00002 0.00039
Ge23 -0.00018 0.00001 -0.00059
Ge24 -0.00006 0.00000 0.00020
Ge25 -0.00077 -0.00001 -0.00062
Ge26 0.00017 -0.00001 0.00008
Ge27 -0.00002 0.00002 -0.00078
Ge28 0.00020 -0.00002 0.00025
Ge29 -0.00020 0.00000 -0.00028
Ge30 -0.00017 0.00002 -0.00029
Ge31 -0.00017 -0.00001 -0.00015
Ge32 0.00019 0.00001 -0.00018
Ge33 0.00008 0.00000 -0.00033
Ge34 -0.00012 0.00000 -0.00035
Ge35 0.00016 0.00000 0.00081
Ge36 0.00003 0.00000 -0.00007
Ge37 -0.00019 0.00002 0.00018
Ge38 0.00005 -0.00003 -0.00041
Ge39 0.00005 -0.00001 -0.00005
Ge40 -0.00005 0.00000 0.00070

Ga1 moved by 0.00024 0.00042 0.01499; energy -191076.240395
Mg1 0.00015 0.00007 0.02550
Mg2 0.00007 0.00000 0.00191
Ga1 -0.00185 -0.00307 -0.16398
Ga2 0.00059 0.00006 -0.00014
Ga3 0.00052 0.00001 0.00100
Ga4 -0.00036 -0.00002 -0.00014
Ge1 0.00027 0.00000 0.00061
Ge2 0.00015 -0.00003 0.00080
Ge3 0.00011 0.00001 -0.00042
Ge4 0.00001 0.00004 -0.00053
Ge5 0.00155 0.00287 0.03520
Ge6 -0.00035 0.00000 0.00068
Ge7 -0.00014 -0.00013 0.00926
Ge8 0.00022 0.00011 0.08581
Ge9 0.00016 0.00000 -0.00035
Ge10 0.00019 0.00002 0.00896
Ge11 0.00025 -0.00001 -0.00029
Ge12 -0.00024 0.00001 -0.00033
Ge13 -0.00009 0.00000 -0.00075
Ge14 0.00003 0.00000 -0.00048
Ge15 -0.00022 0.00001 0.00031
Ge16 0.00003 0.00002 -0.00042
Ge17 0.00017 0.00001 0.00031
Ge18 -0.00003 -0.00002 -0.00080
Ge19 0.00007 0.00000 0.00022
Ge20 0.00013 0.00000 0.00020
Ge21 -0.00017 0.00000 0.00066
Ge22 -0.00015 -0.00002 0.00089
Ge23 -0.00018 0.00001 -0.00074
Ge24 -0.00006 -0.00001 0.00035
Ge25 -0.00077 -0.00001 -0.00127
Ge26 0.00017 0.00000 -0.00008
Ge27 -0.00002 0.00003 -0.00129
Ge28 0.00020 -0.00002 0.00061
Ge29 -0.00021 0.00001 -0.00043
Ge30 -0.00018 0.00002 -0.00066
Ge31 -0.00017 -0.00001 -0.00012
Ge32 0.00019 0.00001 -0.00019
Ge33 0.00006 0.00001 -0.00050
Ge34 -0.00013 0.00000 -0.00060
Ge35 0.00016 0.00000 0.00083
Ge36 0.00000 0.00002 -0.00044
Ge37 -0.00018 0.00001 0.00055
Ge38 0.00004 -0.00002 -0.00081
Ge39 0.00005 -0.00002 0.00010
Ge40 -0.00005 0.00000 0.00097

Ga1 moved by -0.00024 -0.00042 -0.01499; energy -191076.240187
Mg1 0.00008 -0.00006 -0.02531
Mg2 0.00007 0.00000 0.00132
Ga1 0.00161 0.00287 0.17364
Ga2 0.00051 -0.00008 -0.00387
Ga3 0.00052 0.00001 -0.00005
Ga4 -0.00036 -0.00002 -0.00117
Ge1 0.00027 0.00000 0.00035
Ge2 0.00014 -0.00003 0.00047
Ge3 0.00012 0.00002 -0.00044
Ge4 -0.00005 -0.00006 0.00126
Ge5 -0.00168 -0.00274 -0.03782
Ge6 -0.00034 0.00002 0.00109
Ge7 0.00001 0.00014 -0.00676
Ge8 0.00006 -0.00009 -0.09298
Ge9 0.00016 0.00001 -0.00032
Ge10 0.00018 0.00000 -0.00926
Ge11 0.00025 -0.00001 -0.00032
Ge12 -0.00024 0.00000 0.00029
Ge13 -0.00009 0.00000 -0.00056
Ge14 0.00003 0.00000 -0.00045
Ge15 -0.00022 0.00000 0.00018
Ge16 0.00003 0.00002 -0.00001
Ge17 0.00017 0.00001 -0.00005
Ge18 -0.00003 -0.00002 -0.00022
Ge19 0.00006 -0.00003 0.00040
Ge20 0.00012 0.00000 0.00006
Ge21 -0.00017 0.00000 0.00063
Ge22 -0.00015 -0.00002 -0.00011
Ge23 -0.00018 0.00002 -0.00046
Ge24 -0.00006 -0.00001 0.00005
Ge25 -0.00077 -0.00001 0.00003
Ge26 0.00017 0.00000 0.00025
Ge27 -0.00002 0.00003 -0.00026
Ge28 0.00020 -0.00002 -0.00010
Ge29 -0.00021 0.00001 -0.00013
Ge30 -0.00018 0.00002 0.00006
Ge31 -0.00017 -0.00001 -0.00015
Ge32 0.00019 0.00001 -0.00018
Ge33 0.00007 0.00001 -0.00012
Ge34 -0.00013 0.00001 -0.00009
Ge35 0.00016 0.00001 0.00077
Ge36 0.00000 0.00002 0.00030
Ge37 -0.00018 0.00001 -0.00021
Ge38 0.00004 -0.00002 -0.00001
Ge39 0.00005 -0.00002 -0.00021
Ge40 -0.00005 0.00000 0.00042

Ga2 moved by 0.01299 -0.00750 0.00000; energy -191076.240762
Mg1 0.00225 -0.00108 -0.00021
Mg2 0.00007 0.00000 0.00161
Ga1 0.00208 -0.00132 0.00177
Ga2 -0.09166 0.05537 -0.00028
Ga3 0.00052 0.00001 0.00047
Ga4 -0.00036 -0.00002 -0.00065
Ge1 0.00027 0.00000 0.00049
Ge2 0.00014 -0.00002 0.00065
Ge3 0.00010 0.00002 -0.00044
Ge4 -0.00010 0.00004 0.00041
Ge5 -0.00420 0.00244 -0.00069
Ge6 0.00274 -0.00177 0.00055
Ge7 0.08689 -0.05251 -0.00037
Ge8 -0.00002 0.00011 -0.00080
Ge9 0.00020 -0.00002 -0.00034
Ge10 0.00032 -0.00008 -0.00006
Ge11 0.00172 -0.00086 -0.00031
Ge12 0.00016 -0.00022 0.00004
Ge13 -0.00009 0.00000 -0.00066
Ge14 0.00004 0.00000 -0.00048
Ge15 -0.00034 0.00007 0.00026
Ge16 0.00004 0.00002 -0.00023
Ge17 0.00016 0.00002 0.00015
Ge18 -0.00002 -0.00003 -0.00052
Ge19 0.00006 -0.00001 0.00033
Ge20 0.00012 0.00000 0.00014
Ge21 -0.00022 0.00003 0.00066
Ge22 -0.00015 -0.00002 0.00039
Ge23 -0.00019 0.00002 -0.00059
Ge24 -0.00006 -0.00001 0.00020
Ge25 -0.00077 -0.00001 -0.00062
Ge26 0.00017 0.00000 0.00008
Ge27 -0.00003 0.00003 -0.00078
Ge28 0.00020 -0.00002 0.00025
Ge29 -0.00021 0.00001 -0.00028
Ge30 -0.00018 0.00002 -0.00029
Ge31 -0.00017 -0.00001 -0.00014
Ge32 0.00019 0.00001 -0.00018
Ge33 0.00037 -0.00017 -0.00033
Ge34 -0.00013 0.00001 -0.00035
Ge35 0.00016 0.00001 0.00081
Ge36 0.00001 0.00002 -0.00007
Ge37 -0.00017 0.00001 0.00018
Ge38 0.00010 -0.00006 -0.00041
Ge39 0.00005 -0.00002 -0.00005
Ge40 -0.00005 0.00000 0.00070

Ga2 moved by -0.01299 0.00750 0.00000; energy -191076.240747
Mg1 -0.00190 0.00131 -0.00020
Mg2 0.00007 0.00000 0.00161
Ga1 -0.00228 0.00119 0.00177
Ga2 0.09462 -0.05217 -0.00019
Ga3 0.00051 0.00001 0.00047
Ga4 -0.00036 -0.00002 -0.00065
Ge1 0.00027 0.00000 0.00049
Ge2 0.00016 -0.00004 0.00065
Ge3 0.00013 0.00001 -0.00044
Ge4 0.00006 -0.00005 0.00041
Ge5 0.00405 -0.00232 -0.00070
Ge6 -0.00343 0.00178 0.00046
Ge7 -0.08902 0.04904 -0.00037
Ge8 0.00031 -0.00007 -0.00080
Ge9 0.00012 0.00003 -0.00034
Ge10 0.00004 0.00008 -0.00006
Ge11 -0.00122 0.00084 -0.00031
Ge12 -0.00063 0.00025 0.00004
Ge13 -0.00009 0.00000 -0.00066
Ge14 0.00003 0.00001 -0.00048
Ge15 -0.00009 -0.00007 0.00026
Ge16 0.00003 0.00003 -0.00023
Ge17 0.00018 0.00001 0.00014
Ge18 -0.00003 -0.00002 -0.00052
Ge19 0.00007 -0.00002 0.00033
Ge20 0.00013 0.00000 0.00014
Ge21 -0.00012 -0.00003 0.00066
Ge22 -0.00015 -0.00002 0.00039
Ge23 -0.00017 0.00001 -0.00059
Ge24 -0.00006 0.00000 0.00020
Ge25 -0.00077 -0.00001 -0.00062
Ge26 0.00017 -0.00001 0.00008
Ge27 -0.00002 0.00002 -0.00078
Ge28 0.00020 -0.00002 0.00025
Ge29 -0.00020 0.00000 -0.00028
Ge30 -0.00017 0.00002 -0.00029
Ge31 -0.00017 -0.00001 -0.00014
Ge32 0.00019 0.00001 -0.00018
Ge33 -0.00024 0.00018 -0.00032
Ge34 -0.00012 0.00000 -0.00035
Ge35 0.00016 0.00001 0.00081
Ge36 0.00000 0.00002 -0.00007
Ge37 -0.00019 0.00002 0.00018
Ge38 -0.00002 0.00001 -0.00041
Ge39 0.00005 -0.00001 -0.00005
Ge40 -0.00005 0.00000 0.00070

Ga2 moved by 0.00024 0.00042 0.01499; energy -191076.240186
Mg1 0.00014 0.00006 0.02513
Mg2 0.00007 0.00000 0.00147
Ga1 -0.00002 0.00007 0.00364
Ga2 -0.00116 -0.00289 -0.17360
Ga3 0.00052 0.00001 0.00006
Ga4 -0.00036 -0.00002 -0.00102
Ge1 0.00027 0.00000 0.00041
Ge2 0.00014 -0.00003 0.00054
Ge3 0.00011 0.00001 -0.00040
Ge4 -0.00002 -0.00001 0.00035
Ge5 -0.00019 -0.00015 0.00680
Ge6 -0.00024 0.00009 0.09305
Ge7 0.00152 0.00274 0.03814
Ge8 0.00012 -0.00001 -0.00109
Ge9 0.00016 0.00001 -0.00022
Ge10 0.00019 0.00002 -0.00022
Ge11 0.00027 0.00004 -0.00116
Ge12 -0.00024 0.00002 0.00915
Ge13 -0.00009 0.00000 -0.00059
Ge14 0.00003 0.00000 -0.00044
Ge15 -0.00022 0.00000 0.00026
Ge16 0.00003 0.00002 -0.00008
Ge17 0.00017 0.00001 0.00002
Ge18 -0.00003 -0.00002 -0.00035
Ge19 0.00006 -0.00002 0.00023
Ge20 0.00013 0.00000 0.00005
Ge21 -0.00017 -0.00001 0.00060
Ge22 -0.00015 -0.00002 -0.00046
Ge23 -0.00018 0.00002 -0.00038
Ge24 -0.00006 -0.00001 -0.00004
Ge25 -0.00077 -0.00001 -0.00020
Ge26 0.00017 0.00000 0.00020
Ge27 -0.00002 0.00003 -0.00048
Ge28 0.00020 -0.00002 -0.00006
Ge29 -0.00021 0.00001 -0.00006
Ge30 -0.00018 0.00002 0.00009
Ge31 -0.00017 -0.00001 -0.00015
Ge32 0.00019 0.00001 -0.00019
Ge33 0.00007 0.00002 -0.00018
Ge34 -0.00013 0.00000 0.00005
Ge35 0.00016 0.00001 0.00078
Ge36 0.00000 0.00002 0.00053
Ge37 -0.00018 0.00002 -0.00042
Ge38 0.00004 -0.00002 0.00023
Ge39 0.00005 -0.00002 -0.00029
Ge40 -0.00005 0.00000 0.00028

Ga2 moved by -0.00024 -0.00042 -0.01499; energy -191076.240403
Mg1 0.00007 -0.00007 -0.02585
Mg2 0.00007 0.00000 0.00175
Ga1 -0.00010 -0.00006 -0.00009
Ga2 0.00237 0.00307 0.16350
Ga3 0.00052 0.00001 0.00090
Ga4 -0.00036 -0.00002 -0.00028
Ge1 0.00027 0.00000 0.00056
Ge2 0.00015 -0.00003 0.00075
Ge3 0.00011 0.00001 -0.00046
Ge4 -0.00002 -0.00001 0.00043
Ge5 -0.00004 0.00012 -0.00866
Ge6 -0.00046 -0.00011 -0.08580
Ge7 -0.00173 -0.00288 -0.03490
Ge8 0.00013 0.00000 -0.00059
Ge9 0.00016 0.00001 -0.00043
Ge10 0.00018 0.00001 0.00018
Ge11 0.00022 -0.00006 0.00061
Ge12 -0.00024 0.00000 -0.00892
Ge13 -0.00009 0.00000 -0.00072
Ge14 0.00003 0.00000 -0.00049
Ge15 -0.00021 0.00001 0.00023
Ge16 0.00003 0.00002 -0.00036
Ge17 0.00017 0.00001 0.00025
Ge18 -0.00003 -0.00002 -0.00068
Ge19 0.00007 -0.00001 0.00040
Ge20 0.00013 0.00000 0.00022
Ge21 -0.00017 0.00000 0.00067
Ge22 -0.00015 -0.00002 0.00121
Ge23 -0.00018 0.00001 -0.00082
Ge24 -0.00006 -0.00001 0.00044
Ge25 -0.00077 -0.00001 -0.00105
Ge26 0.00017 0.00000 -0.00003
Ge27 -0.00002 0.00003 -0.00108
Ge28 0.00020 -0.00002 0.00057
Ge29 -0.00021 0.00001 -0.00050
Ge30 -0.00018 0.00002 -0.00069
Ge31 -0.00017 -0.00001 -0.00012
Ge32 0.00019 0.00001 -0.00017
Ge33 0.00006 0.00000 -0.00041
Ge34 -0.00013 0.00000 -0.00075
Ge35 0.00016 0.00001 0.00081
Ge36 0.00000 0.00002 -0.00065
Ge37 -0.00018 0.00001 0.00073
Ge38 0.00004 -0.00003 -0.00101
Ge39 0.00005 -0.00001 0.00019
Ge40 -0.00005 0.00000 0.00112

Ga3 moved by 0.01299 -0.00750 0.00000; energy -191076.240426
Mg1 0.00011 0.00000 -0.00014
Mg2 0.01525 -0.00848 0.00209
Ga1 -0.00006 0.00000 0.00178
Ga2 0.00055 -0.00001 -0.00200
Ga3 -0.12882 0.07219 0.00146
Ga4 -0.00140 0.00065 -0.00082
Ge1 0.00032 -0.00003 0.00050
Ge2 0.00013 -0.00002 0.00066
Ge3 0.00011 0.00001 -0.00044
Ge4 -0.00002 -0.00001 0.00039
Ge5 -0.00011 -0.00001 -0.00094
Ge6 -0.00034 0.00001 0.00086
Ge7 -0.00006 0.00001 0.00127
Ge8 0.00013 -0.00001 -0.00083
Ge9 0.00016 0.00001 -0.00033
Ge10 0.00019 0.00001 0.00000
Ge11 0.00025 -0.00001 -0.00031
Ge12 -0.00024 0.00001 -0.00004
Ge13 -0.00012 0.00002 -0.00066
Ge14 0.00003 0.00000 -0.00048
Ge15 -0.00021 0.00000 0.00025
Ge16 0.00004 0.00001 -0.00024
Ge17 0.00021 0.00000 0.00015
Ge18 -0.00006 0.00000 -0.00053
Ge19 0.00007 -0.00001 0.00032
Ge20 0.00012 0.00000 0.00014
Ge21 -0.00017 -0.00001 0.00065
Ge22 -0.00016 -0.00002 0.00040
Ge23 -0.00020 0.00002 -0.00060
Ge24 -0.00031 0.00016 0.00019
Ge25 0.10607 -0.05948 -0.00198
Ge26 0.00185 -0.00096 0.00013
Ge27 0.00792 -0.00463 -0.00074
Ge28 0.00090 -0.00036 0.00020
Ge29 -0.00034 0.00006 -0.00027
Ge30 -0.00174 0.00085 -0.00023
Ge31 -0.00003 -0.00008 -0.00014
Ge32 0.00009 0.00005 -0.00020
Ge33 0.00006 0.00001 -0.00033
Ge34 -0.00012 0.00000 -0.00035
Ge35 0.00021 -0.00003 0.00080
Ge36 0.00000 0.00002 -0.00008
Ge37 -0.00017 0.00001 0.00019
Ge38 0.00003 -0.00002 -0.00042
Ge39 -0.00003 0.00003 -0.00005
Ge40 -0.00008 0.00002 0.00070

Ga3 moved by -0.01299 0.00750 0.00000; energy -191076.240412
Mg1 0.00011 0.00000 -0.00014
Mg2 -0.01487 0.00888 0.00207
Ga1 -0.00007 0.00000 0.00178
Ga2 0.00055 -0.00001 -0.00200
Ga3 0.12766 -0.07596 0.00155
Ga4 0.00074 -0.00058 -0.00082
Ge1 0.00022 0.00003 0.00050
Ge2 0.00016 -0.00004 0.00066
Ge3 0.00011 0.00001 -0.00044
Ge4 -0.00002 -0.00001 0.00039
Ge5 -0.00011 -0.00001 -0.00094
Ge6 -0.00034 0.00001 0.00086
Ge7 -0.00006 0.00001 0.00127
Ge8 0.00013 -0.00001 -0.00083
Ge9 0.00016 0.00001 -0.00033
Ge10 0.00019 0.00001 0.00000
Ge11 0.00025 -0.00001 -0.00031
Ge12 -0.00024 0.00001 -0.00004
Ge13 -0.00006 -0.00001 -0.00066
Ge14 0.00003 0.00000 -0.00048
Ge15 -0.00022 0.00001 0.00025
Ge16 0.00002 0.00003 -0.00024
Ge17 0.00014 0.00003 0.00015
Ge18 0.00001 -0.00004 -0.00053
Ge19 0.00007 -0.00001 0.00032
Ge20 0.00013 0.00000 0.00014
Ge21 -0.00017 0.00000 0.00065
Ge22 -0.00014 -0.00003 0.00040
Ge23 -0.00016 0.00000 -0.00060
Ge24 0.00020 -0.00014 0.00019
Ge25 -0.10564 0.06284 -0.00204
Ge26 -0.00149 0.00098 0.00013
Ge27 -0.00804 0.00457 -0.00074
Ge28 -0.00044 0.00042 0.00020
Ge29 -0.00009 -0.00008 -0.00027
Ge30 0.00132 -0.00092 -0.00023
Ge31 -0.00030 0.00007 -0.00014
Ge32 0.00027 -0.00006 -0.00021
Ge33 0.00007 0.00001 -0.00033
Ge34 -0.00013 0.00000 -0.00035
Ge35 0.00010 0.00003 0.00080
Ge36 0.00000 0.00002 -0.00008
Ge37 -0.00018 0.00002 0.00019
Ge38 0.00004 -0.00003 -0.00042
Ge39 0.00013 -0.00006 -0.00005
Ge40 -0.00002 -0.00001 0.00070

Ga3 moved by 0.00024 0.00042 0.01499; energy -191076.240978
Mg1 0.00011 0.00000 -0.00007
Mg2 0.00037 0.00049 -0.00005
Ga1 -0.00007 0.00000 0.00230
Ga2 0.00055 -0.00001 -0.00242
Ga3 -0.00187 -0.00404 -0.06406
Ga4 -0.00038 -0.00006 0.00221
Ge1 0.00027 0.00000 0.00042
Ge2 0.00014 -0.00003 0.00041
Ge3 0.00011 0.00001 -0.00040
Ge4 -0.00002 -0.00001 0.00037
Ge5 -0.00011 -0.00001 -0.00111
Ge6 -0.00034 0.00001 0.00094
Ge7 -0.00006 0.00001 0.00127
Ge8 0.00013 -0.00001 -0.00092
Ge9 0.00016 0.00001 -0.00030
Ge10 0.00019 0.00001 0.00001
Ge11 0.00025 -0.00001 -0.00031
Ge12 -0.00024 0.00001 -0.00004
Ge13 -0.00009 0.00000 -0.00047
Ge14 0.00003 0.00000 -0.00039
Ge15 -0.00022 0.00000 0.00022
Ge16 0.00003 0.00002 -0.00005
Ge17 0.00017 0.00002 -0.00007
Ge18 -0.00003 -0.00003 -0.00036
Ge19 0.00006 -0.00002 0.00030
Ge20 0.00013 0.00000 0.00006
Ge21 -0.00017 0.00000 0.00062
Ge22 -0.00015 -0.00002 0.00020
Ge23 -0.00018 0.00001 -0.00024
Ge24 -0.00006 -0.00001 -0.00031
Ge25 0.00118 0.00330 0.04844
Ge26 0.00020 0.00005 -0.00080
Ge27 0.00013 0.00029 0.00472
Ge28 0.00021 0.00000 0.00717
Ge29 -0.00021 0.00000 0.00028
Ge30 -0.00020 -0.00002 0.00216
Ge31 -0.00017 0.00000 -0.00010
Ge32 0.00019 0.00001 0.00009
Ge33 0.00006 0.00001 -0.00028
Ge34 -0.00013 0.00000 -0.00009
Ge35 0.00016 0.00001 0.00074
Ge36 0.00000 0.00002 0.00012
Ge37 -0.00018 0.00002 0.00002
Ge38 0.00004 -0.00003 -0.00022
Ge39 0.00005 -0.00002 -0.00049
Ge40 -0.00005 0.00000 0.00044

Ga3 moved by -0.00024 -0.00042 -0.01499; energy -191076.241163
Mg1 0.00011 0.00000 -0.00021
Mg2 -0.00021 -0.00047 0.00395
Ga1 -0.00006 0.00000 0.00125
Ga2 0.00055 -0.00001 -0.00158
Ga3 0.00296 0.00417 0.06350
Ga4 -0.00034 0.00001 -0.00330
Ge1 0.00027 0.00000 0.00056
Ge2 0.00015 -0.00003 0.00089
Ge3 0.00011 0.00001 -0.00047
Ge4 -0.00002 -0.00001 0.00041
Ge5 -0.00011 -0.00001 -0.00078
Ge6 -0.00034 0.00001 0.00079
Ge7 -0.00006 0.00000 0.00128
Ge8 0.00013 -0.00001 -0.00074
Ge9 0.00016 0.00001 -0.00036
Ge10 0.00019 0.00001 -0.00001
Ge11 0.00025 -0.00001 -0.00030
Ge12 -0.00024 0.00000 -0.00004
Ge13 -0.00009 0.00000 -0.00084
Ge14 0.00003 0.00000 -0.00056
Ge15 -0.00022 0.00000 0.00028
Ge16 0.00003 0.00002 -0.00041
Ge17 0.00017 0.00001 0.00036
Ge18 -0.00003 -0.00002 -0.00068
Ge19 0.00007 -0.00001 0.00034
Ge20 0.00013 0.00000 0.00022
Ge21 -0.00017 0.00000 0.00068
Ge22 -0.00015 -0.00002 0.00060
Ge23 -0.00018 0.00002 -0.00097
Ge24 -0.00006 0.00000 0.00072
Ge25 -0.00280 -0.00347 -0.04918
Ge26 0.00014 -0.00006 0.00098
Ge27 -0.00017 -0.00022 -0.00579
Ge28 0.00018 -0.00004 -0.00699
Ge29 -0.00020 0.00001 -0.00082
Ge30 -0.00015 0.00007 -0.00287
Ge31 -0.00017 -0.00001 -0.00019
Ge32 0.00019 0.00001 -0.00040
Ge33 0.00006 0.00001 -0.00037
Ge34 -0.00013 0.00000 -0.00061
Ge35 0.00015 0.00000 0.00086
Ge36 0.00000 0.00002 -0.00028
Ge37 -0.00018 0.00001 0.00035
Ge38 0.00004 -0.00002 -0.00062
Ge39 0.00005 -0.00001 0.00038
Ge40 -0.00005 0.00000 0.00097

Ga4 moved by 0.01299 -0.00750 0.00000; energy -191076.240839
Mg1 0.00011 0.00000 -0.00014
Mg2 0.00474 -0.00286 0.00150
Ga1 -0.00006 0.00000 0.00179
Ga2 0.00055 -0.00001 -0.00201
Ga3 -0.00061 0.00064 0.00044
Ga4 -0.08422 0.04665 0.00107
Ge1 0.00015 0.00007 0.00049
Ge2 0.00014 -0.00003 0.00065
Ge3 0.00011 0.00001 -0.00043
Ge4 -0.00002 -0.00001 0.00039
Ge5 -0.00011 -0.00001 -0.00095
Ge6 -0.00034 0.00001 0.00086
Ge7 -0.00006 0.00001 0.00127
Ge8 0.00013 -0.00001 -0.00083
Ge9 0.00016 0.00001 -0.00033
Ge10 0.00019 0.00001 0.00000
Ge11 0.00025 -0.00001 -0.00031
Ge12 -0.00024 0.00001 -0.00004
Ge13 0.00036 -0.00026 -0.00066
Ge14 0.00003 0.00000 -0.00047
Ge15 -0.00022 0.00000 0.00025
Ge16 0.00007 0.00000 -0.00023
Ge17 0.00014 0.00003 0.00015
Ge18 0.00009 -0.00009 -0.00052
Ge19 0.00007 -0.00002 0.00032
Ge20 0.00013 0.00000 0.00014
Ge21 -0.00017 0.00000 0.00065
Ge22 -0.00014 -0.00003 0.00040
Ge23 -0.00018 0.00002 -0.00060
Ge24 -0.00016 0.00005 0.00020
Ge25 -0.00119 0.00022 -0.00057
Ge26 0.00433 -0.00243 -0.00028
Ge27 0.07612 -0.04202 -0.00206
Ge28 -0.00039 0.00032 0.00024
Ge29 -0.00020 0.00000 -0.00028
Ge30 -0.00027 0.00008 -0.00029
Ge31 0.00191 -0.00121 -0.00013
Ge32 -0.00063 0.00051 -0.00015
Ge33 0.00006 0.00001 -0.00033
Ge34 -0.00013 0.00001 -0.00035
Ge35 -0.00032 0.00028 0.00081
Ge36 -0.00001 0.00002 -0.00008
Ge37 -0.00017 0.00001 0.00019
Ge38 0.00004 -0.00002 -0.00042
Ge39 0.00002 0.00000 -0.00005
Ge40 -0.00005 0.00000 0.00070

Ga4 moved by -0.01299 0.00750 0.00000; energy -191076.240848
Mg1 0.00011 0.00000 -0.00014
Mg2 -0.00474 0.00261 0.00149
Ga1 -0.00007 0.00000 0.00179
Ga2 0.00055 -0.00001 -0.00201
Ga3 0.00163 -0.00064 0.00044
Ga4 0.08198 -0.04932 0.00103
Ge1 0.00039 -0.00007 0.00049
Ge2 0.00015 -0.00003 0.00065
Ge3 0.00012 0.00001 -0.00043
Ge4 -0.00002 -0.00001 0.00039
Ge5 -0.00011 -0.00001 -0.00095
Ge6 -0.00034 0.00001 0.00086
Ge7 -0.00006 0.00001 0.00127
Ge8 0.00013 -0.00001 -0.00083
Ge9 0.00016 0.00001 -0.00033
Ge10 0.00019 0.00001 0.00000
Ge11 0.00025 -0.00001 -0.00031
Ge12 -0.00024 0.00001 -0.00004
Ge13 -0.00054 0.00026 -0.00066
Ge14 0.00003 0.00000 -0.00047
Ge15 -0.00022 0.00000 0.00025
Ge16 -0.00001 0.00004 -0.00023
Ge17 0.00020 -0.00001 0.00015
Ge18 -0.00014 0.00004 -0.00052
Ge19 0.00006 -0.00001 0.00032
Ge20 0.00012 0.00000 0.00014
Ge21 -0.00017 0.00000 0.00065
Ge22 -0.00016 -0.00002 0.00040
Ge23 -0.00017 0.00001 -0.00060
Ge24 0.00004 -0.00006 0.00020
Ge25 -0.00035 -0.00026 -0.00057
Ge26 -0.00400 0.00238 -0.00021
Ge27 -0.07450 0.04496 -0.00209
Ge28 0.00078 -0.00036 0.00024
Ge29 -0.00021 0.00001 -0.00028
Ge30 -0.00008 -0.00003 -0.00029
Ge31 -0.00225 0.00119 -0.00014
Ge32 0.00103 -0.00045 -0.00015
Ge33 0.00007 0.00001 -0.00033
Ge34 -0.00012 0.00000 -0.00035
Ge35 0.00063 -0.00027 0.00081
Ge36 0.00001 0.00001 -0.00008
Ge37 -0.00018 0.00002 0.00019
Ge38 0.00004 -0.00003 -0.00042
Ge39 0.00008 -0.00003 -0.00005
Ge40 -0.00005 0.00000 0.00070

Ga4 moved by 0.00024 0.00042 0.01499; energy -191076.240222
Mg1 0.00011 0.00000 -0.00005
Mg2 0.00016 0.00014 0.03395
Ga1 -0.00006 0.00000 0.00231
Ga2 0.00055 -0.00001 -0.00239
Ga3 0.00050 -0.00003 0.00319
Ga4 -0.00181 -0.00258 -0.17879
Ge1 0.00027 0.00000 0.00045
Ge2 0.00015 -0.00003 0.00039
Ge3 0.00011 0.00001 -0.00040
Ge4 -0.00002 -0.00001 0.00037
Ge5 -0.00011 -0.00001 -0.00113
Ge6 -0.00034 0.00001 0.00093
Ge7 -0.00006 0.00001 0.00124
Ge8 0.00013 -0.00001 -0.00093
Ge9 0.00016 0.00001 -0.00029
Ge10 0.00019 0.00001 0.00001
Ge11 0.00025 -0.00001 -0.00031
Ge12 -0.00024 0.00001 -0.00004
Ge13 -0.00008 0.00002 -0.00072
Ge14 0.00003 0.00000 -0.00038
Ge15 -0.00022 0.00000 0.00023
Ge16 0.00003 0.00002 -0.00008
Ge17 0.00017 0.00001 -0.00003
Ge18 -0.00003 -0.00002 -0.00042
Ge19 0.00007 -0.00001 0.00029
Ge20 0.00013 0.00000 0.00007
Ge21 -0.00017 0.00000 0.00063
Ge22 -0.00015 -0.00002 0.00028
Ge23 -0.00018 0.00002 -0.00033
Ge24 -0.00006 -0.00001 -0.00016
Ge25 -0.00078 -0.00003 -0.00114
Ge26 0.00019 0.00011 0.09045
Ge27 0.00133 0.00236 0.04354
Ge28 0.00019 -0.00004 0.00014
Ge29 -0.00021 0.00001 0.00008
Ge30 -0.00018 0.00002 -0.00005
Ge31 -0.00013 0.00006 -0.00095
Ge32 0.00018 -0.00001 0.00951
Ge33 0.00006 0.00001 -0.00029
Ge34 -0.00013 0.00000 -0.00017
Ge35 0.00015 -0.00001 0.00083
Ge36 0.00000 0.00002 0.00006
Ge37 -0.00018 0.00001 0.00008
Ge38 0.00004 -0.00002 -0.00028
Ge39 0.00005 -0.00002 -0.00022
Ge40 -0.00005 0.00000 0.00050

Ga4 moved by -0.00024 -0.00042 -0.01499; energy -191076.240266
Mg1 0.00011 0.00000 -0.00022
Mg2 -0.00002 -0.00016 -0.03128
Ga1 -0.00006 0.00000 0.00128
Ga2 0.00055 -0.00001 -0.00164
Ga3 0.00053 0.00004 -0.00231
Ga4 0.00120 0.00273 0.17186
Ge1 0.00027 0.00000 0.00051
Ge2 0.00015 -0.00003 0.00089
Ge3 0.00011 0.00001 -0.00046
Ge4 -0.00002 -0.00001 0.00040
Ge5 -0.00011 -0.00001 -0.00077
Ge6 -0.00034 0.00001 0.00080
Ge7 -0.00006 0.00001 0.00130
Ge8 0.00013 -0.00001 -0.00074
Ge9 0.00016 0.00001 -0.00036
Ge10 0.00019 0.00001 -0.00001
Ge11 0.00025 -0.00001 -0.00030
Ge12 -0.00024 0.00001 -0.00003
Ge13 -0.00010 -0.00001 -0.00057
Ge14 0.00003 0.00000 -0.00056
Ge15 -0.00022 0.00000 0.00027
Ge16 0.00003 0.00002 -0.00036
Ge17 0.00017 0.00001 0.00029
Ge18 -0.00003 -0.00003 -0.00060
Ge19 0.00006 -0.00001 0.00034
Ge20 0.00013 0.00000 0.00020
Ge21 -0.00017 0.00000 0.00067
Ge22 -0.00015 -0.00002 0.00051
Ge23 -0.00018 0.00001 -0.00087
Ge24 -0.00006 0.00000 0.00055
Ge25 -0.00076 0.00000 -0.00009
Ge26 0.00013 -0.00015 -0.08491
Ge27 -0.00146 -0.00246 -0.04448
Ge28 0.00021 0.00000 0.00029
Ge29 -0.00021 0.00001 -0.00063
Ge30 -0.00017 0.00003 -0.00054
Ge31 -0.00021 -0.00007 0.00073
Ge32 0.00020 0.00004 -0.00960
Ge33 0.00006 0.00001 -0.00035
Ge34 -0.00013 0.00000 -0.00052
Ge35 0.00017 0.00002 0.00076
Ge36 0.00000 0.00002 -0.00021
Ge37 -0.00018 0.00001 0.00029
Ge38 0.00004 -0.00002 -0.00056
Ge39 0.00005 -0.00001 0.00011
Ge40 -0.00005 0.00000 0.00090

Ge1 moved by 0.01299 -0.00750 0.00000; energy -191076.240312
Mg1 0.00011 0.00000 -0.00014
Mg2 0.00008 -0.00001 0.00160
Ga1 -0.00006 0.00000 0.00180
Ga2 0.00055 -0.00001 -0.00201
Ga3 0.00057 -0.00002 0.00047
Ga4 -0.00048 0.00005 -0.00066
Ge1 -0.14359 0.08579 0.00226
Ge2 -0.00010 0.00011 0.00066
Ge3 0.00017 -0.00002 -0.00044
Ge4 -0.00002 -0.00001 0.00039
Ge5 -0.00011 -0.00001 -0.00095
Ge6 -0.00034 0.00001 0.00087
Ge7 -0.00006 0.00000 0.00127
Ge8 0.00013 -0.00001 -0.00083
Ge9 0.00017 0.00000 -0.00033
Ge10 0.00018 0.00001 0.00000
Ge11 0.00025 -0.00001 -0.00031
Ge12 -0.00024 0.00001 -0.00004
Ge13 0.13507 -0.08073 -0.00219
Ge14 0.00035 -0.00018 -0.00048
Ge15 -0.00022 0.00000 0.00025
Ge16 0.00275 -0.00154 -0.00022
Ge17 -0.00067 0.00054 0.00019
Ge18 0.00948 -0.00560 -0.00089
Ge19 0.00005 -0.00001 0.00032
Ge20 0.00007 0.00003 0.00015
Ge21 -0.00017 0.00000 0.00065
Ge22 -0.00015 -0.00002 0.00040
Ge23 -0.00018 0.00002 -0.00060
Ge24 -0.00005 -0.00001 0.00020
Ge25 -0.00084 0.00003 -0.00061
Ge26 0.00014 0.00001 0.00007
Ge27 -0.00005 0.00004 -0.00077
Ge28 0.00023 -0.00003 0.00025
Ge29 -0.00021 0.00001 -0.00028
Ge30 -0.00020 0.00003 -0.00029
Ge31 -0.00093 0.00043 -0.00012
Ge32 -0.00028 0.00028 -0.00017
Ge33 0.00006 0.00001 -0.00032
Ge34 -0.00013 0.00001 -0.00035
Ge35 -0.00120 0.00081 0.00085
Ge36 0.00000 0.00002 -0.00008
Ge37 -0.00018 0.00001 0.00019
Ge38 0.00004 -0.00002 -0.00042
Ge39 0.00006 -0.00002 -0.00005
Ge40 -0.00005 0.00000 0.00070

Ge1 moved by -0.01299 0.00750 0.00000; energy -191076.240305
Mg1 0.00011 0.00000 -0.00014
Mg2 0.00007 0.00000 0.00160
Ga1 -0.00007 0.00000 0.00180
Ga2 0.00055 -0.00001 -0.00201
Ga3 0.00046 0.00004 0.00047
Ga4 -0.00024 -0.00009 -0.00066
Ge1 0.14651 -0.08166 0.00228
Ge2 0.00039 -0.00017 0.00066
Ge3 0.00005 0.00005 -0.00044
Ge4 -0.00002 -0.00001 0.00039
Ge5 -0.00011 -0.00001 -0.00095
Ge6 -0.00034 0.00001 0.00087
Ge7 -0.00006 0.00001 0.00127
Ge8 0.00013 0.00000 -0.00083
Ge9 0.00015 0.00001 -0.00033
Ge10 0.00019 0.00001 0.00000
Ge11 0.00025 -0.00001 -0.00031
Ge12 -0.00024 0.00001 -0.00004
Ge13 -0.13761 0.07666 -0.00223
Ge14 -0.00029 0.00019 -0.00048
Ge15 -0.00022 0.00000 0.00025
Ge16 -0.00268 0.00159 -0.00022
Ge17 0.00104 -0.00045 0.00019
Ge18 -0.00960 0.00543 -0.00087
Ge19 0.00008 -0.00002 0.00032
Ge20 0.00018 -0.00003 0.00015
Ge21 -0.00017 0.00000 0.00065
Ge22 -0.00015 -0.00002 0.00040
Ge23 -0.00018 0.00001 -0.00060
Ge24 -0.00007 0.00000 0.00020
Ge25 -0.00070 -0.00006 -0.00061
Ge26 0.00020 -0.00002 0.00007
Ge27 0.00000 0.00001 -0.00077
Ge28 0.00017 0.00000 0.00025
Ge29 -0.00020 0.00000 -0.00028
Ge30 -0.00016 0.00001 -0.00029
Ge31 0.00059 -0.00045 -0.00012
Ge32 0.00066 -0.00026 -0.00017
Ge33 0.00006 0.00001 -0.00032
Ge34 -0.00013 0.00000 -0.00035
Ge35 0.00153 -0.00078 0.00085
Ge36 0.00000 0.00002 -0.00008
Ge37 -0.00018 0.00001 0.00019
Ge38 0.00004 -0.00002 -0.00042
Ge39 0.00004 -0.00001 -0.00005
Ge40 -0.00005 0.00000 0.00070

Ge1 moved by 0.00024 0.00042 0.01499; energy -191076.240100
Mg1 0.00011 0.00000 -0.00011
Mg2 0.00007 0.00000 0.00151
Ga1 -0.00006 0.00000 0.00190
Ga2 0.00055 -0.00001 -0.00207
Ga3 0.00052 0.00001 0.00042
Ga4 -0.00036 -0.00002 -0.00067
Ge1 -0.00236 -0.00454 -0.19808
Ge2 0.00014 -0.00004 0.00110
Ge3 0.00011 0.00002 -0.00051
Ge4 -0.00002 -0.00001 0.00042
Ge5 -0.00011 -0.00001 -0.00099
Ge6 -0.00034 0.00001 0.00085
Ge7 -0.00006 0.00001 0.00124
Ge8 0.00013 -0.00001 -0.00082
Ge9 0.00016 0.00001 -0.00037
Ge10 0.00019 0.00001 -0.00004
Ge11 0.00025 -0.00001 -0.00032
Ge12 -0.00024 0.00000 -0.00002
Ge13 0.00239 0.00428 0.07937
Ge14 0.00004 0.00001 -0.00064
Ge15 -0.00022 0.00000 0.00026
Ge16 0.00008 0.00011 -0.00145
Ge17 0.00016 -0.00001 0.00963
Ge18 0.00013 0.00026 0.09770
Ge19 0.00006 -0.00002 0.00039
Ge20 0.00012 0.00000 0.00021
Ge21 -0.00017 0.00000 0.00067
Ge22 -0.00015 -0.00002 0.00041
Ge23 -0.00018 0.00002 -0.00060
Ge24 -0.00006 -0.00001 0.00021
Ge25 -0.00077 -0.00002 -0.00048
Ge26 0.00017 -0.00001 -0.00031
Ge27 -0.00002 0.00003 -0.00072
Ge28 0.00020 -0.00002 0.00021
Ge29 -0.00021 0.00001 -0.00027
Ge30 -0.00018 0.00002 -0.00029
Ge31 -0.00018 -0.00003 0.00270
Ge32 0.00018 0.00000 0.00012
Ge33 0.00006 0.00001 -0.00034
Ge34 -0.00013 0.00000 -0.00036
Ge35 0.00013 -0.00004 0.00981
Ge36 0.00000 0.00002 -0.00008
Ge37 -0.00018 0.00001 0.00019
Ge38 0.00004 -0.00002 -0.00043
Ge39 0.00005 -0.00002 -0.00005
Ge40 -0.00005 0.00000 0.00070

Ge1 moved by -0.00024 -0.00042 -0.01499; energy -191076.240101
Mg1 0.00011 0.00000 -0.00018
Mg2 0.00007 0.00000 0.00173
Ga1 -0.00006 0.00000 0.00163
Ga2 0.00055 -0.00001 -0.00192
Ga3 0.00051 0.00001 0.00056
Ga4 -0.00036 -0.00002 -0.00060
Ge1 0.00301 0.00473 0.19159
Ge2 0.00015 -0.00002 0.00017
Ge3 0.00011 0.00001 -0.00036
Ge4 -0.00002 -0.00001 0.00037
Ge5 -0.00011 -0.00001 -0.00089
Ge6 -0.00034 0.00001 0.00087
Ge7 -0.00006 0.00000 0.00130
Ge8 0.00013 -0.00001 -0.00083
Ge9 0.00016 0.00001 -0.00029
Ge10 0.00019 0.00001 0.00004
Ge11 0.00025 -0.00001 -0.00029
Ge12 -0.00024 0.00001 -0.00006
Ge13 -0.00267 -0.00444 -0.07922
Ge14 0.00003 -0.00001 -0.00032
Ge15 -0.00022 0.00000 0.00024
Ge16 -0.00002 -0.00006 0.00106
Ge17 0.00019 0.00004 -0.00909
Ge18 -0.00020 -0.00034 -0.09273
Ge19 0.00007 -0.00001 0.00027
Ge20 0.00013 0.00000 0.00009
Ge21 -0.00017 0.00000 0.00064
Ge22 -0.00015 -0.00002 0.00038
Ge23 -0.00018 0.00001 -0.00060
Ge24 -0.00006 -0.00001 0.00019
Ge25 -0.00077 -0.00001 -0.00081
Ge26 0.00017 0.00000 0.00047
Ge27 -0.00002 0.00003 -0.00087
Ge28 0.00020 -0.00002 0.00032
Ge29 -0.00021 0.00001 -0.00030
Ge30 -0.00018 0.00002 -0.00032
Ge31 -0.00015 0.00002 -0.00297
Ge32 0.00020 0.00003 -0.00051
Ge33 0.00006 0.00001 -0.00031
Ge34 -0.00013 0.00000 -0.00034
Ge35 0.00018 0.00005 -0.00848
Ge36 0.00000 0.00002 -0.00008
Ge37 -0.00018 0.00002 0.00019
Ge38 0.00004 -0.00002 -0.00040
Ge39 0.00005 -0.00001 -0.00004
Ge40 -0.00005 0.00000 0.00070

Ge2 moved by 0.01299 -0.00750 0.00000; energy -191076.240322
Mg1 0.00012 0.00000 -0.00013
Mg2 0.00007 0.00000 0.00160
Ga1 -0.00005 0.00000 0.00182
Ga2 0.00054 0.00000 -0.00203
Ga3 0.00050 0.00002 0.00046
Ga4 -0.00036 -0.00002 -0.00066
Ge1 0.00002 0.00014 0.00051
Ge2 -0.14456 0.08079 0.00244
Ge3 0.00297 -0.00163 -0.00043
Ge4 -0.00012 0.00004 0.00040
Ge5 -0.00009 -0.00002 -0.00096
Ge6 -0.00035 0.00002 0.00087
Ge7 -0.00004 -0.00001 0.00127
Ge8 0.00013 -0.00001 -0.00084
Ge9 0.00073 -0.00031 -0.00033
Ge10 0.00030 -0.00005 0.00000
Ge11 0.00025 -0.00001 -0.00031
Ge12 -0.00024 0.00000 -0.00004
Ge13 0.00004 -0.00007 -0.00068
Ge14 0.00963 -0.00545 -0.00085
Ge15 -0.00022 0.00000 0.00025
Ge16 0.13646 -0.07604 -0.00181
Ge17 -0.00179 0.00113 0.00023
Ge18 -0.00087 0.00047 -0.00052
Ge19 -0.00039 0.00024 0.00034
Ge20 -0.00121 0.00073 0.00019
Ge21 -0.00017 0.00000 0.00065
Ge22 -0.00015 -0.00002 0.00040
Ge23 -0.00018 0.00002 -0.00060
Ge24 -0.00006 -0.00001 0.00020
Ge25 -0.00076 -0.00002 -0.00060
Ge26 0.00018 -0.00001 0.00008
Ge27 -0.00003 0.00003 -0.00076
Ge28 0.00020 -0.00002 0.00025
Ge29 -0.00021 0.00001 -0.00028
Ge30 -0.00018 0.00002 -0.00029
Ge31 -0.00014 -0.00002 -0.00015
Ge32 0.00017 0.00002 -0.00017
Ge33 0.00006 0.00001 -0.00032
Ge34 -0.00013 0.00000 -0.00035
Ge35 0.00007 0.00005 0.00081
Ge36 0.00000 0.00002 -0.00008
Ge37 -0.00018 0.00001 0.00019
Ge38 0.00004 -0.00002 -0.00042
Ge39 0.00005 -0.00002 -0.00005
Ge40 -0.00005 0.00000 0.00070

Ge2 moved by -0.01299 0.00750 0.00000; energy -191076.240317
Mg1 0.00010 0.00000 -0.00013
Mg2 0.00007 0.00000 0.00160
Ga1 -0.00007 0.00001 0.00182
Ga2 0.00056 -0.00001 -0.00203
Ga3 0.00053 0.00000 0.00046
Ga4 -0.00036 -0.00002 -0.00066
Ge1 0.00051 -0.00015 0.00051
Ge2 0.14249 -0.08495 0.00245
Ge3 -0.00274 0.00167 -0.00043
Ge4 0.00007 -0.00007 0.00040
Ge5 -0.00013 0.00000 -0.00096
Ge6 -0.00033 0.00000 0.00087
Ge7 -0.00008 0.00002 0.00127
Ge8 0.00013 -0.00001 -0.00083
Ge9 -0.00040 0.00034 -0.00033
Ge10 0.00008 0.00008 0.00000
Ge11 0.00025 -0.00001 -0.00031
Ge12 -0.00025 0.00001 -0.00004
Ge13 -0.00022 0.00008 -0.00068
Ge14 -0.00949 0.00559 -0.00084
Ge15 -0.00022 0.00000 0.00025
Ge16 -0.13405 0.08015 -0.00183
Ge17 0.00212 -0.00113 0.00023
Ge18 0.00082 -0.00051 -0.00052
Ge19 0.00051 -0.00028 0.00034
Ge20 0.00142 -0.00079 0.00019
Ge21 -0.00017 0.00000 0.00065
Ge22 -0.00015 -0.00002 0.00040
Ge23 -0.00018 0.00001 -0.00060
Ge24 -0.00006 0.00000 0.00020
Ge25 -0.00078 -0.00001 -0.00060
Ge26 0.00016 0.00000 0.00008
Ge27 -0.00002 0.00002 -0.00076
Ge28 0.00020 -0.00002 0.00025
Ge29 -0.00021 0.00001 -0.00028
Ge30 -0.00017 0.00002 -0.00029
Ge31 -0.00020 0.00001 -0.00015
Ge32 0.00021 0.00000 -0.00017
Ge33 0.00007 0.00001 -0.00032
Ge34 -0.00013 0.00000 -0.00035
Ge35 0.00023 -0.00004 0.00081
Ge36 0.00000 0.00002 -0.00008
Ge37 -0.00018 0.00001 0.00019
Ge38 0.00004 -0.00002 -0.00042
Ge39 0.00005 -0.00001 -0.00005
Ge40 -0.00005 0.00000 0.00070

Ge2 moved by 0.00024 0.00042 0.01499; energy -191076.240091
Mg1 0.00011 0.00000 -0.00009
Mg2 0.00007 0.00000 0.00143
Ga1 -0.00006 0.00000 0.00191
Ga2 0.00055 -0.00001 -0.00209
Ga3 0.00052 0.00001 0.00026
Ga4 -0.00036 -0.00002 -0.00088
Ge1 0.00027 -0.00001 0.00092
Ge2 -0.00244 -0.00452 -0.19960
Ge3 0.00017 0.00010 -0.00128
Ge4 -0.00002 -0.00001 0.00045
Ge5 -0.00011 -0.00001 -0.00100
Ge6 -0.00034 0.00001 0.00085
Ge7 -0.00006 0.00001 0.00122
Ge8 0.00013 -0.00001 -0.00079
Ge9 0.00017 0.00003 -0.00056
Ge10 0.00019 0.00002 -0.00010
Ge11 0.00025 -0.00001 -0.00033
Ge12 -0.00024 0.00001 -0.00001
Ge13 -0.00009 0.00001 -0.00109
Ge14 0.00019 0.00029 0.09774
Ge15 -0.00022 0.00000 0.00026
Ge16 0.00248 0.00426 0.07874
Ge17 0.00013 -0.00005 0.01026
Ge18 -0.00004 -0.00005 0.00375
Ge19 0.00006 -0.00003 0.00066
Ge20 0.00010 -0.00004 0.00965
Ge21 -0.00017 0.00000 0.00067
Ge22 -0.00015 -0.00002 0.00041
Ge23 -0.00018 0.00002 -0.00059
Ge24 -0.00006 -0.00001 0.00018
Ge25 -0.00077 -0.00001 -0.00028
Ge26 0.00017 0.00000 0.00010
Ge27 -0.00002 0.00003 -0.00052
Ge28 0.00020 -0.00002 0.00014
Ge29 -0.00021 0.00001 -0.00025
Ge30 -0.00018 0.00002 -0.00023
Ge31 -0.00017 -0.00001 -0.00030
Ge32 0.00019 0.00001 -0.00010
Ge33 0.00006 0.00001 -0.00034
Ge34 -0.00013 0.00000 -0.00035
Ge35 0.00015 0.00000 0.00083
Ge36 0.00000 0.00002 -0.00008
Ge37 -0.00018 0.00002 0.00019
Ge38 0.00004 -0.00002 -0.00043
Ge39 0.00005 -0.00002 -0.00006
Ge40 -0.00005 0.00000 0.00070

Ge2 moved by -0.00024 -0.00042 -0.01499; energy -191076.240079
Mg1 0.00011 0.00000 -0.00021
Mg2 0.00007 0.00000 0.00184
Ga1 -0.00006 0.00000 0.00156
Ga2 0.00055 -0.00001 -0.00186
Ga3 0.00052 0.00001 0.00076
Ga4 -0.00036 -0.00002 -0.00036
Ge1 0.00027 0.00001 -0.00001
Ge2 0.00285 0.00466 0.19318
Ge3 0.00006 -0.00008 0.00045
Ge4 -0.00002 -0.00001 0.00034
Ge5 -0.00011 -0.00001 -0.00085
Ge6 -0.00034 0.00001 0.00087
Ge7 -0.00006 0.00000 0.00135
Ge8 0.00013 -0.00001 -0.00085
Ge9 0.00015 -0.00001 -0.00010
Ge10 0.00018 0.00001 0.00009
Ge11 0.00025 -0.00001 -0.00028
Ge12 -0.00024 0.00001 -0.00007
Ge13 -0.00009 0.00000 -0.00016
Ge14 -0.00015 -0.00032 -0.09269
Ge15 -0.00022 0.00000 0.00024
Ge16 -0.00252 -0.00439 -0.07754
Ge17 0.00020 0.00007 -0.01046
Ge18 -0.00001 0.00001 -0.00456
Ge19 0.00007 0.00000 0.00000
Ge20 0.00015 0.00005 -0.00912
Ge21 -0.00017 0.00000 0.00063
Ge22 -0.00015 -0.00002 0.00039
Ge23 -0.00018 0.00001 -0.00061
Ge24 -0.00006 -0.00001 0.00022
Ge25 -0.00077 -0.00001 -0.00106
Ge26 0.00017 0.00000 0.00005
Ge27 -0.00002 0.00003 -0.00112
Ge28 0.00020 -0.00002 0.00041
Ge29 -0.00021 0.00001 -0.00033
Ge30 -0.00018 0.00002 -0.00038
Ge31 -0.00017 -0.00001 0.00002
Ge32 0.00019 0.00001 -0.00026
Ge33 0.00006 0.00001 -0.00031
Ge34 -0.00013 0.00000 -0.00035
Ge35 0.00016 0.00001 0.00078
Ge36 0.00000 0.00002 -0.00007
Ge37 -0.00018 0.00001 0.00018
Ge38 0.00004 -0.00002 -0.00041
Ge39 0.00005 -0.00002 -0.00004
Ge40 -0.00005 0.00000 0.00071

Ge3 moved by 0.01299 -0.00750 0.00000; energy -191076.240312
Mg1 0.00010 0.00001 -0.00013
Mg2 0.00007 0.00000 0.00161
Ga1 -0.00012 0.00003 0.00181
Ga2 0.00054 0.00000 -0.00202
Ga3 0.00051 0.00001 0.00048
Ga4 -0.00036 -0.00002 -0.00065
Ge1 0.00033 -0.00004 0.00050
Ge2 0.00300 -0.00168 0.00064
Ge3 -0.14353 0.08569 -0.00221
Ge4 -0.00083 0.00045 0.00038
Ge5 -0.00014 0.00000 -0.00096
Ge6 -0.00031 -0.00001 0.00087
Ge7 -0.00010 0.00003 0.00127
Ge8 0.00004 0.00005 -0.00083
Ge9 -0.00117 0.00079 -0.00038
Ge10 -0.00021 0.00024 -0.00001
Ge11 0.00027 -0.00002 -0.00031
Ge12 -0.00026 0.00002 -0.00004
Ge13 -0.00010 0.00001 -0.00066
Ge14 -0.00135 0.00085 -0.00051
Ge15 -0.00023 0.00001 0.00025
Ge16 -0.00037 0.00026 -0.00025
Ge17 0.00077 -0.00033 0.00015
Ge18 -0.00011 0.00003 -0.00053
Ge19 0.13492 -0.08058 0.00187
Ge20 0.01002 -0.00579 0.00049
Ge21 -0.00017 0.00000 0.00065
Ge22 -0.00015 -0.00002 0.00040
Ge23 -0.00018 0.00001 -0.00060
Ge24 -0.00006 -0.00001 0.00020
Ge25 -0.00077 -0.00001 -0.00062
Ge26 0.00017 -0.00001 0.00008
Ge27 -0.00002 0.00003 -0.00078
Ge28 0.00020 -0.00002 0.00025
Ge29 -0.00021 0.00001 -0.00028
Ge30 -0.00017 0.00002 -0.00030
Ge31 -0.00017 -0.00001 -0.00014
Ge32 0.00019 0.00001 -0.00018
Ge33 0.00007 0.00001 -0.00032
Ge34 -0.00013 0.00000 -0.00035
Ge35 0.00017 0.00000 0.00081
Ge36 0.00000 0.00002 -0.00008
Ge37 -0.00018 0.00002 0.00019
Ge38 0.00004 -0.00003 -0.00042
Ge39 0.00005 -0.00001 -0.00005
Ge40 -0.00005 0.00000 0.00070

Ge3 moved by -0.01299 0.00750 0.00000; energy -191076.240309
Mg1 0.00012 0.00000 -0.00013
Mg2 0.00007 0.00000 0.00161
Ga1 -0.00001 -0.00003 0.00181
Ga2 0.00057 -0.00002 -0.00202
Ga3 0.00052 0.00001 0.00047
Ga4 -0.00036 -0.00002 -0.00065
Ge1 0.00021 0.00003 0.00050
Ge2 -0.00271 0.00161 0.00064
Ge3 0.14614 -0.08154 -0.00221
Ge4 0.00078 -0.00048 0.00038
Ge5 -0.00009 -0.00003 -0.00096
Ge6 -0.00037 0.00003 0.00087
Ge7 -0.00003 -0.00002 0.00127
Ge8 0.00022 -0.00006 -0.00083
Ge9 0.00150 -0.00075 -0.00038
Ge10 0.00058 -0.00022 -0.00001
Ge11 0.00023 0.00000 -0.00031
Ge12 -0.00022 -0.00001 -0.00004
Ge13 -0.00008 0.00000 -0.00066
Ge14 0.00145 -0.00077 -0.00051
Ge15 -0.00021 0.00000 0.00025
Ge16 0.00044 -0.00021 -0.00025
Ge17 -0.00043 0.00036 0.00015
Ge18 0.00006 -0.00007 -0.00053
Ge19 -0.13714 0.07649 0.00187
Ge20 -0.00983 0.00567 0.00049
Ge21 -0.00017 -0.00001 0.00065
Ge22 -0.00015 -0.00002 0.00040
Ge23 -0.00018 0.00002 -0.00060
Ge24 -0.00006 -0.00001 0.00020
Ge25 -0.00077 -0.00001 -0.00062
Ge26 0.00017 0.00000 0.00008
Ge27 -0.00003 0.00003 -0.00078
Ge28 0.00020 -0.00002 0.00025
Ge29 -0.00021 0.00001 -0.00028
Ge30 -0.00018 0.00002 -0.00030
Ge31 -0.00017 -0.00001 -0.00014
Ge32 0.00019 0.00001 -0.00018
Ge33 0.00006 0.00002 -0.00032
Ge34 -0.00013 0.00000 -0.00035
Ge35 0.00014 0.00001 0.00081
Ge36 0.00000 0.00002 -0.00008
Ge37 -0.00017 0.00001 0.00019
Ge38 0.00003 -0.00002 -0.00042
Ge39 0.00005 -0.00002 -0.00005
Ge40 -0.00005 0.00000 0.00070

Ge3 moved by 0.00024 0.00042 0.01499; energy -191076.240120
Mg1 0.00011 0.00000 -0.00019
Mg2 0.00007 0.00000 0.00165
Ga1 -0.00007 0.00000 0.00181
Ga2 0.00055 -0.00001 -0.00199
Ga3 0.00052 0.00001 0.00052
Ga4 -0.00036 -0.00002 -0.00061
Ge1 0.00027 0.00000 0.00043
Ge2 0.00020 0.00006 -0.00024
Ge3 -0.00261 -0.00472 -0.19095
Ge4 -0.00004 -0.00004 0.00327
Ge5 -0.00011 -0.00001 -0.00104
Ge6 -0.00034 0.00001 0.00090
Ge7 -0.00006 0.00000 0.00139
Ge8 0.00013 -0.00001 -0.00124
Ge9 0.00014 -0.00003 0.00884
Ge10 0.00018 0.00000 0.00037
Ge11 0.00025 -0.00001 -0.00028
Ge12 -0.00024 0.00000 -0.00009
Ge13 -0.00009 0.00000 -0.00061
Ge14 0.00000 -0.00004 0.00834
Ge15 -0.00022 0.00000 0.00024
Ge16 0.00002 0.00001 0.00003
Ge17 0.00018 0.00003 -0.00012
Ge18 -0.00003 -0.00003 -0.00051
Ge19 0.00262 0.00442 0.07949
Ge20 0.00032 0.00033 0.09154
Ge21 -0.00017 0.00000 0.00063
Ge22 -0.00015 -0.00002 0.00038
Ge23 -0.00018 0.00002 -0.00060
Ge24 -0.00006 -0.00001 0.00020
Ge25 -0.00077 -0.00001 -0.00069
Ge26 0.00017 0.00000 0.00010
Ge27 -0.00002 0.00003 -0.00084
Ge28 0.00020 -0.00002 0.00027
Ge29 -0.00021 0.00001 -0.00029
Ge30 -0.00018 0.00002 -0.00030
Ge31 -0.00017 -0.00001 -0.00011
Ge32 0.00019 0.00001 -0.00022
Ge33 0.00006 0.00001 -0.00031
Ge34 -0.00013 0.00000 -0.00033
Ge35 0.00016 0.00001 0.00076
Ge36 0.00000 0.00002 -0.00007
Ge37 -0.00018 0.00001 0.00018
Ge38 0.00004 -0.00002 -0.00040
Ge39 0.00005 -0.00002 -0.00006
Ge40 -0.00005 0.00000 0.00070

Ge3 moved by -0.00024 -0.00042 -0.01499; energy -191076.240095
Mg1 0.00011 0.00000 -0.00008
Mg2 0.00007 0.00000 0.00158
Ga1 -0.00006 0.00000 0.00180
Ga2 0.00055 -0.00001 -0.00205
Ga3 0.00052 0.00001 0.00045
Ga4 -0.00036 -0.00002 -0.00067
Ge1 0.00027 0.00000 0.00057
Ge2 0.00009 -0.00012 0.00149
Ge3 0.00272 0.00454 0.19729
Ge4 -0.00001 0.00002 -0.00241
Ge5 -0.00011 -0.00001 -0.00087
Ge6 -0.00034 0.00001 0.00084
Ge7 -0.00006 0.00001 0.00115
Ge8 0.00013 0.00000 -0.00042
Ge9 0.00019 0.00005 -0.00925
Ge10 0.00019 0.00002 -0.00035
Ge11 0.00025 -0.00001 -0.00033
Ge12 -0.00024 0.00001 0.00001
Ge13 -0.00009 0.00000 -0.00073
Ge14 0.00006 0.00005 -0.00962
Ge15 -0.00022 0.00000 0.00027
Ge16 0.00004 0.00003 -0.00051
Ge17 0.00016 -0.00001 0.00041
Ge18 -0.00003 -0.00002 -0.00056
Ge19 -0.00239 -0.00428 -0.08013
Ge20 -0.00005 -0.00030 -0.09715
Ge21 -0.00017 0.00000 0.00068
Ge22 -0.00015 -0.00002 0.00041
Ge23 -0.00018 0.00001 -0.00060
Ge24 -0.00006 -0.00001 0.00020
Ge25 -0.00077 -0.00001 -0.00057
Ge26 0.00017 0.00000 0.00005
Ge27 -0.00002 0.00003 -0.00074
Ge28 0.00020 -0.00002 0.00025
Ge29 -0.00021 0.00001 -0.00028
Ge30 -0.00018 0.00002 -0.00030
Ge31 -0.00017 -0.00001 -0.00018
Ge32 0.00019 0.00001 -0.00014
Ge33 0.00006 0.00001 -0.00034
Ge34 -0.00013 0.00000 -0.00037
Ge35 0.00016 0.00000 0.00086
Ge36 0.00000 0.00002 -0.00009
Ge37 -0.00018 0.00001 0.00019
Ge38 0.00004 -0.00002 -0.00044
Ge39 0.00005 -0.00002 -0.00004
Ge40 -0.00005 0.00000 0.00071

Ge4 moved by 0.01299 -0.00750 0.00000; energy -191076.240316
Mg1 0.00012 0.00000 -0.00013
Mg2 0.00007 0.00000 0.00161
Ga1 0.00142 -0.00085 0.00182
Ga2 0.00047 0.00003 -0.00202
Ga3 0.00052 0.00001 0.00048
Ga4 -0.00036 -0.00002 -0.00065
Ge1 0.00027 0.00000 0.00049
Ge2 0.00005 0.00002 0.00065
Ge3 -0.00069 0.00048 -0.00042
Ge4 -0.14542 0.08118 0.00219
Ge5 0.00044 -0.00033 -0.00096
Ge6 -0.00040 0.00004 0.00087
Ge7 0.00042 -0.00027 0.00127
Ge8 -0.00009 0.00008 -0.00079
Ge9 0.13696 -0.07625 -0.00190
Ge10 0.00930 -0.00517 -0.00036
Ge11 0.00021 0.00002 -0.00031
Ge12 -0.00018 -0.00003 -0.00004
Ge13 -0.00009 0.00000 -0.00066
Ge14 0.00004 0.00000 -0.00048
Ge15 -0.00019 -0.00001 0.00025
Ge16 0.00001 0.00004 -0.00023
Ge17 0.00012 0.00004 0.00015
Ge18 -0.00001 -0.00003 -0.00053
Ge19 -0.00124 0.00073 0.00037
Ge20 -0.00034 0.00027 0.00015
Ge21 -0.00016 -0.00001 0.00065
Ge22 -0.00015 -0.00002 0.00040
Ge23 -0.00018 0.00002 -0.00060
Ge24 -0.00006 -0.00001 0.00020
Ge25 -0.00077 -0.00001 -0.00062
Ge26 0.00017 0.00000 0.00008
Ge27 -0.00002 0.00003 -0.00078
Ge28 0.00020 -0.00002 0.00026
Ge29 -0.00021 0.00001 -0.00029
Ge30 -0.00017 0.00002 -0.00030
Ge31 -0.00017 -0.00001 -0.00014
Ge32 0.00019 0.00001 -0.00018
Ge33 0.00004 0.00002 -0.00032
Ge34 -0.00013 0.00000 -0.00035
Ge35 0.00016 0.00000 0.00081
Ge36 0.00000 0.00002 -0.00008
Ge37 -0.00017 0.00001 0.00019
Ge38 0.00003 -0.00002 -0.00042
Ge39 0.00005 -0.00002 -0.00005
Ge40 -0.00005 0.00000 0.00070

Ge4 moved by -0.01299 0.00750 0.00000; energy -191076.240316
Mg1 0.00010 0.00000 -0.00012
Mg2 0.00007 0.00000 0.00161
Ga1 -0.00155 0.00086 0.00183
Ga2 0.00063 -0.00006 -0.00202
Ga3 0.00052 0.00001 0.00048
Ga4 -0.00036 -0.00002 -0.00065
Ge1 0.00027 0.00000 0.00049
Ge2 0.00024 -0.00008 0.00065
Ge3 0.00092 -0.00045 -0.00042
Ge4 0.14300 -0.08532 0.00219
Ge5 -0.00066 0.00031 -0.00096
Ge6 -0.00028 -0.00002 0.00087
Ge7 -0.00055 0.00029 0.00127
Ge8 0.00031 -0.00015 -0.00079
Ge9 -0.13430 0.08034 -0.00189
Ge10 -0.00886 0.00532 -0.00037
Ge11 0.00029 -0.00003 -0.00031
Ge12 -0.00030 0.00004 -0.00004
Ge13 -0.00009 0.00000 -0.00066
Ge14 0.00003 0.00001 -0.00048
Ge15 -0.00025 0.00002 0.00025
Ge16 0.00005 0.00001 -0.00023
Ge17 0.00022 -0.00001 0.00015
Ge18 -0.00004 -0.00002 -0.00053
Ge19 0.00136 -0.00078 0.00037
Ge20 0.00059 -0.00027 0.00015
Ge21 -0.00019 0.00001 0.00065
Ge22 -0.00015 -0.00002 0.00040
Ge23 -0.00018 0.00001 -0.00060
Ge24 -0.00006 -0.00001 0.00020
Ge25 -0.00077 -0.00001 -0.00062
Ge26 0.00017 0.00000 0.00008
Ge27 -0.00003 0.00003 -0.00078
Ge28 0.00020 -0.00002 0.00026
Ge29 -0.00021 0.00001 -0.00029
Ge30 -0.00018 0.00002 -0.00030
Ge31 -0.00017 -0.00001 -0.00014
Ge32 0.00019 0.00001 -0.00018
Ge33 0.00009 0.00000 -0.00032
Ge34 -0.00013 0.00000 -0.00035
Ge35 0.00015 0.00001 0.00081
Ge36 0.00000 0.00002 -0.00008
Ge37 -0.00018 0.00002 0.00019
Ge38 0.00005 -0.00003 -0.00042
Ge39 0.00005 -0.00002 -0.00005
Ge40 -0.00005 0.00000 0.00070

Ge4 moved by 0.00024 0.00042 0.01499; energy -191076.240097
Mg1 0.00011 0.00000 0.00003
Mg2 0.00007 0.00000 0.00158
Ga1 -0.00004 0.00005 0.00093
Ga2 0.00055 -0.00001 -0.00205
Ga3 0.00052 0.00001 0.00045
Ga4 -0.00036 -0.00002 -0.00067
Ge1 0.00027 0.00000 0.00052
Ge2 0.00014 -0.00003 0.00070
Ge3 0.00010 -0.00001 0.00236
Ge4 -0.00261 -0.00452 -0.19601
Ge5 -0.00010 0.00001 -0.00058
Ge6 -0.00034 0.00001 0.00079
Ge7 -0.00005 0.00002 0.00069
Ge8 0.00013 -0.00001 0.00869
Ge9 0.00260 0.00426 0.07942
Ge10 0.00035 0.00028 0.09631
Ge11 0.00025 -0.00001 -0.00036
Ge12 -0.00024 0.00001 0.00008
Ge13 -0.00009 0.00000 -0.00068
Ge14 0.00003 0.00000 -0.00083
Ge15 -0.00022 0.00000 0.00028
Ge16 0.00003 0.00002 -0.00032
Ge17 0.00017 0.00001 0.00022
Ge18 -0.00003 -0.00002 -0.00056
Ge19 0.00004 -0.00006 0.00938
Ge20 0.00012 -0.00001 0.00039
Ge21 -0.00017 0.00000 0.00069
Ge22 -0.00015 -0.00002 0.00042
Ge23 -0.00018 0.00001 -0.00061
Ge24 -0.00006 -0.00001 0.00020
Ge25 -0.00077 -0.00001 -0.00058
Ge26 0.00017 0.00000 0.00006
Ge27 -0.00002 0.00003 -0.00074
Ge28 0.00020 -0.00002 0.00026
Ge29 -0.00021 0.00001 -0.00029
Ge30 -0.00018 0.00002 -0.00030
Ge31 -0.00017 -0.00001 -0.00017
Ge32 0.00019 0.00001 -0.00016
Ge33 0.00006 0.00001 -0.00035
Ge34 -0.00013 0.00000 -0.00037
Ge35 0.00016 0.00001 0.00083
Ge36 0.00000 0.00002 -0.00009
Ge37 -0.00018 0.00001 0.00020
Ge38 0.00004 -0.00002 -0.00044
Ge39 0.00005 -0.00002 -0.00003
Ge40 -0.00005 0.00000 0.00071

Ge4 moved by -0.00024 -0.00042 -0.01499; energy -191076.240136
Mg1 0.00011 0.00000 -0.00028
Mg2 0.00007 0.00000 0.00163
Ga1 -0.00009 -0.00004 0.00271
Ga2 0.00055 0.00000 -0.00197
Ga3 0.00052 0.00001 0.00049
Ga4 -0.00036 -0.00002 -0.00064
Ge1 0.00027 0.00000 0.00047
Ge2 0.00015 -0.00003 0.00059
Ge3 0.00013 0.00004 -0.00332
Ge4 0.00269 0.00470 0.18972
Ge5 -0.00012 -0.00003 -0.00131
Ge6 -0.00034 0.00001 0.00095
Ge7 -0.00007 -0.00001 0.00183
Ge8 0.00013 0.00000 -0.00999
Ge9 -0.00238 -0.00441 -0.07890
Ge10 0.00001 -0.00029 -0.09050
Ge11 0.00025 -0.00001 -0.00025
Ge12 -0.00024 0.00000 -0.00015
Ge13 -0.00009 0.00000 -0.00064
Ge14 0.00003 0.00000 -0.00013
Ge15 -0.00022 0.00000 0.00023
Ge16 0.00003 0.00002 -0.00013
Ge17 0.00017 0.00001 0.00007
Ge18 -0.00003 -0.00002 -0.00048
Ge19 0.00009 0.00003 -0.00899
Ge20 0.00013 0.00002 -0.00013
Ge21 -0.00017 0.00000 0.00062
Ge22 -0.00015 -0.00002 0.00038
Ge23 -0.00018 0.00002 -0.00059
Ge24 -0.00006 -0.00001 0.00020
Ge25 -0.00077 -0.00001 -0.00064
Ge26 0.00017 0.00000 0.00009
Ge27 -0.00002 0.00003 -0.00080
Ge28 0.00020 -0.00002 0.00025
Ge29 -0.00021 0.00001 -0.00028
Ge30 -0.00018 0.00002 -0.00029
Ge31 -0.00017 -0.00001 -0.00012
Ge32 0.00019 0.00001 -0.00020
Ge33 0.00007 0.00001 -0.00029
Ge34 -0.00013 0.00000 -0.00033
Ge35 0.00016 0.00000 0.00078
Ge36 0.00000 0.00002 -0.00006
Ge37 -0.00018 0.00001 0.00017
Ge38 0.00004 -0.00002 -0.00040
Ge39 0.00005 -0.00002 -0.00007
Ge40 -0.00005 0.00000 0.00069

Ge5 moved by 0.01299 -0.00750 0.00000; energy -191076.240492
Mg1 0.02931 -0.01767 0.00051
Mg2 0.00007 0.00000 0.00161
Ga1 0.08876 -0.04892 0.00049
Ga2 -0.00359 0.00233 -0.00201
Ga3 0.00051 0.00001 0.00048
Ga4 -0.00036 -0.00002 -0.00065
Ge1 0.00027 0.00000 0.00049
Ge2 0.00017 -0.00004 0.00065
Ge3 0.00009 0.00003 -0.00044
Ge4 0.00052 -0.00033 0.00040
Ge5 -0.12446 0.07020 -0.00005
Ge6 0.00167 -0.00111 0.00086
Ge7 0.00624 -0.00353 0.00106
Ge8 0.00321 -0.00181 -0.00085
Ge9 -0.00003 0.00012 -0.00033
Ge10 -0.00101 0.00071 -0.00003
Ge11 0.00073 -0.00028 -0.00031
Ge12 -0.00084 0.00034 -0.00001
Ge13 -0.00009 0.00000 -0.00066
Ge14 0.00002 0.00001 -0.00048
Ge15 -0.00039 0.00010 0.00026
Ge16 0.00002 0.00003 -0.00023
Ge17 0.00018 0.00001 0.00015
Ge18 -0.00003 -0.00002 -0.00052
Ge19 0.00014 -0.00006 0.00032
Ge20 0.00015 -0.00001 0.00014
Ge21 -0.00021 0.00002 0.00066
Ge22 -0.00016 -0.00002 0.00039
Ge23 -0.00018 0.00001 -0.00060
Ge24 -0.00006 0.00000 0.00020
Ge25 -0.00077 -0.00001 -0.00062
Ge26 0.00017 -0.00001 0.00008
Ge27 -0.00002 0.00002 -0.00078
Ge28 0.00020 -0.00002 0.00026
Ge29 -0.00020 0.00000 -0.00028
Ge30 -0.00017 0.00002 -0.00030
Ge31 -0.00017 -0.00001 -0.00014
Ge32 0.00019 0.00001 -0.00018
Ge33 0.00020 -0.00007 -0.00033
Ge34 -0.00012 0.00000 -0.00035
Ge35 0.00016 0.00001 0.00081
Ge36 0.00003 0.00000 -0.00007
Ge37 -0.00019 0.00002 0.00018
Ge38 0.00007 -0.00005 -0.00042
Ge39 0.00005 -0.00001 -0.00005
Ge40 -0.00005 0.00000 0.00070

Ge5 moved by -0.01299 0.00750 0.00000; energy -191076.240495
Mg1 -0.02980 0.01644 0.00052
Mg2 0.00007 0.00000 0.00161
Ga1 -0.08685 0.05246 0.00049
Ga2 0.00465 -0.00242 -0.00201
Ga3 0.00052 0.00001 0.00048
Ga4 -0.00036 -0.00002 -0.00065
Ge1 0.00027 0.00000 0.00049
Ge2 0.00013 -0.00002 0.00065
Ge3 0.00014 0.00000 -0.00044
Ge4 -0.00057 0.00030 0.00040
Ge5 0.12287 -0.07259 -0.00006
Ge6 -0.00232 0.00119 0.00086
Ge7 -0.00628 0.00369 0.00105
Ge8 -0.00297 0.00176 -0.00084
Ge9 0.00035 -0.00010 -0.00033
Ge10 0.00139 -0.00068 -0.00003
Ge11 -0.00023 0.00027 -0.00031
Ge12 0.00034 -0.00035 -0.00001
Ge13 -0.00009 0.00000 -0.00066
Ge14 0.00005 -0.00001 -0.00048
Ge15 -0.00005 -0.00010 0.00026
Ge16 0.00005 0.00001 -0.00023
Ge17 0.00016 0.00002 0.00015
Ge18 -0.00003 -0.00002 -0.00052
Ge19 -0.00001 0.00003 0.00032
Ge20 0.00010 0.00001 0.00014
Ge21 -0.00013 -0.00002 0.00066
Ge22 -0.00014 -0.00003 0.00039
Ge23 -0.00018 0.00002 -0.00060
Ge24 -0.00006 -0.00001 0.00020
Ge25 -0.00077 -0.00001 -0.00062
Ge26 0.00017 0.00000 0.00008
Ge27 -0.00003 0.00003 -0.00078
Ge28 0.00020 -0.00002 0.00026
Ge29 -0.00021 0.00001 -0.00028
Ge30 -0.00018 0.00002 -0.00030
Ge31 -0.00017 -0.00001 -0.00014
Ge32 0.00019 0.00001 -0.00018
Ge33 -0.00007 0.00009 -0.00033
Ge34 -0.00013 0.00001 -0.00035
Ge35 0.00016 0.00001 0.00081
Ge36 -0.00003 0.00003 -0.00007
Ge37 -0.00016 0.00001 0.00018
Ge38 0.00000 0.00000 -0.00042
Ge39 0.00005 -0.00002 -0.00005
Ge40 -0.00005 0.00000 0.00070

Ge5 moved by 0.00024 0.00042 0.01499; energy -191076.240769
Mg1 0.00067 0.00099 0.01058
Mg2 0.00007 0.00000 0.00146
Ga1 0.00149 0.00272 0.03862
Ga2 0.00047 -0.00015 0.00598
Ga3 0.00052 0.00001 0.00031
Ga4 -0.00036 -0.00002 -0.00083
Ge1 0.00027 0.00000 0.00045
Ge2 0.00015 -0.00003 0.00058
Ge3 0.00011 0.00001 -0.00052
Ge4 -0.00001 0.00001 0.00077
Ge5 -0.00235 -0.00391 -0.08211
Ge6 -0.00031 0.00007 -0.00116
Ge7 0.00006 0.00022 0.01953
Ge8 0.00019 0.00009 0.00615
Ge9 0.00016 0.00000 -0.00041
Ge10 0.00016 -0.00003 0.00105
Ge11 0.00026 0.00001 -0.00085
Ge12 -0.00025 -0.00001 0.00155
Ge13 -0.00009 0.00000 -0.00062
Ge14 0.00003 0.00000 -0.00049
Ge15 -0.00022 0.00000 0.00044
Ge16 0.00003 0.00002 -0.00014
Ge17 0.00017 0.00001 0.00005
Ge18 -0.00003 -0.00002 -0.00041
Ge19 0.00007 -0.00001 0.00031
Ge20 0.00013 0.00000 0.00009
Ge21 -0.00017 0.00000 0.00078
Ge22 -0.00015 -0.00002 0.00049
Ge23 -0.00018 0.00001 -0.00062
Ge24 -0.00006 -0.00001 0.00021
Ge25 -0.00077 -0.00001 -0.00036
Ge26 0.00017 0.00000 0.00013
Ge27 -0.00003 0.00003 -0.00056
Ge28 0.00020 -0.00002 0.00018
Ge29 -0.00021 0.00001 -0.00029
Ge30 -0.00018 0.00002 -0.00025
Ge31 -0.00017 -0.00001 -0.00015
Ge32 0.00019 0.00001 -0.00016
Ge33 0.00007 0.00001 -0.00050
Ge34 -0.00013 0.00000 -0.00040
Ge35 0.00016 0.00001 0.00080
Ge36 0.00000 0.00002 -0.00018
Ge37 -0.00018 0.00001 0.00028
Ge38 0.00004 -0.00002 -0.00052
Ge39 0.00005 -0.00002 -0.00003
Ge40 -0.00005 0.00000 0.00075

Ge5 moved by -0.00024 -0.00042 -0.01499; energy -191076.241157
Mg1 -0.00041 -0.00091 -0.01050
Mg2 0.00007 0.00000 0.00175
Ga1 -0.00173 -0.00289 -0.03441
Ga2 0.00062 0.00012 -0.00948
Ga3 0.00052 0.00001 0.00064
Ga4 -0.00036 -0.00002 -0.00047
Ge1 0.00027 0.00000 0.00054
Ge2 0.00015 -0.00003 0.00071
Ge3 0.00011 0.00001 -0.00035
Ge4 -0.00003 -0.00003 0.00004
Ge5 0.00219 0.00399 0.07816
Ge6 -0.00038 -0.00005 0.00285
Ge7 -0.00017 -0.00019 -0.01610
Ge8 0.00007 -0.00010 -0.00807
Ge9 0.00016 0.00001 -0.00025
Ge10 0.00021 0.00005 -0.00123
Ge11 0.00024 -0.00003 0.00022
Ge12 -0.00023 0.00002 -0.00150
Ge13 -0.00009 0.00000 -0.00070
Ge14 0.00003 0.00000 -0.00046
Ge15 -0.00021 0.00001 0.00008
Ge16 0.00003 0.00002 -0.00031
Ge17 0.00017 0.00001 0.00023
Ge18 -0.00003 -0.00002 -0.00063
Ge19 0.00006 -0.00002 0.00033
Ge20 0.00013 0.00000 0.00019
Ge21 -0.00017 0.00000 0.00054
Ge22 -0.00015 -0.00002 0.00031
Ge23 -0.00018 0.00002 -0.00057
Ge24 -0.00006 -0.00001 0.00019
Ge25 -0.00077 -0.00001 -0.00087
Ge26 0.00017 0.00000 0.00003
Ge27 -0.00002 0.00003 -0.00099
Ge28 0.00020 -0.00002 0.00033
Ge29 -0.00021 0.00001 -0.00028
Ge30 -0.00018 0.00002 -0.00033
Ge31 -0.00017 -0.00001 -0.00014
Ge32 0.00019 0.00001 -0.00019
Ge33 0.00006 0.00001 -0.00015
Ge34 -0.00013 0.00000 -0.00030
Ge35 0.00016 0.00001 0.00082
Ge36 0.00000 0.00002 0.00002
Ge37 -0.00018 0.00002 0.00009
Ge38 0.00004 -0.00003 -0.00032
Ge39 0.00005 -0.00002 -0.00007
Ge40 -0.00005 0.00000 0.00065

Ge6 moved by 0.01299 -0.00750 0.00000; energy -191076.240358
Mg1 -0.00016 0.00015 -0.00019
Mg2 0.00007 0.00000 0.00161
Ga1 -0.00025 0.00010 0.00180
Ga2 0.00365 -0.00175 -0.00163
Ga3 0.00052 0.00001 0.00048
Ga4 -0.00036 -0.00002 -0.00064
Ge1 0.00027 0.00000 0.00049
Ge2 0.00014 -0.00002 0.00065
Ge3 0.00014 0.00000 -0.00043
Ge4 -0.00008 0.00002 0.00039
Ge5 0.00188 -0.00117 -0.00093
Ge6 -0.14027 0.07809 -0.00105
Ge7 0.00307 -0.00180 0.00129
Ge8 0.00041 -0.00016 -0.00084
Ge9 0.00023 -0.00003 -0.00033
Ge10 0.00021 -0.00001 -0.00001
Ge11 0.00001 0.00011 -0.00035
Ge12 0.13340 -0.07448 0.00157
Ge13 -0.00009 0.00000 -0.00066
Ge14 0.00004 0.00000 -0.00047
Ge15 -0.00135 0.00066 0.00025
Ge16 0.00004 0.00002 -0.00023
Ge17 0.00017 0.00001 0.00015
Ge18 -0.00003 -0.00002 -0.00053
Ge19 0.00003 0.00001 0.00032
Ge20 0.00011 0.00001 0.00014
Ge21 -0.00023 0.00003 0.00066
Ge22 -0.00015 -0.00002 0.00039
Ge23 -0.00018 0.00001 -0.00060
Ge24 -0.00006 -0.00001 0.00020
Ge25 -0.00077 -0.00001 -0.00063
Ge26 0.00017 0.00000 0.00008
Ge27 -0.00003 0.00003 -0.00078
Ge28 0.00020 -0.00002 0.00026
Ge29 -0.00021 0.00001 -0.00028
Ge30 -0.00017 0.00002 -0.00030
Ge31 -0.00017 -0.00001 -0.00014
Ge32 0.00019 0.00001 -0.00018
Ge33 -0.00018 0.00015 -0.00033
Ge34 -0.00012 0.00000 -0.00035
Ge35 0.00016 0.00001 0.00081
Ge36 -0.00002 0.00003 -0.00007
Ge37 -0.00020 0.00003 0.00018
Ge38 -0.00002 0.00001 -0.00041
Ge39 0.00005 -0.00001 -0.00005
Ge40 -0.00005 0.00000 0.00070

Ge6 moved by -0.01299 0.00750 0.00000; energy -191076.240367
Mg1 0.00038 -0.00016 -0.00018
Mg2 0.00007 0.00000 0.00161
Ga1 0.00011 -0.00011 0.00180
Ga2 -0.00252 0.00179 -0.00172
Ga3 0.00052 0.00001 0.00048
Ga4 -0.00036 -0.00002 -0.00064
Ge1 0.00027 0.00000 0.00049
Ge2 0.00016 -0.00004 0.00065
Ge3 0.00008 0.00003 -0.00043
Ge4 0.00004 -0.00004 0.00039
Ge5 -0.00210 0.00114 -0.00093
Ge6 0.13723 -0.08215 -0.00099
Ge7 -0.00319 0.00182 0.00129
Ge8 -0.00015 0.00016 -0.00084
Ge9 0.00009 0.00005 -0.00033
Ge10 0.00016 0.00003 -0.00001
Ge11 0.00048 -0.00015 -0.00036
Ge12 -0.13155 0.07852 0.00159
Ge13 -0.00009 0.00000 -0.00066
Ge14 0.00002 0.00001 -0.00047
Ge15 0.00092 -0.00065 0.00025
Ge16 0.00002 0.00003 -0.00023
Ge17 0.00017 0.00001 0.00015
Ge18 -0.00003 -0.00002 -0.00053
Ge19 0.00011 -0.00004 0.00032
Ge20 0.00015 -0.00001 0.00014
Ge21 -0.00011 -0.00004 0.00066
Ge22 -0.00015 -0.00002 0.00039
Ge23 -0.00018 0.00002 -0.00060
Ge24 -0.00006 -0.00001 0.00020
Ge25 -0.00077 -0.00001 -0.00063
Ge26 0.00017 0.00000 0.00008
Ge27 -0.00002 0.00003 -0.00078
Ge28 0.00020 -0.00002 0.00026
Ge29 -0.00021 0.00001 -0.00028
Ge30 -0.00018 0.00002 -0.00030
Ge31 -0.00017 -0.00001 -0.00014
Ge32 0.00019 0.00001 -0.00018
Ge33 0.00031 -0.00013 -0.00033
Ge34 -0.00013 0.00001 -0.00035
Ge35 0.00016 0.00000 0.00081
Ge36 0.00003 0.00000 -0.00007
Ge37 -0.00015 0.00000 0.00018
Ge38 0.00009 -0.00005 -0.00041
Ge39 0.00005 -0.00002 -0.00005
Ge40 -0.00005 0.00000 0.00070

Ge6 moved by 0.00024 0.00042 0.01499; energy -191076.240231
Mg1 0.00010 -0.00001 0.00017
Mg2 0.00007 0.00000 0.00163
Ga1 -0.00007 0.00000 0.00156
Ga2 0.00067 0.00011 0.08467
Ga3 0.00052 0.00001 0.00056
Ga4 -0.00036 -0.00002 -0.00058
Ge1 0.00027 0.00000 0.00049
Ge2 0.00015 -0.00003 0.00064
Ge3 0.00011 0.00001 -0.00041
Ge4 -0.00002 -0.00001 0.00031
Ge5 -0.00008 0.00005 -0.00292
Ge6 -0.00299 -0.00453 -0.17981
Ge7 -0.00001 0.00010 0.00829
Ge8 0.00013 0.00000 -0.00095
Ge9 0.00016 0.00001 -0.00032
Ge10 0.00019 0.00001 0.00010
Ge11 0.00025 -0.00002 0.00918
Ge12 0.00224 0.00433 0.07692
Ge13 -0.00009 0.00000 -0.00066
Ge14 0.00003 0.00000 -0.00045
Ge15 -0.00024 -0.00003 0.00281
Ge16 0.00003 0.00002 -0.00024
Ge17 0.00017 0.00001 0.00015
Ge18 -0.00003 -0.00002 -0.00053
Ge19 0.00006 -0.00002 0.00029
Ge20 0.00013 0.00000 0.00013
Ge21 -0.00017 -0.00001 0.00027
Ge22 -0.00015 -0.00002 0.00053
Ge23 -0.00018 0.00002 -0.00064
Ge24 -0.00006 -0.00001 0.00026
Ge25 -0.00077 -0.00001 -0.00069
Ge26 0.00017 0.00000 0.00007
Ge27 -0.00002 0.00003 -0.00082
Ge28 0.00020 -0.00002 0.00029
Ge29 -0.00021 0.00001 -0.00032
Ge30 -0.00018 0.00002 -0.00036
Ge31 -0.00017 -0.00001 -0.00013
Ge32 0.00019 0.00001 -0.00020
Ge33 0.00006 0.00000 0.00000
Ge34 -0.00013 0.00000 -0.00041
Ge35 0.00016 0.00001 0.00080
Ge36 0.00000 0.00002 -0.00012
Ge37 -0.00018 0.00001 0.00020
Ge38 0.00004 -0.00003 -0.00051
Ge39 0.00005 -0.00002 -0.00002
Ge40 -0.00005 0.00000 0.00077

Ge6 moved by -0.00024 -0.00042 -0.01499; energy -191076.240132
Mg1 0.00011 0.00001 -0.00057
Mg2 0.00007 0.00000 0.00160
Ga1 -0.00006 0.00001 0.00197
Ga2 0.00045 -0.00009 -0.09418
Ga3 0.00052 0.00001 0.00041
Ga4 -0.00036 -0.00002 -0.00071
Ge1 0.00027 0.00000 0.00050
Ge2 0.00015 -0.00003 0.00066
Ge3 0.00011 0.00001 -0.00046
Ge4 -0.00002 -0.00001 0.00047
Ge5 -0.00015 -0.00008 0.00110
Ge6 0.00219 0.00434 0.18809
Ge7 -0.00012 -0.00010 -0.00592
Ge8 0.00012 -0.00001 -0.00071
Ge9 0.00016 0.00001 -0.00034
Ge10 0.00019 0.00001 -0.00013
Ge11 0.00025 0.00000 -0.00956
Ge12 -0.00262 -0.00414 -0.07809
Ge13 -0.00009 0.00000 -0.00067
Ge14 0.00003 0.00000 -0.00050
Ge15 -0.00020 0.00004 -0.00222
Ge16 0.00003 0.00002 -0.00022
Ge17 0.00017 0.00001 0.00014
Ge18 -0.00003 -0.00002 -0.00052
Ge19 0.00007 -0.00001 0.00035
Ge20 0.00013 0.00000 0.00015
Ge21 -0.00017 0.00000 0.00104
Ge22 -0.00015 -0.00002 0.00024
Ge23 -0.00018 0.00001 -0.00055
Ge24 -0.00006 -0.00001 0.00014
Ge25 -0.00077 -0.00001 -0.00057
Ge26 0.00017 0.00000 0.00008
Ge27 -0.00002 0.00003 -0.00075
Ge28 0.00020 -0.00002 0.00022
Ge29 -0.00021 0.00001 -0.00024
Ge30 -0.00018 0.00002 -0.00023
Ge31 -0.00017 -0.00001 -0.00016
Ge32 0.00019 0.00001 -0.00016
Ge33 0.00007 0.00002 -0.00061
Ge34 -0.00013 0.00000 -0.00028
Ge35 0.00016 0.00001 0.00082
Ge36 0.00000 0.00002 -0.00001
Ge37 -0.00018 0.00002 0.00015
Ge38 0.00004 -0.00002 -0.00031
Ge39 0.00005 -0.00002 -0.00009
Ge40 -0.00005 0.00000 0.00062

Ge7 moved by 0.01299 -0.00750 0.00000; energy -191076.240493
Mg1 0.02914 -0.01759 -0.00078
Mg2 0.00007 0.00000 0.00161
Ga1 -0.00423 0.00236 0.00179
Ga2 0.08953 -0.04902 -0.00070
Ga3 0.00051 0.00001 0.00048
Ga4 -0.00036 -0.00002 -0.00065
Ge1 0.00027 0.00000 0.00049
Ge2 0.00016 -0.00004 0.00065
Ge3 0.00008 0.00004 -0.00044
Ge4 0.00047 -0.00029 0.00040
Ge5 0.00619 -0.00355 -0.00073
Ge6 0.00278 -0.00182 0.00088
Ge7 -0.12442 0.07022 0.00038
Ge8 0.00214 -0.00113 -0.00082
Ge9 -0.00001 0.00011 -0.00034
Ge10 -0.00042 0.00035 -0.00003
Ge11 0.00083 -0.00035 -0.00031
Ge12 -0.00147 0.00072 -0.00001
Ge13 -0.00009 0.00000 -0.00066
Ge14 0.00002 0.00001 -0.00048
Ge15 -0.00044 0.00013 0.00026
Ge16 0.00003 0.00003 -0.00023
Ge17 0.00018 0.00001 0.00015
Ge18 -0.00003 -0.00002 -0.00052
Ge19 0.00020 -0.00009 0.00032
Ge20 0.00017 -0.00003 0.00014
Ge21 -0.00021 0.00002 0.00066
Ge22 -0.00015 -0.00002 0.00040
Ge23 -0.00017 0.00001 -0.00060
Ge24 -0.00006 -0.00001 0.00020
Ge25 -0.00077 -0.00001 -0.00062
Ge26 0.00017 0.00000 0.00008
Ge27 -0.00002 0.00003 -0.00078
Ge28 0.00020 -0.00002 0.00026
Ge29 -0.00021 0.00001 -0.00028
Ge30 -0.00017 0.00002 -0.00030
Ge31 -0.00017 -0.00001 -0.00014
Ge32 0.00019 0.00001 -0.00018
Ge33 0.00016 -0.00004 -0.00033
Ge34 -0.00012 0.00000 -0.00035
Ge35 0.00016 0.00001 0.00081
Ge36 0.00003 0.00000 -0.00007
Ge37 -0.00023 0.00004 0.00018
Ge38 0.00009 -0.00005 -0.00042
Ge39 0.00005 -0.00001 -0.00005
Ge40 -0.00005 0.00000 0.00070

Ge7 moved by -0.01299 0.00750 0.00000; energy -191076.240495
Mg1 -0.02963 0.01636 -0.00078
Mg2 0.00007 0.00000 0.00161
Ga1 0.00406 -0.00243 0.00179
Ga2 -0.08639 0.05255 -0.00072
Ga3 0.00052 0.00001 0.00048
Ga4 -0.00036 -0.00002 -0.00065
Ge1 0.00027 0.00000 0.00049
Ge2 0.00013 -0.00002 0.00065
Ge3 0.00015 -0.00001 -0.00044
Ge4 -0.00050 0.00027 0.00040
Ge5 -0.00633 0.00367 -0.00073
Ge6 -0.00349 0.00180 0.00089
Ge7 0.12292 -0.07259 0.00037
Ge8 -0.00185 0.00117 -0.00082
Ge9 0.00033 -0.00009 -0.00034
Ge10 0.00078 -0.00034 -0.00003
Ge11 -0.00034 0.00032 -0.00031
Ge12 0.00099 -0.00070 -0.00001
Ge13 -0.00009 0.00000 -0.00066
Ge14 0.00005 -0.00001 -0.00048
Ge15 0.00001 -0.00012 0.00026
Ge16 0.00004 0.00002 -0.00023
Ge17 0.00016 0.00002 0.00015
Ge18 -0.00002 -0.00003 -0.00052
Ge19 -0.00007 0.00006 0.00032
Ge20 0.00008 0.00003 0.00014
Ge21 -0.00013 -0.00002 0.00066
Ge22 -0.00014 -0.00002 0.00040
Ge23 -0.00019 0.00002 -0.00060
Ge24 -0.00006 -0.00001 0.00020
Ge25 -0.00077 -0.00001 -0.00062
Ge26 0.00017 0.00000 0.00008
Ge27 -0.00003 0.00003 -0.00078
Ge28 0.00020 -0.00002 0.00026
Ge29 -0.00021 0.00001 -0.00028
Ge30 -0.00018 0.00002 -0.00030
Ge31 -0.00017 -0.00001 -0.00014
Ge32 0.00019 0.00001 -0.00017
Ge33 -0.00003 0.00006 -0.00033
Ge34 -0.00013 0.00001 -0.00035
Ge35 0.00016 0.00000 0.00081
Ge36 -0.00002 0.00003 -0.00008
Ge37 -0.00013 -0.00001 0.00018
Ge38 -0.00001 0.00000 -0.00042
Ge39 0.00005 -0.00002 -0.00005
Ge40 -0.00005 0.00000 0.00070

Ge7 moved by 0.00024 0.00042 0.01499; energy -191076.241170
Mg1 0.00062 0.00090 0.01017
Mg2 0.00007 0.00000 0.00154
Ga1 -0.00013 -0.00012 0.00952
Ga2 0.00222 0.00289 0.03421
Ga3 0.00052 0.00001 0.00048
Ga4 -0.00036 -0.00002 -0.00068
Ge1 0.00027 0.00000 0.00046
Ge2 0.00015 -0.00003 0.00059
Ge3 0.00011 0.00001 -0.00032
Ge4 -0.00001 0.00000 -0.00016
Ge5 0.00000 0.00018 0.01643
Ge6 -0.00028 0.00011 0.00809
Ge7 -0.00237 -0.00400 -0.07800
Ge8 0.00016 0.00006 -0.00291
Ge9 0.00016 0.00000 -0.00011
Ge10 0.00018 -0.00001 0.00151
Ge11 0.00026 0.00001 0.00003
Ge12 -0.00026 -0.00003 0.00117
Ge13 -0.00009 0.00000 -0.00064
Ge14 0.00003 0.00000 -0.00042
Ge15 -0.00022 0.00000 0.00019
Ge16 0.00003 0.00002 -0.00018
Ge17 0.00017 0.00001 0.00010
Ge18 -0.00003 -0.00002 -0.00047
Ge19 0.00007 -0.00001 0.00015
Ge20 0.00013 0.00000 0.00007
Ge21 -0.00017 0.00000 0.00059
Ge22 -0.00015 -0.00002 0.00071
Ge23 -0.00018 0.00002 -0.00068
Ge24 -0.00006 -0.00001 0.00028
Ge25 -0.00077 -0.00001 -0.00054
Ge26 0.00017 0.00000 0.00009
Ge27 -0.00002 0.00003 -0.00070
Ge28 0.00020 -0.00002 0.00027
Ge29 -0.00021 0.00001 -0.00035
Ge30 -0.00017 0.00002 -0.00036
Ge31 -0.00017 -0.00001 -0.00013
Ge32 0.00019 0.00001 -0.00018
Ge33 0.00007 0.00001 -0.00042
Ge34 -0.00013 0.00000 -0.00048
Ge35 0.00016 0.00000 0.00079
Ge36 0.00000 0.00002 -0.00033
Ge37 -0.00018 0.00001 0.00040
Ge38 0.00004 -0.00002 -0.00068
Ge39 0.00005 -0.00002 0.00003
Ge40 -0.00005 0.00000 0.00085

Ge7 moved by -0.00024 -0.00042 -0.01499; energy -191076.240754
Mg1 -0.00045 -0.00098 -0.01078
Mg2 0.00007 0.00000 0.00168
Ga1 0.00002 0.00014 -0.00649
Ga2 -0.00102 -0.00274 -0.03884
Ga3 0.00052 0.00001 0.00048
Ga4 -0.00036 -0.00002 -0.00061
Ge1 0.00027 0.00000 0.00053
Ge2 0.00015 -0.00003 0.00072
Ge3 0.00011 0.00001 -0.00056
Ge4 -0.00003 -0.00003 0.00098
Ge5 -0.00023 -0.00022 -0.01920
Ge6 -0.00040 -0.00009 -0.00610
Ge7 0.00218 0.00391 0.08257
Ge8 0.00009 -0.00007 0.00130
Ge9 0.00016 0.00002 -0.00058
Ge10 0.00020 0.00003 -0.00165
Ge11 0.00024 -0.00003 -0.00066
Ge12 -0.00022 0.00005 -0.00106
Ge13 -0.00009 0.00000 -0.00068
Ge14 0.00003 0.00000 -0.00054
Ge15 -0.00021 0.00001 0.00032
Ge16 0.00003 0.00002 -0.00028
Ge17 0.00017 0.00001 0.00019
Ge18 -0.00003 -0.00002 -0.00058
Ge19 0.00006 -0.00002 0.00050
Ge20 0.00012 0.00000 0.00021
Ge21 -0.00017 0.00000 0.00072
Ge22 -0.00015 -0.00002 0.00005
Ge23 -0.00018 0.00001 -0.00051
Ge24 -0.00006 -0.00001 0.00012
Ge25 -0.00077 -0.00001 -0.00071
Ge26 0.00017 -0.00001 0.00006
Ge27 -0.00003 0.00003 -0.00087
Ge28 0.00020 -0.00002 0.00024
Ge29 -0.00021 0.00001 -0.00021
Ge30 -0.00018 0.00002 -0.00022
Ge31 -0.00017 -0.00001 -0.00016
Ge32 0.00019 0.00001 -0.00018
Ge33 0.00006 0.00001 -0.00022
Ge34 -0.00013 0.00000 -0.00021
Ge35 0.00016 0.00001 0.00082
Ge36 0.00000 0.00002 0.00020
Ge37 -0.00018 0.00002 -0.00006
Ge38 0.00004 -0.00003 -0.00012
Ge39 0.00005 -0.00001 -0.00013
Ge40 -0.00005 0.00000 0.00054

Ge8 moved by 0.01299 -0.00750 0.00000; energy -191076.240365
Mg1 -0.00015 0.00015 -0.00009
Mg2 0.00007 0.00000 0.00161
Ga1 0.00302 -0.00175 0.00148
Ga2 0.00038 0.00008 -0.00202
Ga3 0.00052 0.00001 0.00048
Ga4 -0.00036 -0.00002 -0.00065
Ge1 0.00027 0.00000 0.00049
Ge2 0.00015 -0.00003 0.00065
Ge3 0.00002 0.00007 -0.00044
Ge4 -0.00022 0.00010 0.00044
Ge5 0.00298 -0.00178 -0.00096
Ge6 -0.00006 -0.00015 0.00087
Ge7 0.00193 -0.00115 0.00125
Ge8 -0.13967 0.07798 0.00105
Ge9 -0.00101 0.00069 -0.00033
Ge10 0.13372 -0.07438 -0.00163
Ge11 0.00019 0.00003 -0.00031
Ge12 -0.00022 -0.00001 -0.00003
Ge13 -0.00009 0.00000 -0.00066
Ge14 0.00000 0.00002 -0.00048
Ge15 -0.00015 -0.00004 0.00025
Ge16 0.00001 0.00003 -0.00023
Ge17 0.00016 0.00002 0.00015
Ge18 -0.00002 -0.00003 -0.00052
Ge19 -0.00014 0.00011 0.00033
Ge20 0.00008 0.00003 0.00014
Ge21 -0.00014 -0.00002 0.00065
Ge22 -0.00015 -0.00002 0.00040
Ge23 -0.00018 0.00002 -0.00060
Ge24 -0.00006 -0.00001 0.00020
Ge25 -0.00077 -0.00001 -0.00062
Ge26 0.00017 0.00000 0.00008
Ge27 -0.00003 0.00003 -0.00078
Ge28 0.00020 -0.00002 0.00026
Ge29 -0.00021 0.00001 -0.00029
Ge30 -0.00018 0.00002 -0.00030
Ge31 -0.00017 -0.00001 -0.00014
Ge32 0.00019 0.00001 -0.00018
Ge33 0.00002 0.00003 -0.00032
Ge34 -0.00013 0.00001 -0.00035
Ge35 0.00016 0.00000 0.00081
Ge36 -0.00001 0.00002 -0.00008
Ge37 -0.00016 0.00000 0.00019
Ge38 0.00001 -0.00001 -0.00042
Ge39 0.00005 -0.00002 -0.00005
Ge40 -0.00005 0.00000 0.00070

Ge8 moved by -0.01299 0.00750 0.00000; energy -191076.240362
Mg1 0.00037 -0.00015 -0.00008
Mg2 0.00007 0.00000 0.00161
Ga1 -0.00312 0.00181 0.00143
Ga2 0.00071 -0.00011 -0.00202
Ga3 0.00052 0.00001 0.00048
Ga4 -0.00036 -0.00002 -0.00065
Ge1 0.00027 0.00000 0.00049
Ge2 0.00014 -0.00003 0.00065
Ge3 0.00020 -0.00004 -0.00044
Ge4 0.00017 -0.00013 0.00044
Ge5 -0.00320 0.00178 -0.00096
Ge6 -0.00062 0.00018 0.00087
Ge7 -0.00206 0.00116 0.00125
Ge8 0.13757 -0.08207 0.00108
Ge9 0.00134 -0.00067 -0.00033
Ge10 -0.13101 0.07844 -0.00162
Ge11 0.00031 -0.00004 -0.00031
Ge12 -0.00027 0.00002 -0.00003
Ge13 -0.00009 0.00000 -0.00066
Ge14 0.00006 -0.00001 -0.00048
Ge15 -0.00029 0.00004 0.00025
Ge16 0.00005 0.00001 -0.00023
Ge17 0.00018 0.00001 0.00015
Ge18 -0.00003 -0.00002 -0.00052
Ge19 0.00027 -0.00013 0.00033
Ge20 0.00017 -0.00003 0.00014
Ge21 -0.00020 0.00001 0.00065
Ge22 -0.00015 -0.00002 0.00040
Ge23 -0.00018 0.00001 -0.00060
Ge24 -0.00006 -0.00001 0.00020
Ge25 -0.00077 -0.00001 -0.00062
Ge26 0.00017 0.00000 0.00008
Ge27 -0.00002 0.00003 -0.00078
Ge28 0.00020 -0.00002 0.00026
Ge29 -0.00021 0.00001 -0.00029
Ge30 -0.00017 0.00002 -0.00030
Ge31 -0.00017 -0.00001 -0.00014
Ge32 0.00019 0.00001 -0.00018
Ge33 0.00011 -0.00001 -0.00032
Ge34 -0.00013 0.00000 -0.00035
Ge35 0.00015 0.00001 0.00081
Ge36 0.00001 0.00001 -0.00008
Ge37 -0.00020 0.00003 0.00019
Ge38 0.00006 -0.00004 -0.00042
Ge39 0.00005 -0.00001 -0.00005
Ge40 -0.00005 0.00000 0.00070

Ge8 moved by 0.00024 0.00042 0.01499; energy -191076.240129
Mg1 0.00010 -0.00001 0.00033
Mg2 0.00007 0.00000 0.00155
Ga1 0.00001 0.00008 0.09395
Ga2 0.00055 -0.00001 -0.00225
Ga3 0.00052 0.00001 0.00038
Ga4 -0.00036 -0.00002 -0.00075
Ge1 0.00027 0.00000 0.00049
Ge2 0.00015 -0.00003 0.00068
Ge3 0.00011 0.00001 -0.00085
Ge4 -0.00003 -0.00002 0.00962
Ge5 -0.00006 0.00009 0.00625
Ge6 -0.00034 0.00002 0.00075
Ge7 -0.00003 0.00007 -0.00088
Ge8 -0.00238 -0.00433 -0.18764
Ge9 0.00014 -0.00003 0.00206
Ge10 0.00256 0.00415 0.07788
Ge11 0.00025 -0.00001 -0.00040
Ge12 -0.00024 0.00001 0.00012
Ge13 -0.00009 0.00000 -0.00067
Ge14 0.00003 0.00000 -0.00059
Ge15 -0.00022 0.00001 0.00026
Ge16 0.00003 0.00002 -0.00024
Ge17 0.00017 0.00001 0.00015
Ge18 -0.00003 -0.00002 -0.00049
Ge19 0.00006 -0.00002 0.00068
Ge20 0.00012 0.00000 0.00019
Ge21 -0.00017 0.00000 0.00069
Ge22 -0.00015 -0.00002 0.00034
Ge23 -0.00018 0.00001 -0.00058
Ge24 -0.00006 -0.00001 0.00018
Ge25 -0.00077 -0.00001 -0.00051
Ge26 0.00017 0.00000 0.00010
Ge27 -0.00002 0.00003 -0.00068
Ge28 0.00020 -0.00002 0.00021
Ge29 -0.00021 0.00001 -0.00026
Ge30 -0.00018 0.00002 -0.00025
Ge31 -0.00017 -0.00001 -0.00016
Ge32 0.00019 0.00001 -0.00015
Ge33 0.00006 0.00001 -0.00034
Ge34 -0.00013 0.00000 -0.00033
Ge35 0.00016 0.00001 0.00082
Ge36 0.00000 0.00002 -0.00004
Ge37 -0.00018 0.00002 0.00014
Ge38 0.00004 -0.00002 -0.00038
Ge39 0.00005 -0.00001 -0.00007
Ge40 -0.00005 0.00000 0.00068

Ge8 moved by -0.00024 -0.00042 -0.01499; energy -191076.240241
Mg1 0.00011 0.00001 -0.00047
Mg2 0.00007 0.00000 0.00166
Ga1 -0.00016 -0.00011 -0.08485
Ga2 0.00055 0.00000 -0.00174
Ga3 0.00052 0.00001 0.00056
Ga4 -0.00036 -0.00002 -0.00056
Ge1 0.00027 0.00000 0.00049
Ge2 0.00015 -0.00003 0.00061
Ge3 0.00011 0.00002 -0.00003
Ge4 -0.00002 0.00000 -0.00906
Ge5 -0.00016 -0.00011 -0.00798
Ge6 -0.00035 0.00000 0.00099
Ge7 -0.00010 -0.00006 0.00334
Ge8 0.00276 0.00453 0.17946
Ge9 0.00018 0.00005 -0.00281
Ge10 -0.00230 -0.00431 -0.07681
Ge11 0.00025 -0.00001 -0.00022
Ge12 -0.00024 0.00000 -0.00017
Ge13 -0.00009 0.00000 -0.00065
Ge14 0.00003 0.00000 -0.00036
Ge15 -0.00022 0.00000 0.00024
Ge16 0.00003 0.00002 -0.00021
Ge17 0.00017 0.00001 0.00013
Ge18 -0.00003 -0.00002 -0.00054
Ge19 0.00007 -0.00001 -0.00006
Ge20 0.00013 0.00000 0.00007
Ge21 -0.00017 0.00000 0.00061
Ge22 -0.00015 -0.00002 0.00046
Ge23 -0.00018 0.00002 -0.00061
Ge24 -0.00006 -0.00001 0.00022
Ge25 -0.00077 -0.00001 -0.00072
Ge26 0.00017 0.00000 0.00006
Ge27 -0.00002 0.00003 -0.00086
Ge28 0.00020 -0.00002 0.00030
Ge29 -0.00021 0.00001 -0.00030
Ge30 -0.00018 0.00002 -0.00034
Ge31 -0.00017 -0.00001 -0.00012
Ge32 0.00019 0.00001 -0.00020
Ge33 0.00007 0.00001 -0.00031
Ge34 -0.00013 0.00000 -0.00036
Ge35 0.00016 0.00001 0.00080
Ge36 0.00000 0.00002 -0.00012
Ge37 -0.00018 0.00001 0.00023
Ge38 0.00004 -0.00002 -0.00046
Ge39 0.00005 -0.00002 -0.00003
Ge40 -0.00005 0.00000 0.00072

Ge9 moved by 0.01299 -0.00750 0.00000; energy -191076.240315
Mg1 0.00006 0.00003 -0.00013
Mg2 0.00007 0.00000 0.00161
Ga1 -0.00020 0.00008 0.00181
Ga2 0.00059 -0.00003 -0.00202
Ga3 0.00052 0.00001 0.00048
Ga4 -0.00036 -0.00002 -0.00065
Ge1 0.00028 -0.00001 0.00049
Ge2 0.00071 -0.00036 0.00065
Ge3 -0.00121 0.00082 -0.00047
Ge4 0.13443 -0.08034 0.00195
Ge5 -0.00030 0.00010 -0.00096
Ge6 -0.00028 -0.00003 0.00087
Ge7 -0.00024 0.00011 0.00127
Ge8 -0.00105 0.00067 -0.00084
Ge9 -0.14317 0.08550 -0.00211
Ge10 -0.00076 0.00058 -0.00006
Ge11 0.00028 -0.00003 -0.00031
Ge12 -0.00028 0.00003 -0.00004
Ge13 -0.00009 0.00000 -0.00066
Ge14 -0.00044 0.00028 -0.00048
Ge15 -0.00023 0.00001 0.00025
Ge16 -0.00006 0.00008 -0.00024
Ge17 0.00033 -0.00008 0.00015
Ge18 -0.00005 -0.00001 -0.00053
Ge19 0.00986 -0.00575 0.00068
Ge20 0.00297 -0.00165 0.00013
Ge21 -0.00018 0.00000 0.00065
Ge22 -0.00015 -0.00002 0.00040
Ge23 -0.00018 0.00001 -0.00060
Ge24 -0.00006 -0.00001 0.00020
Ge25 -0.00077 -0.00001 -0.00062
Ge26 0.00017 -0.00001 0.00008
Ge27 -0.00002 0.00003 -0.00078
Ge28 0.00020 -0.00002 0.00026
Ge29 -0.00021 0.00001 -0.00029
Ge30 -0.00018 0.00002 -0.00030
Ge31 -0.00017 -0.00001 -0.00014
Ge32 0.00019 0.00001 -0.00018
Ge33 0.00008 0.00000 -0.00032
Ge34 -0.00013 0.00000 -0.00035
Ge35 0.00015 0.00000 0.00081
Ge36 0.00000 0.00002 -0.00008
Ge37 -0.00018 0.00002 0.00019
Ge38 0.00005 -0.00003 -0.00042
Ge39 0.00005 -0.00002 -0.00005
Ge40 -0.00005 0.00000 0.00070

Ge9 moved by -0.01299 0.00750 0.00000; energy -191076.240311
Mg1 0.00016 -0.00003 -0.00013
Mg2 0.00007 0.00000 0.00161
Ga1 0.00007 -0.00008 0.00181
Ga2 0.00051 0.00001 -0.00202
Ga3 0.00052 0.00001 0.00048
Ga4 -0.00036 -0.00002 -0.00065
Ge1 0.00026 0.00000 0.00049
Ge2 -0.00042 0.00030 0.00065
Ge3 0.00147 -0.00073 -0.00047
Ge4 -0.13683 0.07625 0.00196
Ge5 0.00008 -0.00012 -0.00096
Ge6 -0.00041 0.00005 0.00087
Ge7 0.00011 -0.00010 0.00127
Ge8 0.00130 -0.00069 -0.00084
Ge9 0.14587 -0.08136 -0.00211
Ge10 0.00115 -0.00053 -0.00006
Ge11 0.00022 0.00001 -0.00031
Ge12 -0.00020 -0.00002 -0.00004
Ge13 -0.00009 0.00000 -0.00066
Ge14 0.00051 -0.00027 -0.00048
Ge15 -0.00020 -0.00001 0.00025
Ge16 0.00012 -0.00003 -0.00024
Ge17 0.00001 0.00010 0.00015
Ge18 -0.00001 -0.00004 -0.00053
Ge19 -0.00980 0.00560 0.00067
Ge20 -0.00273 0.00164 0.00013
Ge21 -0.00016 -0.00001 0.00065
Ge22 -0.00015 -0.00002 0.00040
Ge23 -0.00018 0.00001 -0.00060
Ge24 -0.00006 -0.00001 0.00020
Ge25 -0.00077 -0.00001 -0.00062
Ge26 0.00017 0.00000 0.00008
Ge27 -0.00002 0.00003 -0.00078
Ge28 0.00020 -0.00002 0.00026
Ge29 -0.00021 0.00001 -0.00029
Ge30 -0.00018 0.00002 -0.00030
Ge31 -0.00017 -0.00001 -0.00014
Ge32 0.00019 0.00001 -0.00018
Ge33 0.00005 0.00002 -0.00032
Ge34 -0.00013 0.00000 -0.00035
Ge35 0.00016 0.00000 0.00081
Ge36 0.00000 0.00002 -0.00008
Ge37 -0.00017 0.00001 0.00019
Ge38 0.00003 -0.00002 -0.00042
Ge39 0.00005 -0.00002 -0.00005
Ge40 -0.00005 0.00000 0.00070

Ge9 moved by 0.00024 0.00042 0.01499; energy -191076.240139
Mg1 0.00011 0.00000 -0.00039
Mg2 0.00007 0.00000 0.00165
Ga1 -0.00007 0.00000 0.00180
Ga2 0.00055 -0.00001 -0.00192
Ga3 0.00052 0.00001 0.00052
Ga4 -0.00036 -0.00002 -0.00061
Ge1 0.00027 0.00000 0.00046
Ge2 0.00016 -0.00001 0.00042
Ge3 0.00009 -0.00003 0.00844
Ge4 0.00252 0.00441 0.07895
Ge5 -0.00012 -0.00002 -0.00103
Ge6 -0.00034 0.00001 0.00088
Ge7 -0.00007 0.00000 0.00150
Ge8 0.00011 -0.00004 0.00165
Ge9 -0.00256 -0.00471 -0.18978
Ge10 0.00017 -0.00002 0.00957
Ge11 0.00025 -0.00001 -0.00027
Ge12 -0.00024 0.00000 -0.00010
Ge13 -0.00009 0.00000 -0.00064
Ge14 0.00002 -0.00001 -0.00022
Ge15 -0.00022 0.00000 0.00024
Ge16 0.00003 0.00002 -0.00018
Ge17 0.00017 0.00002 0.00005
Ge18 -0.00003 -0.00002 -0.00049
Ge19 0.00026 0.00032 0.09125
Ge20 0.00018 0.00009 -0.00079
Ge21 -0.00017 0.00000 0.00062
Ge22 -0.00015 -0.00002 0.00040
Ge23 -0.00018 0.00002 -0.00059
Ge24 -0.00006 -0.00001 0.00020
Ge25 -0.00077 -0.00001 -0.00068
Ge26 0.00017 0.00000 0.00008
Ge27 -0.00002 0.00003 -0.00083
Ge28 0.00020 -0.00002 0.00027
Ge29 -0.00021 0.00001 -0.00029
Ge30 -0.00018 0.00002 -0.00030
Ge31 -0.00017 -0.00001 -0.00012
Ge32 0.00019 0.00001 -0.00020
Ge33 0.00006 0.00001 -0.00031
Ge34 -0.00013 0.00000 -0.00034
Ge35 0.00016 0.00001 0.00078
Ge36 0.00000 0.00002 -0.00007
Ge37 -0.00018 0.00001 0.00019
Ge38 0.00004 -0.00002 -0.00041
Ge39 0.00005 -0.00002 -0.00006
Ge40 -0.00005 0.00000 0.00070

Ge9 moved by -0.00024 -0.00042 -0.01499; energy -191076.240094
Mg1 0.00011 0.00000 0.00013
Mg2 0.00007 0.00000 0.00158
Ga1 -0.00006 0.00001 0.00184
Ga2 0.00055 -0.00001 -0.00214
Ga3 0.00052 0.00001 0.00045
Ga4 -0.00036 -0.00002 -0.00067
Ge1 0.00027 0.00000 0.00053
Ge2 0.00014 -0.00005 0.00088
Ge3 0.00014 0.00005 -0.00965
Ge4 -0.00246 -0.00426 -0.07938
Ge5 -0.00011 -0.00001 -0.00088
Ge6 -0.00034 0.00001 0.00086
Ge7 -0.00006 0.00001 0.00103
Ge8 0.00015 0.00003 -0.00323
Ge9 0.00276 0.00453 0.19629
Ge10 0.00021 0.00004 -0.00935
Ge11 0.00025 -0.00001 -0.00034
Ge12 -0.00024 0.00001 0.00003
Ge13 -0.00009 0.00000 -0.00069
Ge14 0.00004 0.00002 -0.00075
Ge15 -0.00022 0.00000 0.00026
Ge16 0.00003 0.00003 -0.00029
Ge17 0.00017 0.00001 0.00025
Ge18 -0.00003 -0.00002 -0.00057
Ge19 -0.00011 -0.00031 -0.09648
Ge20 0.00007 -0.00009 0.00103
Ge21 -0.00017 0.00000 0.00068
Ge22 -0.00015 -0.00002 0.00040
Ge23 -0.00018 0.00001 -0.00061
Ge24 -0.00006 -0.00001 0.00020
Ge25 -0.00077 -0.00001 -0.00058
Ge26 0.00017 0.00000 0.00007
Ge27 -0.00002 0.00003 -0.00074
Ge28 0.00020 -0.00002 0.00025
Ge29 -0.00021 0.00001 -0.00029
Ge30 -0.00018 0.00002 -0.00030
Ge31 -0.00017 -0.00001 -0.00017
Ge32 0.00019 0.00001 -0.00015
Ge33 0.00006 0.00001 -0.00034
Ge34 -0.00013 0.00000 -0.00036
Ge35 0.00016 0.00001 0.00083
Ge36 0.00000 0.00002 -0.00008
Ge37 -0.00018 0.00001 0.00018
Ge38 0.00004 -0.00002 -0.00043
Ge39 0.00005 -0.00001 -0.00004
Ge40 -0.00005 0.00000 0.00071

Ge10 moved by 0.01299 -0.00750 0.00000; energy -191076.240337
Mg1 -0.00004 0.00009 -0.00011
Mg2 0.00007 0.00000 0.00161
Ga1 0.00035 -0.00023 0.00175
Ga2 0.00069 -0.00010 -0.00203
Ga3 0.00052 0.00001 0.00048
Ga4 -0.00036 -0.00002 -0.00065
Ge1 0.00027 0.00000 0.00049
Ge2 0.00025 -0.00009 0.00065
Ge3 -0.00028 0.00025 -0.00044
Ge4 0.00903 -0.00531 0.00076
Ge5 -0.00131 0.00068 -0.00096
Ge6 -0.00031 0.00000 0.00087
Ge7 -0.00066 0.00035 0.00124
Ge8 0.13133 -0.07843 0.00079
Ge9 -0.00078 0.00060 -0.00038
Ge10 -0.14059 0.08399 -0.00184
Ge11 0.00031 -0.00004 -0.00031
Ge12 -0.00030 0.00003 -0.00003
Ge13 -0.00009 0.00000 -0.00066
Ge14 -0.00005 0.00006 -0.00048
Ge15 -0.00026 0.00003 0.00025
Ge16 0.00003 0.00003 -0.00023
Ge17 0.00021 -0.00001 0.00015
Ge18 -0.00003 -0.00002 -0.00052
Ge19 0.00272 -0.00155 0.00031
Ge20 0.00066 -0.00031 0.00014
Ge21 -0.00019 0.00001 0.00065
Ge22 -0.00015 -0.00002 0.00040
Ge23 -0.00018 0.00001 -0.00060
Ge24 -0.00006 -0.00001 0.00020
Ge25 -0.00077 -0.00001 -0.00062
Ge26 0.00017 -0.00001 0.00008
Ge27 -0.00002 0.00003 -0.00078
Ge28 0.00020 -0.00002 0.00026
Ge29 -0.00021 0.00001 -0.00029
Ge30 -0.00017 0.00002 -0.00030
Ge31 -0.00017 -0.00001 -0.00014
Ge32 0.00019 0.00001 -0.00018
Ge33 0.00010 -0.00001 -0.00032
Ge34 -0.00013 0.00000 -0.00035
Ge35 0.00015 0.00001 0.00081
Ge36 0.00001 0.00002 -0.00008
Ge37 -0.00019 0.00002 0.00019
Ge38 0.00005 -0.00003 -0.00042
Ge39 0.00005 -0.00001 -0.00005
Ge40 -0.00005 0.00000 0.00070

Ge10 moved by -0.01299 0.00750 0.00000; energy -191076.240333
Mg1 0.00026 -0.00009 -0.00011
Mg2 0.00007 0.00000 0.00161
Ga1 -0.00047 0.00024 0.00176
Ga2 0.00041 0.00007 -0.00203
Ga3 0.00052 0.00001 0.00048
Ga4 -0.00036 -0.00002 -0.00065
Ge1 0.00027 0.00000 0.00049
Ge2 0.00004 0.00003 0.00065
Ge3 0.00051 -0.00021 -0.00044
Ge4 -0.00913 0.00518 0.00074
Ge5 0.00109 -0.00070 -0.00096
Ge6 -0.00037 0.00003 0.00087
Ge7 0.00054 -0.00034 0.00124
Ge8 -0.13340 0.07439 0.00081
Ge9 0.00114 -0.00051 -0.00038
Ge10 0.14332 -0.07990 -0.00185
Ge11 0.00019 0.00003 -0.00031
Ge12 -0.00019 -0.00003 -0.00003
Ge13 -0.00010 0.00001 -0.00066
Ge14 0.00012 -0.00005 -0.00048
Ge15 -0.00017 -0.00002 0.00025
Ge16 0.00004 0.00002 -0.00023
Ge17 0.00013 0.00003 0.00015
Ge18 -0.00002 -0.00003 -0.00052
Ge19 -0.00259 0.00152 0.00031
Ge20 -0.00041 0.00031 0.00014
Ge21 -0.00015 -0.00001 0.00065
Ge22 -0.00015 -0.00002 0.00040
Ge23 -0.00018 0.00002 -0.00060
Ge24 -0.00006 -0.00001 0.00020
Ge25 -0.00077 -0.00001 -0.00062
Ge26 0.00017 0.00000 0.00008
Ge27 -0.00003 0.00003 -0.00078
Ge28 0.00020 -0.00002 0.00026
Ge29 -0.00021 0.00001 -0.00029
Ge30 -0.00018 0.00002 -0.00030
Ge31 -0.00017 -0.00001 -0.00014
Ge32 0.00019 0.00001 -0.00018
Ge33 0.00003 0.00003 -0.00032
Ge34 -0.00013 0.00001 -0.00035
Ge35 0.00016 0.00000 0.00081
Ge36 0.00000 0.00002 -0.00008
Ge37 -0.00017 0.00001 0.00019
Ge38 0.00002 -0.00002 -0.00042
Ge39 0.00005 -0.00002 -0.00005
Ge40 -0.00005 0.00000 0.00070

Ge10 moved by 0.00024 0.00042 0.01499; energy -191076.240194
Mg1 0.00011 0.00000 -0.00038
Mg2 0.00007 0.00000 0.00163
Ga1 -0.00006 0.00002 0.01104
Ga2 0.00055 0.00000 -0.00222
Ga3 0.00052 0.00001 0.00049
Ga4 -0.00036 -0.00002 -0.00063
Ge1 0.00027 0.00000 0.00046
Ge2 0.00015 -0.00003 0.00054
Ge3 0.00011 0.00000 -0.00009
Ge4 0.00016 0.00030 0.09090
Ge5 -0.00013 -0.00005 0.00021
Ge6 -0.00034 0.00001 0.00099
Ge7 -0.00007 -0.00001 0.00281
Ge8 0.00261 0.00432 0.07599
Ge9 0.00014 -0.00002 0.00895
Ge10 -0.00248 -0.00463 -0.18698
Ge11 0.00025 -0.00001 -0.00021
Ge12 -0.00024 0.00000 -0.00035
Ge13 -0.00009 0.00000 -0.00064
Ge14 0.00003 0.00000 -0.00041
Ge15 -0.00022 0.00000 0.00021
Ge16 0.00003 0.00002 -0.00017
Ge17 0.00017 0.00001 0.00009
Ge18 -0.00003 -0.00002 -0.00049
Ge19 0.00011 0.00007 -0.00074
Ge20 0.00014 0.00002 -0.00013
Ge21 -0.00017 0.00000 0.00060
Ge22 -0.00015 -0.00002 0.00039
Ge23 -0.00018 0.00002 -0.00059
Ge24 -0.00006 -0.00001 0.00021
Ge25 -0.00077 -0.00001 -0.00065
Ge26 0.00017 0.00000 0.00010
Ge27 -0.00002 0.00003 -0.00080
Ge28 0.00020 -0.00002 0.00024
Ge29 -0.00021 0.00001 -0.00028
Ge30 -0.00018 0.00002 -0.00029
Ge31 -0.00017 -0.00001 -0.00011
Ge32 0.00019 0.00001 -0.00021
Ge33 0.00007 0.00001 -0.00028
Ge34 -0.00013 0.00000 -0.00033
Ge35 0.00016 0.00000 0.00078
Ge36 0.00000 0.00002 -0.00007
Ge37 -0.00018 0.00001 0.00018
Ge38 0.00004 -0.00002 -0.00040
Ge39 0.00005 -0.00002 -0.00005
Ge40 -0.00005 0.00000 0.00069

Ge10 moved by -0.00024 -0.00042 -0.01499; energy -191076.240074
Mg1 0.00011 0.00001 0.00019
Mg2 0.00007 0.00000 0.00160
Ga1 -0.00007 -0.00001 -0.00716
Ga2 0.00055 -0.00001 -0.00184
Ga3 0.00052 0.00001 0.00047
Ga4 -0.00036 -0.00002 -0.00066
Ge1 0.00027 0.00000 0.00053
Ge2 0.00014 -0.00003 0.00074
Ge3 0.00012 0.00003 -0.00081
Ge4 -0.00018 -0.00028 -0.09592
Ge5 -0.00009 0.00003 -0.00207
Ge6 -0.00034 0.00001 0.00076
Ge7 -0.00005 0.00003 -0.00034
Ge8 -0.00225 -0.00415 -0.07870
Ge9 0.00018 0.00004 -0.00998
Ge10 0.00273 0.00445 0.19398
Ge11 0.00025 -0.00001 -0.00041
Ge12 -0.00024 0.00001 0.00029
Ge13 -0.00009 0.00000 -0.00069
Ge14 0.00003 0.00001 -0.00056
Ge15 -0.00022 0.00001 0.00029
Ge16 0.00003 0.00002 -0.00029
Ge17 0.00017 0.00001 0.00020
Ge18 -0.00003 -0.00002 -0.00055
Ge19 0.00002 -0.00010 0.00134
Ge20 0.00012 -0.00002 0.00040
Ge21 -0.00017 0.00000 0.00070
Ge22 -0.00015 -0.00002 0.00040
Ge23 -0.00018 0.00001 -0.00060
Ge24 -0.00006 -0.00001 0.00020
Ge25 -0.00077 -0.00001 -0.00061
Ge26 0.00017 0.00000 0.00006
Ge27 -0.00002 0.00003 -0.00077
Ge28 0.00020 -0.00002 0.00027
Ge29 -0.00021 0.00001 -0.00029
Ge30 -0.00018 0.00002 -0.00031
Ge31 -0.00017 -0.00001 -0.00017
Ge32 0.00019 0.00001 -0.00014
Ge33 0.00006 0.00001 -0.00037
Ge34 -0.00013 0.00000 -0.00037
Ge35 0.00016 0.00001 0.00083
Ge36 0.00000 0.00002 -0.00009
Ge37 -0.00018 0.00002 0.00020
Ge38 0.00004 -0.00002 -0.00043
Ge39 0.00005 -0.00002 -0.00004
Ge40 -0.00005 0.00000 0.00071

Ge11 moved by 0.01299 -0.00750 0.00000; energy -191076.240319
Mg1 0.00011 0.00000 -0.00015
Mg2 0.00007 0.00000 0.00161
Ga1 -0.00017 0.00006 0.00179
Ga2 0.00202 -0.00086 -0.00204
Ga3 0.00051 0.00001 0.00048
Ga4 -0.00036 -0.00002 -0.00064
Ge1 0.00027 0.00000 0.00049
Ge2 0.00014 -0.00003 0.00065
Ge3 0.00013 0.00000 -0.00043
Ge4 -0.00006 0.00002 0.00039
Ge5 0.00037 -0.00029 -0.00095
Ge6 -0.00059 0.00011 0.00083
Ge7 0.00052 -0.00033 0.00128
Ge8 0.00007 0.00003 -0.00083
Ge9 0.00019 -0.00001 -0.00033
Ge10 0.00025 -0.00003 0.00000
Ge11 -0.14523 0.08126 -0.00208
Ge12 0.00891 -0.00520 0.00033
Ge13 -0.00009 0.00000 -0.00066
Ge14 0.00004 0.00000 -0.00047
Ge15 0.13666 -0.07633 0.00179
Ge16 0.00003 0.00002 -0.00023
Ge17 0.00017 0.00001 0.00015
Ge18 -0.00003 -0.00002 -0.00053
Ge19 0.00004 0.00000 0.00032
Ge20 0.00011 0.00001 0.00014
Ge21 -0.00093 0.00044 0.00063
Ge22 -0.00014 -0.00003 0.00040
Ge23 -0.00018 0.00001 -0.00060
Ge24 -0.00006 -0.00001 0.00020
Ge25 -0.00077 -0.00001 -0.00063
Ge26 0.00017 0.00000 0.00008
Ge27 -0.00002 0.00003 -0.00078
Ge28 0.00020 -0.00002 0.00026
Ge29 -0.00021 0.00000 -0.00028
Ge30 -0.00017 0.00002 -0.00030
Ge31 -0.00017 -0.00001 -0.00014
Ge32 0.00019 0.00001 -0.00018
Ge33 -0.00127 0.00077 -0.00037
Ge34 -0.00013 0.00001 -0.00035
Ge35 0.00016 0.00001 0.00081
Ge36 -0.00014 0.00010 -0.00007
Ge37 -0.00017 0.00001 0.00019
Ge38 -0.00045 0.00026 -0.00042
Ge39 0.00005 -0.00001 -0.00005
Ge40 -0.00005 0.00000 0.00070

Ge11 moved by -0.01299 0.00750 0.00000; energy -191076.240313
Mg1 0.00010 0.00000 -0.00015
Mg2 0.00007 0.00000 0.00161
Ga1 0.00004 -0.00006 0.00179
Ga2 -0.00092 0.00084 -0.00203
Ga3 0.00052 0.00001 0.00048
Ga4 -0.00036 -0.00002 -0.00064
Ge1 0.00027 0.00000 0.00049
Ge2 0.00015 -0.00003 0.00065
Ge3 0.00010 0.00002 -0.00043
Ge4 0.00002 -0.00003 0.00039
Ge5 -0.00059 0.00027 -0.00095
Ge6 -0.00013 -0.00015 0.00083
Ge7 -0.00065 0.00035 0.00128
Ge8 0.00019 -0.00004 -0.00083
Ge9 0.00013 0.00003 -0.00033
Ge10 0.00012 0.00005 0.00000
Ge11 0.14335 -0.08539 -0.00211
Ge12 -0.00933 0.00533 0.00032
Ge13 -0.00009 0.00000 -0.00066
Ge14 0.00003 0.00001 -0.00047
Ge15 -0.13475 0.08041 0.00182
Ge16 0.00003 0.00002 -0.00023
Ge17 0.00017 0.00001 0.00015
Ge18 -0.00003 -0.00002 -0.00053
Ge19 0.00009 -0.00003 0.00032
Ge20 0.00014 -0.00001 0.00014
Ge21 0.00060 -0.00044 0.00063
Ge22 -0.00016 -0.00002 0.00040
Ge23 -0.00018 0.00002 -0.00060
Ge24 -0.00006 -0.00001 0.00020
Ge25 -0.00077 -0.00001 -0.00063
Ge26 0.00017 0.00000 0.00008
Ge27 -0.00002 0.00003 -0.00078
Ge28 0.00020 -0.00002 0.00026
Ge29 -0.00021 0.00001 -0.00028
Ge30 -0.00018 0.00002 -0.00030
Ge31 -0.00017 -0.00001 -0.00014
Ge32 0.00019 0.00001 -0.00018
Ge33 0.00139 -0.00076 -0.00037
Ge34 -0.00012 0.00000 -0.00035
Ge35 0.00016 0.00001 0.00081
Ge36 0.00014 -0.00006 -0.00007
Ge37 -0.00018 0.00002 0.00019
Ge38 0.00053 -0.00030 -0.00042
Ge39 0.00005 -0.00002 -0.00005
Ge40 -0.00005 0.00000 0.00070

Ge11 moved by 0.00024 0.00042 0.01499; energy -191076.240131
Mg1 0.00011 0.00000 -0.00001
Mg2 0.00007 0.00000 0.00159
Ga1 -0.00007 0.00000 0.00178
Ga2 0.00058 0.00004 -0.00289
Ga3 0.00052 0.00001 0.00047
Ga4 -0.00036 -0.00002 -0.00065
Ge1 0.00027 0.00000 0.00048
Ge2 0.00015 -0.00003 0.00063
Ge3 0.00011 0.00001 -0.00040
Ge4 -0.00002 -0.00001 0.00034
Ge5 -0.00010 0.00000 -0.00148
Ge6 -0.00035 0.00000 0.01007
Ge7 -0.00005 0.00002 0.00161
Ge8 0.00013 -0.00001 -0.00092
Ge9 0.00016 0.00001 -0.00029
Ge10 0.00019 0.00001 0.00010
Ge11 -0.00245 -0.00472 -0.18982
Ge12 -0.00006 0.00031 0.09053
Ge13 -0.00009 0.00000 -0.00065
Ge14 0.00003 0.00000 -0.00045
Ge15 0.00232 0.00443 0.07875
Ge16 0.00003 0.00002 -0.00021
Ge17 0.00017 0.00001 0.00013
Ge18 -0.00003 -0.00002 -0.00051
Ge19 0.00006 -0.00001 0.00029
Ge20 0.00013 0.00000 0.00011
Ge21 -0.00018 -0.00003 0.00342
Ge22 -0.00015 -0.00002 0.00034
Ge23 -0.00018 0.00001 -0.00059
Ge24 -0.00006 -0.00001 0.00019
Ge25 -0.00077 -0.00001 -0.00059
Ge26 0.00017 -0.00001 0.00008
Ge27 -0.00002 0.00003 -0.00077
Ge28 0.00020 -0.00002 0.00024
Ge29 -0.00021 0.00001 -0.00027
Ge30 -0.00018 0.00002 -0.00031
Ge31 -0.00017 -0.00001 -0.00013
Ge32 0.00019 0.00001 -0.00018
Ge33 0.00004 -0.00003 0.00921
Ge34 -0.00013 0.00000 -0.00035
Ge35 0.00016 0.00001 0.00080
Ge36 0.00000 0.00001 -0.00003
Ge37 -0.00018 0.00002 -0.00023
Ge38 0.00003 -0.00004 -0.00007
Ge39 0.00005 -0.00002 -0.00003
Ge40 -0.00005 0.00000 0.00069

Ge11 moved by -0.00024 -0.00042 -0.01499; energy -191076.240099
Mg1 0.00011 0.00000 -0.00029
Mg2 0.00007 0.00000 0.00163
Ga1 -0.00006 0.00000 0.00176
Ga2 0.00053 -0.00006 -0.00113
Ga3 0.00052 0.00001 0.00049
Ga4 -0.00036 -0.00002 -0.00064
Ge1 0.00027 0.00000 0.00051
Ge2 0.00015 -0.00003 0.00068
Ge3 0.00011 0.00001 -0.00046
Ge4 -0.00002 -0.00001 0.00045
Ge5 -0.00012 -0.00003 -0.00040
Ge6 -0.00034 0.00001 -0.00869
Ge7 -0.00007 -0.00001 0.00091
Ge8 0.00013 0.00000 -0.00074
Ge9 0.00016 0.00001 -0.00037
Ge10 0.00019 0.00001 -0.00011
Ge11 0.00284 0.00451 0.19637
Ge12 -0.00040 -0.00027 -0.09643
Ge13 -0.00009 0.00000 -0.00068
Ge14 0.00003 0.00000 -0.00050
Ge15 -0.00266 -0.00425 -0.07950
Ge16 0.00003 0.00002 -0.00025
Ge17 0.00017 0.00001 0.00017
Ge18 -0.00003 -0.00002 -0.00055
Ge19 0.00007 -0.00001 0.00035
Ge20 0.00013 0.00000 0.00017
Ge21 -0.00016 0.00002 -0.00208
Ge22 -0.00015 -0.00002 0.00044
Ge23 -0.00018 0.00002 -0.00059
Ge24 -0.00006 -0.00001 0.00021
Ge25 -0.00077 -0.00001 -0.00067
Ge26 0.00017 0.00000 0.00008
Ge27 -0.00002 0.00003 -0.00081
Ge28 0.00020 -0.00002 0.00027
Ge29 -0.00021 0.00001 -0.00030
Ge30 -0.00017 0.00002 -0.00029
Ge31 -0.00017 -0.00001 -0.00016
Ge32 0.00019 0.00001 -0.00017
Ge33 0.00009 0.00006 -0.00955
Ge34 -0.00013 0.00001 -0.00034
Ge35 0.00016 0.00000 0.00082
Ge36 0.00000 0.00002 -0.00011
Ge37 -0.00018 0.00001 0.00057
Ge38 0.00005 -0.00001 -0.00071
Ge39 0.00005 -0.00002 -0.00006
Ge40 -0.00005 0.00000 0.00070

Ge12 moved by 0.01299 -0.00750 0.00000; energy -191076.240331
Mg1 -0.00004 0.00009 -0.00016
Mg2 0.00007 0.00000 0.00161
Ga1 0.00009 -0.00010 0.00181
Ga2 0.00095 -0.00023 -0.00197
Ga3 0.00052 0.00001 0.00048
Ga4 -0.00036 -0.00002 -0.00064
Ge1 0.00027 0.00000 0.00049
Ge2 0.00015 -0.00003 0.00065
Ge3 0.00010 0.00002 -0.00043
Ge4 0.00004 -0.00004 0.00039
Ge5 -0.00070 0.00033 -0.00092
Ge6 0.13097 -0.07850 -0.00076
Ge7 -0.00129 0.00072 0.00128
Ge8 0.00016 -0.00002 -0.00083
Ge9 0.00012 0.00003 -0.00033
Ge10 0.00013 0.00004 0.00000
Ge11 0.00934 -0.00533 -0.00066
Ge12 -0.14110 0.08406 0.00181
Ge13 -0.00009 0.00000 -0.00066
Ge14 0.00003 0.00001 -0.00047
Ge15 -0.00121 0.00062 0.00030
Ge16 0.00003 0.00002 -0.00023
Ge17 0.00017 0.00001 0.00015
Ge18 -0.00003 -0.00002 -0.00053
Ge19 0.00010 -0.00003 0.00032
Ge20 0.00014 -0.00001 0.00014
Ge21 -0.00059 0.00024 0.00066
Ge22 -0.00016 -0.00002 0.00040
Ge23 -0.00018 0.00002 -0.00060
Ge24 -0.00006 -0.00001 0.00020
Ge25 -0.00077 -0.00001 -0.00063
Ge26 0.00017 0.00000 0.00008
Ge27 -0.00002 0.00003 -0.00078
Ge28 0.00020 -0.00002 0.00026
Ge29 -0.00021 0.00001 -0.00028
Ge30 -0.00018 0.00002 -0.00030
Ge31 -0.00017 -0.00001 -0.00014
Ge32 0.00019 0.00001 -0.00018
Ge33 0.00276 -0.00155 -0.00031
Ge34 -0.00012 0.00000 -0.00035
Ge35 0.00016 0.00001 0.00081
Ge36 0.00013 -0.00006 -0.00007
Ge37 -0.00026 0.00006 0.00018
Ge38 0.00057 -0.00034 -0.00041
Ge39 0.00005 -0.00002 -0.00005
Ge40 -0.00005 0.00000 0.00070

Ge12 moved by -0.01299 0.00750 0.00000; energy -191076.240337
Mg1 0.00026 -0.00009 -0.00016
Mg2 0.00007 0.00000 0.00161
Ga1 -0.00023 0.00009 0.00181
Ga2 0.00016 0.00023 -0.00196
Ga3 0.00051 0.00001 0.00048
Ga4 -0.00036 -0.00002 -0.00064
Ge1 0.00027 0.00000 0.00049
Ge2 0.00014 -0.00003 0.00065
Ge3 0.00013 0.00000 -0.00043
Ge4 -0.00008 0.00003 0.00039
Ge5 0.00048 -0.00035 -0.00092
Ge6 -0.13398 0.07449 -0.00074
Ge7 0.00117 -0.00071 0.00128
Ge8 0.00010 0.00002 -0.00083
Ge9 0.00020 -0.00001 -0.00033
Ge10 0.00024 -0.00002 0.00000
Ge11 -0.00890 0.00519 -0.00066
Ge12 0.14297 -0.07998 0.00178
Ge13 -0.00009 0.00000 -0.00066
Ge14 0.00004 0.00000 -0.00047
Ge15 0.00081 -0.00055 0.00029
Ge16 0.00003 0.00002 -0.00023
Ge17 0.00017 0.00001 0.00015
Ge18 -0.00003 -0.00002 -0.00053
Ge19 0.00003 0.00000 0.00032
Ge20 0.00011 0.00001 0.00014
Ge21 0.00026 -0.00025 0.00066
Ge22 -0.00014 -0.00003 0.00040
Ge23 -0.00018 0.00001 -0.00060
Ge24 -0.00006 -0.00001 0.00020
Ge25 -0.00077 -0.00001 -0.00063
Ge26 0.00017 0.00000 0.00008
Ge27 -0.00003 0.00003 -0.00078
Ge28 0.00020 -0.00002 0.00026
Ge29 -0.00021 0.00001 -0.00028
Ge30 -0.00017 0.00002 -0.00030
Ge31 -0.00017 -0.00001 -0.00014
Ge32 0.00019 0.00001 -0.00018
Ge33 -0.00263 0.00156 -0.00031
Ge34 -0.00013 0.00001 -0.00035
Ge35 0.00016 0.00001 0.00081
Ge36 -0.00013 0.00009 -0.00007
Ge37 -0.00010 -0.00003 0.00018
Ge38 -0.00050 0.00028 -0.00041
Ge39 0.00005 -0.00001 -0.00005
Ge40 -0.00005 0.00000 0.00070

Ge12 moved by 0.00024 0.00042 0.01499; energy -191076.240079
Mg1 0.00011 0.00000 -0.00040
Mg2 0.00007 0.00000 0.00162
Ga1 -0.00006 0.00001 0.00150
Ga2 0.00055 0.00000 0.00688
Ga3 0.00052 0.00001 0.00048
Ga4 -0.00036 -0.00002 -0.00065
Ge1 0.00027 0.00000 0.00052
Ge2 0.00015 -0.00003 0.00068
Ge3 0.00011 0.00001 -0.00048
Ge4 -0.00002 -0.00001 0.00050
Ge5 -0.00012 -0.00003 0.00061
Ge6 0.00204 0.00416 0.07891
Ge7 -0.00009 -0.00003 0.00237
Ge8 0.00013 -0.00001 -0.00069
Ge9 0.00016 0.00001 -0.00039
Ge10 0.00019 0.00001 -0.00032
Ge11 0.00041 0.00026 0.09609
Ge12 -0.00278 -0.00444 -0.19389
Ge13 -0.00009 0.00000 -0.00068
Ge14 0.00003 0.00000 -0.00051
Ge15 -0.00023 -0.00003 0.00967
Ge16 0.00003 0.00002 -0.00026
Ge17 0.00017 0.00001 0.00017
Ge18 -0.00003 -0.00002 -0.00055
Ge19 0.00007 -0.00001 0.00037
Ge20 0.00013 0.00000 0.00017
Ge21 -0.00018 -0.00002 0.00103
Ge22 -0.00015 -0.00002 0.00040
Ge23 -0.00018 0.00002 -0.00060
Ge24 -0.00006 -0.00001 0.00020
Ge25 -0.00077 -0.00001 -0.00066
Ge26 0.00017 0.00000 0.00007
Ge27 -0.00002 0.00003 -0.00080
Ge28 0.00020 -0.00002 0.00027
Ge29 -0.00021 0.00001 -0.00030
Ge30 -0.00018 0.00002 -0.00029
Ge31 -0.00017 -0.00001 -0.00016
Ge32 0.00019 0.00001 -0.00015
Ge33 0.00011 0.00010 -0.00127
Ge34 -0.00013 0.00001 -0.00038
Ge35 0.00016 0.00001 0.00082
Ge36 0.00000 0.00002 -0.00014
Ge37 -0.00018 0.00001 0.00020
Ge38 0.00005 -0.00001 -0.00062
Ge39 0.00005 -0.00002 -0.00004
Ge40 -0.00005 0.00000 0.00071

Ge12 moved by -0.00024 -0.00042 -0.01499; energy -191076.240193
Mg1 0.00011 0.00000 0.00005
Mg2 0.00007 0.00000 0.00160
Ga1 -0.00007 0.00000 0.00212
Ga2 0.00055 -0.00002 -0.01118
Ga3 0.00052 0.00001 0.00048
Ga4 -0.00036 -0.00002 -0.00064
Ge1 0.00027 0.00000 0.00047
Ge2 0.00015 -0.00003 0.00062
Ge3 0.00011 0.00001 -0.00038
Ge4 -0.00002 -0.00001 0.00028
Ge5 -0.00010 0.00001 -0.00245
Ge6 -0.00282 -0.00431 -0.07609
Ge7 -0.00004 0.00004 0.00014
Ge8 0.00013 -0.00001 -0.00098
Ge9 0.00016 0.00001 -0.00026
Ge10 0.00019 0.00001 0.00032
Ge11 0.00007 -0.00032 -0.09087
Ge12 0.00242 0.00465 0.18676
Ge13 -0.00009 0.00000 -0.00064
Ge14 0.00003 0.00000 -0.00043
Ge15 -0.00020 0.00004 -0.00880
Ge16 0.00003 0.00002 -0.00021
Ge17 0.00017 0.00001 0.00012
Ge18 -0.00003 -0.00002 -0.00050
Ge19 0.00006 -0.00002 0.00026
Ge20 0.00013 0.00000 0.00010
Ge21 -0.00016 0.00001 0.00029
Ge22 -0.00015 -0.00002 0.00040
Ge23 -0.00018 0.00001 -0.00059
Ge24 -0.00006 -0.00001 0.00020
Ge25 -0.00077 -0.00001 -0.00060
Ge26 0.00017 0.00000 0.00009
Ge27 -0.00002 0.00003 -0.00077
Ge28 0.00020 -0.00002 0.00025
Ge29 -0.00021 0.00001 -0.00027
Ge30 -0.00018 0.00002 -0.00031
Ge31 -0.00017 -0.00001 -0.00013
Ge32 0.00019 0.00001 -0.00020
Ge33 0.00002 -0.00008 0.00068
Ge34 -0.00013 0.00000 -0.00032
Ge35 0.00016 0.00001 0.00079
Ge36 0.00000 0.00001 -0.00002
Ge37 -0.00018 0.00002 0.00018
Ge38 0.00003 -0.00004 -0.00022
Ge39 0.00005 -0.00002 -0.00005
Ge40 -0.00005 0.00000 0.00070

Ge13 moved by 0.01299 -0.00750 0.00000; energy -191076.240307
Mg1 0.00011 0.00000 -0.00014
Mg2 0.00006 0.00001 0.00160
Ga1 -0.00007 0.00000 0.00180
Ga2 0.00055 -0.00001 -0.00201
Ga3 0.00049 0.00003 0.00047
Ga4 0.00009 -0.00028 -0.00066
Ge1 0.13778 -0.07666 0.00206
Ge2 0.00027 -0.00011 0.00066
Ge3 0.00010 0.00002 -0.00044
Ge4 -0.00002 -0.00001 0.00039
Ge5 -0.00011 -0.00001 -0.00095
Ge6 -0.00034 0.00001 0.00087
Ge7 -0.00006 0.00001 0.00127
Ge8 0.00013 0.00000 -0.00083
Ge9 0.00016 0.00001 -0.00033
Ge10 0.00019 0.00001 0.00000
Ge11 0.00025 -0.00001 -0.00031
Ge12 -0.00024 0.00001 -0.00004
Ge13 -0.14635 0.08168 -0.00244
Ge14 -0.00002 0.00003 -0.00048
Ge15 -0.00022 0.00000 0.00025
Ge16 -0.00058 0.00038 -0.00024
Ge17 -0.00073 0.00054 0.00013
Ge18 -0.00136 0.00073 -0.00058
Ge19 0.00007 -0.00002 0.00032
Ge20 0.00013 0.00000 0.00014
Ge21 -0.00017 0.00000 0.00065
Ge22 -0.00015 -0.00002 0.00040
Ge23 -0.00017 0.00001 -0.00060
Ge24 -0.00008 0.00000 0.00020
Ge25 -0.00069 -0.00006 -0.00061
Ge26 -0.00009 0.00014 0.00007
Ge27 0.00003 -0.00001 -0.00077
Ge28 0.00017 0.00000 0.00025
Ge29 -0.00020 0.00000 -0.00028
Ge30 -0.00015 0.00001 -0.00029
Ge31 -0.00156 0.00076 -0.00018
Ge32 0.00296 -0.00159 -0.00019
Ge33 0.00006 0.00001 -0.00032
Ge34 -0.00013 0.00000 -0.00035
Ge35 0.01003 -0.00562 0.00114
Ge36 0.00000 0.00002 -0.00008
Ge37 -0.00018 0.00001 0.00019
Ge38 0.00004 -0.00002 -0.00042
Ge39 0.00004 -0.00001 -0.00005
Ge40 -0.00005 0.00000 0.00070

Ge13 moved by -0.01299 0.00750 0.00000; energy -191076.240310
Mg1 0.00011 0.00000 -0.00014
Mg2 0.00009 -0.00001 0.00160
Ga1 -0.00006 0.00000 0.00180
Ga2 0.00055 -0.00001 -0.00201
Ga3 0.00055 -0.00001 0.00047
Ga4 -0.00081 0.00024 -0.00066
Ge1 -0.13489 0.08073 0.00202
Ge2 0.00002 0.00004 0.00066
Ge3 0.00012 0.00001 -0.00044
Ge4 -0.00002 -0.00001 0.00039
Ge5 -0.00011 -0.00001 -0.00095
Ge6 -0.00034 0.00001 0.00087
Ge7 -0.00006 0.00001 0.00127
Ge8 0.00013 -0.00001 -0.00083
Ge9 0.00016 0.00001 -0.00033
Ge10 0.00018 0.00001 0.00000
Ge11 0.00025 -0.00001 -0.00031
Ge12 -0.00024 0.00001 -0.00004
Ge13 0.14379 -0.08579 -0.00242
Ge14 0.00009 -0.00003 -0.00048
Ge15 -0.00022 0.00000 0.00025
Ge16 0.00064 -0.00033 -0.00024
Ge17 0.00108 -0.00050 0.00013
Ge18 0.00129 -0.00080 -0.00058
Ge19 0.00006 -0.00001 0.00032
Ge20 0.00012 0.00000 0.00014
Ge21 -0.00017 0.00000 0.00065
Ge22 -0.00015 -0.00002 0.00040
Ge23 -0.00019 0.00002 -0.00060
Ge24 -0.00004 -0.00001 0.00020
Ge25 -0.00085 0.00003 -0.00061
Ge26 0.00043 -0.00016 0.00007
Ge27 -0.00008 0.00006 -0.00077
Ge28 0.00023 -0.00004 0.00025
Ge29 -0.00022 0.00001 -0.00028
Ge30 -0.00021 0.00004 -0.00029
Ge31 0.00119 -0.00083 -0.00018
Ge32 -0.00258 0.00161 -0.00019
Ge33 0.00006 0.00001 -0.00032
Ge34 -0.00013 0.00001 -0.00035
Ge35 -0.00965 0.00575 0.00117
Ge36 0.00000 0.00002 -0.00008
Ge37 -0.00018 0.00001 0.00019
Ge38 0.00004 -0.00002 -0.00042
Ge39 0.00006 -0.00002 -0.00005
Ge40 -0.00005 0.00000 0.00070

Ge13 moved by 0.00024 0.00042 0.01499; energy -191076.240100
Mg1 0.00011 0.00000 -0.00017
Mg2 0.00007 0.00000 0.00180
Ga1 -0.00006 0.00000 0.00167
Ga2 0.00055 -0.00001 -0.00193
Ga3 0.00052 0.00001 0.00070
Ga4 -0.00035 -0.00001 -0.00069
Ge1 0.00285 0.00444 0.07905
Ge2 0.00015 -0.00003 0.00015
Ge3 0.00011 0.00001 -0.00037
Ge4 -0.00002 -0.00001 0.00037
Ge5 -0.00011 -0.00001 -0.00090
Ge6 -0.00034 0.00001 0.00087
Ge7 -0.00006 0.00001 0.00129
Ge8 0.00013 -0.00001 -0.00084
Ge9 0.00016 0.00001 -0.00030
Ge10 0.00019 0.00001 0.00003
Ge11 0.00025 -0.00001 -0.00030
Ge12 -0.00024 0.00001 -0.00006
Ge13 -0.00283 -0.00473 -0.19068
Ge14 0.00003 0.00000 -0.00043
Ge15 -0.00022 0.00000 0.00025
Ge16 0.00002 0.00000 0.00020
Ge17 0.00015 -0.00002 0.00290
Ge18 -0.00005 -0.00006 0.00901
Ge19 0.00006 -0.00001 0.00026
Ge20 0.00013 0.00000 -0.00001
Ge21 -0.00017 0.00000 0.00064
Ge22 -0.00015 -0.00002 0.00039
Ge23 -0.00018 0.00002 -0.00063
Ge24 -0.00006 -0.00001 0.00024
Ge25 -0.00077 -0.00001 -0.00102
Ge26 0.00016 -0.00001 0.00039
Ge27 -0.00002 0.00003 -0.00100
Ge28 0.00020 -0.00002 0.00038
Ge29 -0.00021 0.00001 -0.00033
Ge30 -0.00017 0.00002 -0.00041
Ge31 -0.00020 -0.00005 0.00892
Ge32 0.00024 0.00010 -0.00118
Ge33 0.00006 0.00001 -0.00032
Ge34 -0.00013 0.00000 -0.00036
Ge35 0.00033 0.00033 0.09203
Ge36 0.00000 0.00002 -0.00010
Ge37 -0.00018 0.00001 0.00020
Ge38 0.00004 -0.00002 -0.00042
Ge39 0.00005 -0.00002 -0.00003
Ge40 -0.00005 0.00000 0.00072

Ge13 moved by -0.00024 -0.00042 -0.01499; energy -191076.240117
Mg1 0.00011 0.00000 -0.00011
Mg2 0.00007 0.00000 0.00147
Ga1 -0.00006 0.00000 0.00188
Ga2 0.00055 -0.00001 -0.00207
Ga3 0.00052 0.00001 0.00032
Ga4 -0.00037 -0.00004 -0.00054
Ge1 -0.00222 -0.00428 -0.07954
Ge2 0.00014 -0.00003 0.00108
Ge3 0.00011 0.00001 -0.00050
Ge4 -0.00002 -0.00001 0.00042
Ge5 -0.00011 -0.00001 -0.00098
Ge6 -0.00034 0.00001 0.00086
Ge7 -0.00006 0.00001 0.00125
Ge8 0.00013 -0.00001 -0.00082
Ge9 0.00016 0.00001 -0.00036
Ge10 0.00019 0.00001 -0.00003
Ge11 0.00025 -0.00001 -0.00032
Ge12 -0.00024 0.00001 -0.00002
Ge13 0.00253 0.00454 0.19680
Ge14 0.00003 0.00001 -0.00054
Ge15 -0.00022 0.00000 0.00026
Ge16 0.00004 0.00004 -0.00060
Ge17 0.00019 0.00004 -0.00265
Ge18 0.00000 0.00002 -0.00971
Ge19 0.00007 -0.00001 0.00039
Ge20 0.00013 0.00000 0.00029
Ge21 -0.00017 0.00000 0.00067
Ge22 -0.00015 -0.00002 0.00040
Ge23 -0.00018 0.00001 -0.00057
Ge24 -0.00006 -0.00001 0.00018
Ge25 -0.00077 -0.00002 -0.00034
Ge26 0.00018 0.00000 -0.00025
Ge27 -0.00003 0.00002 -0.00064
Ge28 0.00020 -0.00002 0.00018
Ge29 -0.00021 0.00001 -0.00025
Ge30 -0.00018 0.00002 -0.00023
Ge31 -0.00014 0.00003 -0.00946
Ge32 0.00014 -0.00008 0.00077
Ge33 0.00006 0.00001 -0.00033
Ge34 -0.00013 0.00000 -0.00035
Ge35 0.00000 -0.00029 -0.09634
Ge36 0.00000 0.00002 -0.00006
Ge37 -0.00018 0.00001 0.00018
Ge38 0.00004 -0.00002 -0.00042
Ge39 0.00005 -0.00001 -0.00006
Ge40 -0.00005 0.00000 0.00069

Ge14 moved by 0.01299 -0.00750 0.00000; energy -191076.240309
Mg1 0.00010 0.00000 -0.00013
Mg2 0.00007 0.00000 0.00161
Ga1 -0.00007 0.00001 0.00181
Ga2 0.00055 -0.00001 -0.00202
Ga3 0.00052 0.00001 0.00047
Ga4 -0.00036 -0.00002 -0.00065
Ge1 0.00059 -0.00019 0.00050
Ge2 0.00967 -0.00561 0.00102
Ge3 -0.00128 0.00083 -0.00049
Ge4 -0.00002 -0.00001 0.00040
Ge5 -0.00013 0.00000 -0.00096
Ge6 -0.00033 0.00000 0.00087
Ge7 -0.00008 0.00002 0.00127
Ge8 0.00010 0.00001 -0.00083
Ge9 -0.00031 0.00028 -0.00034
Ge10 0.00010 0.00006 0.00000
Ge11 0.00025 -0.00001 -0.00031
Ge12 -0.00025 0.00001 -0.00004
Ge13 -0.00014 0.00004 -0.00067
Ge14 -0.14376 0.08578 -0.00226
Ge15 -0.00022 0.00001 0.00025
Ge16 -0.00082 0.00056 -0.00028
Ge17 0.00288 -0.00155 0.00014
Ge18 -0.00028 0.00012 -0.00054
Ge19 -0.00072 0.00043 0.00031
Ge20 0.13527 -0.08074 0.00170
Ge21 -0.00017 0.00000 0.00065
Ge22 -0.00015 -0.00002 0.00040
Ge23 -0.00018 0.00001 -0.00060
Ge24 -0.00006 0.00000 0.00020
Ge25 -0.00077 -0.00001 -0.00061
Ge26 0.00017 0.00000 0.00008
Ge27 -0.00002 0.00003 -0.00077
Ge28 0.00020 -0.00002 0.00025
Ge29 -0.00021 0.00001 -0.00028
Ge30 -0.00017 0.00002 -0.00029
Ge31 -0.00018 0.00000 -0.00015
Ge32 0.00020 0.00001 -0.00018
Ge33 0.00007 0.00001 -0.00032
Ge34 -0.00013 0.00000 -0.00035
Ge35 0.00021 -0.00003 0.00081
Ge36 0.00000 0.00002 -0.00008
Ge37 -0.00018 0.00002 0.00019
Ge38 0.00004 -0.00003 -0.00042
Ge39 0.00005 -0.00001 -0.00005
Ge40 -0.00005 0.00000 0.00070

Ge14 moved by -0.01299 0.00750 0.00000; energy -191076.240308
Mg1 0.00011 0.00000 -0.00013
Mg2 0.00007 0.00000 0.00161
Ga1 -0.00006 0.00000 0.00181
Ga2 0.00055 -0.00001 -0.00202
Ga3 0.00051 0.00001 0.00047
Ga4 -0.00036 -0.00002 -0.00065
Ge1 -0.00005 0.00018 0.00050
Ge2 -0.00945 0.00542 0.00102
Ge3 0.00152 -0.00078 -0.00049
Ge4 -0.00002 -0.00001 0.00040
Ge5 -0.00010 -0.00002 -0.00096
Ge6 -0.00035 0.00002 0.00087
Ge7 -0.00005 -0.00001 0.00127
Ge8 0.00016 -0.00002 -0.00083
Ge9 0.00063 -0.00026 -0.00034
Ge10 0.00027 -0.00004 0.00000
Ge11 0.00024 -0.00001 -0.00031
Ge12 -0.00024 0.00000 -0.00004
Ge13 -0.00004 -0.00003 -0.00067
Ge14 0.14621 -0.08164 -0.00226
Ge15 -0.00021 0.00000 0.00025
Ge16 0.00092 -0.00045 -0.00028
Ge17 -0.00254 0.00158 0.00014
Ge18 0.00022 -0.00017 -0.00054
Ge19 0.00084 -0.00047 0.00031
Ge20 -0.13737 0.07667 0.00169
Ge21 -0.00017 0.00000 0.00065
Ge22 -0.00015 -0.00002 0.00040
Ge23 -0.00018 0.00002 -0.00060
Ge24 -0.00006 -0.00001 0.00020
Ge25 -0.00077 -0.00001 -0.00061
Ge26 0.00017 0.00000 0.00008
Ge27 -0.00003 0.00003 -0.00077
Ge28 0.00020 -0.00002 0.00025
Ge29 -0.00021 0.00001 -0.00028
Ge30 -0.00018 0.00002 -0.00029
Ge31 -0.00016 -0.00001 -0.00015
Ge32 0.00018 0.00001 -0.00018
Ge33 0.00006 0.00001 -0.00032
Ge34 -0.00013 0.00000 -0.00035
Ge35 0.00010 0.00004 0.00081
Ge36 0.00000 0.00002 -0.00008
Ge37 -0.00018 0.00001 0.00019
Ge38 0.00004 -0.00002 -0.00042
Ge39 0.00005 -0.00002 -0.00005
Ge40 -0.00005 0.00000 0.00070

Ge14 moved by 0.00024 0.00042 0.01499; energy -191076.240112
Mg1 0.00011 0.00000 -0.00015
Mg2 0.00007 0.00000 0.00170
Ga1 -0.00006 0.00000 0.00178
Ga2 0.00055 -0.00001 -0.00199
Ga3 0.00052 0.00001 0.00057
Ga4 -0.00036 -0.00002 -0.00054
Ge1 0.00028 0.00001 0.00032
Ge2 0.00033 0.00029 0.09288
Ge3 0.00009 -0.00003 0.00867
Ge4 -0.00002 -0.00001 0.00005
Ge5 -0.00011 -0.00001 -0.00096
Ge6 -0.00034 0.00001 0.00089
Ge7 -0.00006 0.00000 0.00133
Ge8 0.00013 -0.00001 -0.00094
Ge9 0.00015 -0.00001 -0.00005
Ge10 0.00018 0.00001 0.00008
Ge11 0.00025 -0.00001 -0.00028
Ge12 -0.00024 0.00001 -0.00008
Ge13 -0.00009 0.00000 -0.00060
Ge14 -0.00270 -0.00473 -0.19160
Ge15 -0.00022 0.00000 0.00024
Ge16 0.00001 -0.00001 0.00882
Ge17 0.00022 0.00010 -0.00114
Ge18 -0.00003 -0.00003 -0.00009
Ge19 0.00005 -0.00004 0.00324
Ge20 0.00269 0.00445 0.07902
Ge21 -0.00017 0.00000 0.00063
Ge22 -0.00015 -0.00002 0.00038
Ge23 -0.00018 0.00002 -0.00060
Ge24 -0.00006 -0.00001 0.00021
Ge25 -0.00077 -0.00001 -0.00078
Ge26 0.00017 0.00000 0.00007
Ge27 -0.00002 0.00003 -0.00090
Ge28 0.00020 -0.00002 0.00030
Ge29 -0.00021 0.00001 -0.00030
Ge30 -0.00018 0.00002 -0.00031
Ge31 -0.00017 -0.00001 -0.00007
Ge32 0.00019 0.00001 -0.00023
Ge33 0.00006 0.00001 -0.00031
Ge34 -0.00013 0.00000 -0.00034
Ge35 0.00016 0.00001 0.00074
Ge36 0.00000 0.00002 -0.00007
Ge37 -0.00018 0.00001 0.00018
Ge38 0.00004 -0.00002 -0.00040
Ge39 0.00005 -0.00002 -0.00005
Ge40 -0.00005 0.00000 0.00070

Ge14 moved by -0.00024 -0.00042 -0.01499; energy -191076.240090
Mg1 0.00011 0.00000 -0.00012
Mg2 0.00007 0.00000 0.00154
Ga1 -0.00006 0.00000 0.00182
Ga2 0.00055 -0.00001 -0.00204
Ga3 0.00052 0.00001 0.00041
Ga4 -0.00036 -0.00002 -0.00073
Ge1 0.00026 -0.00001 0.00067
Ge2 -0.00002 -0.00032 -0.09755
Ge3 0.00014 0.00006 -0.00929
Ge4 -0.00002 -0.00001 0.00074
Ge5 -0.00011 -0.00001 -0.00094
Ge6 -0.00034 0.00001 0.00084
Ge7 -0.00006 0.00001 0.00121
Ge8 0.00013 0.00000 -0.00072
Ge9 0.00017 0.00002 -0.00058
Ge10 0.00019 0.00001 -0.00008
Ge11 0.00025 -0.00001 -0.00033
Ge12 -0.00024 0.00001 0.00000
Ge13 -0.00009 0.00001 -0.00073
Ge14 0.00265 0.00454 0.19800
Ge15 -0.00022 0.00000 0.00026
Ge16 0.00005 0.00005 -0.00958
Ge17 0.00012 -0.00008 0.00137
Ge18 -0.00002 -0.00001 -0.00094
Ge19 0.00008 0.00001 -0.00253
Ge20 -0.00234 -0.00427 -0.08009
Ge21 -0.00017 0.00000 0.00067
Ge22 -0.00015 -0.00002 0.00042
Ge23 -0.00018 0.00001 -0.00060
Ge24 -0.00006 -0.00001 0.00020
Ge25 -0.00077 -0.00001 -0.00050
Ge26 0.00017 0.00000 0.00007
Ge27 -0.00002 0.00003 -0.00068
Ge28 0.00020 -0.00002 0.00023
Ge29 -0.00021 0.00001 -0.00028
Ge30 -0.00018 0.00002 -0.00029
Ge31 -0.00017 -0.00001 -0.00022
Ge32 0.00019 0.00001 -0.00012
Ge33 0.00006 0.00001 -0.00034
Ge34 -0.00013 0.00000 -0.00036
Ge35 0.00015 0.00000 0.00088
Ge36 0.00000 0.00002 -0.00009
Ge37 -0.00018 0.00002 0.00019
Ge38 0.00004 -0.00002 -0.00044
Ge39 0.00005 -0.00002 -0.00004
Ge40 -0.00005 0.00000 0.00071

Ge15 moved by 0.01299 -0.00750 0.00000; energy -191076.240310
Mg1 0.00005 0.00003 -0.00015
Mg2 0.00007 0.00000 0.00161
Ga1 -0.00001 -0.00003 0.00180
Ga2 0.00043 0.00006 -0.00202
Ga3 0.00052 0.00001 0.00048
Ga4 -0.00036 -0.00002 -0.00064
Ge1 0.00027 0.00000 0.00049
Ge2 0.00015 -0.00003 0.00065
Ge3 0.00010 0.00002 -0.00043
Ge4 0.00001 -0.00003 0.00039
Ge5 -0.00028 0.00009 -0.00094
Ge6 -0.00148 0.00066 0.00088
Ge7 -0.00028 0.00014 0.00128
Ge8 0.00020 -0.00004 -0.00083
Ge9 0.00014 0.00002 -0.00033
Ge10 0.00014 0.00004 0.00000
Ge11 0.13478 -0.08041 -0.00187
Ge12 -0.00125 0.00060 0.00002
Ge13 -0.00009 0.00000 -0.00066
Ge14 0.00003 0.00001 -0.00047
Ge15 -0.14361 0.08556 0.00202
Ge16 0.00003 0.00002 -0.00023
Ge17 0.00017 0.00001 0.00015
Ge18 -0.00003 -0.00002 -0.00053
Ge19 0.00008 -0.00002 0.00032
Ge20 0.00013 0.00000 0.00014
Ge21 -0.00156 0.00084 0.00068
Ge22 -0.00021 0.00001 0.00040
Ge23 -0.00017 0.00001 -0.00060
Ge24 -0.00006 -0.00001 0.00020
Ge25 -0.00077 -0.00001 -0.00063
Ge26 0.00017 0.00000 0.00008
Ge27 -0.00003 0.00003 -0.00078
Ge28 0.00020 -0.00002 0.00026
Ge29 -0.00021 0.00000 -0.00029
Ge30 -0.00018 0.00002 -0.00030
Ge31 -0.00017 -0.00001 -0.00014
Ge32 0.00019 0.00001 -0.00018
Ge33 0.00990 -0.00574 -0.00065
Ge34 -0.00008 -0.00002 -0.00035
Ge35 0.00016 0.00001 0.00081
Ge36 0.00057 -0.00031 -0.00007
Ge37 -0.00061 0.00026 0.00019
Ge38 0.00291 -0.00169 -0.00040
Ge39 0.00005 -0.00002 -0.00005
Ge40 -0.00005 0.00000 0.00070

Ge15 moved by -0.01299 0.00750 0.00000; energy -191076.240316
Mg1 0.00016 -0.00003 -0.00015
Mg2 0.00007 0.00000 0.00161
Ga1 -0.00012 0.00003 0.00180
Ga2 0.00067 -0.00008 -0.00202
Ga3 0.00051 0.00001 0.00048
Ga4 -0.00036 -0.00002 -0.00064
Ge1 0.00027 0.00000 0.00049
Ge2 0.00014 -0.00003 0.00065
Ge3 0.00012 0.00001 -0.00043
Ge4 -0.00005 0.00001 0.00039
Ge5 0.00006 -0.00011 -0.00095
Ge6 0.00079 -0.00065 0.00088
Ge7 0.00016 -0.00012 0.00128
Ge8 0.00006 0.00004 -0.00083
Ge9 0.00018 0.00000 -0.00033
Ge10 0.00023 -0.00001 0.00000
Ge11 -0.13663 0.07633 -0.00184
Ge12 0.00077 -0.00057 0.00002
Ge13 -0.00009 0.00000 -0.00066
Ge14 0.00003 0.00000 -0.00047
Ge15 0.14555 -0.08143 0.00202
Ge16 0.00003 0.00002 -0.00023
Ge17 0.00017 0.00001 0.00015
Ge18 -0.00003 -0.00002 -0.00053
Ge19 0.00005 0.00000 0.00032
Ge20 0.00012 0.00000 0.00014
Ge21 0.00125 -0.00078 0.00068
Ge22 -0.00009 -0.00005 0.00040
Ge23 -0.00019 0.00002 -0.00060
Ge24 -0.00006 -0.00001 0.00020
Ge25 -0.00077 -0.00002 -0.00063
Ge26 0.00017 0.00000 0.00008
Ge27 -0.00002 0.00003 -0.00078
Ge28 0.00020 -0.00002 0.00026
Ge29 -0.00021 0.00001 -0.00029
Ge30 -0.00017 0.00002 -0.00030
Ge31 -0.00017 -0.00001 -0.00014
Ge32 0.00019 0.00001 -0.00018
Ge33 -0.00984 0.00565 -0.00068
Ge34 -0.00018 0.00003 -0.00035
Ge35 0.00016 0.00001 0.00081
Ge36 -0.00056 0.00034 -0.00007
Ge37 0.00025 -0.00023 0.00019
Ge38 -0.00284 0.00163 -0.00040
Ge39 0.00005 -0.00001 -0.00005
Ge40 -0.00005 0.00000 0.00070

Ge15 moved by 0.00024 0.00042 0.01499; energy -191076.240100
Mg1 0.00011 0.00000 -0.00038
Mg2 0.00007 0.00000 0.00162
Ga1 -0.00006 0.00000 0.00187
Ga2 0.00055 -0.00001 -0.00201
Ga3 0.00052 0.00001 0.00045
Ga4 -0.00036 -0.00002 -0.00067
Ge1 0.00027 0.00000 0.00050
Ge2 0.00015 -0.00003 0.00066
Ge3 0.00011 0.00001 -0.00045
Ge4 -0.00002 -0.00001 0.00042
Ge5 -0.00011 -0.00002 -0.00076
Ge6 -0.00036 -0.00003 0.00335
Ge7 -0.00007 0.00000 0.00121
Ge8 0.00013 0.00000 -0.00082
Ge9 0.00016 0.00001 -0.00034
Ge10 0.00019 0.00001 -0.00004
Ge11 0.00269 0.00425 0.07946
Ge12 -0.00026 -0.00003 0.00908
Ge13 -0.00009 0.00000 -0.00067
Ge14 0.00003 0.00000 -0.00049
Ge15 -0.00282 -0.00452 -0.19617
Ge16 0.00003 0.00002 -0.00024
Ge17 0.00017 0.00001 0.00015
Ge18 -0.00003 -0.00002 -0.00054
Ge19 0.00007 -0.00001 0.00033
Ge20 0.00013 0.00000 0.00015
Ge21 -0.00019 -0.00005 0.00971
Ge22 -0.00015 -0.00002 0.00030
Ge23 -0.00018 0.00002 -0.00059
Ge24 -0.00006 -0.00001 0.00017
Ge25 -0.00077 -0.00001 -0.00064
Ge26 0.00017 0.00000 0.00008
Ge27 -0.00002 0.00003 -0.00079
Ge28 0.00020 -0.00002 0.00026
Ge29 -0.00021 0.00001 -0.00028
Ge30 -0.00018 0.00002 -0.00026
Ge31 -0.00017 -0.00001 -0.00015
Ge32 0.00019 0.00001 -0.00017
Ge33 0.00025 0.00031 0.09659
Ge34 -0.00013 0.00001 -0.00034
Ge35 0.00016 0.00001 0.00081
Ge36 0.00001 0.00004 -0.00024
Ge37 -0.00018 0.00000 0.00040
Ge38 0.00009 0.00007 -0.00116
Ge39 0.00005 -0.00002 -0.00006
Ge40 -0.00005 0.00000 0.00068

Ge15 moved by -0.00024 -0.00042 -0.01499; energy -191076.240137
Mg1 0.00011 0.00000 0.00008
Mg2 0.00007 0.00000 0.00161
Ga1 -0.00007 0.00000 0.00173
Ga2 0.00055 0.00000 -0.00204
Ga3 0.00052 0.00001 0.00051
Ga4 -0.00036 -0.00002 -0.00062
Ge1 0.00027 0.00000 0.00049
Ge2 0.00015 -0.00003 0.00064
Ge3 0.00011 0.00001 -0.00042
Ge4 -0.00002 -0.00001 0.00036
Ge5 -0.00011 -0.00001 -0.00112
Ge6 -0.00032 0.00005 -0.00169
Ge7 -0.00006 0.00001 0.00134
Ge8 0.00013 -0.00001 -0.00084
Ge9 0.00016 0.00001 -0.00032
Ge10 0.00019 0.00001 0.00004
Ge11 -0.00228 -0.00443 -0.07879
Ge12 -0.00022 0.00004 -0.00938
Ge13 -0.00009 0.00000 -0.00066
Ge14 0.00003 0.00000 -0.00046
Ge15 0.00250 0.00472 0.18943
Ge16 0.00003 0.00002 -0.00023
Ge17 0.00017 0.00001 0.00014
Ge18 -0.00003 -0.00002 -0.00052
Ge19 0.00006 -0.00002 0.00031
Ge20 0.00013 0.00000 0.00013
Ge21 -0.00014 0.00004 -0.00810
Ge22 -0.00015 -0.00002 0.00051
Ge23 -0.00018 0.00001 -0.00061
Ge24 -0.00006 -0.00001 0.00024
Ge25 -0.00077 -0.00001 -0.00062
Ge26 0.00017 0.00000 0.00007
Ge27 -0.00002 0.00003 -0.00078
Ge28 0.00020 -0.00002 0.00026
Ge29 -0.00021 0.00001 -0.00029
Ge30 -0.00018 0.00002 -0.00034
Ge31 -0.00017 -0.00001 -0.00014
Ge32 0.00019 0.00001 -0.00018
Ge33 -0.00014 -0.00032 -0.09133
Ge34 -0.00013 0.00000 -0.00037
Ge35 0.00016 0.00001 0.00080
Ge36 -0.00001 0.00000 0.00009
Ge37 -0.00017 0.00003 -0.00002
Ge38 -0.00001 -0.00012 0.00037
Ge39 0.00005 -0.00002 -0.00003
Ge40 -0.00005 0.00000 0.00074

Ge16 moved by 0.01299 -0.00750 0.00000; energy -191076.240320
Mg1 0.00011 0.00000 -0.00013
Mg2 0.00007 0.00000 0.00160
Ga1 -0.00006 0.00000 0.00181
Ga2 0.00055 -0.00001 -0.00202
Ga3 0.00053 0.00000 0.00047
Ga4 -0.00032 -0.00004 -0.00066
Ge1 0.00298 -0.00158 0.00049
Ge2 0.13423 -0.08016 0.00223
Ge3 -0.00029 0.00025 -0.00045
Ge4 -0.00004 0.00000 0.00039
Ge5 -0.00013 0.00000 -0.00096
Ge6 -0.00033 0.00001 0.00087
Ge7 -0.00007 0.00001 0.00127
Ge8 0.00011 0.00000 -0.00084
Ge9 0.00007 0.00006 -0.00033
Ge10 0.00018 0.00002 0.00000
Ge11 0.00025 -0.00001 -0.00031
Ge12 -0.00024 0.00001 -0.00004
Ge13 -0.00070 0.00036 -0.00067
Ge14 -0.00083 0.00052 -0.00054
Ge15 -0.00022 0.00000 0.00025
Ge16 -0.14231 0.08497 -0.00203
Ge17 0.01009 -0.00574 0.00048
Ge18 -0.00201 0.00110 -0.00056
Ge19 0.00005 -0.00001 0.00033
Ge20 -0.00081 0.00053 0.00014
Ge21 -0.00017 0.00000 0.00065
Ge22 -0.00015 -0.00002 0.00040
Ge23 -0.00018 0.00001 -0.00060
Ge24 -0.00006 0.00000 0.00020
Ge25 -0.00077 -0.00001 -0.00061
Ge26 0.00013 0.00002 0.00008
Ge27 -0.00002 0.00002 -0.00077
Ge28 0.00019 -0.00001 0.00025
Ge29 -0.00021 0.00000 -0.00028
Ge30 -0.00017 0.00002 -0.00029
Ge31 -0.00034 0.00010 -0.00015
Ge32 0.00034 -0.00008 -0.00018
Ge33 0.00007 0.00001 -0.00032
Ge34 -0.00013 0.00000 -0.00035
Ge35 0.00075 -0.00034 0.00081
Ge36 0.00000 0.00002 -0.00008
Ge37 -0.00018 0.00001 0.00019
Ge38 0.00004 -0.00002 -0.00042
Ge39 0.00005 -0.00001 -0.00005
Ge40 -0.00005 0.00000 0.00070

Ge16 moved by -0.01299 0.00750 0.00000; energy -191076.240320
Mg1 0.00011 0.00000 -0.00013
Mg2 0.00008 -0.00001 0.00160
Ga1 -0.00007 0.00000 0.00182
Ga2 0.00055 -0.00001 -0.00203
Ga3 0.00050 0.00002 0.00047
Ga4 -0.00040 0.00000 -0.00066
Ge1 -0.00245 0.00156 0.00049
Ge2 -0.13628 0.07603 0.00221
Ge3 0.00052 -0.00022 -0.00045
Ge4 0.00000 -0.00002 0.00039
Ge5 -0.00010 -0.00002 -0.00096
Ge6 -0.00035 0.00001 0.00087
Ge7 -0.00006 0.00000 0.00127
Ge8 0.00015 -0.00002 -0.00084
Ge9 0.00025 -0.00004 -0.00033
Ge10 0.00019 0.00001 0.00000
Ge11 0.00025 -0.00001 -0.00031
Ge12 -0.00024 0.00000 -0.00004
Ge13 0.00052 -0.00034 -0.00067
Ge14 0.00091 -0.00048 -0.00054
Ge15 -0.00022 0.00000 0.00025
Ge16 0.14477 -0.08078 -0.00202
Ge17 -0.00977 0.00573 0.00049
Ge18 0.00193 -0.00119 -0.00056
Ge19 0.00008 -0.00003 0.00033
Ge20 0.00105 -0.00055 0.00013
Ge21 -0.00017 0.00000 0.00065
Ge22 -0.00015 -0.00002 0.00040
Ge23 -0.00018 0.00002 -0.00060
Ge24 -0.00006 -0.00001 0.00020
Ge25 -0.00077 -0.00001 -0.00061
Ge26 0.00021 -0.00003 0.00008
Ge27 -0.00003 0.00003 -0.00077
Ge28 0.00021 -0.00002 0.00025
Ge29 -0.00021 0.00001 -0.00028
Ge30 -0.00018 0.00002 -0.00029
Ge31 0.00001 -0.00011 -0.00015
Ge32 0.00004 0.00010 -0.00018
Ge33 0.00006 0.00001 -0.00032
Ge34 -0.00013 0.00000 -0.00035
Ge35 -0.00045 0.00035 0.00081
Ge36 0.00000 0.00002 -0.00008
Ge37 -0.00018 0.00001 0.00019
Ge38 0.00004 -0.00002 -0.00042
Ge39 0.00005 -0.00002 -0.00005
Ge40 -0.00005 0.00000 0.00070

Ge16 moved by 0.00024 0.00042 0.01499; energy -191076.240143
Mg1 0.00011 0.00000 -0.00020
Mg2 0.00007 0.00000 0.00179
Ga1 -0.00006 0.00000 0.00156
Ga2 0.00055 -0.00001 -0.00185
Ga3 0.00052 0.00001 0.00069
Ga4 -0.00036 -0.00002 -0.00047
Ge1 0.00032 0.00009 -0.00079
Ge2 0.00270 0.00438 0.07802
Ge3 0.00011 0.00000 -0.00016
Ge4 -0.00002 -0.00001 0.00030
Ge5 -0.00011 -0.00001 -0.00085
Ge6 -0.00034 0.00001 0.00086
Ge7 -0.00006 0.00001 0.00133
Ge8 0.00013 -0.00001 -0.00084
Ge9 0.00016 0.00001 -0.00028
Ge10 0.00019 0.00001 0.00006
Ge11 0.00025 -0.00001 -0.00029
Ge12 -0.00024 0.00001 -0.00006
Ge13 -0.00010 -0.00002 -0.00024
Ge14 0.00002 -0.00002 0.00887
Ge15 -0.00022 0.00000 0.00025
Ge16 -0.00267 -0.00467 -0.18494
Ge17 0.00035 0.00034 0.08636
Ge18 -0.00006 -0.00009 0.00963
Ge19 0.00006 -0.00001 -0.00009
Ge20 0.00011 -0.00003 0.00297
Ge21 -0.00017 0.00000 0.00064
Ge22 -0.00015 -0.00002 0.00039
Ge23 -0.00018 0.00002 -0.00061
Ge24 -0.00006 -0.00001 0.00023
Ge25 -0.00077 -0.00001 -0.00096
Ge26 0.00017 -0.00001 0.00011
Ge27 -0.00002 0.00003 -0.00102
Ge28 0.00020 -0.00002 0.00037
Ge29 -0.00021 0.00001 -0.00032
Ge30 -0.00018 0.00002 -0.00037
Ge31 -0.00017 -0.00001 -0.00001
Ge32 0.00019 0.00002 -0.00029
Ge33 0.00006 0.00001 -0.00032
Ge34 -0.00013 0.00000 -0.00035
Ge35 0.00017 0.00002 0.00054
Ge36 0.00000 0.00002 -0.00008
Ge37 -0.00018 0.00002 0.00019
Ge38 0.00004 -0.00002 -0.00041
Ge39 0.00005 -0.00002 -0.00004
Ge40 -0.00005 0.00000 0.00071

Ge16 moved by -0.00024 -0.00042 -0.01499; energy -191076.240149
Mg1 0.00011 0.00000 -0.00008
Mg2 0.00007 0.00000 0.00147
Ga1 -0.00006 0.00000 0.00199
Ga2 0.00055 -0.00001 -0.00215
Ga3 0.00051 0.00001 0.00032
Ga4 -0.00036 -0.00002 -0.00077
Ge1 0.00022 -0.00009 0.00174
Ge2 -0.00231 -0.00427 -0.07828
Ge3 0.00012 0.00003 -0.00070
Ge4 -0.00002 -0.00001 0.00049
Ge5 -0.00011 -0.00001 -0.00103
Ge6 -0.00034 0.00001 0.00087
Ge7 -0.00006 0.00001 0.00123
Ge8 0.00013 -0.00001 -0.00081
Ge9 0.00016 0.00001 -0.00039
Ge10 0.00019 0.00001 -0.00006
Ge11 0.00025 -0.00001 -0.00033
Ge12 -0.00024 0.00001 -0.00001
Ge13 -0.00008 0.00002 -0.00105
Ge14 0.00005 0.00003 -0.00954
Ge15 -0.00022 0.00000 0.00026
Ge16 0.00262 0.00451 0.19160
Ge17 0.00000 -0.00029 -0.09175
Ge18 0.00001 0.00004 -0.01086
Ge19 0.00007 -0.00001 0.00074
Ge20 0.00014 0.00003 -0.00269
Ge21 -0.00017 0.00000 0.00067
Ge22 -0.00015 -0.00002 0.00041
Ge23 -0.00018 0.00001 -0.00059
Ge24 -0.00006 -0.00001 0.00018
Ge25 -0.00077 -0.00001 -0.00037
Ge26 0.00017 0.00000 0.00003
Ge27 -0.00003 0.00002 -0.00060
Ge28 0.00020 -0.00002 0.00018
Ge29 -0.00021 0.00001 -0.00026
Ge30 -0.00018 0.00002 -0.00024
Ge31 -0.00016 0.00000 -0.00027
Ge32 0.00019 0.00001 -0.00006
Ge33 0.00006 0.00001 -0.00033
Ge34 -0.00013 0.00000 -0.00035
Ge35 0.00014 -0.00001 0.00107
Ge36 0.00000 0.00002 -0.00008
Ge37 -0.00018 0.00001 0.00018
Ge38 0.00004 -0.00002 -0.00043
Ge39 0.00005 -0.00001 -0.00005
Ge40 -0.00005 0.00000 0.00069

Ge17 moved by 0.01299 -0.00750 0.00000; energy -191076.240322
Mg1 0.00011 0.00000 -0.00014
Mg2 0.00008 0.00000 0.00160
Ga1 -0.00006 0.00000 0.00180
Ga2 0.00054 0.00000 -0.00202
Ga3 0.00055 -0.00001 0.00046
Ga4 -0.00039 0.00000 -0.00066
Ge1 -0.00057 0.00051 0.00055
Ge2 -0.00183 0.00108 0.00068
Ge3 0.00071 -0.00034 -0.00044
Ge4 -0.00007 0.00002 0.00039
Ge5 -0.00010 -0.00002 -0.00096
Ge6 -0.00034 0.00001 0.00087
Ge7 -0.00005 0.00000 0.00127
Ge8 0.00012 0.00000 -0.00083
Ge9 0.00032 -0.00008 -0.00033
Ge10 0.00022 -0.00001 0.00000
Ge11 0.00025 -0.00001 -0.00031
Ge12 -0.00024 0.00000 -0.00004
Ge13 -0.00101 0.00052 -0.00065
Ge14 0.00274 -0.00157 -0.00048
Ge15 -0.00022 0.00000 0.00025
Ge16 0.00995 -0.00573 -0.00058
Ge17 -0.14223 0.08498 0.00192
Ge18 0.13407 -0.08014 -0.00207
Ge19 -0.00011 0.00009 0.00033
Ge20 -0.00048 0.00036 0.00015
Ge21 -0.00017 0.00000 0.00065
Ge22 -0.00015 -0.00002 0.00040
Ge23 -0.00018 0.00002 -0.00059
Ge24 -0.00005 -0.00001 0.00020
Ge25 -0.00081 0.00001 -0.00061
Ge26 0.00015 0.00000 0.00008
Ge27 -0.00004 0.00003 -0.00077
Ge28 0.00022 -0.00003 0.00025
Ge29 -0.00021 0.00001 -0.00028
Ge30 -0.00018 0.00003 -0.00029
Ge31 -0.00016 -0.00002 -0.00015
Ge32 0.00010 0.00007 -0.00017
Ge33 0.00006 0.00001 -0.00033
Ge34 -0.00013 0.00000 -0.00035
Ge35 -0.00027 0.00026 0.00081
Ge36 0.00000 0.00002 -0.00008
Ge37 -0.00018 0.00001 0.00019
Ge38 0.00004 -0.00002 -0.00042
Ge39 0.00005 -0.00002 -0.00005
Ge40 -0.00005 0.00000 0.00070

Ge17 moved by -0.01299 0.00750 0.00000; energy -191076.240318
Mg1 0.00010 0.00000 -0.00014
Mg2 0.00007 0.00000 0.00160
Ga1 -0.00007 0.00000 0.00180
Ga2 0.00056 -0.00001 -0.00202
Ga3 0.00048 0.00003 0.00046
Ga4 -0.00033 -0.00004 -0.00066
Ge1 0.00113 -0.00048 0.00055
Ge2 0.00209 -0.00118 0.00068
Ge3 -0.00049 0.00036 -0.00044
Ge4 0.00003 -0.00004 0.00039
Ge5 -0.00012 -0.00001 -0.00096
Ge6 -0.00034 0.00001 0.00087
Ge7 -0.00008 0.00001 0.00127
Ge8 0.00014 -0.00001 -0.00083
Ge9 0.00000 0.00010 -0.00033
Ge10 0.00015 0.00003 0.00000
Ge11 0.00025 -0.00001 -0.00031
Ge12 -0.00024 0.00001 -0.00004
Ge13 0.00081 -0.00053 -0.00065
Ge14 -0.00269 0.00156 -0.00048
Ge15 -0.00022 0.00000 0.00025
Ge16 -0.00991 0.00574 -0.00057
Ge17 0.14496 -0.08081 0.00194
Ge18 -0.13647 0.07603 -0.00210
Ge19 0.00024 -0.00011 0.00033
Ge20 0.00074 -0.00035 0.00015
Ge21 -0.00017 0.00000 0.00065
Ge22 -0.00015 -0.00002 0.00040
Ge23 -0.00018 0.00001 -0.00059
Ge24 -0.00007 0.00000 0.00020
Ge25 -0.00072 -0.00004 -0.00061
Ge26 0.00019 -0.00002 0.00008
Ge27 -0.00001 0.00002 -0.00077
Ge28 0.00018 -0.00001 0.00025
Ge29 -0.00020 0.00000 -0.00028
Ge30 -0.00017 0.00002 -0.00029
Ge31 -0.00018 0.00000 -0.00015
Ge32 0.00028 -0.00004 -0.00017
Ge33 0.00007 0.00001 -0.00033
Ge34 -0.00013 0.00000 -0.00035
Ge35 0.00059 -0.00024 0.00081
Ge36 0.00000 0.00002 -0.00008
Ge37 -0.00018 0.00001 0.00019
Ge38 0.00004 -0.00002 -0.00042
Ge39 0.00005 -0.00001 -0.00005
Ge40 -0.00005 0.00000 0.00070

Ge17 moved by 0.00024 0.00042 0.01499; energy -191076.240149
Mg1 0.00011 0.00000 -0.00009
Mg2 0.00007 0.00000 0.00145
Ga1 -0.00006 0.00000 0.00195
Ga2 0.00055 -0.00001 -0.00211
Ga3 0.00052 0.00001 0.00028
Ga4 -0.00036 -0.00002 -0.00078
Ge1 0.00025 -0.00003 0.00970
Ge2 0.00011 -0.00009 0.01109
Ge3 0.00012 0.00003 -0.00071
Ge4 -0.00002 -0.00001 0.00047
Ge5 -0.00011 -0.00001 -0.00103
Ge6 -0.00034 0.00001 0.00086
Ge7 -0.00006 0.00001 0.00123
Ge8 0.00013 -0.00001 -0.00081
Ge9 0.00016 0.00001 -0.00044
Ge10 0.00019 0.00001 -0.00006
Ge11 0.00025 -0.00001 -0.00032
Ge12 -0.00024 0.00001 -0.00001
Ge13 -0.00011 -0.00003 0.00214
Ge14 0.00008 0.00009 -0.00171
Ge15 -0.00022 0.00000 0.00026
Ge16 0.00020 0.00033 0.09167
Ge17 -0.00243 -0.00448 -0.19182
Ge18 0.00243 0.00422 0.07833
Ge19 0.00006 -0.00002 0.00045
Ge20 0.00011 -0.00002 0.00050
Ge21 -0.00017 0.00000 0.00067
Ge22 -0.00015 -0.00002 0.00041
Ge23 -0.00018 0.00001 -0.00058
Ge24 -0.00006 -0.00001 0.00017
Ge25 -0.00077 -0.00002 -0.00031
Ge26 0.00017 0.00000 0.00001
Ge27 -0.00003 0.00002 -0.00056
Ge28 0.00020 -0.00002 0.00016
Ge29 -0.00021 0.00001 -0.00025
Ge30 -0.00018 0.00002 -0.00022
Ge31 -0.00017 -0.00001 -0.00056
Ge32 0.00019 0.00001 -0.00012
Ge33 0.00006 0.00001 -0.00033
Ge34 -0.00013 0.00000 -0.00035
Ge35 0.00015 -0.00001 0.00106
Ge36 0.00000 0.00002 -0.00007
Ge37 -0.00018 0.00001 0.00018
Ge38 0.00004 -0.00002 -0.00043
Ge39 0.00005 -0.00001 -0.00006
Ge40 -0.00005 0.00000 0.00069

Ge17 moved by -0.00024 -0.00042 -0.01499; energy -191076.240141
Mg1 0.00011 0.00000 -0.00021
Mg2 0.00007 0.00000 0.00181
Ga1 -0.00006 0.00000 0.00156
Ga2 0.00055 -0.00001 -0.00186
Ga3 0.00051 0.00001 0.00072
Ga4 -0.00036 -0.00002 -0.00046
Ge1 0.00028 0.00003 -0.00903
Ge2 0.00018 0.00003 -0.00964
Ge3 0.00010 0.00000 -0.00017
Ge4 -0.00002 -0.00001 0.00032
Ge5 -0.00011 -0.00001 -0.00083
Ge6 -0.00034 0.00001 0.00086
Ge7 -0.00006 0.00001 0.00132
Ge8 0.00013 -0.00001 -0.00083
Ge9 0.00016 0.00000 -0.00023
Ge10 0.00019 0.00001 0.00006
Ge11 0.00025 -0.00001 -0.00029
Ge12 -0.00024 0.00001 -0.00006
Ge13 -0.00008 0.00003 -0.00341
Ge14 -0.00002 -0.00008 0.00078
Ge15 -0.00022 0.00000 0.00025
Ge16 -0.00015 -0.00031 -0.08646
Ge17 0.00288 0.00470 0.18491
Ge18 -0.00258 -0.00443 -0.07776
Ge19 0.00007 -0.00001 0.00022
Ge20 0.00014 0.00002 -0.00024
Ge21 -0.00017 0.00000 0.00064
Ge22 -0.00015 -0.00002 0.00039
Ge23 -0.00018 0.00002 -0.00061
Ge24 -0.00006 -0.00001 0.00023
Ge25 -0.00077 -0.00001 -0.00101
Ge26 0.00017 0.00000 0.00013
Ge27 -0.00002 0.00003 -0.00106
Ge28 0.00020 -0.00002 0.00038
Ge29 -0.00021 0.00001 -0.00033
Ge30 -0.00017 0.00002 -0.00039
Ge31 -0.00017 -0.00001 0.00031
Ge32 0.00019 0.00001 -0.00023
Ge33 0.00006 0.00001 -0.00032
Ge34 -0.00013 0.00000 -0.00036
Ge35 0.00016 0.00002 0.00052
Ge36 0.00000 0.00002 -0.00009
Ge37 -0.00018 0.00001 0.00020
Ge38 0.00004 -0.00002 -0.00041
Ge39 0.00005 -0.00002 -0.00003
Ge40 -0.00005 0.00000 0.00072

Ge18 moved by 0.01299 -0.00750 0.00000; energy -191076.240320
Mg1 0.00011 0.00000 -0.00013
Mg2 0.00007 0.00000 0.00160
Ga1 -0.00006 0.00000 0.00181
Ga2 0.00055 -0.00001 -0.00202
Ga3 0.00048 0.00003 0.00046
Ga4 -0.00025 -0.00009 -0.00066
Ge1 0.00984 -0.00545 0.00085
Ge2 -0.00070 0.00047 0.00064
Ge3 0.00003 0.00006 -0.00044
Ge4 -0.00001 -0.00002 0.00039
Ge5 -0.00011 -0.00001 -0.00096
Ge6 -0.00034 0.00001 0.00087
Ge7 -0.00007 0.00001 0.00127
Ge8 0.00013 -0.00001 -0.00083
Ge9 0.00014 0.00002 -0.00033
Ge10 0.00018 0.00001 0.00000
Ge11 0.00025 -0.00001 -0.00031
Ge12 -0.00024 0.00000 -0.00004
Ge13 -0.00144 0.00074 -0.00071
Ge14 -0.00022 0.00014 -0.00050
Ge15 -0.00022 0.00000 0.00025
Ge16 -0.00195 0.00115 -0.00031
Ge17 0.13661 -0.07605 0.00173
Ge18 -0.14471 0.08076 -0.00232
Ge19 0.00010 -0.00003 0.00033
Ge20 0.00026 -0.00008 0.00016
Ge21 -0.00017 0.00000 0.00065
Ge22 -0.00015 -0.00002 0.00040
Ge23 -0.00018 0.00001 -0.00059
Ge24 -0.00007 0.00000 0.00020
Ge25 -0.00072 -0.00005 -0.00061
Ge26 0.00011 0.00003 0.00008
Ge27 0.00000 0.00001 -0.00077
Ge28 0.00018 0.00000 0.00025
Ge29 -0.00020 0.00000 -0.00028
Ge30 -0.00016 0.00002 -0.00029
Ge31 -0.00066 0.00027 -0.00015
Ge32 0.00074 -0.00031 -0.00017
Ge33 0.00006 0.00001 -0.00033
Ge34 -0.00013 0.00000 -0.00035
Ge35 0.00304 -0.00166 0.00080
Ge36 0.00000 0.00002 -0.00008
Ge37 -0.00018 0.00001 0.00019
Ge38 0.00004 -0.00002 -0.00042
Ge39 0.00005 -0.00001 -0.00005
Ge40 -0.00005 0.00000 0.00070

Ge18 moved by -0.01299 0.00750 0.00000; energy -191076.240321
Mg1 0.00011 0.00000 -0.00013
Mg2 0.00008 -0.00001 0.00160
Ga1 -0.00006 0.00000 0.00181
Ga2 0.00055 -0.00001 -0.00202
Ga3 0.00055 -0.00001 0.00046
Ga4 -0.00047 0.00005 -0.00066
Ge1 -0.00923 0.00557 0.00086
Ge2 0.00100 -0.00051 0.00064
Ge3 0.00020 -0.00004 -0.00044
Ge4 -0.00003 0.00000 0.00039
Ge5 -0.00011 -0.00001 -0.00096
Ge6 -0.00034 0.00001 0.00087
Ge7 -0.00006 0.00000 0.00127
Ge8 0.00013 0.00000 -0.00083
Ge9 0.00018 -0.00001 -0.00033
Ge10 0.00019 0.00001 0.00000
Ge11 0.00025 -0.00001 -0.00031
Ge12 -0.00024 0.00001 -0.00004
Ge13 0.00122 -0.00080 -0.00071
Ge14 0.00028 -0.00015 -0.00050
Ge15 -0.00022 0.00000 0.00025
Ge16 0.00200 -0.00113 -0.00031
Ge17 -0.13393 0.08013 0.00171
Ge18 0.14229 -0.08491 -0.00230
Ge19 0.00003 0.00001 0.00033
Ge20 -0.00001 0.00008 0.00016
Ge21 -0.00017 0.00000 0.00065
Ge22 -0.00015 -0.00002 0.00040
Ge23 -0.00018 0.00002 -0.00059
Ge24 -0.00005 -0.00001 0.00020
Ge25 -0.00082 0.00002 -0.00061
Ge26 0.00023 -0.00004 0.00008
Ge27 -0.00005 0.00004 -0.00077
Ge28 0.00022 -0.00003 0.00025
Ge29 -0.00021 0.00001 -0.00028
Ge30 -0.00019 0.00003 -0.00029
Ge31 0.00032 -0.00030 -0.00015
Ge32 -0.00036 0.00033 -0.00017
Ge33 0.00006 0.00001 -0.00033
Ge34 -0.00013 0.00000 -0.00035
Ge35 -0.00273 0.00168 0.00080
Ge36 0.00000 0.00002 -0.00008
Ge37 -0.00018 0.00001 0.00019
Ge38 0.00004 -0.00002 -0.00042
Ge39 0.00005 -0.00002 -0.00005
Ge40 -0.00005 0.00000 0.00070

Ge18 moved by 0.00024 0.00042 0.01499; energy -191076.240076
Mg1 0.00011 0.00000 -0.00022
Mg2 0.00007 0.00000 0.00181
Ga1 -0.00006 0.00000 0.00145
Ga2 0.00055 -0.00001 -0.00181
Ga3 0.00051 0.00001 0.00070
Ga4 -0.00036 -0.00002 -0.00049
Ge1 0.00044 0.00032 0.09269
Ge2 0.00013 -0.00006 0.00467
Ge3 0.00011 0.00001 -0.00041
Ge4 -0.00002 -0.00001 0.00036
Ge5 -0.00011 -0.00001 -0.00081
Ge6 -0.00034 0.00001 0.00086
Ge7 -0.00006 0.00000 0.00133
Ge8 0.00013 -0.00001 -0.00079
Ge9 0.00016 0.00001 -0.00029
Ge10 0.00019 0.00001 0.00003
Ge11 0.00025 -0.00001 -0.00029
Ge12 -0.00024 0.00001 -0.00006
Ge13 -0.00012 -0.00004 0.00860
Ge14 0.00003 0.00000 -0.00004
Ge15 -0.00022 0.00000 0.00024
Ge16 0.00000 -0.00004 0.01026
Ge17 0.00273 0.00442 0.07731
Ge18 -0.00273 -0.00471 -0.19279
Ge19 0.00007 -0.00001 0.00020
Ge20 0.00013 0.00000 -0.00031
Ge21 -0.00017 0.00000 0.00063
Ge22 -0.00015 -0.00002 0.00038
Ge23 -0.00018 0.00001 -0.00060
Ge24 -0.00006 -0.00001 0.00022
Ge25 -0.00077 -0.00001 -0.00100
Ge26 0.00017 -0.00001 0.00009
Ge27 -0.00002 0.00003 -0.00104
Ge28 0.00020 -0.00002 0.00037
Ge29 -0.00021 0.00001 -0.00032
Ge30 -0.00018 0.00002 -0.00037
Ge31 -0.00018 -0.00002 0.00024
Ge32 0.00020 0.00003 -0.00043
Ge33 0.00006 0.00001 -0.00031
Ge34 -0.00013 0.00000 -0.00035
Ge35 0.00021 0.00010 -0.00008
Ge36 0.00000 0.00002 -0.00007
Ge37 -0.00018 0.00001 0.00019
Ge38 0.00004 -0.00002 -0.00040
Ge39 0.00005 -0.00001 -0.00004
Ge40 -0.00005 0.00000 0.00071

Ge18 moved by -0.00024 -0.00042 -0.01499; energy -191076.240097
Mg1 0.00011 0.00000 -0.00008
Mg2 0.00007 0.00000 0.00150
Ga1 -0.00006 0.00000 0.00205
Ga2 0.00055 -0.00001 -0.00216
Ga3 0.00052 0.00001 0.00037
Ga4 -0.00036 -0.00002 -0.00068
Ge1 0.00012 -0.00029 -0.09774
Ge2 0.00016 -0.00001 -0.00363
Ge3 0.00012 0.00002 -0.00046
Ge4 -0.00002 -0.00001 0.00043
Ge5 -0.00011 -0.00001 -0.00105
Ge6 -0.00034 0.00001 0.00087
Ge7 -0.00006 0.00001 0.00122
Ge8 0.00013 -0.00001 -0.00085
Ge9 0.00016 0.00001 -0.00037
Ge10 0.00019 0.00001 -0.00003
Ge11 0.00025 -0.00001 -0.00033
Ge12 -0.00024 0.00001 -0.00001
Ge13 -0.00007 0.00004 -0.01012
Ge14 0.00004 0.00001 -0.00087
Ge15 -0.00022 0.00000 0.00026
Ge16 0.00007 0.00009 -0.01023
Ge17 -0.00229 -0.00423 -0.07876
Ge18 0.00257 0.00447 0.19954
Ge19 0.00006 -0.00002 0.00045
Ge20 0.00012 -0.00001 0.00053
Ge21 -0.00017 0.00000 0.00067
Ge22 -0.00015 -0.00002 0.00042
Ge23 -0.00018 0.00002 -0.00060
Ge24 -0.00006 -0.00001 0.00020
Ge25 -0.00077 -0.00002 -0.00043
Ge26 0.00017 0.00000 0.00003
Ge27 -0.00002 0.00003 -0.00066
Ge28 0.00020 -0.00002 0.00020
Ge29 -0.00021 0.00001 -0.00027
Ge30 -0.00018 0.00002 -0.00027
Ge31 -0.00016 0.00001 -0.00050
Ge32 0.00018 -0.00001 0.00007
Ge33 0.00006 0.00001 -0.00034
Ge34 -0.00013 0.00000 -0.00036
Ge35 0.00010 -0.00009 0.00164
Ge36 0.00000 0.00002 -0.00008
Ge37 -0.00018 0.00001 0.00019
Ge38 0.00004 -0.00002 -0.00044
Ge39 0.00005 -0.00002 -0.00005
Ge40 -0.00005 0.00000 0.00070

Ge19 moved by 0.01299 -0.00750 0.00000; energy -191076.240312
Mg1 0.00012 0.00000 -0.00013
Mg2 0.00007 0.00000 0.00161
Ga1 0.00025 -0.00018 0.00181
Ga2 0.00055 -0.00001 -0.00202
Ga3 0.00052 0.00001 0.00047
Ga4 -0.00036 -0.00002 -0.00065
Ge1 0.00026 0.00001 0.00050
Ge2 -0.00031 0.00023 0.00066
Ge3 0.13732 -0.07649 -0.00198
Ge4 -0.00134 0.00071 0.00043
Ge5 -0.00004 -0.00005 -0.00096
Ge6 -0.00038 0.00003 0.00087
Ge7 0.00007 -0.00007 0.00127
Ge8 -0.00008 0.00011 -0.00083
Ge9 0.01002 -0.00561 -0.00068
Ge10 0.00285 -0.00152 0.00001
Ge11 0.00022 0.00000 -0.00031
Ge12 -0.00021 -0.00001 -0.00004
Ge13 -0.00009 0.00000 -0.00066
Ge14 -0.00074 0.00046 -0.00046
Ge15 -0.00020 -0.00001 0.00025
Ge16 0.00002 0.00003 -0.00024
Ge17 0.00000 0.00011 0.00015
Ge18 0.00001 -0.00004 -0.00053
Ge19 -0.14587 0.08150 0.00209
Ge20 -0.00124 0.00078 0.00019
Ge21 -0.00016 -0.00001 0.00065
Ge22 -0.00015 -0.00002 0.00040
Ge23 -0.00018 0.00002 -0.00060
Ge24 -0.00006 -0.00001 0.00020
Ge25 -0.00077 -0.00001 -0.00062
Ge26 0.00017 0.00000 0.00008
Ge27 -0.00003 0.00003 -0.00078
Ge28 0.00020 -0.00002 0.00025
Ge29 -0.00021 0.00001 -0.00028
Ge30 -0.00018 0.00002 -0.00030
Ge31 -0.00017 -0.00001 -0.00014
Ge32 0.00019 0.00001 -0.00018
Ge33 0.00005 0.00002 -0.00032
Ge34 -0.00013 0.00000 -0.00035
Ge35 0.00015 0.00000 0.00081
Ge36 0.00000 0.00002 -0.00008
Ge37 -0.00017 0.00001 0.00019
Ge38 0.00003 -0.00002 -0.00042
Ge39 0.00005 -0.00002 -0.00005
Ge40 -0.00005 0.00000 0.00070

Ge19 moved by -0.01299 0.00750 0.00000; energy -191076.240310
Mg1 0.00010 0.00001 -0.00013
Mg2 0.00007 0.00000 0.00161
Ga1 -0.00038 0.00018 0.00181
Ga2 0.00055 -0.00001 -0.00202
Ga3 0.00052 0.00001 0.00048
Ga4 -0.00036 -0.00002 -0.00065
Ge1 0.00028 -0.00001 0.00050
Ge2 0.00060 -0.00029 0.00066
Ge3 -0.13474 0.08058 -0.00198
Ge4 0.00126 -0.00080 0.00043
Ge5 -0.00019 0.00003 -0.00096
Ge6 -0.00030 -0.00001 0.00087
Ge7 -0.00020 0.00008 0.00127
Ge8 0.00034 -0.00013 -0.00082
Ge9 -0.00963 0.00574 -0.00069
Ge10 -0.00247 0.00155 0.00001
Ge11 0.00027 -0.00002 -0.00031
Ge12 -0.00027 0.00002 -0.00004
Ge13 -0.00010 0.00001 -0.00066
Ge14 0.00082 -0.00044 -0.00046
Ge15 -0.00023 0.00001 0.00025
Ge16 0.00005 0.00002 -0.00024
Ge17 0.00034 -0.00009 0.00015
Ge18 -0.00006 0.00000 -0.00053
Ge19 0.14363 -0.08564 0.00210
Ge20 0.00148 -0.00080 0.00019
Ge21 -0.00018 0.00000 0.00065
Ge22 -0.00015 -0.00002 0.00040
Ge23 -0.00018 0.00001 -0.00060
Ge24 -0.00006 -0.00001 0.00020
Ge25 -0.00077 -0.00001 -0.00062
Ge26 0.00017 -0.00001 0.00008
Ge27 -0.00002 0.00003 -0.00078
Ge28 0.00020 -0.00002 0.00026
Ge29 -0.00021 0.00001 -0.00028
Ge30 -0.00017 0.00002 -0.00030
Ge31 -0.00017 -0.00001 -0.00014
Ge32 0.00019 0.00001 -0.00018
Ge33 0.00008 0.00000 -0.00032
Ge34 -0.00013 0.00000 -0.00035
Ge35 0.00016 0.00000 0.00081
Ge36 0.00000 0.00002 -0.00008
Ge37 -0.00018 0.00002 0.00019
Ge38 0.00005 -0.00003 -0.00042
Ge39 0.00005 -0.00001 -0.00005
Ge40 -0.00005 0.00000 0.00070

Ge19 moved by 0.00024 0.00042 0.01499; energy -191076.240091
Mg1 0.00011 0.00000 -0.00007
Mg2 0.00007 0.00000 0.00158
Ga1 -0.00006 0.00001 0.00170
Ga2 0.00055 -0.00001 -0.00209
Ga3 0.00052 0.00001 0.00045
Ga4 -0.00036 -0.00002 -0.00068
Ge1 0.00027 0.00000 0.00055
Ge2 0.00014 -0.00004 0.00097
Ge3 0.00257 0.00428 0.08002
Ge4 -0.00004 -0.00005 0.00975
Ge5 -0.00011 -0.00001 -0.00095
Ge6 -0.00034 0.00001 0.00084
Ge7 -0.00006 0.00001 0.00110
Ge8 0.00013 -0.00001 -0.00045
Ge9 0.00034 0.00031 0.09647
Ge10 0.00024 0.00010 -0.00103
Ge11 0.00025 -0.00001 -0.00034
Ge12 -0.00024 0.00001 0.00002
Ge13 -0.00009 0.00000 -0.00073
Ge14 0.00002 -0.00002 0.00239
Ge15 -0.00022 0.00000 0.00026
Ge16 0.00003 0.00002 -0.00064
Ge17 0.00017 0.00001 0.00026
Ge18 -0.00003 -0.00002 -0.00066
Ge19 -0.00255 -0.00454 -0.19712
Ge20 0.00010 -0.00005 0.00914
Ge21 -0.00017 0.00000 0.00068
Ge22 -0.00015 -0.00002 0.00042
Ge23 -0.00018 0.00001 -0.00060
Ge24 -0.00006 -0.00001 0.00020
Ge25 -0.00077 -0.00001 -0.00058
Ge26 0.00017 0.00000 0.00006
Ge27 -0.00002 0.00003 -0.00074
Ge28 0.00020 -0.00002 0.00025
Ge29 -0.00021 0.00001 -0.00029
Ge30 -0.00018 0.00002 -0.00030
Ge31 -0.00017 -0.00001 -0.00017
Ge32 0.00019 0.00001 -0.00013
Ge33 0.00006 0.00001 -0.00035
Ge34 -0.00013 0.00000 -0.00037
Ge35 0.00016 0.00001 0.00084
Ge36 0.00000 0.00002 -0.00009
Ge37 -0.00018 0.00002 0.00019
Ge38 0.00004 -0.00002 -0.00044
Ge39 0.00005 -0.00002 -0.00004
Ge40 -0.00005 0.00000 0.00071

Ge19 moved by -0.00024 -0.00042 -0.01499; energy -191076.240128
Mg1 0.00011 0.00000 -0.00020
Mg2 0.00007 0.00000 0.00163
Ga1 -0.00007 -0.00001 0.00187
Ga2 0.00055 -0.00001 -0.00192
Ga3 0.00052 0.00001 0.00049
Ga4 -0.00036 -0.00002 -0.00063
Ge1 0.00027 0.00000 0.00043
Ge2 0.00015 -0.00002 0.00030
Ge3 -0.00244 -0.00442 -0.07960
Ge4 0.00000 0.00003 -0.00862
Ge5 -0.00011 -0.00001 -0.00094
Ge6 -0.00034 0.00001 0.00089
Ge7 -0.00007 0.00000 0.00144
Ge8 0.00013 0.00000 -0.00119
Ge9 -0.00003 -0.00032 -0.09126
Ge10 0.00014 -0.00007 0.00106
Ge11 0.00025 -0.00001 -0.00027
Ge12 -0.00024 0.00000 -0.00009
Ge13 -0.00009 0.00000 -0.00060
Ge14 0.00005 0.00003 -0.00339
Ge15 -0.00022 0.00000 0.00024
Ge16 0.00003 0.00002 0.00018
Ge17 0.00017 0.00002 0.00003
Ge18 -0.00003 -0.00002 -0.00039
Ge19 0.00279 0.00471 0.19055
Ge20 0.00015 0.00004 -0.00912
Ge21 -0.00017 0.00000 0.00063
Ge22 -0.00015 -0.00002 0.00038
Ge23 -0.00018 0.00002 -0.00059
Ge24 -0.00006 -0.00001 0.00019
Ge25 -0.00077 -0.00001 -0.00065
Ge26 0.00017 0.00000 0.00010
Ge27 -0.00002 0.00003 -0.00081
Ge28 0.00020 -0.00002 0.00026
Ge29 -0.00021 0.00001 -0.00028
Ge30 -0.00018 0.00002 -0.00028
Ge31 -0.00017 -0.00001 -0.00010
Ge32 0.00019 0.00001 -0.00021
Ge33 0.00006 0.00001 -0.00030
Ge34 -0.00013 0.00000 -0.00033
Ge35 0.00016 0.00001 0.00076
Ge36 0.00000 0.00002 -0.00006
Ge37 -0.00018 0.00001 0.00018
Ge38 0.00004 -0.00002 -0.00040
Ge39 0.00005 -0.00002 -0.00006
Ge40 -0.00005 0.00000 0.00069

Ge20 moved by 0.01299 -0.00750 0.00000; energy -191076.240309
Mg1 0.00012 0.00000 -0.00013
Mg2 0.00007 0.00000 0.00160
Ga1 0.00001 -0.00004 0.00181
Ga2 0.00055 -0.00001 -0.00202
Ga3 0.00051 0.00001 0.00047
Ga4 -0.00036 -0.00002 -0.00065
Ge1 0.00022 0.00003 0.00050
Ge2 -0.00118 0.00072 0.00071
Ge3 0.01007 -0.00566 -0.00079
Ge4 -0.00048 0.00025 0.00040
Ge5 -0.00009 -0.00002 -0.00096
Ge6 -0.00036 0.00002 0.00087
Ge7 -0.00002 -0.00002 0.00127
Ge8 0.00008 0.00002 -0.00083
Ge9 0.00301 -0.00163 -0.00032
Ge10 0.00072 -0.00029 0.00000
Ge11 0.00024 0.00000 -0.00031
Ge12 -0.00023 0.00000 -0.00004
Ge13 -0.00009 0.00000 -0.00067
Ge14 0.13753 -0.07667 -0.00203
Ge15 -0.00021 0.00000 0.00025
Ge16 -0.00089 0.00057 -0.00023
Ge17 -0.00044 0.00037 0.00016
Ge18 0.00011 -0.00010 -0.00054
Ge19 -0.00132 0.00074 0.00036
Ge20 -0.14618 0.08172 0.00192
Ge21 -0.00017 0.00000 0.00065
Ge22 -0.00015 -0.00002 0.00040
Ge23 -0.00018 0.00002 -0.00060
Ge24 -0.00006 -0.00001 0.00020
Ge25 -0.00077 -0.00001 -0.00061
Ge26 0.00017 0.00000 0.00008
Ge27 -0.00002 0.00003 -0.00077
Ge28 0.00020 -0.00002 0.00025
Ge29 -0.00021 0.00001 -0.00028
Ge30 -0.00018 0.00002 -0.00029
Ge31 -0.00017 -0.00001 -0.00015
Ge32 0.00019 0.00001 -0.00018
Ge33 0.00006 0.00001 -0.00032
Ge34 -0.00013 0.00000 -0.00035
Ge35 0.00015 0.00001 0.00081
Ge36 0.00000 0.00002 -0.00008
Ge37 -0.00017 0.00001 0.00019
Ge38 0.00004 -0.00002 -0.00042
Ge39 0.00005 -0.00002 -0.00005
Ge40 -0.00005 0.00000 0.00070

Ge20 moved by -0.01299 0.00750 0.00000; energy -191076.240306
Mg1 0.00010 0.00001 -0.00013
Mg2 0.00007 0.00000 0.00161
Ga1 -0.00014 0.00004 0.00181
Ga2 0.00055 -0.00001 -0.00202
Ga3 0.00052 0.00001 0.00047
Ga4 -0.00036 -0.00002 -0.00065
Ge1 0.00032 -0.00003 0.00050
Ge2 0.00146 -0.00080 0.00071
Ge3 -0.00978 0.00580 -0.00079
Ge4 0.00044 -0.00028 0.00040
Ge5 -0.00013 0.00000 -0.00096
Ge6 -0.00032 0.00000 0.00087
Ge7 -0.00011 0.00003 0.00127
Ge8 0.00017 -0.00003 -0.00083
Ge9 -0.00268 0.00166 -0.00032
Ge10 -0.00035 0.00032 0.00000
Ge11 0.00026 -0.00002 -0.00031
Ge12 -0.00025 0.00001 -0.00004
Ge13 -0.00009 0.00001 -0.00067
Ge14 -0.13511 0.08075 -0.00203
Ge15 -0.00022 0.00001 0.00025
Ge16 0.00096 -0.00051 -0.00023
Ge17 0.00078 -0.00034 0.00016
Ge18 -0.00016 0.00005 -0.00054
Ge19 0.00141 -0.00084 0.00036
Ge20 0.14405 -0.08584 0.00192
Ge21 -0.00017 0.00000 0.00065
Ge22 -0.00015 -0.00002 0.00040
Ge23 -0.00018 0.00001 -0.00060
Ge24 -0.00006 -0.00001 0.00020
Ge25 -0.00077 -0.00001 -0.00061
Ge26 0.00017 -0.00001 0.00008
Ge27 -0.00003 0.00003 -0.00077
Ge28 0.00020 -0.00002 0.00025
Ge29 -0.00021 0.00001 -0.00028
Ge30 -0.00017 0.00002 -0.00029
Ge31 -0.00017 -0.00001 -0.00015
Ge32 0.00019 0.00001 -0.00018
Ge33 0.00007 0.00001 -0.00032
Ge34 -0.00013 0.00000 -0.00035
Ge35 0.00016 0.00000 0.00081
Ge36 0.00000 0.00002 -0.00008
Ge37 -0.00018 0.00002 0.00019
Ge38 0.00004 -0.00003 -0.00042
Ge39 0.00005 -0.00002 -0.00005
Ge40 -0.00005 0.00000 0.00070

Ge20 moved by 0.00024 0.00042 0.01499; energy -191076.240100
Mg1 0.00011 0.00000 -0.00008
Mg2 0.00007 0.00000 0.00154
Ga1 -0.00006 0.00000 0.00185
Ga2 0.00055 -0.00001 -0.00209
Ga3 0.00052 0.00001 0.00040
Ga4 -0.00036 -0.00002 -0.00072
Ge1 0.00027 0.00000 0.00056
Ge2 0.00012 -0.00007 0.00988
Ge3 0.00029 0.00031 0.09685
Ge4 -0.00003 -0.00002 0.00066
Ge5 -0.00011 -0.00001 -0.00099
Ge6 -0.00034 0.00001 0.00085
Ge7 -0.00006 0.00001 0.00121
Ge8 0.00013 -0.00001 -0.00077
Ge9 0.00021 0.00010 -0.00121
Ge10 0.00020 0.00003 -0.00027
Ge11 0.00025 -0.00001 -0.00033
Ge12 -0.00024 0.00001 0.00000
Ge13 -0.00009 0.00000 -0.00081
Ge14 0.00250 0.00428 0.07976
Ge15 -0.00022 0.00000 0.00026
Ge16 0.00001 -0.00001 0.00260
Ge17 0.00016 -0.00001 0.00050
Ge18 -0.00002 -0.00002 -0.00092
Ge19 0.00004 -0.00005 0.00962
Ge20 -0.00249 -0.00454 -0.19771
Ge21 -0.00017 0.00000 0.00067
Ge22 -0.00015 -0.00002 0.00041
Ge23 -0.00018 0.00001 -0.00059
Ge24 -0.00006 -0.00001 0.00019
Ge25 -0.00077 -0.00001 -0.00050
Ge26 0.00017 0.00000 0.00007
Ge27 -0.00003 0.00003 -0.00069
Ge28 0.00020 -0.00002 0.00023
Ge29 -0.00021 0.00001 -0.00028
Ge30 -0.00018 0.00002 -0.00028
Ge31 -0.00017 -0.00001 -0.00021
Ge32 0.00019 0.00001 -0.00015
Ge33 0.00006 0.00001 -0.00034
Ge34 -0.00013 0.00000 -0.00036
Ge35 0.00016 0.00000 0.00086
Ge36 0.00000 0.00002 -0.00008
Ge37 -0.00018 0.00001 0.00019
Ge38 0.00004 -0.00002 -0.00043
Ge39 0.00005 -0.00002 -0.00005
Ge40 -0.00005 0.00000 0.00070

Ge20 moved by -0.00024 -0.00042 -0.01499; energy -191076.240110
Mg1 0.00011 0.00000 -0.00020
Mg2 0.00007 0.00000 0.00168
Ga1 -0.00007 0.00000 0.00170
Ga2 0.00055 -0.00001 -0.00191
Ga3 0.00052 0.00001 0.00056
Ga4 -0.00036 -0.00002 -0.00057
Ge1 0.00027 0.00000 0.00044
Ge2 0.00017 0.00001 -0.00888
Ge3 -0.00008 -0.00032 -0.09183
Ge4 -0.00001 0.00001 0.00014
Ge5 -0.00011 -0.00001 -0.00089
Ge6 -0.00034 0.00001 0.00088
Ge7 -0.00006 0.00000 0.00134
Ge8 0.00013 0.00000 -0.00088
Ge9 0.00011 -0.00008 0.00060
Ge10 0.00018 0.00000 0.00027
Ge11 0.00025 -0.00001 -0.00028
Ge12 -0.00024 0.00001 -0.00007
Ge13 -0.00009 0.00000 -0.00050
Ge14 -0.00253 -0.00444 -0.07935
Ge15 -0.00022 0.00000 0.00024
Ge16 0.00005 0.00005 -0.00307
Ge17 0.00018 0.00003 -0.00026
Ge18 -0.00003 -0.00003 -0.00008
Ge19 0.00009 0.00003 -0.00865
Ge20 0.00286 0.00474 0.19068
Ge21 -0.00017 0.00000 0.00063
Ge22 -0.00015 -0.00002 0.00039
Ge23 -0.00018 0.00002 -0.00060
Ge24 -0.00006 -0.00001 0.00021
Ge25 -0.00077 -0.00001 -0.00075
Ge26 0.00017 0.00000 0.00008
Ge27 -0.00002 0.00003 -0.00087
Ge28 0.00020 -0.00002 0.00029
Ge29 -0.00021 0.00001 -0.00029
Ge30 -0.00018 0.00002 -0.00031
Ge31 -0.00017 -0.00001 -0.00007
Ge32 0.00019 0.00001 -0.00021
Ge33 0.00006 0.00001 -0.00031
Ge34 -0.00013 0.00000 -0.00034
Ge35 0.00016 0.00001 0.00075
Ge36 0.00000 0.00002 -0.00007
Ge37 -0.00018 0.00002 0.00018
Ge38 0.00004 -0.00002 -0.00041
Ge39 0.00005 -0.00002 -0.00005
Ge40 -0.00005 0.00000 0.00070

Ge21 moved by 0.01299 -0.00750 0.00000; energy -191076.240308
Mg1 0.00010 0.00001 -0.00014
Mg2 0.00007 0.00000 0.00161
Ga1 -0.00007 0.00000 0.00179
Ga2 0.00050 0.00002 -0.00202
Ga3 0.00052 0.00001 0.00048
Ga4 -0.00036 -0.00002 -0.00064
Ge1 0.00027 0.00000 0.00049
Ge2 0.00015 -0.00003 0.00065
Ge3 0.00011 0.00002 -0.00043
Ge4 -0.00001 -0.00002 0.00039
Ge5 -0.00015 0.00001 -0.00095
Ge6 -0.00040 0.00005 0.00086
Ge7 -0.00010 0.00003 0.00128
Ge8 0.00016 -0.00002 -0.00083
Ge9 0.00015 0.00001 -0.00033
Ge10 0.00017 0.00002 0.00000
Ge11 -0.00052 0.00043 -0.00028
Ge12 -0.00067 0.00025 -0.00003
Ge13 -0.00009 0.00000 -0.00066
Ge14 0.00003 0.00000 -0.00047
Ge15 -0.00162 0.00082 0.00030
Ge16 0.00003 0.00002 -0.00023
Ge17 0.00017 0.00001 0.00015
Ge18 -0.00003 -0.00002 -0.00053
Ge19 0.00007 -0.00002 0.00032
Ge20 0.00013 0.00000 0.00014
Ge21 -0.14398 0.08579 0.00241
Ge22 -0.00035 0.00010 0.00040
Ge23 -0.00013 -0.00002 -0.00060
Ge24 -0.00006 -0.00001 0.00020
Ge25 -0.00077 -0.00001 -0.00063
Ge26 0.00017 0.00000 0.00008
Ge27 -0.00003 0.00003 -0.00078
Ge28 0.00020 -0.00002 0.00026
Ge29 -0.00020 0.00000 -0.00029
Ge30 -0.00017 0.00002 -0.00030
Ge31 -0.00017 -0.00001 -0.00014
Ge32 0.00019 0.00001 -0.00018
Ge33 0.13521 -0.08074 -0.00186
Ge34 0.00017 -0.00017 -0.00035
Ge35 0.00016 0.00001 0.00081
Ge36 0.00266 -0.00151 -0.00006
Ge37 -0.00112 0.00059 0.00021
Ge38 0.00963 -0.00564 -0.00075
Ge39 0.00004 -0.00001 -0.00005
Ge40 -0.00008 0.00001 0.00070

Ge21 moved by -0.01299 0.00750 0.00000; energy -191076.240312
Mg1 0.00012 0.00000 -0.00014
Mg2 0.00007 0.00000 0.00161
Ga1 -0.00006 0.00000 0.00179
Ga2 0.00060 -0.00004 -0.00202
Ga3 0.00051 0.00001 0.00048
Ga4 -0.00036 -0.00002 -0.00064
Ge1 0.00027 0.00000 0.00049
Ge2 0.00015 -0.00003 0.00065
Ge3 0.00012 0.00001 -0.00043
Ge4 -0.00004 0.00000 0.00039
Ge5 -0.00007 -0.00003 -0.00095
Ge6 -0.00028 -0.00003 0.00086
Ge7 -0.00003 -0.00002 0.00128
Ge8 0.00010 0.00001 -0.00083
Ge9 0.00017 0.00000 -0.00033
Ge10 0.00020 0.00000 0.00000
Ge11 0.00101 -0.00046 -0.00028
Ge12 0.00018 -0.00024 -0.00003
Ge13 -0.00009 0.00000 -0.00066
Ge14 0.00003 0.00000 -0.00047
Ge15 0.00119 -0.00080 0.00030
Ge16 0.00003 0.00002 -0.00023
Ge17 0.00017 0.00001 0.00015
Ge18 -0.00003 -0.00002 -0.00053
Ge19 0.00006 -0.00001 0.00032
Ge20 0.00012 0.00000 0.00014
Ge21 0.14602 -0.08168 0.00241
Ge22 0.00005 -0.00014 0.00040
Ge23 -0.00023 0.00004 -0.00060
Ge24 -0.00006 -0.00001 0.00020
Ge25 -0.00077 -0.00002 -0.00063
Ge26 0.00017 0.00000 0.00008
Ge27 -0.00002 0.00002 -0.00078
Ge28 0.00020 -0.00002 0.00026
Ge29 -0.00022 0.00001 -0.00029
Ge30 -0.00018 0.00002 -0.00030
Ge31 -0.00017 -0.00001 -0.00014
Ge32 0.00019 0.00001 -0.00018
Ge33 -0.13743 0.07670 -0.00184
Ge34 -0.00042 0.00017 -0.00035
Ge35 0.00016 0.00001 0.00081
Ge36 -0.00265 0.00155 -0.00005
Ge37 0.00080 -0.00051 0.00021
Ge38 -0.00962 0.00547 -0.00077
Ge39 0.00006 -0.00002 -0.00005
Ge40 -0.00002 -0.00002 0.00070

Ge21 moved by 0.00024 0.00042 0.01499; energy -191076.240112
Mg1 0.00011 0.00000 -0.00019
Mg2 0.00007 0.00000 0.00164
Ga1 -0.00007 0.00000 0.00179
Ga2 0.00055 -0.00001 -0.00202
Ga3 0.00052 0.00001 0.00046
Ga4 -0.00036 -0.00002 -0.00066
Ge1 0.00027 0.00000 0.00051
Ge2 0.00015 -0.00003 0.00067
Ge3 0.00011 0.00001 -0.00046
Ge4 -0.00002 -0.00001 0.00042
Ge5 -0.00011 -0.00001 -0.00083
Ge6 -0.00034 0.00001 0.00048
Ge7 -0.00006 0.00001 0.00120
Ge8 0.00013 -0.00001 -0.00079
Ge9 0.00016 0.00001 -0.00036
Ge10 0.00019 0.00001 -0.00005
Ge11 0.00024 -0.00003 0.00244
Ge12 -0.00025 -0.00001 0.00031
Ge13 -0.00009 0.00000 -0.00067
Ge14 0.00003 0.00000 -0.00050
Ge15 -0.00025 -0.00004 0.00901
Ge16 0.00003 0.00002 -0.00025
Ge17 0.00017 0.00001 0.00016
Ge18 -0.00003 -0.00002 -0.00055
Ge19 0.00006 -0.00001 0.00035
Ge20 0.00013 0.00000 0.00016
Ge21 -0.00278 -0.00454 -0.19699
Ge22 -0.00015 -0.00003 0.00079
Ge23 -0.00018 0.00002 -0.00055
Ge24 -0.00006 -0.00001 0.00019
Ge25 -0.00077 -0.00001 -0.00066
Ge26 0.00017 0.00000 0.00008
Ge27 -0.00002 0.00003 -0.00081
Ge28 0.00020 -0.00002 0.00024
Ge29 -0.00021 0.00001 -0.00028
Ge30 -0.00017 0.00002 -0.00025
Ge31 -0.00017 -0.00001 -0.00016
Ge32 0.00019 0.00001 -0.00016
Ge33 0.00252 0.00429 0.07946
Ge34 -0.00012 0.00001 -0.00034
Ge35 0.00016 0.00001 0.00081
Ge36 0.00005 0.00010 -0.00121
Ge37 -0.00019 -0.00001 0.00948
Ge38 0.00021 0.00027 0.09759
Ge39 0.00005 -0.00002 -0.00013
Ge40 -0.00005 0.00000 0.00061

Ge21 moved by -0.00024 -0.00042 -0.01499; energy -191076.240108
Mg1 0.00011 0.00000 -0.00008
Mg2 0.00007 0.00000 0.00158
Ga1 -0.00006 0.00000 0.00175
Ga2 0.00055 0.00000 -0.00194
Ga3 0.00052 0.00001 0.00052
Ga4 -0.00036 -0.00002 -0.00062
Ge1 0.00027 0.00000 0.00047
Ge2 0.00015 -0.00003 0.00063
Ge3 0.00011 0.00001 -0.00041
Ge4 -0.00002 -0.00001 0.00036
Ge5 -0.00011 -0.00001 -0.00107
Ge6 -0.00034 0.00001 0.00125
Ge7 -0.00006 0.00001 0.00133
Ge8 0.00013 -0.00001 -0.00087
Ge9 0.00016 0.00001 -0.00030
Ge10 0.00019 0.00001 0.00005
Ge11 0.00026 0.00001 -0.00305
Ge12 -0.00023 0.00002 -0.00042
Ge13 -0.00009 0.00000 -0.00065
Ge14 0.00003 0.00000 -0.00045
Ge15 -0.00019 0.00005 -0.00880
Ge16 0.00003 0.00002 -0.00021
Ge17 0.00017 0.00001 0.00013
Ge18 -0.00003 -0.00002 -0.00051
Ge19 0.00007 -0.00001 0.00029
Ge20 0.00013 0.00000 0.00011
Ge21 0.00255 0.00473 0.19074
Ge22 -0.00015 -0.00002 0.00000
Ge23 -0.00018 0.00001 -0.00067
Ge24 -0.00006 -0.00001 0.00023
Ge25 -0.00077 -0.00001 -0.00060
Ge26 0.00017 -0.00001 0.00008
Ge27 -0.00002 0.00003 -0.00076
Ge28 0.00020 -0.00002 0.00030
Ge29 -0.00021 0.00001 -0.00030
Ge30 -0.00018 0.00002 -0.00038
Ge31 -0.00017 -0.00001 -0.00013
Ge32 0.00019 0.00001 -0.00018
Ge33 -0.00248 -0.00443 -0.07853
Ge34 -0.00013 0.00000 -0.00040
Ge35 0.00016 0.00001 0.00080
Ge36 -0.00005 -0.00007 0.00111
Ge37 -0.00016 0.00005 -0.00890
Ge38 -0.00016 -0.00035 -0.09240
Ge39 0.00005 -0.00001 0.00007
Ge40 -0.00005 0.00000 0.00083

Ge22 moved by 0.01299 -0.00750 0.00000; energy -191076.240319
Mg1 0.00011 0.00000 -0.00014
Mg2 0.00008 -0.00001 0.00161
Ga1 -0.00005 0.00000 0.00179
Ga2 0.00055 -0.00001 -0.00201
Ga3 0.00051 0.00001 0.00048
Ga4 -0.00035 -0.00002 -0.00064
Ge1 0.00027 0.00000 0.00049
Ge2 0.00015 -0.00003 0.00065
Ge3 0.00011 0.00001 -0.00043
Ge4 -0.00002 -0.00001 0.00039
Ge5 -0.00012 -0.00001 -0.00095
Ge6 -0.00034 0.00001 0.00087
Ge7 -0.00007 0.00001 0.00127
Ge8 0.00013 -0.00001 -0.00083
Ge9 0.00016 0.00001 -0.00033
Ge10 0.00019 0.00001 0.00000
Ge11 0.00026 -0.00002 -0.00031
Ge12 -0.00025 0.00001 -0.00004
Ge13 -0.00009 0.00000 -0.00066
Ge14 0.00003 0.00000 -0.00047
Ge15 -0.00027 0.00004 0.00025
Ge16 0.00003 0.00002 -0.00023
Ge17 0.00017 0.00001 0.00015
Ge18 -0.00003 -0.00002 -0.00053
Ge19 0.00007 -0.00001 0.00032
Ge20 0.00013 0.00000 0.00014
Ge21 -0.00037 0.00011 0.00066
Ge22 -0.14517 0.08098 0.00214
Ge23 0.00275 -0.00168 -0.00058
Ge24 -0.00018 0.00006 0.00020
Ge25 -0.00074 -0.00003 -0.00063
Ge26 0.00017 0.00000 0.00008
Ge27 -0.00003 0.00003 -0.00078
Ge28 0.00018 0.00000 0.00026
Ge29 0.00040 -0.00035 -0.00028
Ge30 -0.00003 -0.00006 -0.00030
Ge31 -0.00017 -0.00001 -0.00014
Ge32 0.00019 0.00001 -0.00018
Ge33 0.00014 -0.00003 -0.00033
Ge34 0.00953 -0.00550 -0.00069
Ge35 0.00016 0.00000 0.00081
Ge36 0.13675 -0.07623 -0.00161
Ge37 -0.00208 0.00110 0.00023
Ge38 -0.00086 0.00050 -0.00039
Ge39 -0.00047 0.00028 -0.00004
Ge40 -0.00149 0.00080 0.00073

Ge22 moved by -0.01299 0.00750 0.00000; energy -191076.240322
Mg1 0.00011 0.00000 -0.00014
Mg2 0.00007 0.00000 0.00161
Ga1 -0.00007 0.00001 0.00179
Ga2 0.00055 -0.00001 -0.00201
Ga3 0.00052 0.00000 0.00048
Ga4 -0.00037 -0.00002 -0.00064
Ge1 0.00027 0.00000 0.00049
Ge2 0.00015 -0.00003 0.00065
Ge3 0.00011 0.00001 -0.00043
Ge4 -0.00002 -0.00001 0.00039
Ge5 -0.00010 -0.00002 -0.00095
Ge6 -0.00035 0.00001 0.00087
Ge7 -0.00006 0.00000 0.00127
Ge8 0.00013 -0.00001 -0.00083
Ge9 0.00016 0.00001 -0.00033
Ge10 0.00019 0.00001 0.00000
Ge11 0.00024 0.00000 -0.00031
Ge12 -0.00023 0.00000 -0.00004
Ge13 -0.00009 0.00000 -0.00066
Ge14 0.00003 0.00000 -0.00047
Ge15 -0.00016 -0.00003 0.00025
Ge16 0.00003 0.00002 -0.00023
Ge17 0.00017 0.00001 0.00015
Ge18 -0.00003 -0.00002 -0.00053
Ge19 0.00006 -0.00001 0.00032
Ge20 0.00013 0.00000 0.00014
Ge21 0.00003 -0.00012 0.00066
Ge22 0.14252 -0.08511 0.00214
Ge23 -0.00311 0.00171 -0.00058
Ge24 0.00006 -0.00007 0.00020
Ge25 -0.00080 0.00000 -0.00063
Ge26 0.00017 0.00000 0.00008
Ge27 -0.00002 0.00002 -0.00078
Ge28 0.00022 -0.00003 0.00026
Ge29 -0.00082 0.00036 -0.00028
Ge30 -0.00032 0.00011 -0.00030
Ge31 -0.00017 -0.00001 -0.00014
Ge32 0.00019 0.00001 -0.00018
Ge33 -0.00001 0.00005 -0.00033
Ge34 -0.00972 0.00562 -0.00070
Ge35 0.00015 0.00001 0.00081
Ge36 -0.13441 0.08031 -0.00160
Ge37 0.00171 -0.00109 0.00023
Ge38 0.00094 -0.00054 -0.00039
Ge39 0.00057 -0.00032 -0.00004
Ge40 0.00136 -0.00085 0.00073

Ge22 moved by 0.00024 0.00042 0.01499; energy -191076.240136
Mg1 0.00011 0.00000 -0.00030
Mg2 0.00007 0.00000 0.00166
Ga1 -0.00007 0.00000 0.00224
Ga2 0.00055 -0.00001 -0.00277
Ga3 0.00052 0.00001 0.00031
Ga4 -0.00036 -0.00002 -0.00074
Ge1 0.00027 0.00000 0.00051
Ge2 0.00015 -0.00003 0.00066
Ge3 0.00011 0.00001 -0.00045
Ge4 -0.00002 -0.00001 0.00041
Ge5 -0.00011 -0.00001 -0.00086
Ge6 -0.00034 0.00001 0.00100
Ge7 -0.00006 0.00001 0.00157
Ge8 0.00013 -0.00001 -0.00089
Ge9 0.00016 0.00001 -0.00033
Ge10 0.00019 0.00001 -0.00001
Ge11 0.00025 -0.00001 -0.00037
Ge12 -0.00024 0.00001 -0.00003
Ge13 -0.00009 0.00000 -0.00066
Ge14 0.00003 0.00000 -0.00049
Ge15 -0.00022 0.00000 0.00016
Ge16 0.00003 0.00002 -0.00024
Ge17 0.00017 0.00001 0.00015
Ge18 -0.00003 -0.00002 -0.00054
Ge19 0.00006 -0.00001 0.00034
Ge20 0.00013 0.00000 0.00015
Ge21 -0.00017 -0.00001 0.00105
Ge22 -0.00274 -0.00452 -0.19696
Ge23 -0.00013 0.00011 -0.00088
Ge24 -0.00006 -0.00001 -0.00022
Ge25 -0.00077 -0.00001 -0.00060
Ge26 0.00017 -0.00001 0.00009
Ge27 -0.00002 0.00003 -0.00082
Ge28 0.00020 -0.00002 0.00012
Ge29 -0.00019 0.00003 -0.00006
Ge30 -0.00017 0.00003 -0.00010
Ge31 -0.00017 -0.00001 -0.00016
Ge32 0.00019 0.00001 -0.00019
Ge33 0.00007 0.00001 -0.00090
Ge34 0.00004 0.00030 0.09780
Ge35 0.00016 0.00001 0.00081
Ge36 0.00245 0.00427 0.07672
Ge37 -0.00021 -0.00005 0.01099
Ge38 0.00002 -0.00005 0.00247
Ge39 0.00004 -0.00003 -0.00014
Ge40 -0.00008 -0.00004 0.01050

Ge22 moved by -0.00024 -0.00042 -0.01499; energy -191076.240103
Mg1 0.00011 0.00000 0.00006
Mg2 0.00007 0.00000 0.00155
Ga1 -0.00006 0.00000 0.00125
Ga2 0.00055 -0.00001 -0.00110
Ga3 0.00052 0.00001 0.00071
Ga4 -0.00036 -0.00002 -0.00051
Ge1 0.00027 0.00000 0.00048
Ge2 0.00015 -0.00003 0.00064
Ge3 0.00011 0.00001 -0.00041
Ge4 -0.00002 -0.00001 0.00037
Ge5 -0.00011 -0.00001 -0.00105
Ge6 -0.00034 0.00001 0.00071
Ge7 -0.00006 0.00000 0.00092
Ge8 0.00013 -0.00001 -0.00076
Ge9 0.00016 0.00001 -0.00032
Ge10 0.00019 0.00001 0.00001
Ge11 0.00025 -0.00001 -0.00027
Ge12 -0.00024 0.00001 -0.00004
Ge13 -0.00009 0.00000 -0.00066
Ge14 0.00003 0.00000 -0.00045
Ge15 -0.00022 0.00001 0.00036
Ge16 0.00003 0.00002 -0.00022
Ge17 0.00017 0.00001 0.00014
Ge18 -0.00003 -0.00002 -0.00051
Ge19 0.00007 -0.00001 0.00030
Ge20 0.00013 0.00000 0.00013
Ge21 -0.00017 0.00000 0.00027
Ge22 0.00255 0.00467 0.18938
Ge23 -0.00023 -0.00008 -0.00039
Ge24 -0.00006 0.00000 0.00072
Ge25 -0.00077 -0.00001 -0.00068
Ge26 0.00017 0.00000 0.00005
Ge27 -0.00003 0.00003 -0.00074
Ge28 0.00020 -0.00002 0.00044
Ge29 -0.00022 -0.00001 -0.00059
Ge30 -0.00018 0.00002 -0.00057
Ge31 -0.00017 -0.00001 -0.00013
Ge32 0.00019 0.00001 -0.00016
Ge33 0.00006 0.00001 0.00028
Ge34 -0.00032 -0.00032 -0.09261
Ge35 0.00016 0.00000 0.00080
Ge36 -0.00254 -0.00440 -0.07456
Ge37 -0.00014 0.00007 -0.01119
Ge38 0.00006 0.00001 -0.00296
Ge39 0.00006 0.00000 0.00019
Ge40 -0.00002 0.00005 -0.00885

Ge23 moved by 0.01299 -0.00750 0.00000; energy -191076.240306
Mg1 0.00011 0.00000 -0.00014
Mg2 0.00005 0.00001 0.00162
Ga1 -0.00007 0.00000 0.00179
Ga2 0.00054 0.00000 -0.00201
Ga3 0.00050 0.00002 0.00048
Ga4 -0.00037 -0.00002 -0.00064
Ge1 0.00027 0.00000 0.00050
Ge2 0.00015 -0.00003 0.00065
Ge3 0.00011 0.00001 -0.00043
Ge4 -0.00002 -0.00001 0.00039
Ge5 -0.00011 -0.00001 -0.00095
Ge6 -0.00034 0.00001 0.00086
Ge7 -0.00006 0.00000 0.00127
Ge8 0.00013 0.00000 -0.00083
Ge9 0.00016 0.00001 -0.00033
Ge10 0.00019 0.00001 0.00000
Ge11 0.00025 -0.00001 -0.00031
Ge12 -0.00024 0.00001 -0.00004
Ge13 -0.00009 0.00000 -0.00066
Ge14 0.00003 0.00000 -0.00047
Ge15 -0.00021 0.00000 0.00025
Ge16 0.00003 0.00002 -0.00023
Ge17 0.00017 0.00001 0.00015
Ge18 -0.00003 -0.00002 -0.00053
Ge19 0.00006 -0.00001 0.00032
Ge20 0.00013 0.00000 0.00014
Ge21 -0.00012 -0.00003 0.00065
Ge22 0.00278 -0.00172 0.00038
Ge23 -0.14424 0.08594 -0.00235
Ge24 -0.00078 0.00041 0.00018
Ge25 -0.00084 0.00003 -0.00063
Ge26 0.00017 0.00000 0.00008
Ge27 -0.00004 0.00003 -0.00078
Ge28 0.00018 -0.00001 0.00027
Ge29 -0.00157 0.00080 -0.00033
Ge30 -0.00066 0.00030 -0.00031
Ge31 -0.00016 -0.00001 -0.00014
Ge32 0.00018 0.00002 -0.00018
Ge33 0.00006 0.00001 -0.00032
Ge34 -0.00155 0.00086 -0.00037
Ge35 0.00015 0.00001 0.00081
Ge36 -0.00048 0.00030 -0.00008
Ge37 0.00040 -0.00032 0.00018
Ge38 -0.00002 0.00001 -0.00042
Ge39 0.13526 -0.08079 0.00149
Ge40 0.00992 -0.00583 0.00103

Ge23 moved by -0.01299 0.00750 0.00000; energy -191076.240311
Mg1 0.00011 0.00000 -0.00014
Mg2 0.00009 -0.00002 0.00162
Ga1 -0.00006 0.00000 0.00179
Ga2 0.00056 -0.00001 -0.00201
Ga3 0.00053 0.00000 0.00048
Ga4 -0.00035 -0.00002 -0.00064
Ge1 0.00027 0.00000 0.00050
Ge2 0.00015 -0.00003 0.00065
Ge3 0.00011 0.00001 -0.00043
Ge4 -0.00002 -0.00001 0.00039
Ge5 -0.00011 -0.00001 -0.00095
Ge6 -0.00035 0.00001 0.00086
Ge7 -0.00007 0.00001 0.00127
Ge8 0.00013 -0.00001 -0.00083
Ge9 0.00016 0.00001 -0.00033
Ge10 0.00019 0.00001 0.00000
Ge11 0.00025 -0.00001 -0.00031
Ge12 -0.00024 0.00000 -0.00004
Ge13 -0.00010 0.00001 -0.00066
Ge14 0.00003 0.00000 -0.00047
Ge15 -0.00023 0.00001 0.00025
Ge16 0.00003 0.00002 -0.00023
Ge17 0.00017 0.00001 0.00015
Ge18 -0.00003 -0.00002 -0.00053
Ge19 0.00007 -0.00001 0.00032
Ge20 0.00013 0.00000 0.00014
Ge21 -0.00022 0.00003 0.00065
Ge22 -0.00308 0.00167 0.00038
Ge23 0.14625 -0.08179 -0.00234
Ge24 0.00066 -0.00043 0.00018
Ge25 -0.00069 -0.00006 -0.00063
Ge26 0.00017 0.00000 0.00008
Ge27 -0.00001 0.00002 -0.00078
Ge28 0.00022 -0.00003 0.00027
Ge29 0.00117 -0.00078 -0.00033
Ge30 0.00030 -0.00026 -0.00031
Ge31 -0.00017 0.00000 -0.00014
Ge32 0.00020 0.00001 -0.00017
Ge33 0.00006 0.00001 -0.00032
Ge34 0.00133 -0.00080 -0.00037
Ge35 0.00016 0.00000 0.00081
Ge36 0.00049 -0.00026 -0.00008
Ge37 -0.00076 0.00035 0.00018
Ge38 0.00010 -0.00006 -0.00042
Ge39 -0.13750 0.07670 0.00148
Ge40 -0.01008 0.00572 0.00104

Ge23 moved by 0.00024 0.00042 0.01499; energy -191076.240178
Mg1 0.00011 0.00000 -0.00008
Mg2 0.00007 0.00000 0.00146
Ga1 -0.00006 0.00000 0.00163
Ga2 0.00055 -0.00001 -0.00176
Ga3 0.00051 0.00001 0.00087
Ga4 -0.00036 -0.00002 -0.00037
Ge1 0.00027 0.00000 0.00050
Ge2 0.00015 -0.00003 0.00066
Ge3 0.00011 0.00001 -0.00043
Ge4 -0.00002 -0.00001 0.00038
Ge5 -0.00011 -0.00001 -0.00097
Ge6 -0.00034 0.00001 0.00081
Ge7 -0.00006 0.00000 0.00118
Ge8 0.00013 -0.00001 -0.00081
Ge9 0.00016 0.00001 -0.00032
Ge10 0.00019 0.00001 0.00000
Ge11 0.00025 -0.00001 -0.00031
Ge12 -0.00024 0.00001 -0.00004
Ge13 -0.00009 0.00000 -0.00069
Ge14 0.00003 0.00000 -0.00048
Ge15 -0.00022 0.00000 0.00026
Ge16 0.00003 0.00002 -0.00025
Ge17 0.00017 0.00001 0.00016
Ge18 -0.00003 -0.00002 -0.00053
Ge19 0.00007 -0.00001 0.00031
Ge20 0.00013 0.00000 0.00014
Ge21 -0.00017 0.00000 0.00072
Ge22 -0.00010 0.00007 0.00018
Ge23 -0.00292 -0.00473 -0.18768
Ge24 -0.00007 -0.00003 0.00173
Ge25 -0.00077 -0.00002 -0.00068
Ge26 0.00017 0.00000 0.00000
Ge27 -0.00002 0.00003 -0.00073
Ge28 0.00020 -0.00002 0.00025
Ge29 -0.00023 -0.00004 0.00999
Ge30 -0.00018 0.00001 -0.00097
Ge31 -0.00017 -0.00001 -0.00015
Ge32 0.00019 0.00001 -0.00012
Ge33 0.00006 0.00001 -0.00043
Ge34 -0.00016 -0.00004 0.00930
Ge35 0.00016 0.00000 0.00083
Ge36 -0.00001 0.00000 -0.00030
Ge37 -0.00017 0.00003 0.00035
Ge38 0.00004 -0.00003 -0.00096
Ge39 0.00262 0.00443 0.07535
Ge40 0.00014 0.00033 0.09197

Ge23 moved by -0.00024 -0.00042 -0.01499; energy -191076.240095
Mg1 0.00011 0.00000 -0.00018
Mg2 0.00007 0.00000 0.00177
Ga1 -0.00006 0.00000 0.00191
Ga2 0.00055 -0.00001 -0.00220
Ga3 0.00052 0.00001 0.00014
Ga4 -0.00036 -0.00002 -0.00090
Ge1 0.00027 0.00000 0.00049
Ge2 0.00015 -0.00003 0.00064
Ge3 0.00011 0.00001 -0.00044
Ge4 -0.00002 -0.00001 0.00040
Ge5 -0.00011 -0.00001 -0.00092
Ge6 -0.00034 0.00001 0.00090
Ge7 -0.00006 0.00001 0.00134
Ge8 0.00013 -0.00001 -0.00084
Ge9 0.00016 0.00001 -0.00034
Ge10 0.00019 0.00001 -0.00001
Ge11 0.00025 -0.00001 -0.00031
Ge12 -0.00024 0.00001 -0.00003
Ge13 -0.00009 0.00000 -0.00064
Ge14 0.00003 0.00000 -0.00047
Ge15 -0.00022 0.00000 0.00025
Ge16 0.00003 0.00002 -0.00022
Ge17 0.00017 0.00001 0.00013
Ge18 -0.00003 -0.00002 -0.00052
Ge19 0.00006 -0.00001 0.00033
Ge20 0.00013 0.00000 0.00014
Ge21 -0.00017 -0.00001 0.00060
Ge22 -0.00020 -0.00012 0.00067
Ge23 0.00244 0.00456 0.19463
Ge24 -0.00005 0.00002 -0.00127
Ge25 -0.00077 -0.00001 -0.00058
Ge26 0.00017 0.00000 0.00016
Ge27 -0.00002 0.00003 -0.00084
Ge28 0.00020 -0.00002 0.00048
Ge29 -0.00018 0.00005 -0.01039
Ge30 -0.00017 0.00004 0.00011
Ge31 -0.00017 -0.00001 -0.00013
Ge32 0.00019 0.00001 -0.00023
Ge33 0.00006 0.00001 -0.00024
Ge34 -0.00010 0.00005 -0.01025
Ge35 0.00016 0.00001 0.00078
Ge36 0.00001 0.00003 0.00003
Ge37 -0.00019 0.00000 0.00008
Ge38 0.00004 -0.00002 0.00004
Ge39 -0.00242 -0.00429 -0.07764
Ge40 -0.00022 -0.00031 -0.09644

Ge24 moved by 0.01299 -0.00750 0.00000; energy -191076.240316
Mg1 0.00011 0.00000 -0.00014
Mg2 0.00048 -0.00024 0.00163
Ga1 -0.00006 0.00000 0.00179
Ga2 0.00055 -0.00001 -0.00201
Ga3 0.00025 0.00016 0.00049
Ga4 -0.00046 0.00004 -0.00064
Ge1 0.00028 -0.00001 0.00049
Ge2 0.00015 -0.00003 0.00065
Ge3 0.00011 0.00001 -0.00043
Ge4 -0.00002 -0.00001 0.00039
Ge5 -0.00011 -0.00001 -0.00095
Ge6 -0.00034 0.00001 0.00086
Ge7 -0.00006 0.00001 0.00127
Ge8 0.00013 -0.00001 -0.00083
Ge9 0.00016 0.00001 -0.00033
Ge10 0.00019 0.00001 0.00000
Ge11 0.00025 -0.00001 -0.00031
Ge12 -0.00024 0.00001 -0.00004
Ge13 -0.00011 0.00001 -0.00066
Ge14 0.00003 0.00000 -0.00047
Ge15 -0.00022 0.00000 0.00025
Ge16 0.00003 0.00002 -0.00023
Ge17 0.00018 0.00001 0.00015
Ge18 -0.00003 -0.00002 -0.00053
Ge19 0.00007 -0.00001 0.00032
Ge20 0.00013 0.00000 0.00014
Ge21 -0.00017 0.00000 0.00065
Ge22 -0.00027 0.00005 0.00040
Ge23 -0.00090 0.00043 -0.00057
Ge24 -0.14541 0.08119 0.00196
Ge25 0.00111 -0.00111 -0.00063
Ge26 0.00027 -0.00006 0.00008
Ge27 0.00042 -0.00023 -0.00078
Ge28 -0.00138 0.00086 0.00028
Ge29 0.13666 -0.07632 -0.00180
Ge30 0.01009 -0.00583 -0.00066
Ge31 -0.00019 0.00001 -0.00014
Ge32 0.00021 0.00000 -0.00018
Ge33 0.00006 0.00001 -0.00032
Ge34 -0.00010 -0.00001 -0.00035
Ge35 0.00018 -0.00001 0.00081
Ge36 0.00002 0.00001 -0.00008
Ge37 -0.00022 0.00004 0.00018
Ge38 0.00004 -0.00003 -0.00042
Ge39 -0.00131 0.00076 -0.00001
Ge40 -0.00053 0.00028 0.00070

Ge24 moved by -0.01299 0.00750 0.00000; energy -191076.240318
Mg1 0.00011 0.00000 -0.00014
Mg2 -0.00033 0.00023 0.00163
Ga1 -0.00007 0.00000 0.00179
Ga2 0.00055 -0.00001 -0.00201
Ga3 0.00078 -0.00014 0.00049
Ga4 -0.00026 -0.00008 -0.00065
Ge1 0.00026 0.00001 0.00049
Ge2 0.00014 -0.00003 0.00065
Ge3 0.00011 0.00001 -0.00043
Ge4 -0.00002 -0.00001 0.00039
Ge5 -0.00011 -0.00001 -0.00095
Ge6 -0.00034 0.00001 0.00086
Ge7 -0.00006 0.00001 0.00127
Ge8 0.00013 -0.00001 -0.00083
Ge9 0.00016 0.00001 -0.00033
Ge10 0.00019 0.00001 0.00000
Ge11 0.00025 -0.00001 -0.00031
Ge12 -0.00024 0.00001 -0.00004
Ge13 -0.00008 -0.00001 -0.00066
Ge14 0.00003 0.00000 -0.00047
Ge15 -0.00022 0.00000 0.00025
Ge16 0.00003 0.00002 -0.00023
Ge17 0.00017 0.00002 0.00015
Ge18 -0.00002 -0.00003 -0.00053
Ge19 0.00006 -0.00001 0.00032
Ge20 0.00013 0.00000 0.00014
Ge21 -0.00017 0.00000 0.00065
Ge22 -0.00003 -0.00009 0.00040
Ge23 0.00054 -0.00040 -0.00057
Ge24 0.14292 -0.08530 0.00196
Ge25 -0.00265 0.00107 -0.00063
Ge26 0.00007 0.00006 0.00008
Ge27 -0.00047 0.00028 -0.00078
Ge28 0.00175 -0.00095 0.00028
Ge29 -0.13473 0.08039 -0.00182
Ge30 -0.01038 0.00599 -0.00064
Ge31 -0.00014 -0.00002 -0.00014
Ge32 0.00016 0.00002 -0.00018
Ge33 0.00007 0.00001 -0.00033
Ge34 -0.00016 0.00002 -0.00035
Ge35 0.00013 0.00002 0.00081
Ge36 -0.00001 0.00003 -0.00008
Ge37 -0.00013 -0.00001 0.00018
Ge38 0.00003 -0.00002 -0.00042
Ge39 0.00140 -0.00080 -0.00001
Ge40 0.00043 -0.00028 0.00070

Ge24 moved by 0.00024 0.00042 0.01499; energy -191076.240129
Mg1 0.00011 0.00000 -0.00018
Mg2 0.00008 0.00001 0.00183
Ga1 -0.00006 0.00000 0.00192
Ga2 0.00055 -0.00001 -0.00222
Ga3 0.00051 0.00000 0.00007
Ga4 -0.00036 -0.00002 -0.00096
Ge1 0.00027 0.00000 0.00050
Ge2 0.00015 -0.00003 0.00064
Ge3 0.00011 0.00001 -0.00043
Ge4 -0.00002 -0.00001 0.00039
Ge5 -0.00011 -0.00001 -0.00094
Ge6 -0.00034 0.00001 0.00093
Ge7 -0.00006 0.00001 0.00135
Ge8 0.00013 -0.00001 -0.00085
Ge9 0.00016 0.00001 -0.00033
Ge10 0.00019 0.00001 0.00001
Ge11 0.00025 -0.00001 -0.00031
Ge12 -0.00024 0.00001 -0.00004
Ge13 -0.00009 0.00000 -0.00064
Ge14 0.00003 0.00000 -0.00047
Ge15 -0.00022 0.00000 0.00022
Ge16 0.00003 0.00002 -0.00021
Ge17 0.00017 0.00001 0.00012
Ge18 -0.00003 -0.00002 -0.00052
Ge19 0.00006 -0.00001 0.00033
Ge20 0.00013 0.00000 0.00013
Ge21 -0.00017 0.00000 0.00063
Ge22 -0.00015 -0.00003 -0.00007
Ge23 -0.00019 -0.00001 0.00085
Ge24 -0.00266 -0.00452 -0.19041
Ge25 -0.00073 0.00005 -0.00148
Ge26 0.00017 0.00000 0.00008
Ge27 -0.00002 0.00004 -0.00123
Ge28 0.00017 -0.00006 0.01060
Ge29 0.00226 0.00426 0.07535
Ge30 -0.00001 0.00033 0.09577
Ge31 -0.00017 -0.00001 -0.00015
Ge32 0.00019 0.00001 -0.00020
Ge33 0.00006 0.00001 -0.00025
Ge34 -0.00013 0.00001 -0.00066
Ge35 0.00016 0.00001 0.00078
Ge36 0.00000 0.00002 0.00040
Ge37 -0.00018 0.00001 -0.00006
Ge38 0.00004 -0.00002 -0.00009
Ge39 0.00002 -0.00006 0.00925
Ge40 -0.00006 -0.00002 0.00056

Ge24 moved by -0.00024 -0.00042 -0.01499; energy -191076.240215
Mg1 0.00011 0.00000 -0.00009
Mg2 0.00006 -0.00002 0.00145
Ga1 -0.00006 0.00000 0.00162
Ga2 0.00055 -0.00001 -0.00175
Ga3 0.00052 0.00002 0.00109
Ga4 -0.00036 -0.00002 -0.00027
Ge1 0.00027 0.00000 0.00049
Ge2 0.00015 -0.00003 0.00067
Ge3 0.00011 0.00001 -0.00043
Ge4 -0.00002 -0.00001 0.00039
Ge5 -0.00011 -0.00001 -0.00096
Ge6 -0.00034 0.00001 0.00081
Ge7 -0.00006 0.00000 0.00119
Ge8 0.00013 -0.00001 -0.00081
Ge9 0.00016 0.00001 -0.00032
Ge10 0.00019 0.00001 0.00000
Ge11 0.00025 -0.00001 -0.00030
Ge12 -0.00024 0.00001 -0.00004
Ge13 -0.00009 0.00000 -0.00069
Ge14 0.00003 0.00000 -0.00048
Ge15 -0.00022 0.00000 0.00029
Ge16 0.00003 0.00002 -0.00026
Ge17 0.00017 0.00001 0.00018
Ge18 -0.00003 -0.00002 -0.00053
Ge19 0.00007 -0.00001 0.00032
Ge20 0.00013 0.00000 0.00015
Ge21 -0.00017 0.00000 0.00067
Ge22 -0.00015 -0.00002 0.00087
Ge23 -0.00017 0.00004 -0.00216
Ge24 0.00265 0.00470 0.18245
Ge25 -0.00080 -0.00007 0.00011
Ge26 0.00017 -0.00001 0.00007
Ge27 -0.00003 0.00001 -0.00036
Ge28 0.00023 0.00004 -0.00969
Ge29 -0.00277 -0.00442 -0.07341
Ge30 -0.00036 -0.00032 -0.09085
Ge31 -0.00017 -0.00001 -0.00014
Ge32 0.00019 0.00001 -0.00013
Ge33 0.00006 0.00001 -0.00039
Ge34 -0.00013 0.00000 -0.00014
Ge35 0.00016 0.00000 0.00083
Ge36 0.00000 0.00002 -0.00060
Ge37 -0.00018 0.00002 0.00045
Ge38 0.00004 -0.00002 -0.00076
Ge39 0.00007 0.00003 -0.00948
Ge40 -0.00004 0.00001 0.00096

Ge25 moved by 0.01299 -0.00750 0.00000; energy -191076.240661
Mg1 0.00011 0.00000 -0.00014
Mg2 -0.00724 0.00417 0.00164
Ga1 -0.00007 0.00000 0.00178
Ga2 0.00055 -0.00001 -0.00200
Ga3 0.10539 -0.06288 0.00180
Ga4 -0.00078 0.00030 -0.00083
Ge1 0.00020 0.00004 0.00049
Ge2 0.00016 -0.00003 0.00066
Ge3 0.00011 0.00001 -0.00043
Ge4 -0.00002 -0.00001 0.00039
Ge5 -0.00011 -0.00001 -0.00094
Ge6 -0.00034 0.00001 0.00086
Ge7 -0.00006 0.00001 0.00127
Ge8 0.00013 -0.00001 -0.00083
Ge9 0.00016 0.00001 -0.00033
Ge10 0.00019 0.00001 0.00000
Ge11 0.00025 -0.00001 -0.00031
Ge12 -0.00024 0.00001 -0.00004
Ge13 -0.00001 -0.00004 -0.00066
Ge14 0.00003 0.00000 -0.00048
Ge15 -0.00022 0.00001 0.00025
Ge16 0.00003 0.00002 -0.00023
Ge17 0.00013 0.00004 0.00015
Ge18 0.00002 -0.00005 -0.00053
Ge19 0.00007 -0.00001 0.00032
Ge20 0.00013 0.00000 0.00014
Ge21 -0.00017 0.00000 0.00065
Ge22 -0.00012 -0.00004 0.00040
Ge23 -0.00026 0.00005 -0.00060
Ge24 0.00183 -0.00107 0.00018
Ge25 -0.09965 0.05948 -0.00219
Ge26 -0.00027 0.00028 0.00012
Ge27 -0.00277 0.00153 -0.00072
Ge28 0.00343 -0.00186 0.00055
Ge29 -0.00029 0.00003 -0.00028
Ge30 -0.00064 0.00025 -0.00026
Ge31 -0.00009 -0.00004 -0.00014
Ge32 0.00013 0.00002 -0.00021
Ge33 0.00007 0.00001 -0.00033
Ge34 -0.00015 0.00002 -0.00035
Ge35 0.00004 0.00006 0.00080
Ge36 -0.00001 0.00002 -0.00008
Ge37 -0.00017 0.00001 0.00019
Ge38 0.00004 -0.00003 -0.00042
Ge39 0.00044 -0.00023 -0.00005
Ge40 0.00006 -0.00006 0.00070

Ge25 moved by -0.01299 0.00750 0.00000; energy -191076.240681
Mg1 0.00011 0.00000 -0.00014
Mg2 0.00734 -0.00425 0.00166
Ga1 -0.00006 0.00000 0.00178
Ga2 0.00055 -0.00001 -0.00200
Ga3 -0.10636 0.05946 0.00174
Ga4 0.00012 -0.00023 -0.00083
Ge1 0.00034 -0.00004 0.00049
Ge2 0.00014 -0.00002 0.00066
Ge3 0.00011 0.00001 -0.00043
Ge4 -0.00002 -0.00001 0.00039
Ge5 -0.00011 -0.00001 -0.00094
Ge6 -0.00034 0.00001 0.00086
Ge7 -0.00006 0.00001 0.00127
Ge8 0.00013 -0.00001 -0.00083
Ge9 0.00016 0.00001 -0.00033
Ge10 0.00019 0.00001 0.00000
Ge11 0.00025 -0.00001 -0.00031
Ge12 -0.00024 0.00001 -0.00004
Ge13 -0.00017 0.00005 -0.00066
Ge14 0.00003 0.00000 -0.00048
Ge15 -0.00021 0.00000 0.00025
Ge16 0.00003 0.00002 -0.00023
Ge17 0.00021 -0.00001 0.00015
Ge18 -0.00008 0.00001 -0.00053
Ge19 0.00006 -0.00001 0.00032
Ge20 0.00013 0.00000 0.00014
Ge21 -0.00017 0.00000 0.00065
Ge22 -0.00018 0.00000 0.00040
Ge23 -0.00011 -0.00003 -0.00060
Ge24 -0.00193 0.00110 0.00018
Ge25 0.10016 -0.05597 -0.00215
Ge26 0.00064 -0.00025 0.00012
Ge27 0.00266 -0.00160 -0.00072
Ge28 -0.00302 0.00186 0.00056
Ge29 -0.00014 -0.00006 -0.00028
Ge30 0.00026 -0.00027 -0.00026
Ge31 -0.00024 0.00004 -0.00014
Ge32 0.00023 -0.00003 -0.00020
Ge33 0.00006 0.00001 -0.00033
Ge34 -0.00011 -0.00001 -0.00035
Ge35 0.00026 -0.00006 0.00080
Ge36 0.00001 0.00001 -0.00008
Ge37 -0.00018 0.00002 0.00019
Ge38 0.00004 -0.00002 -0.00042
Ge39 -0.00033 0.00022 -0.00005
Ge40 -0.00015 0.00006 0.00070

Ge25 moved by 0.00024 0.00042 0.01499; energy -191076.239863
Mg1 0.00011 0.00000 -0.00028
Mg2 -0.00008 -0.00025 0.07883
Ga1 -0.00006 0.00000 0.00114
Ga2 0.00055 -0.00001 -0.00159
Ga3 0.00255 0.00347 0.04908
Ga4 -0.00037 -0.00004 -0.00119
Ge1 0.00027 0.00000 0.00063
Ge2 0.00015 -0.00003 0.00101
Ge3 0.00011 0.00001 -0.00048
Ge4 -0.00002 -0.00001 0.00041
Ge5 -0.00011 -0.00001 -0.00069
Ge6 -0.00034 0.00001 0.00081
Ge7 -0.00006 0.00000 0.00136
Ge8 0.00013 -0.00001 -0.00073
Ge9 0.00016 0.00001 -0.00038
Ge10 0.00019 0.00001 -0.00001
Ge11 0.00025 -0.00001 -0.00026
Ge12 -0.00024 0.00000 -0.00007
Ge13 -0.00009 0.00001 -0.00097
Ge14 0.00003 0.00000 -0.00061
Ge15 -0.00022 0.00000 0.00024
Ge16 0.00003 0.00002 -0.00049
Ge17 0.00017 0.00001 0.00046
Ge18 -0.00003 -0.00002 -0.00077
Ge19 0.00007 -0.00001 0.00035
Ge20 0.00013 0.00000 0.00025
Ge21 -0.00017 0.00000 0.00062
Ge22 -0.00015 -0.00002 0.00043
Ge23 -0.00018 0.00001 -0.00066
Ge24 -0.00002 0.00005 -0.00060
Ge25 -0.00267 -0.00330 -0.23703
Ge26 0.00016 -0.00002 -0.00004
Ge27 -0.00007 -0.00005 0.00628
Ge28 0.00026 0.00010 0.09445
Ge29 -0.00021 0.00000 -0.00038
Ge30 -0.00019 0.00001 0.01071
Ge31 -0.00017 -0.00001 -0.00042
Ge32 0.00019 0.00001 0.00007
Ge33 0.00006 0.00001 -0.00031
Ge34 -0.00013 0.00000 -0.00041
Ge35 0.00015 0.00000 0.00095
Ge36 0.00000 0.00002 -0.00010
Ge37 -0.00018 0.00001 0.00022
Ge38 0.00004 -0.00002 -0.00048
Ge39 0.00006 0.00000 -0.00012
Ge40 -0.00005 0.00000 0.00074

Ge25 moved by -0.00024 -0.00042 -0.01499; energy -191076.239654
Mg1 0.00011 0.00000 0.00000
Mg2 0.00022 0.00022 -0.07159
Ga1 -0.00007 0.00000 0.00244
Ga2 0.00055 -0.00001 -0.00243
Ga3 -0.00143 -0.00330 -0.04853
Ga4 -0.00035 -0.00001 -0.00013
Ge1 0.00027 0.00000 0.00032
Ge2 0.00015 -0.00003 0.00026
Ge3 0.00011 0.00001 -0.00037
Ge4 -0.00002 -0.00001 0.00036
Ge5 -0.00011 -0.00001 -0.00121
Ge6 -0.00034 0.00001 0.00093
Ge7 -0.00006 0.00001 0.00119
Ge8 0.00013 -0.00001 -0.00094
Ge9 0.00016 0.00001 -0.00028
Ge10 0.00019 0.00001 0.00002
Ge11 0.00025 -0.00001 -0.00035
Ge12 -0.00024 0.00001 -0.00001
Ge13 -0.00009 0.00000 -0.00031
Ge14 0.00003 0.00000 -0.00033
Ge15 -0.00022 0.00000 0.00026
Ge16 0.00003 0.00002 0.00006
Ge17 0.00017 0.00002 -0.00021
Ge18 -0.00003 -0.00003 -0.00024
Ge19 0.00006 -0.00001 0.00028
Ge20 0.00013 0.00000 0.00002
Ge21 -0.00017 0.00000 0.00068
Ge22 -0.00015 -0.00002 0.00035
Ge23 -0.00018 0.00002 -0.00056
Ge24 -0.00010 -0.00007 0.00098
Ge25 0.00104 0.00309 0.23886
Ge26 0.00018 0.00001 0.00024
Ge27 0.00003 0.00012 -0.00780
Ge28 0.00016 -0.00010 -0.10021
Ge29 -0.00020 0.00001 -0.00018
Ge30 -0.00017 0.00003 -0.01173
Ge31 -0.00017 -0.00001 0.00015
Ge32 0.00019 0.00001 -0.00040
Ge33 0.00006 0.00001 -0.00033
Ge34 -0.00013 0.00001 -0.00028
Ge35 0.00016 0.00001 0.00064
Ge36 0.00000 0.00002 -0.00005
Ge37 -0.00018 0.00001 0.00014
Ge38 0.00004 -0.00002 -0.00035
Ge39 0.00004 -0.00003 0.00000
Ge40 -0.00005 0.00000 0.00066

Ge26 moved by 0.01299 -0.00750 0.00000; energy -191076.240361
Mg1 0.00011 0.00000 -0.00014
Mg2 -0.00034 0.00023 0.00158
Ga1 -0.00007 0.00000 0.00179
Ga2 0.00055 -0.00001 -0.00201
Ga3 0.00218 -0.00094 0.00047
Ga4 0.00381 -0.00241 -0.00035
Ge1 0.00024 0.00002 0.00050
Ge2 0.00016 -0.00003 0.00065
Ge3 0.00012 0.00001 -0.00043
Ge4 -0.00002 -0.00001 0.00039
Ge5 -0.00011 -0.00001 -0.00095
Ge6 -0.00034 0.00001 0.00087
Ge7 -0.00006 0.00001 0.00127
Ge8 0.00013 -0.00001 -0.00083
Ge9 0.00016 0.00001 -0.00033
Ge10 0.00019 0.00001 0.00000
Ge11 0.00025 -0.00001 -0.00031
Ge12 -0.00024 0.00001 -0.00004
Ge13 -0.00035 0.00016 -0.00066
Ge14 0.00003 0.00000 -0.00047
Ge15 -0.00022 0.00000 0.00025
Ge16 -0.00001 0.00005 -0.00023
Ge17 0.00015 0.00002 0.00015
Ge18 -0.00009 0.00001 -0.00052
Ge19 0.00006 -0.00001 0.00032
Ge20 0.00012 0.00000 0.00014
Ge21 -0.00017 0.00000 0.00065
Ge22 -0.00015 -0.00002 0.00040
Ge23 -0.00018 0.00001 -0.00060
Ge24 0.00004 -0.00006 0.00020
Ge25 -0.00122 0.00023 -0.00061
Ge26 -0.14034 0.07838 -0.00174
Ge27 0.00268 -0.00151 -0.00076
Ge28 0.00057 -0.00022 0.00025
Ge29 -0.00023 0.00002 -0.00028
Ge30 -0.00021 0.00004 -0.00029
Ge31 -0.00010 -0.00006 -0.00019
Ge32 0.13404 -0.07456 0.00141
Ge33 0.00007 0.00001 -0.00033
Ge34 -0.00012 0.00000 -0.00035
Ge35 -0.00097 0.00066 0.00079
Ge36 0.00001 0.00002 -0.00008
Ge37 -0.00018 0.00001 0.00019
Ge38 0.00004 -0.00002 -0.00042
Ge39 0.00008 -0.00003 -0.00005
Ge40 -0.00005 0.00000 0.00070

Ge26 moved by -0.01299 0.00750 0.00000; energy -191076.240356
Mg1 0.00011 0.00000 -0.00014
Mg2 0.00048 -0.00024 0.00157
Ga1 -0.00006 0.00000 0.00179
Ga2 0.00055 -0.00001 -0.00201
Ga3 -0.00113 0.00098 0.00047
Ga4 -0.00452 0.00240 -0.00028
Ge1 0.00030 -0.00002 0.00050
Ge2 0.00014 -0.00002 0.00065
Ge3 0.00011 0.00002 -0.00043
Ge4 -0.00002 -0.00001 0.00039
Ge5 -0.00011 -0.00001 -0.00095
Ge6 -0.00034 0.00001 0.00087
Ge7 -0.00006 0.00001 0.00127
Ge8 0.00013 -0.00001 -0.00083
Ge9 0.00016 0.00001 -0.00033
Ge10 0.00019 0.00001 0.00000
Ge11 0.00025 -0.00001 -0.00031
Ge12 -0.00024 0.00001 -0.00004
Ge13 0.00017 -0.00015 -0.00066
Ge14 0.00003 0.00000 -0.00047
Ge15 -0.00022 0.00000 0.00025
Ge16 0.00007 0.00000 -0.00023
Ge17 0.00019 0.00000 0.00015
Ge18 0.00003 -0.00006 -0.00052
Ge19 0.00007 -0.00002 0.00032
Ge20 0.00013 0.00000 0.00014
Ge21 -0.00017 0.00000 0.00065
Ge22 -0.00015 -0.00002 0.00040
Ge23 -0.00018 0.00002 -0.00060
Ge24 -0.00016 0.00005 0.00020
Ge25 -0.00033 -0.00028 -0.00061
Ge26 0.13832 -0.08248 -0.00176
Ge27 -0.00271 0.00160 -0.00076
Ge28 -0.00016 0.00020 0.00025
Ge29 -0.00018 -0.00001 -0.00028
Ge30 -0.00014 0.00000 -0.00029
Ge31 -0.00025 0.00002 -0.00018
Ge32 -0.13133 0.07862 0.00137
Ge33 0.00006 0.00001 -0.00033
Ge34 -0.00013 0.00001 -0.00035
Ge35 0.00129 -0.00064 0.00079
Ge36 0.00000 0.00002 -0.00008
Ge37 -0.00018 0.00002 0.00019
Ge38 0.00004 -0.00002 -0.00042
Ge39 0.00002 0.00000 -0.00005
Ge40 -0.00006 0.00000 0.00070

Ge26 moved by 0.00024 0.00042 0.01499; energy -191076.240205
Mg1 0.00011 0.00000 -0.00016
Mg2 0.00006 -0.00002 0.00206
Ga1 -0.00006 0.00000 0.00163
Ga2 0.00055 -0.00001 -0.00189
Ga3 0.00055 0.00006 -0.00039
Ga4 -0.00032 0.00013 0.08436
Ge1 0.00027 0.00000 0.00010
Ge2 0.00015 -0.00003 0.00066
Ge3 0.00011 0.00001 -0.00041
Ge4 -0.00002 -0.00001 0.00038
Ge5 -0.00011 -0.00001 -0.00090
Ge6 -0.00034 0.00001 0.00086
Ge7 -0.00006 0.00001 0.00129
Ge8 0.00013 -0.00001 -0.00082
Ge9 0.00016 0.00001 -0.00032
Ge10 0.00019 0.00001 0.00002
Ge11 0.00025 -0.00001 -0.00031
Ge12 -0.00024 0.00001 -0.00005
Ge13 -0.00010 0.00000 -0.00033
Ge14 0.00003 0.00000 -0.00047
Ge15 -0.00022 0.00000 0.00026
Ge16 0.00003 0.00002 -0.00018
Ge17 0.00017 0.00001 0.00008
Ge18 -0.00003 -0.00003 -0.00049
Ge19 0.00006 -0.00002 0.00030
Ge20 0.00013 0.00000 0.00013
Ge21 -0.00017 0.00000 0.00066
Ge22 -0.00015 -0.00002 0.00042
Ge23 -0.00018 0.00002 -0.00068
Ge24 -0.00006 0.00000 0.00021
Ge25 -0.00078 -0.00003 -0.00079
Ge26 -0.00244 -0.00456 -0.17880
Ge27 0.00003 0.00011 0.00518
Ge28 0.00021 -0.00001 0.00018
Ge29 -0.00021 0.00000 -0.00037
Ge30 -0.00018 0.00002 -0.00046
Ge31 -0.00017 0.00000 0.00899
Ge32 0.00271 0.00434 0.07682
Ge33 0.00006 0.00001 -0.00033
Ge34 -0.00013 0.00000 -0.00038
Ge35 0.00014 -0.00003 0.00359
Ge36 0.00000 0.00002 -0.00013
Ge37 -0.00018 0.00001 0.00023
Ge38 0.00004 -0.00002 -0.00046
Ge39 0.00005 -0.00001 -0.00003
Ge40 -0.00005 0.00000 0.00075

Ge26 moved by -0.00024 -0.00042 -0.01499; energy -191076.240190
Mg1 0.00011 0.00000 -0.00011
Mg2 0.00008 0.00001 0.00109
Ga1 -0.00006 0.00000 0.00196
Ga2 0.00055 -0.00001 -0.00213
Ga3 0.00048 -0.00004 0.00138
Ga4 -0.00038 -0.00014 -0.09100
Ge1 0.00027 0.00000 0.00088
Ge2 0.00015 -0.00003 0.00062
Ge3 0.00011 0.00001 -0.00045
Ge4 -0.00002 -0.00001 0.00040
Ge5 -0.00011 -0.00001 -0.00100
Ge6 -0.00034 0.00001 0.00087
Ge7 -0.00006 0.00001 0.00126
Ge8 0.00013 -0.00001 -0.00085
Ge9 0.00016 0.00001 -0.00033
Ge10 0.00019 0.00001 -0.00002
Ge11 0.00025 -0.00001 -0.00031
Ge12 -0.00024 0.00001 -0.00003
Ge13 -0.00009 0.00001 -0.00096
Ge14 0.00003 0.00000 -0.00048
Ge15 -0.00022 0.00000 0.00025
Ge16 0.00003 0.00002 -0.00027
Ge17 0.00017 0.00001 0.00020
Ge18 -0.00003 -0.00002 -0.00055
Ge19 0.00007 -0.00001 0.00034
Ge20 0.00013 0.00000 0.00015
Ge21 -0.00017 0.00000 0.00065
Ge22 -0.00015 -0.00002 0.00038
Ge23 -0.00018 0.00001 -0.00052
Ge24 -0.00006 -0.00001 0.00019
Ge25 -0.00076 0.00000 -0.00051
Ge26 0.00266 0.00435 0.18546
Ge27 -0.00008 -0.00006 -0.00690
Ge28 0.00019 -0.00003 0.00033
Ge29 -0.00021 0.00001 -0.00021
Ge30 -0.00017 0.00002 -0.00016
Ge31 -0.00017 -0.00001 -0.00901
Ge32 -0.00223 -0.00415 -0.07840
Ge33 0.00006 0.00001 -0.00032
Ge34 -0.00013 0.00000 -0.00032
Ge35 0.00018 0.00004 -0.00192
Ge36 0.00000 0.00002 -0.00003
Ge37 -0.00018 0.00001 0.00015
Ge38 0.00004 -0.00002 -0.00039
Ge39 0.00005 -0.00002 -0.00006
Ge40 -0.00005 0.00000 0.00065

Ge27 moved by 0.01299 -0.00750 0.00000; energy -191076.240411
Mg1 0.00011 0.00000 -0.00014
Mg2 0.04820 -0.02646 0.00074
Ga1 -0.00007 0.00000 0.00178
Ga2 0.00055 -0.00001 -0.00200
Ga3 0.00853 -0.00463 0.00045
Ga4 0.07411 -0.04497 0.00058
Ge1 0.00024 0.00001 0.00049
Ge2 0.00014 -0.00003 0.00065
Ge3 0.00011 0.00001 -0.00043
Ge4 -0.00002 -0.00001 0.00039
Ge5 -0.00011 -0.00001 -0.00095
Ge6 -0.00034 0.00001 0.00086
Ge7 -0.00006 0.00000 0.00127
Ge8 0.00013 -0.00001 -0.00083
Ge9 0.00016 0.00001 -0.00033
Ge10 0.00019 0.00001 0.00000
Ge11 0.00025 -0.00001 -0.00031
Ge12 -0.00024 0.00001 -0.00004
Ge13 -0.00004 -0.00003 -0.00066
Ge14 0.00003 0.00000 -0.00048
Ge15 -0.00022 0.00000 0.00025
Ge16 0.00004 0.00002 -0.00023
Ge17 0.00016 0.00002 0.00015
Ge18 -0.00001 -0.00004 -0.00053
Ge19 0.00006 -0.00001 0.00032
Ge20 0.00013 0.00000 0.00014
Ge21 -0.00017 0.00000 0.00065
Ge22 -0.00015 -0.00002 0.00040
Ge23 -0.00019 0.00002 -0.00060
Ge24 0.00038 -0.00026 0.00021
Ge25 -0.00352 0.00157 -0.00060
Ge26 0.00286 -0.00157 0.00008
Ge27 -0.13269 0.07727 -0.00111
Ge28 0.00259 -0.00139 0.00025
Ge29 -0.00029 0.00005 -0.00029
Ge30 -0.00040 0.00015 -0.00030
Ge31 0.00002 -0.00012 -0.00014
Ge32 -0.00053 0.00044 -0.00019
Ge33 0.00007 0.00001 -0.00033
Ge34 -0.00013 0.00000 -0.00035
Ge35 0.00014 0.00001 0.00080
Ge36 0.00001 0.00001 -0.00008
Ge37 -0.00018 0.00002 0.00019
Ge38 0.00004 -0.00003 -0.00042
Ge39 0.00016 -0.00008 -0.00005
Ge40 -0.00003 -0.00001 0.00071

Ge27 moved by -0.01299 0.00750 0.00000; energy -191076.240412
Mg1 0.00011 0.00000 -0.00014
Mg2 -0.04689 0.02846 0.00074
Ga1 -0.00006 0.00000 0.00178
Ga2 0.00055 -0.00001 -0.00200
Ga3 -0.00752 0.00462 0.00045
Ga4 -0.07652 0.04201 0.00057
Ge1 0.00030 -0.00001 0.00049
Ge2 0.00015 -0.00003 0.00065
Ge3 0.00011 0.00001 -0.00043
Ge4 -0.00002 -0.00001 0.00039
Ge5 -0.00011 -0.00001 -0.00095
Ge6 -0.00034 0.00001 0.00086
Ge7 -0.00006 0.00001 0.00127
Ge8 0.00013 -0.00001 -0.00083
Ge9 0.00016 0.00001 -0.00033
Ge10 0.00019 0.00001 0.00000
Ge11 0.00025 -0.00001 -0.00031
Ge12 -0.00024 0.00001 -0.00004
Ge13 -0.00014 0.00003 -0.00066
Ge14 0.00003 0.00000 -0.00048
Ge15 -0.00022 0.00000 0.00025
Ge16 0.00002 0.00003 -0.00023
Ge17 0.00018 0.00001 0.00015
Ge18 -0.00005 -0.00001 -0.00053
Ge19 0.00007 -0.00002 0.00032
Ge20 0.00012 0.00000 0.00014
Ge21 -0.00017 0.00000 0.00065
Ge22 -0.00015 -0.00002 0.00040
Ge23 -0.00017 0.00001 -0.00060
Ge24 -0.00050 0.00025 0.00020
Ge25 0.00198 -0.00160 -0.00060
Ge26 -0.00253 0.00154 0.00008
Ge27 0.13319 -0.07627 -0.00108
Ge28 -0.00218 0.00136 0.00025
Ge29 -0.00012 -0.00004 -0.00029
Ge30 0.00004 -0.00011 -0.00030
Ge31 -0.00035 0.00010 -0.00014
Ge32 0.00092 -0.00040 -0.00018
Ge33 0.00006 0.00001 -0.00033
Ge34 -0.00013 0.00000 -0.00035
Ge35 0.00017 0.00000 0.00080
Ge36 -0.00001 0.00002 -0.00008
Ge37 -0.00017 0.00001 0.00019
Ge38 0.00004 -0.00002 -0.00042
Ge39 -0.00006 0.00005 -0.00005
Ge40 -0.00007 0.00001 0.00071

Ge27 moved by 0.00024 0.00042 0.01499; energy -191076.241009
Mg1 0.00011 0.00000 -0.00026
Mg2 0.00093 0.00147 0.01594
Ga1 -0.00006 0.00000 0.00128
Ga2 0.00055 -0.00001 -0.00171
Ga3 0.00066 0.00026 0.00548
Ga4 0.00108 0.00246 0.04296
Ge1 0.00027 0.00000 0.00056
Ge2 0.00015 -0.00003 0.00093
Ge3 0.00011 0.00001 -0.00048
Ge4 -0.00002 -0.00001 0.00042
Ge5 -0.00011 -0.00001 -0.00073
Ge6 -0.00034 0.00001 0.00083
Ge7 -0.00006 0.00000 0.00136
Ge8 0.00013 -0.00001 -0.00074
Ge9 0.00016 0.00001 -0.00038
Ge10 0.00019 0.00001 -0.00001
Ge11 0.00025 -0.00001 -0.00028
Ge12 -0.00024 0.00000 -0.00005
Ge13 -0.00009 0.00001 -0.00082
Ge14 0.00003 0.00000 -0.00058
Ge15 -0.00022 0.00000 0.00025
Ge16 0.00003 0.00002 -0.00042
Ge17 0.00017 0.00001 0.00037
Ge18 -0.00003 -0.00002 -0.00069
Ge19 0.00007 -0.00001 0.00035
Ge20 0.00013 0.00000 0.00023
Ge21 -0.00017 0.00000 0.00063
Ge22 -0.00015 -0.00002 0.00036
Ge23 -0.00018 0.00001 -0.00055
Ge24 -0.00005 0.00001 -0.00022
Ge25 -0.00082 -0.00010 0.00622
Ge26 0.00022 0.00008 0.00624
Ge27 -0.00250 -0.00424 -0.07787
Ge28 0.00024 0.00006 -0.00159
Ge29 -0.00021 0.00000 -0.00020
Ge30 -0.00018 0.00002 0.00017
Ge31 -0.00017 0.00000 -0.00005
Ge32 0.00017 -0.00001 0.00260
Ge33 0.00006 0.00001 -0.00031
Ge34 -0.00013 0.00000 -0.00033
Ge35 0.00016 0.00000 0.00083
Ge36 0.00000 0.00002 -0.00005
Ge37 -0.00018 0.00001 0.00017
Ge38 0.00004 -0.00002 -0.00038
Ge39 0.00005 -0.00001 -0.00012
Ge40 -0.00005 0.00000 0.00067

Ge27 moved by -0.00024 -0.00042 -0.01499; energy -191076.240943
Mg1 0.00011 0.00000 -0.00001
Mg2 -0.00084 -0.00157 -0.01266
Ga1 -0.00007 0.00000 0.00231
Ga2 0.00055 -0.00001 -0.00231
Ga3 0.00037 -0.00025 -0.00504
Ga4 -0.00172 -0.00236 -0.04506
Ge1 0.00027 0.00000 0.00041
Ge2 0.00015 -0.00003 0.00035
Ge3 0.00011 0.00001 -0.00039
Ge4 -0.00002 -0.00001 0.00036
Ge5 -0.00011 -0.00001 -0.00117
Ge6 -0.00034 0.00001 0.00090
Ge7 -0.00006 0.00001 0.00119
Ge8 0.00013 -0.00001 -0.00092
Ge9 0.00016 0.00001 -0.00029
Ge10 0.00019 0.00001 0.00001
Ge11 0.00025 -0.00001 -0.00033
Ge12 -0.00024 0.00001 -0.00002
Ge13 -0.00009 0.00000 -0.00047
Ge14 0.00003 0.00000 -0.00036
Ge15 -0.00022 0.00000 0.00025
Ge16 0.00003 0.00002 -0.00002
Ge17 0.00017 0.00001 -0.00011
Ge18 -0.00003 -0.00003 -0.00033
Ge19 0.00006 -0.00002 0.00029
Ge20 0.00013 0.00000 0.00005
Ge21 -0.00017 0.00000 0.00068
Ge22 -0.00015 -0.00002 0.00044
Ge23 -0.00018 0.00002 -0.00066
Ge24 -0.00007 -0.00002 0.00065
Ge25 -0.00072 0.00007 -0.00786
Ge26 0.00012 -0.00009 -0.00583
Ge27 0.00243 0.00426 0.07771
Ge28 0.00016 -0.00009 0.00209
Ge29 -0.00020 0.00001 -0.00039
Ge30 -0.00017 0.00003 -0.00083
Ge31 -0.00017 -0.00001 -0.00021
Ge32 0.00020 0.00003 -0.00287
Ge33 0.00006 0.00001 -0.00034
Ge34 -0.00013 0.00000 -0.00037
Ge35 0.00016 0.00001 0.00077
Ge36 0.00000 0.00002 -0.00011
Ge37 -0.00018 0.00002 0.00020
Ge38 0.00004 -0.00003 -0.00046
Ge39 0.00005 -0.00002 0.00002
Ge40 -0.00005 0.00000 0.00074

Ge28 moved by 0.01299 -0.00750 0.00000; energy -191076.240338
Mg1 0.00011 0.00000 -0.00014
Mg2 0.00232 -0.00130 0.00168
Ga1 -0.00006 0.00000 0.00179
Ga2 0.00055 -0.00001 -0.00201
Ga3 0.00115 -0.00036 0.00049
Ga4 -0.00094 0.00032 -0.00065
Ge1 0.00030 -0.00002 0.00049
Ge2 0.00015 -0.00003 0.00065
Ge3 0.00011 0.00001 -0.00043
Ge4 -0.00002 -0.00001 0.00039
Ge5 -0.00011 -0.00001 -0.00095
Ge6 -0.00034 0.00001 0.00087
Ge7 -0.00006 0.00001 0.00127
Ge8 0.00013 -0.00001 -0.00083
Ge9 0.00016 0.00001 -0.00033
Ge10 0.00019 0.00001 0.00000
Ge11 0.00025 -0.00001 -0.00031
Ge12 -0.00024 0.00001 -0.00004
Ge13 -0.00013 0.00002 -0.00066
Ge14 0.00003 0.00001 -0.00047
Ge15 -0.00021 0.00000 0.00025
Ge16 0.00003 0.00003 -0.00023
Ge17 0.00019 0.00000 0.00015
Ge18 -0.00005 -0.00001 -0.00053
Ge19 0.00007 -0.00002 0.00032
Ge20 0.00013 0.00000 0.00014
Ge21 -0.00017 -0.00001 0.00065
Ge22 -0.00017 -0.00001 0.00040
Ge23 -0.00020 0.00003 -0.00060
Ge24 -0.00163 0.00088 0.00024
Ge25 0.00249 -0.00186 -0.00109
Ge26 0.00053 -0.00021 0.00009
Ge27 0.00236 -0.00135 -0.00077
Ge28 -0.14280 0.07979 0.00209
Ge29 -0.00105 0.00049 -0.00026
Ge30 0.13755 -0.07675 -0.00183
Ge31 -0.00020 0.00001 -0.00014
Ge32 0.00024 -0.00002 -0.00018
Ge33 0.00006 0.00001 -0.00032
Ge34 -0.00012 0.00000 -0.00035
Ge35 0.00021 -0.00003 0.00080
Ge36 -0.00001 0.00003 -0.00008
Ge37 -0.00019 0.00002 0.00018
Ge38 0.00004 -0.00003 -0.00042
Ge39 -0.00045 0.00027 -0.00005
Ge40 -0.00017 0.00007 0.00070

Ge28 moved by -0.01299 0.00750 0.00000; energy -191076.240332
Mg1 0.00011 0.00000 -0.00014
Mg2 -0.00217 0.00129 0.00168
Ga1 -0.00007 0.00000 0.00179
Ga2 0.00055 -0.00001 -0.00201
Ga3 -0.00012 0.00038 0.00049
Ga4 0.00023 -0.00036 -0.00065
Ge1 0.00024 0.00002 0.00049
Ge2 0.00014 -0.00003 0.00065
Ge3 0.00012 0.00001 -0.00043
Ge4 -0.00002 -0.00001 0.00039
Ge5 -0.00011 -0.00001 -0.00095
Ge6 -0.00034 0.00001 0.00087
Ge7 -0.00006 0.00000 0.00127
Ge8 0.00013 -0.00001 -0.00083
Ge9 0.00016 0.00001 -0.00033
Ge10 0.00019 0.00001 0.00000
Ge11 0.00025 -0.00001 -0.00031
Ge12 -0.00024 0.00001 -0.00004
Ge13 -0.00006 -0.00002 -0.00066
Ge14 0.00004 0.00000 -0.00047
Ge15 -0.00022 0.00001 0.00025
Ge16 0.00004 0.00002 -0.00023
Ge17 0.00015 0.00002 0.00015
Ge18 -0.00001 -0.00004 -0.00053
Ge19 0.00006 -0.00001 0.00032
Ge20 0.00012 0.00000 0.00014
Ge21 -0.00017 0.00000 0.00065
Ge22 -0.00013 -0.00004 0.00040
Ge23 -0.00016 0.00000 -0.00060
Ge24 0.00150 -0.00092 0.00024
Ge25 -0.00400 0.00188 -0.00108
Ge26 -0.00019 0.00021 0.00009
Ge27 -0.00241 0.00140 -0.00077
Ge28 0.14080 -0.08399 0.00212
Ge29 0.00064 -0.00048 -0.00026
Ge30 -0.13551 0.08093 -0.00186
Ge31 -0.00014 -0.00003 -0.00014
Ge32 0.00014 0.00004 -0.00018
Ge33 0.00007 0.00001 -0.00032
Ge34 -0.00013 0.00001 -0.00035
Ge35 0.00010 0.00004 0.00080
Ge36 0.00001 0.00001 -0.00008
Ge37 -0.00017 0.00001 0.00018
Ge38 0.00004 -0.00002 -0.00042
Ge39 0.00055 -0.00030 -0.00005
Ge40 0.00007 -0.00007 0.00070

Ge28 moved by 0.00024 0.00042 0.01499; energy -191076.240168
Mg1 0.00011 0.00000 -0.00011
Mg2 0.00011 0.00007 0.00234
Ga1 -0.00006 0.00000 0.00215
Ga2 0.00055 -0.00001 -0.00233
Ga3 0.00053 0.00004 0.00779
Ga4 -0.00037 -0.00004 -0.00066
Ge1 0.00027 0.00000 0.00044
Ge2 0.00015 -0.00003 0.00052
Ge3 0.00011 0.00001 -0.00043
Ge4 -0.00002 -0.00001 0.00040
Ge5 -0.00011 -0.00001 -0.00102
Ge6 -0.00034 0.00001 0.00090
Ge7 -0.00006 0.00001 0.00129
Ge8 0.00013 -0.00001 -0.00088
Ge9 0.00016 0.00001 -0.00032
Ge10 0.00019 0.00001 -0.00001
Ge11 0.00025 -0.00001 -0.00032
Ge12 -0.00024 0.00001 -0.00002
Ge13 -0.00009 0.00000 -0.00056
Ge14 0.00003 0.00000 -0.00044
Ge15 -0.00022 0.00000 0.00025
Ge16 0.00003 0.00002 -0.00014
Ge17 0.00017 0.00001 0.00003
Ge18 -0.00003 -0.00002 -0.00044
Ge19 0.00007 -0.00001 0.00032
Ge20 0.00013 0.00000 0.00011
Ge21 -0.00017 0.00000 0.00062
Ge22 -0.00015 -0.00002 0.00023
Ge23 -0.00018 0.00001 -0.00085
Ge24 -0.00009 -0.00006 0.01029
Ge25 -0.00073 0.00007 0.09961
Ge26 0.00018 0.00001 0.00000
Ge27 0.00002 0.00010 -0.00263
Ge28 -0.00237 -0.00445 -0.18853
Ge29 -0.00022 -0.00002 0.00111
Ge30 0.00231 0.00430 0.07140
Ge31 -0.00017 -0.00001 -0.00008
Ge32 0.00019 0.00001 -0.00042
Ge33 0.00006 0.00001 -0.00029
Ge34 -0.00013 0.00000 0.00000
Ge35 0.00016 0.00001 0.00073
Ge36 0.00000 0.00002 0.00015
Ge37 -0.00018 0.00001 0.00015
Ge38 0.00004 -0.00002 -0.00034
Ge39 0.00004 -0.00003 -0.00040
Ge40 -0.00005 0.00000 0.00039

Ge28 moved by -0.00024 -0.00042 -0.01499; energy -191076.240208
Mg1 0.00011 0.00000 -0.00017
Mg2 0.00003 -0.00007 0.00102
Ga1 -0.00006 0.00000 0.00145
Ga2 0.00055 -0.00001 -0.00171
Ga3 0.00051 -0.00001 -0.00639
Ga4 -0.00035 0.00000 -0.00053
Ge1 0.00027 0.00000 0.00055
Ge2 0.00015 -0.00003 0.00078
Ge3 0.00011 0.00001 -0.00044
Ge4 -0.00002 -0.00001 0.00038
Ge5 -0.00011 -0.00001 -0.00087
Ge6 -0.00034 0.00001 0.00083
Ge7 -0.00006 0.00001 0.00126
Ge8 0.00013 -0.00001 -0.00078
Ge9 0.00016 0.00001 -0.00034
Ge10 0.00019 0.00001 0.00001
Ge11 0.00025 -0.00001 -0.00029
Ge12 -0.00024 0.00001 -0.00004
Ge13 -0.00009 0.00000 -0.00076
Ge14 0.00003 0.00000 -0.00051
Ge15 -0.00022 0.00000 0.00026
Ge16 0.00003 0.00002 -0.00032
Ge17 0.00017 0.00001 0.00025
Ge18 -0.00003 -0.00002 -0.00060
Ge19 0.00006 -0.00001 0.00032
Ge20 0.00013 0.00000 0.00017
Ge21 -0.00017 0.00000 0.00068
Ge22 -0.00015 -0.00002 0.00054
Ge23 -0.00018 0.00002 -0.00063
Ge24 -0.00003 0.00004 -0.00999
Ge25 -0.00083 -0.00014 -0.09503
Ge26 0.00016 -0.00002 0.00015
Ge27 -0.00007 -0.00005 0.00106
Ge28 0.00289 0.00462 0.18045
Ge29 -0.00019 0.00003 -0.00182
Ge30 -0.00276 -0.00443 -0.06960
Ge31 -0.00017 -0.00001 -0.00021
Ge32 0.00019 0.00001 0.00009
Ge33 0.00006 0.00001 -0.00036
Ge34 -0.00013 0.00000 -0.00068
Ge35 0.00016 0.00000 0.00088
Ge36 0.00000 0.00002 -0.00030
Ge37 -0.00018 0.00002 0.00021
Ge38 0.00004 -0.00002 -0.00049
Ge39 0.00006 0.00000 0.00054
Ge40 -0.00005 0.00000 0.00098

Ge29 moved by 0.01299 -0.00750 0.00000; energy -191076.240311
Mg1 0.00011 0.00000 -0.00014
Mg2 -0.00001 0.00004 0.00162
Ga1 -0.00007 0.00000 0.00179
Ga2 0.00055 -0.00001 -0.00201
Ga3 0.00040 0.00008 0.00048
Ga4 -0.00035 -0.00002 -0.00065
Ge1 0.00026 0.00000 0.00049
Ge2 0.00015 -0.00003 0.00065
Ge3 0.00011 0.00001 -0.00043
Ge4 -0.00002 -0.00001 0.00039
Ge5 -0.00011 -0.00001 -0.00095
Ge6 -0.00034 0.00001 0.00086
Ge7 -0.00006 0.00001 0.00127
Ge8 0.00013 -0.00001 -0.00083
Ge9 0.00016 0.00001 -0.00033
Ge10 0.00019 0.00001 0.00000
Ge11 0.00025 -0.00001 -0.00031
Ge12 -0.00024 0.00001 -0.00004
Ge13 -0.00008 0.00000 -0.00066
Ge14 0.00003 0.00000 -0.00047
Ge15 -0.00022 0.00000 0.00025
Ge16 0.00003 0.00002 -0.00023
Ge17 0.00017 0.00002 0.00015
Ge18 -0.00002 -0.00003 -0.00053
Ge19 0.00007 -0.00001 0.00032
Ge20 0.00013 0.00000 0.00014
Ge21 -0.00016 -0.00001 0.00065
Ge22 0.00046 -0.00038 0.00040
Ge23 -0.00154 0.00084 -0.00062
Ge24 0.13446 -0.08039 0.00175
Ge25 -0.00085 0.00003 -0.00064
Ge26 0.00015 0.00001 0.00008
Ge27 -0.00011 0.00007 -0.00078
Ge28 -0.00065 0.00047 0.00024
Ge29 -0.14363 0.08556 -0.00205
Ge30 -0.00157 0.00084 -0.00036
Ge31 -0.00015 -0.00002 -0.00014
Ge32 0.00017 0.00002 -0.00018
Ge33 0.00007 0.00001 -0.00032
Ge34 -0.00067 0.00032 -0.00035
Ge35 0.00014 0.00001 0.00081
Ge36 -0.00013 0.00009 -0.00008
Ge37 -0.00002 -0.00008 0.00018
Ge38 0.00002 -0.00001 -0.00042
Ge39 0.00995 -0.00580 0.00028
Ge40 0.00286 -0.00168 0.00069

Ge29 moved by -0.01299 0.00750 0.00000; energy -191076.240317
Mg1 0.00011 0.00000 -0.00014
Mg2 0.00015 -0.00005 0.00162
Ga1 -0.00006 0.00000 0.00179
Ga2 0.00055 -0.00001 -0.00201
Ga3 0.00064 -0.00005 0.00048
Ga4 -0.00037 -0.00002 -0.00065
Ge1 0.00028 0.00000 0.00049
Ge2 0.00015 -0.00003 0.00065
Ge3 0.00011 0.00001 -0.00043
Ge4 -0.00002 -0.00001 0.00039
Ge5 -0.00011 -0.00001 -0.00095
Ge6 -0.00034 0.00001 0.00086
Ge7 -0.00006 0.00001 0.00127
Ge8 0.00013 -0.00001 -0.00083
Ge9 0.00016 0.00001 -0.00033
Ge10 0.00019 0.00001 0.00000
Ge11 0.00025 -0.00001 -0.00031
Ge12 -0.00024 0.00001 -0.00004
Ge13 -0.00010 0.00001 -0.00066
Ge14 0.00003 0.00000 -0.00047
Ge15 -0.00022 0.00000 0.00025
Ge16 0.00003 0.00002 -0.00023
Ge17 0.00017 0.00001 0.00015
Ge18 -0.00003 -0.00002 -0.00053
Ge19 0.00006 -0.00001 0.00032
Ge20 0.00013 0.00000 0.00014
Ge21 -0.00018 0.00000 0.00065
Ge22 -0.00076 0.00033 0.00040
Ge23 0.00121 -0.00075 -0.00062
Ge24 -0.13693 0.07632 0.00173
Ge25 -0.00069 -0.00007 -0.00064
Ge26 0.00019 -0.00002 0.00008
Ge27 0.00006 -0.00002 -0.00078
Ge28 0.00104 -0.00051 0.00024
Ge29 0.14559 -0.08144 -0.00203
Ge30 0.00123 -0.00078 -0.00036
Ge31 -0.00018 0.00000 -0.00014
Ge32 0.00021 0.00000 -0.00018
Ge33 0.00006 0.00001 -0.00032
Ge34 0.00042 -0.00031 -0.00035
Ge35 0.00017 0.00000 0.00081
Ge36 0.00013 -0.00006 -0.00008
Ge37 -0.00033 0.00011 0.00018
Ge38 0.00006 -0.00003 -0.00042
Ge39 -0.00991 0.00566 0.00029
Ge40 -0.00296 0.00168 0.00068

Ge29 moved by 0.00024 0.00042 0.01499; energy -191076.240166
Mg1 0.00011 0.00000 -0.00010
Mg2 0.00007 -0.00001 0.00128
Ga1 -0.00006 0.00000 0.00161
Ga2 0.00055 -0.00001 -0.00176
Ga3 0.00051 0.00001 0.00109
Ga4 -0.00036 -0.00002 -0.00027
Ge1 0.00027 0.00000 0.00050
Ge2 0.00015 -0.00003 0.00069
Ge3 0.00011 0.00001 -0.00043
Ge4 -0.00002 -0.00001 0.00038
Ge5 -0.00011 -0.00001 -0.00095
Ge6 -0.00034 0.00001 0.00082
Ge7 -0.00006 0.00001 0.00120
Ge8 0.00013 -0.00001 -0.00081
Ge9 0.00016 0.00001 -0.00033
Ge10 0.00019 0.00001 0.00000
Ge11 0.00025 -0.00001 -0.00030
Ge12 -0.00024 0.00001 -0.00005
Ge13 -0.00009 0.00000 -0.00070
Ge14 0.00003 0.00000 -0.00049
Ge15 -0.00022 0.00000 0.00026
Ge16 0.00003 0.00002 -0.00026
Ge17 0.00017 0.00001 0.00018
Ge18 -0.00003 -0.00002 -0.00055
Ge19 0.00007 -0.00001 0.00032
Ge20 0.00013 0.00000 0.00015
Ge21 -0.00017 0.00000 0.00066
Ge22 -0.00014 0.00000 0.00068
Ge23 -0.00021 -0.00003 0.00939
Ge24 0.00250 0.00442 0.07331
Ge25 -0.00077 -0.00002 -0.00078
Ge26 0.00017 0.00000 0.00000
Ge27 -0.00003 0.00002 -0.00069
Ge28 0.00018 -0.00004 0.00175
Ge29 -0.00294 -0.00472 -0.18554
Ge30 -0.00020 -0.00002 0.00943
Ge31 -0.00017 -0.00001 -0.00017
Ge32 0.00019 0.00001 -0.00005
Ge33 0.00006 0.00001 -0.00036
Ge34 -0.00014 -0.00001 -0.00046
Ge35 0.00016 0.00001 0.00084
Ge36 0.00000 0.00001 -0.00060
Ge37 -0.00017 0.00002 0.00037
Ge38 0.00004 -0.00002 -0.00075
Ge39 0.00024 0.00032 0.09111
Ge40 0.00000 0.00009 0.00039

Ge29 moved by -0.00024 -0.00042 -0.01499; energy -191076.240133
Mg1 0.00011 0.00000 -0.00017
Mg2 0.00007 0.00000 0.00196
Ga1 -0.00006 0.00000 0.00192
Ga2 0.00055 -0.00001 -0.00220
Ga3 0.00052 0.00001 0.00001
Ga4 -0.00036 -0.00002 -0.00097
Ge1 0.00027 0.00000 0.00048
Ge2 0.00015 -0.00003 0.00062
Ge3 0.00011 0.00001 -0.00043
Ge4 -0.00002 -0.00001 0.00040
Ge5 -0.00011 -0.00001 -0.00094
Ge6 -0.00034 0.00001 0.00090
Ge7 -0.00006 0.00001 0.00133
Ge8 0.00013 -0.00001 -0.00085
Ge9 0.00016 0.00001 -0.00033
Ge10 0.00019 0.00001 0.00000
Ge11 0.00025 -0.00001 -0.00032
Ge12 -0.00024 0.00001 -0.00002
Ge13 -0.00009 0.00000 -0.00062
Ge14 0.00003 0.00000 -0.00046
Ge15 -0.00022 0.00000 0.00025
Ge16 0.00003 0.00002 -0.00020
Ge17 0.00017 0.00001 0.00011
Ge18 -0.00003 -0.00002 -0.00050
Ge19 0.00007 -0.00001 0.00032
Ge20 0.00013 0.00000 0.00013
Ge21 -0.00017 0.00000 0.00065
Ge22 -0.00016 -0.00004 0.00015
Ge23 -0.00016 0.00006 -0.01099
Ge24 -0.00252 -0.00426 -0.07543
Ge25 -0.00077 -0.00001 -0.00058
Ge26 0.00017 0.00000 0.00016
Ge27 -0.00002 0.00003 -0.00087
Ge28 0.00022 0.00001 -0.00117
Ge29 0.00241 0.00453 0.19346
Ge30 -0.00015 0.00007 -0.00998
Ge31 -0.00017 -0.00001 -0.00011
Ge32 0.00019 0.00001 -0.00030
Ge33 0.00006 0.00001 -0.00029
Ge34 -0.00012 0.00002 -0.00038
Ge35 0.00016 0.00001 0.00078
Ge36 0.00000 0.00002 0.00039
Ge37 -0.00018 0.00001 0.00004
Ge38 0.00004 -0.00002 -0.00014
Ge39 -0.00012 -0.00032 -0.09689
Ge40 -0.00011 -0.00009 0.00110

Ge30 moved by 0.01299 -0.00750 0.00000; energy -191076.240299
Mg1 0.00011 0.00000 -0.00014
Mg2 -0.00025 0.00018 0.00165
Ga1 -0.00007 0.00000 0.00179
Ga2 0.00055 -0.00001 -0.00201
Ga3 -0.00097 0.00090 0.00050
Ga4 -0.00045 0.00004 -0.00065
Ge1 0.00025 0.00001 0.00049
Ge2 0.00015 -0.00003 0.00065
Ge3 0.00011 0.00001 -0.00043
Ge4 -0.00002 -0.00001 0.00039
Ge5 -0.00011 -0.00001 -0.00095
Ge6 -0.00034 0.00001 0.00086
Ge7 -0.00006 0.00000 0.00127
Ge8 0.00013 -0.00001 -0.00083
Ge9 0.00016 0.00001 -0.00033
Ge10 0.00019 0.00001 0.00000
Ge11 0.00025 -0.00001 -0.00031
Ge12 -0.00024 0.00001 -0.00004
Ge13 -0.00006 -0.00001 -0.00066
Ge14 0.00003 0.00000 -0.00047
Ge15 -0.00022 0.00000 0.00025
Ge16 0.00003 0.00002 -0.00023
Ge17 0.00016 0.00002 0.00015
Ge18 -0.00002 -0.00003 -0.00053
Ge19 0.00006 -0.00001 0.00032
Ge20 0.00013 0.00000 0.00014
Ge21 -0.00017 0.00000 0.00065
Ge22 -0.00001 -0.00011 0.00040
Ge23 -0.00066 0.00030 -0.00060
Ge24 0.01014 -0.00597 0.00052
Ge25 -0.00123 0.00026 -0.00076
Ge26 0.00013 0.00002 0.00008
Ge27 -0.00025 0.00015 -0.00079
Ge28 0.13554 -0.08093 0.00185
Ge29 -0.00159 0.00084 -0.00030
Ge30 -0.14477 0.08629 -0.00207
Ge31 -0.00012 -0.00003 -0.00014
Ge32 0.00015 0.00003 -0.00018
Ge33 0.00007 0.00001 -0.00032
Ge34 -0.00026 0.00008 -0.00035
Ge35 0.00012 0.00003 0.00080
Ge36 -0.00002 0.00003 -0.00008
Ge37 -0.00013 -0.00001 0.00018
Ge38 0.00003 -0.00002 -0.00042
Ge39 0.00298 -0.00171 -0.00006
Ge40 0.00057 -0.00036 0.00070

Ge30 moved by -0.01299 0.00750 0.00000; energy -191076.240304
Mg1 0.00011 0.00000 -0.00014
Mg2 0.00039 -0.00019 0.00165
Ga1 -0.00006 0.00000 0.00179
Ga2 0.00055 -0.00001 -0.00201
Ga3 0.00203 -0.00084 0.00050
Ga4 -0.00026 -0.00007 -0.00065
Ge1 0.00029 -0.00001 0.00049
Ge2 0.00015 -0.00003 0.00065
Ge3 0.00011 0.00001 -0.00043
Ge4 -0.00002 -0.00001 0.00039
Ge5 -0.00011 -0.00001 -0.00095
Ge6 -0.00034 0.00001 0.00086
Ge7 -0.00007 0.00001 0.00127
Ge8 0.00013 -0.00001 -0.00083
Ge9 0.00016 0.00001 -0.00033
Ge10 0.00019 0.00001 0.00000
Ge11 0.00025 -0.00001 -0.00031
Ge12 -0.00024 0.00001 -0.00004
Ge13 -0.00012 0.00002 -0.00066
Ge14 0.00003 0.00000 -0.00048
Ge15 -0.00022 0.00000 0.00025
Ge16 0.00003 0.00002 -0.00023
Ge17 0.00018 0.00001 0.00015
Ge18 -0.00004 -0.00002 -0.00053
Ge19 0.00007 -0.00002 0.00032
Ge20 0.00013 0.00000 0.00014
Ge21 -0.00017 0.00000 0.00065
Ge22 -0.00029 0.00006 0.00040
Ge23 0.00030 -0.00026 -0.00060
Ge24 -0.01033 0.00584 0.00055
Ge25 -0.00030 -0.00028 -0.00076
Ge26 0.00021 -0.00002 0.00008
Ge27 0.00019 -0.00010 -0.00079
Ge28 -0.13752 0.07676 0.00181
Ge29 0.00122 -0.00077 -0.00031
Ge30 0.14682 -0.08210 -0.00206
Ge31 -0.00021 0.00002 -0.00014
Ge32 0.00023 -0.00001 -0.00018
Ge33 0.00006 0.00001 -0.00032
Ge34 0.00001 -0.00007 -0.00035
Ge35 0.00019 -0.00002 0.00080
Ge36 0.00003 0.00001 -0.00008
Ge37 -0.00022 0.00004 0.00018
Ge38 0.00005 -0.00003 -0.00042
Ge39 -0.00288 0.00167 -0.00007
Ge40 -0.00067 0.00035 0.00070

Ge30 moved by 0.00024 0.00042 0.01499; energy -191076.240231
Mg1 0.00011 0.00000 -0.00013
Mg2 0.00007 -0.00001 0.00102
Ga1 -0.00006 0.00000 0.00142
Ga2 0.00055 -0.00001 -0.00161
Ga3 0.00049 -0.00004 0.00311
Ga4 -0.00036 -0.00002 -0.00038
Ge1 0.00027 0.00000 0.00051
Ge2 0.00015 -0.00003 0.00073
Ge3 0.00011 0.00001 -0.00043
Ge4 -0.00002 -0.00001 0.00038
Ge5 -0.00011 -0.00001 -0.00091
Ge6 -0.00034 0.00001 0.00080
Ge7 -0.00006 0.00000 0.00120
Ge8 0.00013 -0.00001 -0.00078
Ge9 0.00016 0.00001 -0.00033
Ge10 0.00019 0.00001 0.00001
Ge11 0.00025 -0.00001 -0.00032
Ge12 -0.00024 0.00000 -0.00002
Ge13 -0.00009 0.00000 -0.00075
Ge14 0.00003 0.00000 -0.00049
Ge15 -0.00022 0.00000 0.00030
Ge16 0.00003 0.00002 -0.00029
Ge17 0.00017 0.00001 0.00023
Ge18 -0.00003 -0.00002 -0.00057
Ge19 0.00007 -0.00001 0.00031
Ge20 0.00013 0.00000 0.00016
Ge21 -0.00017 0.00000 0.00072
Ge22 -0.00015 -0.00002 0.00064
Ge23 -0.00019 0.00000 -0.00128
Ge24 0.00012 0.00034 0.09071
Ge25 -0.00078 -0.00003 0.01059
Ge26 0.00017 -0.00001 -0.00007
Ge27 -0.00003 0.00002 -0.00029
Ge28 0.00278 0.00444 0.06955
Ge29 -0.00023 -0.00004 0.00920
Ge30 -0.00292 -0.00474 -0.18286
Ge31 -0.00017 -0.00001 -0.00018
Ge32 0.00019 0.00001 -0.00006
Ge33 0.00006 0.00001 -0.00042
Ge34 -0.00013 0.00000 -0.00090
Ge35 0.00015 0.00000 0.00085
Ge36 0.00000 0.00002 -0.00044
Ge37 -0.00018 0.00002 0.00035
Ge38 0.00004 -0.00002 -0.00062
Ge39 0.00010 0.00008 0.00034
Ge40 -0.00004 0.00002 0.00101

Ge30 moved by -0.00024 -0.00042 -0.01499; energy -191076.240109
Mg1 0.00011 0.00000 -0.00015
Mg2 0.00008 0.00001 0.00228
Ga1 -0.00007 0.00000 0.00214
Ga2 0.00055 -0.00001 -0.00238
Ga3 0.00054 0.00006 -0.00193
Ga4 -0.00036 -0.00002 -0.00086
Ge1 0.00027 0.00000 0.00048
Ge2 0.00015 -0.00003 0.00059
Ge3 0.00011 0.00001 -0.00044
Ge4 -0.00002 -0.00001 0.00040
Ge5 -0.00011 -0.00001 -0.00098
Ge6 -0.00034 0.00001 0.00092
Ge7 -0.00006 0.00001 0.00134
Ge8 0.00013 -0.00001 -0.00087
Ge9 0.00016 0.00001 -0.00033
Ge10 0.00019 0.00001 -0.00002
Ge11 0.00025 -0.00001 -0.00030
Ge12 -0.00024 0.00001 -0.00004
Ge13 -0.00009 0.00000 -0.00058
Ge14 0.00003 0.00000 -0.00047
Ge15 -0.00022 0.00000 0.00022
Ge16 0.00003 0.00002 -0.00017
Ge17 0.00017 0.00001 0.00007
Ge18 -0.00003 -0.00003 -0.00048
Ge19 0.00006 -0.00002 0.00033
Ge20 0.00013 0.00000 0.00013
Ge21 -0.00017 0.00000 0.00060
Ge22 -0.00015 -0.00003 0.00018
Ge23 -0.00017 0.00003 -0.00022
Ge24 -0.00022 -0.00032 -0.09590
Ge25 -0.00076 0.00000 -0.01184
Ge26 0.00017 0.00000 0.00023
Ge27 -0.00002 0.00003 -0.00129
Ge28 -0.00228 -0.00430 -0.07145
Ge29 -0.00018 0.00005 -0.01021
Ge30 0.00246 0.00458 0.19047
Ge31 -0.00017 -0.00001 -0.00010
Ge32 0.00019 0.00001 -0.00026
Ge33 0.00006 0.00001 -0.00024
Ge34 -0.00012 0.00001 0.00018
Ge35 0.00016 0.00001 0.00076
Ge36 0.00000 0.00002 0.00024
Ge37 -0.00018 0.00001 0.00006
Ge38 0.00004 -0.00002 -0.00026
Ge39 0.00000 -0.00011 -0.00025
Ge40 -0.00006 -0.00002 0.00042

Ge31 moved by 0.01299 -0.00750 0.00000; energy -191076.240310
Mg1 0.00011 0.00000 -0.00014
Mg2 0.00001 0.00003 0.00160
Ga1 -0.00006 0.00000 0.00179
Ga2 0.00055 -0.00001 -0.00201
Ga3 0.00064 -0.00006 0.00047
Ga4 0.00172 -0.00122 -0.00067
Ge1 -0.00049 0.00044 0.00047
Ge2 0.00018 -0.00005 0.00065
Ge3 0.00011 0.00001 -0.00043
Ge4 -0.00002 -0.00001 0.00039
Ge5 -0.00011 -0.00001 -0.00095
Ge6 -0.00034 0.00001 0.00087
Ge7 -0.00006 0.00001 0.00127
Ge8 0.00013 -0.00001 -0.00083
Ge9 0.00016 0.00001 -0.00033
Ge10 0.00019 0.00001 0.00000
Ge11 0.00025 -0.00001 -0.00031
Ge12 -0.00024 0.00001 -0.00004
Ge13 -0.00147 0.00079 -0.00071
Ge14 0.00002 0.00001 -0.00048
Ge15 -0.00022 0.00000 0.00025
Ge16 -0.00014 0.00012 -0.00023
Ge17 0.00019 0.00001 0.00015
Ge18 -0.00052 0.00026 -0.00053
Ge19 0.00007 -0.00001 0.00032
Ge20 0.00013 0.00000 0.00014
Ge21 -0.00017 0.00000 0.00065
Ge22 -0.00015 -0.00002 0.00040
Ge23 -0.00017 0.00001 -0.00060
Ge24 -0.00008 0.00001 0.00020
Ge25 -0.00069 -0.00006 -0.00061
Ge26 0.00022 -0.00007 0.00005
Ge27 0.00016 -0.00008 -0.00077
Ge28 0.00017 0.00000 0.00025
Ge29 -0.00019 0.00000 -0.00029
Ge30 -0.00013 0.00000 -0.00030
Ge31 -0.14611 0.08148 -0.00194
Ge32 0.00907 -0.00504 0.00017
Ge33 0.00006 0.00001 -0.00033
Ge34 -0.00013 0.00000 -0.00035
Ge35 0.13753 -0.07657 0.00237
Ge36 0.00000 0.00002 -0.00008
Ge37 -0.00018 0.00001 0.00019
Ge38 0.00004 -0.00002 -0.00042
Ge39 0.00004 -0.00001 -0.00005
Ge40 -0.00005 0.00000 0.00070

Ge31 moved by -0.01299 0.00750 0.00000; energy -191076.240314
Mg1 0.00011 0.00000 -0.00014
Mg2 0.00013 -0.00004 0.00160
Ga1 -0.00006 0.00000 0.00179
Ga2 0.00055 -0.00001 -0.00201
Ga3 0.00039 0.00008 0.00047
Ga4 -0.00244 0.00118 -0.00067
Ge1 0.00103 -0.00044 0.00047
Ge2 0.00012 -0.00001 0.00065
Ge3 0.00011 0.00001 -0.00043
Ge4 -0.00002 -0.00001 0.00039
Ge5 -0.00011 -0.00001 -0.00095
Ge6 -0.00034 0.00001 0.00087
Ge7 -0.00006 0.00001 0.00127
Ge8 0.00013 -0.00001 -0.00083
Ge9 0.00016 0.00001 -0.00033
Ge10 0.00018 0.00001 0.00000
Ge11 0.00025 -0.00001 -0.00031
Ge12 -0.00024 0.00001 -0.00004
Ge13 0.00127 -0.00080 -0.00071
Ge14 0.00004 0.00000 -0.00048
Ge15 -0.00022 0.00000 0.00025
Ge16 0.00021 -0.00008 -0.00023
Ge17 0.00016 0.00002 0.00015
Ge18 0.00047 -0.00031 -0.00053
Ge19 0.00007 -0.00001 0.00032
Ge20 0.00012 0.00000 0.00014
Ge21 -0.00017 0.00000 0.00065
Ge22 -0.00015 -0.00002 0.00040
Ge23 -0.00019 0.00002 -0.00060
Ge24 -0.00004 -0.00002 0.00020
Ge25 -0.00085 0.00003 -0.00061
Ge26 0.00008 0.00000 0.00004
Ge27 -0.00021 0.00013 -0.00077
Ge28 0.00023 -0.00003 0.00025
Ge29 -0.00022 0.00001 -0.00029
Ge30 -0.00022 0.00005 -0.00030
Ge31 0.14340 -0.08562 -0.00191
Ge32 -0.00862 0.00518 0.00019
Ge33 0.00006 0.00001 -0.00033
Ge34 -0.00013 0.00001 -0.00035
Ge35 -0.13487 0.08066 0.00233
Ge36 0.00000 0.00002 -0.00008
Ge37 -0.00018 0.00001 0.00019
Ge38 0.00004 -0.00002 -0.00042
Ge39 0.00006 -0.00002 -0.00005
Ge40 -0.00005 0.00000 0.00070

Ge31 moved by 0.00024 0.00042 0.01499; energy -191076.240121
Mg1 0.00011 0.00000 -0.00014
Mg2 0.00007 -0.00001 0.00175
Ga1 -0.00006 0.00000 0.00180
Ga2 0.00055 -0.00001 -0.00203
Ga3 0.00052 0.00001 0.00054
Ga4 -0.00032 0.00004 -0.00150
Ge1 0.00026 -0.00002 0.00333
Ge2 0.00015 -0.00003 0.00047
Ge3 0.00011 0.00001 -0.00040
Ge4 -0.00002 -0.00001 0.00037
Ge5 -0.00011 -0.00001 -0.00095
Ge6 -0.00034 0.00001 0.00088
Ge7 -0.00006 0.00000 0.00128
Ge8 0.00013 -0.00001 -0.00085
Ge9 0.00016 0.00001 -0.00029
Ge10 0.00019 0.00001 0.00003
Ge11 0.00025 -0.00001 -0.00030
Ge12 -0.00024 0.00001 -0.00005
Ge13 -0.00012 -0.00004 0.00867
Ge14 0.00003 0.00000 -0.00042
Ge15 -0.00022 0.00000 0.00024
Ge16 0.00003 0.00002 -0.00011
Ge17 0.00017 0.00001 -0.00031
Ge18 -0.00004 -0.00004 -0.00013
Ge19 0.00007 -0.00001 0.00029
Ge20 0.00013 0.00000 0.00008
Ge21 -0.00017 0.00000 0.00064
Ge22 -0.00015 -0.00002 0.00038
Ge23 -0.00018 0.00001 -0.00061
Ge24 -0.00006 -0.00001 0.00020
Ge25 -0.00077 -0.00001 -0.00095
Ge26 0.00017 -0.00001 0.00892
Ge27 -0.00002 0.00003 -0.00072
Ge28 0.00020 -0.00002 0.00033
Ge29 -0.00021 0.00001 -0.00032
Ge30 -0.00017 0.00002 -0.00035
Ge31 -0.00291 -0.00473 -0.19019
Ge32 0.00035 0.00031 0.09132
Ge33 0.00006 0.00001 -0.00032
Ge34 -0.00013 0.00000 -0.00035
Ge35 0.00274 0.00444 0.07934
Ge36 0.00000 0.00002 -0.00008
Ge37 -0.00018 0.00002 0.00019
Ge38 0.00004 -0.00002 -0.00040
Ge39 0.00005 -0.00001 -0.00004
Ge40 -0.00005 0.00000 0.00071

Ge31 moved by -0.00024 -0.00042 -0.01499; energy -191076.240100
Mg1 0.00011 0.00000 -0.00013
Mg2 0.00007 0.00000 0.00147
Ga1 -0.00007 0.00000 0.00178
Ga2 0.00055 -0.00001 -0.00200
Ga3 0.00051 0.00001 0.00045
Ga4 -0.00040 -0.00009 0.00018
Ge1 0.00028 0.00002 -0.00234
Ge2 0.00015 -0.00003 0.00080
Ge3 0.00011 0.00001 -0.00047
Ge4 -0.00002 -0.00001 0.00041
Ge5 -0.00011 -0.00001 -0.00094
Ge6 -0.00034 0.00001 0.00085
Ge7 -0.00006 0.00001 0.00126
Ge8 0.00013 -0.00001 -0.00081
Ge9 0.00016 0.00001 -0.00036
Ge10 0.00019 0.00001 -0.00003
Ge11 0.00025 -0.00001 -0.00032
Ge12 -0.00024 0.00000 -0.00002
Ge13 -0.00007 0.00005 -0.00970
Ge14 0.00003 0.00000 -0.00054
Ge15 -0.00022 0.00000 0.00026
Ge16 0.00003 0.00003 -0.00035
Ge17 0.00017 0.00001 0.00056
Ge18 -0.00002 -0.00001 -0.00086
Ge19 0.00006 -0.00001 0.00036
Ge20 0.00013 0.00000 0.00020
Ge21 -0.00017 0.00000 0.00067
Ge22 -0.00015 -0.00002 0.00041
Ge23 -0.00018 0.00002 -0.00059
Ge24 -0.00006 0.00000 0.00021
Ge25 -0.00077 -0.00002 -0.00036
Ge26 0.00017 -0.00001 -0.00908
Ge27 -0.00003 0.00002 -0.00087
Ge28 0.00020 -0.00002 0.00019
Ge29 -0.00021 0.00000 -0.00026
Ge30 -0.00018 0.00002 -0.00027
Ge31 0.00246 0.00452 0.19719
Ge32 0.00005 -0.00026 -0.09758
Ge33 0.00006 0.00001 -0.00033
Ge34 -0.00013 0.00000 -0.00036
Ge35 -0.00233 -0.00427 -0.07904
Ge36 0.00000 0.00002 -0.00008
Ge37 -0.00018 0.00001 0.00019
Ge38 0.00004 -0.00002 -0.00043
Ge39 0.00005 -0.00002 -0.00005
Ge40 -0.00005 0.00000 0.00070

Ge32 moved by 0.01299 -0.00750 0.00000; energy -191076.240339
Mg1 0.00011 0.00000 -0.00014
Mg2 0.00018 -0.00007 0.00158
Ga1 -0.00006 0.00000 0.00179
Ga2 0.00055 -0.00001 -0.00201
Ga3 0.00045 0.00006 0.00046
Ga4 -0.00118 0.00046 -0.00059
Ge1 -0.00020 0.00027 0.00050
Ge2 0.00013 -0.00002 0.00065
Ge3 0.00011 0.00001 -0.00043
Ge4 -0.00002 -0.00001 0.00039
Ge5 -0.00011 -0.00001 -0.00095
Ge6 -0.00034 0.00001 0.00087
Ge7 -0.00006 0.00001 0.00127
Ge8 0.00013 -0.00001 -0.00083
Ge9 0.00016 0.00001 -0.00033
Ge10 0.00018 0.00001 0.00000
Ge11 0.00025 -0.00001 -0.00031
Ge12 -0.00024 0.00001 -0.00004
Ge13 0.00268 -0.00160 -0.00065
Ge14 0.00004 0.00000 -0.00047
Ge15 -0.00022 0.00000 0.00025
Ge16 0.00018 -0.00007 -0.00023
Ge17 0.00008 0.00007 0.00015
Ge18 0.00052 -0.00034 -0.00052
Ge19 0.00007 -0.00002 0.00032
Ge20 0.00013 0.00000 0.00014
Ge21 -0.00017 0.00000 0.00065
Ge22 -0.00015 -0.00002 0.00040
Ge23 -0.00019 0.00002 -0.00060
Ge24 -0.00003 -0.00002 0.00020
Ge25 -0.00084 0.00001 -0.00059
Ge26 0.13169 -0.07861 -0.00149
Ge27 -0.00075 0.00045 -0.00075
Ge28 0.00026 -0.00004 0.00025
Ge29 -0.00022 0.00001 -0.00028
Ge30 -0.00022 0.00004 -0.00029
Ge31 0.00864 -0.00518 -0.00050
Ge32 -0.14048 0.08391 0.00161
Ge33 0.00006 0.00001 -0.00033
Ge34 -0.00013 0.00001 -0.00035
Ge35 -0.00086 0.00063 0.00084
Ge36 0.00000 0.00002 -0.00008
Ge37 -0.00018 0.00002 0.00019
Ge38 0.00004 -0.00002 -0.00042
Ge39 0.00006 -0.00002 -0.00005
Ge40 -0.00005 0.00000 0.00070

Ge32 moved by -0.01299 0.00750 0.00000; energy -191076.240335
Mg1 0.00011 0.00000 -0.00014
Mg2 -0.00004 0.00006 0.00158
Ga1 -0.00006 0.00000 0.00179
Ga2 0.00055 -0.00001 -0.00201
Ga3 0.00059 -0.00003 0.00046
Ga4 0.00047 -0.00050 -0.00060
Ge1 0.00074 -0.00027 0.00050
Ge2 0.00017 -0.00004 0.00065
Ge3 0.00011 0.00001 -0.00043
Ge4 -0.00002 -0.00001 0.00039
Ge5 -0.00011 -0.00001 -0.00095
Ge6 -0.00034 0.00001 0.00087
Ge7 -0.00006 0.00001 0.00127
Ge8 0.00013 -0.00001 -0.00083
Ge9 0.00016 0.00001 -0.00033
Ge10 0.00019 0.00001 0.00000
Ge11 0.00025 -0.00001 -0.00031
Ge12 -0.00024 0.00001 -0.00004
Ge13 -0.00287 0.00160 -0.00065
Ge14 0.00002 0.00001 -0.00047
Ge15 -0.00022 0.00000 0.00025
Ge16 -0.00012 0.00011 -0.00023
Ge17 0.00027 -0.00004 0.00015
Ge18 -0.00058 0.00029 -0.00052
Ge19 0.00006 -0.00001 0.00032
Ge20 0.00012 0.00000 0.00014
Ge21 -0.00017 0.00000 0.00065
Ge22 -0.00015 -0.00002 0.00040
Ge23 -0.00017 0.00001 -0.00060
Ge24 -0.00008 0.00001 0.00020
Ge25 -0.00071 -0.00006 -0.00059
Ge26 -0.13368 0.07457 -0.00153
Ge27 0.00071 -0.00039 -0.00075
Ge28 0.00015 0.00002 0.00025
Ge29 -0.00019 -0.00001 -0.00028
Ge30 -0.00014 0.00000 -0.00029
Ge31 -0.00905 0.00505 -0.00049
Ge32 0.14320 -0.07983 0.00165
Ge33 0.00006 0.00001 -0.00033
Ge34 -0.00012 0.00000 -0.00035
Ge35 0.00120 -0.00056 0.00084
Ge36 0.00000 0.00002 -0.00008
Ge37 -0.00018 0.00001 0.00019
Ge38 0.00004 -0.00002 -0.00042
Ge39 0.00004 -0.00001 -0.00005
Ge40 -0.00005 0.00000 0.00070

Ge32 moved by 0.00024 0.00042 0.01499; energy -191076.240091
Mg1 0.00011 0.00000 -0.00015
Mg2 0.00007 0.00000 0.00156
Ga1 -0.00007 0.00000 0.00178
Ga2 0.00055 -0.00001 -0.00201
Ga3 0.00051 0.00001 0.00070
Ga4 -0.00037 -0.00005 0.00877
Ge1 0.00026 -0.00002 0.00082
Ge2 0.00015 -0.00003 0.00073
Ge3 0.00011 0.00001 -0.00047
Ge4 -0.00002 -0.00001 0.00041
Ge5 -0.00011 -0.00001 -0.00093
Ge6 -0.00034 0.00001 0.00085
Ge7 -0.00006 0.00001 0.00127
Ge8 0.00013 -0.00001 -0.00080
Ge9 0.00016 0.00001 -0.00036
Ge10 0.00019 0.00001 -0.00003
Ge11 0.00025 -0.00001 -0.00032
Ge12 -0.00024 0.00001 -0.00001
Ge13 -0.00004 0.00009 -0.00162
Ge14 0.00003 0.00000 -0.00053
Ge15 -0.00022 0.00000 0.00026
Ge16 0.00003 0.00003 -0.00035
Ge17 0.00017 0.00001 0.00022
Ge18 -0.00002 -0.00001 -0.00078
Ge19 0.00006 -0.00001 0.00036
Ge20 0.00013 0.00000 0.00017
Ge21 -0.00017 0.00000 0.00067
Ge22 -0.00015 -0.00002 0.00039
Ge23 -0.00018 0.00002 -0.00054
Ge24 -0.00006 0.00000 0.00016
Ge25 -0.00077 -0.00002 -0.00037
Ge26 0.00259 0.00415 0.07831
Ge27 -0.00004 0.00000 0.00195
Ge28 0.00020 -0.00002 -0.00001
Ge29 -0.00021 0.00000 -0.00016
Ge30 -0.00018 0.00002 -0.00019
Ge31 -0.00003 0.00026 0.09726
Ge32 -0.00238 -0.00443 -0.19700
Ge33 0.00006 0.00001 -0.00033
Ge34 -0.00013 0.00000 -0.00034
Ge35 0.00014 -0.00002 0.01036
Ge36 0.00000 0.00002 -0.00005
Ge37 -0.00018 0.00001 0.00017
Ge38 0.00004 -0.00002 -0.00041
Ge39 0.00005 -0.00002 -0.00009
Ge40 -0.00005 0.00000 0.00068

Ge32 moved by -0.00024 -0.00042 -0.01499; energy -191076.240138
Mg1 0.00011 0.00000 -0.00013
Mg2 0.00007 -0.00001 0.00161
Ga1 -0.00006 0.00000 0.00178
Ga2 0.00055 -0.00001 -0.00199
Ga3 0.00052 0.00001 0.00022
Ga4 -0.00035 0.00000 -0.01033
Ge1 0.00028 0.00001 0.00017
Ge2 0.00015 -0.00003 0.00057
Ge3 0.00011 0.00001 -0.00040
Ge4 -0.00002 -0.00001 0.00037
Ge5 -0.00011 -0.00001 -0.00096
Ge6 -0.00034 0.00001 0.00089
Ge7 -0.00006 0.00000 0.00127
Ge8 0.00013 -0.00001 -0.00086
Ge9 0.00016 0.00001 -0.00030
Ge10 0.00019 0.00001 0.00003
Ge11 0.00025 -0.00001 -0.00030
Ge12 -0.00024 0.00001 -0.00006
Ge13 -0.00014 -0.00008 0.00035
Ge14 0.00003 0.00000 -0.00042
Ge15 -0.00022 0.00000 0.00025
Ge16 0.00003 0.00002 -0.00011
Ge17 0.00017 0.00002 0.00009
Ge18 -0.00004 -0.00004 -0.00026
Ge19 0.00007 -0.00001 0.00029
Ge20 0.00013 0.00000 0.00011
Ge21 -0.00017 0.00000 0.00064
Ge22 -0.00015 -0.00002 0.00041
Ge23 -0.00018 0.00001 -0.00065
Ge24 -0.00006 -0.00001 0.00023
Ge25 -0.00077 -0.00001 -0.00086
Ge26 -0.00235 -0.00433 -0.07691
Ge27 -0.00001 0.00005 -0.00353
Ge28 0.00020 -0.00002 0.00051
Ge29 -0.00021 0.00001 -0.00040
Ge30 -0.00017 0.00002 -0.00039
Ge31 -0.00033 -0.00031 -0.09163
Ge32 0.00288 0.00464 0.18942
Ge33 0.00006 0.00001 -0.00032
Ge34 -0.00013 0.00000 -0.00035
Ge35 0.00018 0.00004 -0.00841
Ge36 0.00000 0.00002 -0.00011
Ge37 -0.00018 0.00001 0.00020
Ge38 0.00004 -0.00002 -0.00043
Ge39 0.00005 -0.00001 -0.00001
Ge40 -0.00005 0.00000 0.00072

Ge33 moved by 0.01299 -0.00750 0.00000; energy -191076.240310
Mg1 0.00012 -0.00001 -0.00014
Mg2 0.00007 0.00000 0.00161
Ga1 -0.00008 0.00001 0.00179
Ga2 0.00086 -0.00018 -0.00202
Ga3 0.00051 0.00001 0.00048
Ga4 -0.00036 -0.00002 -0.00064
Ge1 0.00027 0.00000 0.00049
Ge2 0.00014 -0.00003 0.00065
Ge3 0.00012 0.00001 -0.00043
Ge4 -0.00005 0.00000 0.00039
Ge5 0.00003 -0.00009 -0.00095
Ge6 -0.00059 0.00015 0.00086
Ge7 0.00003 -0.00005 0.00128
Ge8 0.00009 0.00002 -0.00083
Ge9 0.00018 0.00000 -0.00033
Ge10 0.00022 -0.00001 0.00000
Ge11 -0.00110 0.00073 -0.00034
Ge12 0.00246 -0.00155 -0.00005
Ge13 -0.00009 0.00000 -0.00066
Ge14 0.00004 0.00000 -0.00047
Ge15 0.00968 -0.00563 0.00061
Ge16 0.00003 0.00002 -0.00023
Ge17 0.00017 0.00001 0.00015
Ge18 -0.00003 -0.00002 -0.00053
Ge19 0.00005 -0.00001 0.00032
Ge20 0.00012 0.00000 0.00014
Ge21 0.13732 -0.07669 0.00218
Ge22 -0.00007 -0.00007 0.00040
Ge23 -0.00018 0.00001 -0.00060
Ge24 -0.00006 0.00000 0.00020
Ge25 -0.00077 -0.00002 -0.00063
Ge26 0.00017 -0.00001 0.00008
Ge27 -0.00002 0.00002 -0.00078
Ge28 0.00020 -0.00001 0.00026
Ge29 -0.00020 0.00000 -0.00028
Ge30 -0.00017 0.00002 -0.00030
Ge31 -0.00017 -0.00001 -0.00014
Ge32 0.00019 0.00001 -0.00018
Ge33 -0.14619 0.08172 -0.00209
Ge34 -0.00016 0.00002 -0.00035
Ge35 0.00016 0.00001 0.00081
Ge36 -0.00056 0.00035 -0.00008
Ge37 -0.00103 0.00051 0.00016
Ge38 -0.00132 0.00075 -0.00046
Ge39 0.00004 -0.00001 -0.00005
Ge40 -0.00007 0.00001 0.00070

Ge33 moved by -0.01299 0.00750 0.00000; energy -191076.240309
Mg1 0.00010 0.00001 -0.00014
Mg2 0.00007 0.00000 0.00161
Ga1 -0.00005 -0.00001 0.00179
Ga2 0.00025 0.00017 -0.00202
Ga3 0.00052 0.00001 0.00048
Ga4 -0.00036 -0.00002 -0.00064
Ge1 0.00027 0.00000 0.00049
Ge2 0.00015 -0.00003 0.00065
Ge3 0.00010 0.00002 -0.00043
Ge4 0.00000 -0.00002 0.00039
Ge5 -0.00025 0.00007 -0.00095
Ge6 -0.00010 -0.00013 0.00086
Ge7 -0.00016 0.00006 0.00128
Ge8 0.00017 -0.00003 -0.00083
Ge9 0.00014 0.00002 -0.00033
Ge10 0.00015 0.00003 0.00000
Ge11 0.00156 -0.00081 -0.00033
Ge12 -0.00294 0.00157 -0.00005
Ge13 -0.00009 0.00000 -0.00066
Ge14 0.00003 0.00001 -0.00047
Ge15 -0.01005 0.00576 0.00058
Ge16 0.00003 0.00002 -0.00023
Ge17 0.00017 0.00001 0.00015
Ge18 -0.00003 -0.00002 -0.00053
Ge19 0.00008 -0.00002 0.00032
Ge20 0.00013 0.00000 0.00014
Ge21 -0.13531 0.08075 0.00220
Ge22 -0.00023 0.00002 0.00040
Ge23 -0.00018 0.00001 -0.00060
Ge24 -0.00006 -0.00001 0.00020
Ge25 -0.00077 -0.00001 -0.00063
Ge26 0.00017 0.00000 0.00008
Ge27 -0.00003 0.00003 -0.00078
Ge28 0.00020 -0.00002 0.00026
Ge29 -0.00021 0.00001 -0.00028
Ge30 -0.00018 0.00002 -0.00030
Ge31 -0.00017 -0.00001 -0.00014
Ge32 0.00019 0.00001 -0.00018
Ge33 0.14394 -0.08582 -0.00209
Ge34 -0.00010 -0.00001 -0.00035
Ge35 0.00016 0.00001 0.00081
Ge36 0.00057 -0.00030 -0.00008
Ge37 0.00068 -0.00048 0.00016
Ge38 0.00138 -0.00081 -0.00046
Ge39 0.00006 -0.00002 -0.00005
Ge40 -0.00003 -0.00001 0.00070

Ge33 moved by 0.00024 0.00042 0.01499; energy -191076.240114
Mg1 0.00011 0.00000 -0.00002
Mg2 0.00007 0.00000 0.00160
Ga1 -0.00006 0.00000 0.00154
Ga2 0.00056 0.00000 -0.00182
Ga3 0.00052 0.00001 0.00053
Ga4 -0.00036 -0.00002 -0.00061
Ge1 0.00027 0.00000 0.00048
Ge2 0.00015 -0.00003 0.00063
Ge3 0.00011 0.00001 -0.00041
Ge4 -0.00002 -0.00001 0.00036
Ge5 -0.00011 -0.00001 -0.00113
Ge6 -0.00035 0.00000 0.00116
Ge7 -0.00006 0.00001 0.00114
Ge8 0.00013 -0.00001 -0.00083
Ge9 0.00016 0.00001 -0.00032
Ge10 0.00019 0.00001 0.00004
Ge11 0.00022 -0.00005 0.00894
Ge12 -0.00019 0.00009 -0.00103
Ge13 -0.00009 0.00000 -0.00066
Ge14 0.00003 0.00000 -0.00046
Ge15 -0.00001 0.00033 0.09126
Ge16 0.00003 0.00002 -0.00023
Ge17 0.00017 0.00001 0.00014
Ge18 -0.00003 -0.00002 -0.00051
Ge19 0.00006 -0.00002 0.00030
Ge20 0.00013 0.00000 0.00012
Ge21 0.00238 0.00444 0.07885
Ge22 -0.00015 -0.00002 -0.00024
Ge23 -0.00018 0.00002 -0.00070
Ge24 -0.00006 -0.00001 0.00028
Ge25 -0.00077 -0.00001 -0.00062
Ge26 0.00017 0.00000 0.00007
Ge27 -0.00002 0.00003 -0.00077
Ge28 0.00020 -0.00002 0.00030
Ge29 -0.00021 0.00001 -0.00032
Ge30 -0.00018 0.00002 -0.00041
Ge31 -0.00017 -0.00001 -0.00013
Ge32 0.00019 0.00001 -0.00018
Ge33 -0.00266 -0.00472 -0.19005
Ge34 -0.00013 0.00000 -0.00054
Ge35 0.00016 0.00001 0.00080
Ge36 -0.00001 0.00000 0.00040
Ge37 -0.00019 -0.00001 0.00264
Ge38 0.00001 -0.00006 0.00960
Ge39 0.00005 -0.00002 0.00006
Ge40 -0.00005 0.00000 0.00075

Ge33 moved by -0.00024 -0.00042 -0.01499; energy -191076.240109
Mg1 0.00011 0.00000 -0.00023
Mg2 0.00007 0.00000 0.00163
Ga1 -0.00006 0.00000 0.00194
Ga2 0.00055 -0.00002 -0.00207
Ga3 0.00052 0.00001 0.00044
Ga4 -0.00036 -0.00002 -0.00067
Ge1 0.00027 0.00000 0.00051
Ge2 0.00015 -0.00003 0.00067
Ge3 0.00011 0.00001 -0.00045
Ge4 -0.00002 -0.00001 0.00042
Ge5 -0.00011 -0.00002 -0.00077
Ge6 -0.00034 0.00002 0.00055
Ge7 -0.00006 0.00000 0.00135
Ge8 0.00013 0.00000 -0.00081
Ge9 0.00016 0.00001 -0.00034
Ge10 0.00019 0.00001 -0.00005
Ge11 0.00027 0.00003 -0.00983
Ge12 -0.00029 -0.00008 0.00092
Ge13 -0.00009 0.00000 -0.00067
Ge14 0.00003 0.00000 -0.00049
Ge15 -0.00040 -0.00029 -0.09666
Ge16 0.00003 0.00002 -0.00024
Ge17 0.00017 0.00001 0.00016
Ge18 -0.00003 -0.00002 -0.00054
Ge19 0.00007 -0.00001 0.00034
Ge20 0.00013 0.00000 0.00015
Ge21 -0.00262 -0.00428 -0.07913
Ge22 -0.00015 -0.00002 0.00096
Ge23 -0.00018 0.00001 -0.00051
Ge24 -0.00006 -0.00001 0.00013
Ge25 -0.00077 -0.00001 -0.00064
Ge26 0.00017 0.00000 0.00008
Ge27 -0.00002 0.00003 -0.00080
Ge28 0.00020 -0.00002 0.00022
Ge29 -0.00021 0.00001 -0.00025
Ge30 -0.00018 0.00002 -0.00021
Ge31 -0.00017 -0.00001 -0.00015
Ge32 0.00019 0.00001 -0.00017
Ge33 0.00268 0.00455 0.19694
Ge34 -0.00013 0.00001 -0.00021
Ge35 0.00016 0.00001 0.00081
Ge36 0.00001 0.00004 -0.00049
Ge37 -0.00016 0.00004 -0.00236
Ge38 0.00007 0.00002 -0.01004
Ge39 0.00005 -0.00001 -0.00013
Ge40 -0.00005 0.00000 0.00069

Ge34 moved by 0.01299 -0.00750 0.00000; energy -191076.240306
Mg1 0.00011 0.00000 -0.00014
Mg2 0.00007 0.00000 0.00161
Ga1 -0.00007 0.00000 0.00179
Ga2 0.00054 0.00000 -0.00201
Ga3 0.00052 0.00001 0.00048
Ga4 -0.00037 -0.00002 -0.00064
Ge1 0.00027 0.00000 0.00049
Ge2 0.00015 -0.00003 0.00065
Ge3 0.00011 0.00001 -0.00043
Ge4 -0.00002 -0.00001 0.00039
Ge5 -0.00011 -0.00002 -0.00095
Ge6 -0.00034 0.00001 0.00086
Ge7 -0.00006 0.00000 0.00127
Ge8 0.00013 -0.00001 -0.00083
Ge9 0.00016 0.00001 -0.00033
Ge10 0.00019 0.00001 0.00000
Ge11 0.00024 -0.00001 -0.00031
Ge12 -0.00024 0.00000 -0.00004
Ge13 -0.00009 0.00000 -0.00066
Ge14 0.00003 0.00000 -0.00047
Ge15 -0.00017 -0.00003 0.00025
Ge16 0.00003 0.00002 -0.00023
Ge17 0.00017 0.00001 0.00015
Ge18 -0.00003 -0.00002 -0.00053
Ge19 0.00006 -0.00001 0.00032
Ge20 0.00013 0.00000 0.00014
Ge21 0.00012 -0.00017 0.00065
Ge22 0.00944 -0.00564 0.00074
Ge23 -0.00161 0.00085 -0.00064
Ge24 -0.00003 -0.00002 0.00021
Ge25 -0.00079 0.00000 -0.00063
Ge26 0.00017 -0.00001 0.00008
Ge27 -0.00002 0.00003 -0.00078
Ge28 0.00020 -0.00002 0.00026
Ge29 -0.00075 0.00032 -0.00029
Ge30 -0.00031 0.00010 -0.00030
Ge31 -0.00017 -0.00001 -0.00014
Ge32 0.00019 0.00001 -0.00018
Ge33 0.00004 0.00003 -0.00032
Ge34 -0.14429 0.08599 -0.00211
Ge35 0.00015 0.00001 0.00081
Ge36 -0.00087 0.00056 -0.00010
Ge37 0.00250 -0.00153 0.00016
Ge38 -0.00017 0.00010 -0.00042
Ge39 -0.00062 0.00037 -0.00008
Ge40 0.13540 -0.08091 0.00223

Ge34 moved by -0.01299 0.00750 0.00000; energy -191076.240309
Mg1 0.00011 0.00000 -0.00014
Mg2 0.00008 -0.00001 0.00161
Ga1 -0.00006 0.00000 0.00179
Ga2 0.00056 -0.00001 -0.00201
Ga3 0.00051 0.00001 0.00048
Ga4 -0.00035 -0.00002 -0.00064
Ge1 0.00027 0.00000 0.00049
Ge2 0.00015 -0.00003 0.00065
Ge3 0.00011 0.00001 -0.00043
Ge4 -0.00002 -0.00001 0.00039
Ge5 -0.00012 -0.00001 -0.00095
Ge6 -0.00034 0.00001 0.00086
Ge7 -0.00007 0.00001 0.00127
Ge8 0.00013 -0.00001 -0.00083
Ge9 0.00016 0.00001 -0.00033
Ge10 0.00019 0.00001 0.00000
Ge11 0.00025 -0.00001 -0.00031
Ge12 -0.00025 0.00001 -0.00004
Ge13 -0.00009 0.00000 -0.00066
Ge14 0.00003 0.00000 -0.00047
Ge15 -0.00027 0.00003 0.00025
Ge16 0.00003 0.00002 -0.00023
Ge17 0.00017 0.00001 0.00015
Ge18 -0.00003 -0.00002 -0.00053
Ge19 0.00007 -0.00001 0.00032
Ge20 0.00013 0.00000 0.00014
Ge21 -0.00046 0.00017 0.00065
Ge22 -0.00981 0.00548 0.00074
Ge23 0.00126 -0.00081 -0.00064
Ge24 -0.00009 0.00001 0.00021
Ge25 -0.00074 -0.00003 -0.00063
Ge26 0.00017 0.00000 0.00008
Ge27 -0.00002 0.00003 -0.00078
Ge28 0.00020 -0.00002 0.00026
Ge29 0.00034 -0.00031 -0.00029
Ge30 -0.00004 -0.00006 -0.00030
Ge31 -0.00017 -0.00001 -0.00014
Ge32 0.00019 0.00001 -0.00018
Ge33 0.00009 -0.00001 -0.00032
Ge34 0.14642 -0.08186 -0.00210
Ge35 0.00016 0.00000 0.00081
Ge36 0.00091 -0.00047 -0.00010
Ge37 -0.00285 0.00156 0.00017
Ge38 0.00025 -0.00015 -0.00042
Ge39 0.00071 -0.00040 -0.00008
Ge40 -0.13785 0.07684 0.00223

Ge34 moved by 0.00024 0.00042 0.01499; energy -191076.240124
Mg1 0.00011 0.00000 -0.00006
Mg2 0.00007 0.00000 0.00157
Ga1 -0.00006 0.00000 0.00150
Ga2 0.00055 -0.00001 -0.00155
Ga3 0.00052 0.00001 0.00077
Ga4 -0.00036 -0.00002 -0.00045
Ge1 0.00027 0.00000 0.00048
Ge2 0.00015 -0.00003 0.00065
Ge3 0.00011 0.00001 -0.00042
Ge4 -0.00002 -0.00001 0.00037
Ge5 -0.00011 -0.00001 -0.00100
Ge6 -0.00034 0.00001 0.00079
Ge7 -0.00006 0.00001 0.00112
Ge8 0.00013 -0.00001 -0.00081
Ge9 0.00016 0.00001 -0.00032
Ge10 0.00019 0.00001 0.00002
Ge11 0.00025 -0.00001 -0.00032
Ge12 -0.00024 0.00001 -0.00006
Ge13 -0.00009 0.00000 -0.00067
Ge14 0.00003 0.00000 -0.00046
Ge15 -0.00022 0.00001 0.00028
Ge16 0.00003 0.00002 -0.00023
Ge17 0.00017 0.00001 0.00015
Ge18 -0.00003 -0.00002 -0.00052
Ge19 0.00007 -0.00001 0.00030
Ge20 0.00013 0.00000 0.00013
Ge21 -0.00017 0.00001 0.00069
Ge22 0.00004 0.00030 0.09263
Ge23 -0.00020 -0.00003 0.00932
Ge24 -0.00006 0.00000 0.00001
Ge25 -0.00077 -0.00001 -0.00070
Ge26 0.00017 0.00000 0.00004
Ge27 -0.00002 0.00003 -0.00076
Ge28 0.00020 -0.00002 0.00063
Ge29 -0.00022 -0.00001 -0.00038
Ge30 -0.00018 0.00002 -0.00087
Ge31 -0.00017 -0.00001 -0.00014
Ge32 0.00019 0.00001 -0.00017
Ge33 0.00006 0.00001 -0.00051
Ge34 -0.00287 -0.00474 -0.18926
Ge35 0.00016 0.00001 0.00081
Ge36 -0.00002 -0.00001 0.00967
Ge37 -0.00013 0.00010 -0.00078
Ge38 0.00003 -0.00003 -0.00017
Ge39 0.00004 -0.00004 0.00203
Ge40 0.00252 0.00445 0.07664

Ge34 moved by -0.00024 -0.00042 -0.01499; energy -191076.240116
Mg1 0.00011 0.00000 -0.00020
Mg2 0.00007 0.00000 0.00165
Ga1 -0.00006 0.00000 0.00200
Ga2 0.00055 -0.00001 -0.00236
Ga3 0.00052 0.00001 0.00025
Ga4 -0.00036 -0.00002 -0.00080
Ge1 0.00027 0.00000 0.00051
Ge2 0.00015 -0.00003 0.00066
Ge3 0.00011 0.00001 -0.00045
Ge4 -0.00002 -0.00001 0.00041
Ge5 -0.00011 -0.00001 -0.00090
Ge6 -0.00034 0.00001 0.00092
Ge7 -0.00006 0.00001 0.00139
Ge8 0.00013 -0.00001 -0.00084
Ge9 0.00016 0.00001 -0.00034
Ge10 0.00019 0.00001 -0.00003
Ge11 0.00025 -0.00001 -0.00031
Ge12 -0.00024 0.00001 -0.00001
Ge13 -0.00009 0.00000 -0.00066
Ge14 0.00003 0.00000 -0.00049
Ge15 -0.00022 0.00000 0.00025
Ge16 0.00003 0.00002 -0.00023
Ge17 0.00017 0.00001 0.00014
Ge18 -0.00003 -0.00002 -0.00053
Ge19 0.00007 -0.00001 0.00034
Ge20 0.00013 0.00000 0.00015
Ge21 -0.00018 -0.00001 0.00064
Ge22 -0.00032 -0.00031 -0.09778
Ge23 -0.00015 0.00006 -0.01022
Ge24 -0.00006 -0.00001 0.00051
Ge25 -0.00077 -0.00001 -0.00058
Ge26 0.00017 -0.00001 0.00010
Ge27 -0.00002 0.00003 -0.00080
Ge28 0.00020 -0.00002 -0.00006
Ge29 -0.00020 0.00002 -0.00030
Ge30 -0.00017 0.00003 0.00021
Ge31 -0.00017 -0.00001 -0.00015
Ge32 0.00019 0.00001 -0.00018
Ge33 0.00006 0.00001 -0.00018
Ge34 0.00250 0.00455 0.19674
Ge35 0.00016 0.00001 0.00080
Ge36 0.00002 0.00004 -0.01008
Ge37 -0.00023 -0.00007 0.00119
Ge38 0.00004 -0.00002 -0.00077
Ge39 0.00006 0.00001 -0.00222
Ge40 -0.00252 -0.00429 -0.07739

Ge35 moved by 0.01299 -0.00750 0.00000; energy -191076.240311
Mg1 0.00011 0.00000 -0.00014
Mg2 0.00009 -0.00001 0.00160
Ga1 -0.00007 0.00000 0.00179
Ga2 0.00055 -0.00001 -0.00201
Ga3 0.00058 -0.00002 0.00047
Ga4 -0.00083 0.00025 -0.00065
Ge1 -0.00108 0.00082 0.00053
Ge2 0.00007 0.00002 0.00065
Ge3 0.00012 0.00001 -0.00043
Ge4 -0.00002 -0.00001 0.00039
Ge5 -0.00011 -0.00001 -0.00095
Ge6 -0.00034 0.00001 0.00087
Ge7 -0.00006 0.00001 0.00127
Ge8 0.00013 -0.00001 -0.00083
Ge9 0.00016 0.00001 -0.00033
Ge10 0.00018 0.00001 0.00000
Ge11 0.00025 -0.00001 -0.00031
Ge12 -0.00024 0.00001 -0.00004
Ge13 0.00972 -0.00574 -0.00102
Ge14 0.00009 -0.00003 -0.00048
Ge15 -0.00022 0.00000 0.00025
Ge16 0.00063 -0.00032 -0.00023
Ge17 -0.00026 0.00027 0.00016
Ge18 0.00286 -0.00169 -0.00051
Ge19 0.00006 -0.00001 0.00032
Ge20 0.00012 0.00001 0.00014
Ge21 -0.00017 0.00000 0.00065
Ge22 -0.00015 -0.00002 0.00040
Ge23 -0.00019 0.00002 -0.00060
Ge24 -0.00004 -0.00002 0.00020
Ge25 -0.00089 0.00005 -0.00061
Ge26 -0.00096 0.00064 0.00010
Ge27 -0.00004 0.00003 -0.00077
Ge28 0.00026 -0.00005 0.00025
Ge29 -0.00022 0.00001 -0.00028
Ge30 -0.00021 0.00004 -0.00029
Ge31 0.13486 -0.08066 -0.00167
Ge32 -0.00084 0.00062 -0.00013
Ge33 0.00006 0.00001 -0.00033
Ge34 -0.00013 0.00001 -0.00035
Ge35 -0.14372 0.08580 0.00257
Ge36 0.00000 0.00002 -0.00008
Ge37 -0.00018 0.00001 0.00019
Ge38 0.00004 -0.00002 -0.00042
Ge39 0.00006 -0.00002 -0.00005
Ge40 -0.00005 0.00000 0.00070

Ge35 moved by -0.01299 0.00750 0.00000; energy -191076.240307
Mg1 0.00011 0.00000 -0.00014
Mg2 0.00006 0.00001 0.00160
Ga1 -0.00006 0.00000 0.00179
Ga2 0.00055 -0.00001 -0.00201
Ga3 0.00045 0.00005 0.00047
Ga4 0.00011 -0.00030 -0.00065
Ge1 0.00166 -0.00076 0.00053
Ge2 0.00023 -0.00007 0.00065
Ge3 0.00010 0.00002 -0.00043
Ge4 -0.00002 -0.00001 0.00039
Ge5 -0.00011 -0.00001 -0.00095
Ge6 -0.00034 0.00001 0.00087
Ge7 -0.00006 0.00001 0.00127
Ge8 0.00013 0.00000 -0.00083
Ge9 0.00016 0.00001 -0.00033
Ge10 0.00019 0.00001 0.00000
Ge11 0.00025 -0.00001 -0.00031
Ge12 -0.00024 0.00001 -0.00004
Ge13 -0.00997 0.00563 -0.00099
Ge14 -0.00003 0.00004 -0.00048
Ge15 -0.00022 0.00000 0.00025
Ge16 -0.00057 0.00037 -0.00023
Ge17 0.00061 -0.00023 0.00016
Ge18 -0.00292 0.00164 -0.00051
Ge19 0.00007 -0.00001 0.00032
Ge20 0.00013 0.00000 0.00014
Ge21 -0.00017 0.00000 0.00065
Ge22 -0.00015 -0.00002 0.00040
Ge23 -0.00017 0.00001 -0.00060
Ge24 -0.00008 0.00001 0.00020
Ge25 -0.00066 -0.00008 -0.00061
Ge26 0.00130 -0.00066 0.00010
Ge27 -0.00001 0.00002 -0.00077
Ge28 0.00015 0.00002 0.00025
Ge29 -0.00019 0.00000 -0.00028
Ge30 -0.00014 0.00000 -0.00029
Ge31 -0.13755 0.07657 -0.00171
Ge32 0.00122 -0.00058 -0.00013
Ge33 0.00006 0.00001 -0.00033
Ge34 -0.00013 0.00000 -0.00035
Ge35 0.14641 -0.08167 0.00259
Ge36 0.00000 0.00002 -0.00008
Ge37 -0.00018 0.00001 0.00019
Ge38 0.00004 -0.00002 -0.00042
Ge39 0.00004 -0.00001 -0.00005
Ge40 -0.00005 0.00000 0.00070

Ge35 moved by 0.00024 0.00042 0.01499; energy -191076.240113
Mg1 0.00011 0.00000 -0.00013
Mg2 0.00007 0.00000 0.00135
Ga1 -0.00006 0.00000 0.00181
Ga2 0.00055 -0.00001 -0.00202
Ga3 0.00052 0.00001 0.00041
Ga4 -0.00037 -0.00004 -0.00063
Ge1 0.00025 -0.00004 0.00979
Ge2 0.00014 -0.00003 0.00069
Ge3 0.00011 0.00001 -0.00048
Ge4 -0.00002 -0.00001 0.00041
Ge5 -0.00011 -0.00001 -0.00096
Ge6 -0.00034 0.00001 0.00086
Ge7 -0.00006 0.00001 0.00126
Ge8 0.00013 -0.00001 -0.00082
Ge9 0.00016 0.00001 -0.00036
Ge10 0.00019 0.00001 -0.00003
Ge11 0.00025 -0.00001 -0.00032
Ge12 -0.00024 0.00001 -0.00002
Ge13 0.00006 0.00030 0.09648
Ge14 0.00003 0.00001 -0.00055
Ge15 -0.00022 0.00000 0.00025
Ge16 0.00004 0.00004 -0.00050
Ge17 0.00016 0.00000 0.00042
Ge18 0.00003 0.00007 -0.00136
Ge19 0.00007 -0.00001 0.00036
Ge20 0.00013 0.00000 0.00020
Ge21 -0.00017 0.00000 0.00066
Ge22 -0.00015 -0.00002 0.00040
Ge23 -0.00018 0.00001 -0.00057
Ge24 -0.00006 -0.00001 0.00017
Ge25 -0.00077 -0.00002 -0.00045
Ge26 0.00015 -0.00004 0.00281
Ge27 -0.00003 0.00003 -0.00074
Ge28 0.00020 -0.00001 0.00017
Ge29 -0.00021 0.00001 -0.00025
Ge30 -0.00018 0.00002 -0.00024
Ge31 0.00232 0.00427 0.07971
Ge32 0.00017 -0.00002 0.00908
Ge33 0.00006 0.00001 -0.00033
Ge34 -0.00013 0.00000 -0.00034
Ge35 -0.00247 -0.00454 -0.19652
Ge36 0.00000 0.00002 -0.00007
Ge37 -0.00018 0.00001 0.00018
Ge38 0.00004 -0.00002 -0.00042
Ge39 0.00005 -0.00001 -0.00005
Ge40 -0.00005 0.00000 0.00068

Ge35 moved by -0.00024 -0.00042 -0.01499; energy -191076.240109
Mg1 0.00011 0.00000 -0.00015
Mg2 0.00007 0.00000 0.00186
Ga1 -0.00006 0.00000 0.00175
Ga2 0.00055 -0.00001 -0.00198
Ga3 0.00051 0.00001 0.00054
Ga4 -0.00035 -0.00001 -0.00069
Ge1 0.00030 0.00005 -0.00850
Ge2 0.00015 -0.00003 0.00062
Ge3 0.00011 0.00001 -0.00038
Ge4 -0.00002 -0.00001 0.00037
Ge5 -0.00011 -0.00001 -0.00093
Ge6 -0.00034 0.00001 0.00087
Ge7 -0.00006 0.00001 0.00129
Ge8 0.00013 -0.00001 -0.00084
Ge9 0.00016 0.00001 -0.00030
Ge10 0.00019 0.00001 0.00002
Ge11 0.00025 -0.00001 -0.00030
Ge12 -0.00024 0.00001 -0.00005
Ge13 -0.00027 -0.00033 -0.09188
Ge14 0.00003 0.00000 -0.00041
Ge15 -0.00022 0.00000 0.00025
Ge16 0.00002 0.00000 0.00004
Ge17 0.00018 0.00003 -0.00013
Ge18 -0.00008 -0.00012 0.00037
Ge19 0.00006 -0.00001 0.00029
Ge20 0.00013 0.00000 0.00008
Ge21 -0.00017 0.00000 0.00064
Ge22 -0.00015 -0.00002 0.00039
Ge23 -0.00018 0.00002 -0.00062
Ge24 -0.00006 -0.00001 0.00023
Ge25 -0.00077 -0.00001 -0.00078
Ge26 0.00019 0.00003 -0.00270
Ge27 -0.00002 0.00003 -0.00081
Ge28 0.00020 -0.00002 0.00034
Ge29 -0.00021 0.00001 -0.00032
Ge30 -0.00017 0.00002 -0.00034
Ge31 -0.00275 -0.00444 -0.07868
Ge32 0.00021 0.00004 -0.00968
Ge33 0.00006 0.00001 -0.00032
Ge34 -0.00013 0.00000 -0.00036
Ge35 0.00289 0.00474 0.19085
Ge36 0.00000 0.00002 -0.00009
Ge37 -0.00018 0.00001 0.00020
Ge38 0.00004 -0.00002 -0.00042
Ge39 0.00005 -0.00002 -0.00004
Ge40 -0.00005 0.00000 0.00072

Ge36 moved by 0.01299 -0.00750 0.00000; energy -191076.240319
Mg1 0.00012 -0.00001 -0.00014
Mg2 0.00007 0.00000 0.00161
Ga1 -0.00009 0.00002 0.00179
Ga2 0.00056 -0.00001 -0.00201
Ga3 0.00052 0.00001 0.00048
Ga4 -0.00037 -0.00002 -0.00064
Ge1 0.00027 0.00000 0.00049
Ge2 0.00015 -0.00003 0.00065
Ge3 0.00012 0.00001 -0.00043
Ge4 -0.00002 -0.00001 0.00039
Ge5 -0.00008 -0.00003 -0.00095
Ge6 -0.00037 0.00002 0.00086
Ge7 -0.00004 -0.00001 0.00127
Ge8 0.00012 0.00000 -0.00083
Ge9 0.00016 0.00001 -0.00033
Ge10 0.00019 0.00001 0.00000
Ge11 0.00011 0.00007 -0.00031
Ge12 -0.00011 -0.00007 -0.00004
Ge13 -0.00009 0.00000 -0.00066
Ge14 0.00003 0.00000 -0.00047
Ge15 0.00035 -0.00032 0.00025
Ge16 0.00003 0.00002 -0.00023
Ge17 0.00017 0.00001 0.00015
Ge18 -0.00003 -0.00002 -0.00053
Ge19 0.00006 -0.00001 0.00032
Ge20 0.00012 0.00000 0.00014
Ge21 0.00248 -0.00155 0.00064
Ge22 0.13426 -0.08032 0.00192
Ge23 -0.00066 0.00029 -0.00060
Ge24 -0.00005 -0.00001 0.00020
Ge25 -0.00078 -0.00001 -0.00063
Ge26 0.00017 -0.00001 0.00008
Ge27 -0.00002 0.00002 -0.00078
Ge28 0.00019 -0.00001 0.00026
Ge29 -0.00034 0.00008 -0.00028
Ge30 -0.00020 0.00004 -0.00030
Ge31 -0.00017 -0.00001 -0.00014
Ge32 0.00019 0.00001 -0.00018
Ge33 -0.00050 0.00034 -0.00033
Ge34 -0.00101 0.00053 -0.00039
Ge35 0.00016 0.00001 0.00081
Ge36 -0.14274 0.08518 -0.00183
Ge37 0.00965 -0.00568 0.00050
Ge38 -0.00180 0.00101 -0.00043
Ge39 0.00009 -0.00004 -0.00005
Ge40 -0.00087 0.00047 0.00067

Ge36 moved by -0.01299 0.00750 0.00000; energy -191076.240320
Mg1 0.00010 0.00001 -0.00014
Mg2 0.00007 0.00000 0.00161
Ga1 -0.00004 -0.00001 0.00179
Ga2 0.00055 0.00000 -0.00201
Ga3 0.00051 0.00001 0.00048
Ga4 -0.00035 -0.00003 -0.00064
Ge1 0.00027 0.00000 0.00049
Ge2 0.00015 -0.00003 0.00065
Ge3 0.00011 0.00001 -0.00043
Ge4 -0.00002 -0.00001 0.00039
Ge5 -0.00014 0.00001 -0.00095
Ge6 -0.00032 0.00000 0.00086
Ge7 -0.00009 0.00002 0.00127
Ge8 0.00014 -0.00001 -0.00083
Ge9 0.00016 0.00001 -0.00033
Ge10 0.00018 0.00001 0.00000
Ge11 0.00039 -0.00009 -0.00031
Ge12 -0.00037 0.00008 -0.00004
Ge13 -0.00009 0.00000 -0.00066
Ge14 0.00003 0.00000 -0.00047
Ge15 -0.00078 0.00033 0.00025
Ge16 0.00003 0.00002 -0.00023
Ge17 0.00017 0.00001 0.00015
Ge18 -0.00003 -0.00002 -0.00053
Ge19 0.00007 -0.00002 0.00032
Ge20 0.00013 0.00000 0.00014
Ge21 -0.00283 0.00152 0.00064
Ge22 -0.13690 0.07622 0.00193
Ge23 0.00030 -0.00027 -0.00060
Ge24 -0.00007 0.00000 0.00020
Ge25 -0.00076 -0.00002 -0.00063
Ge26 0.00017 0.00000 0.00008
Ge27 -0.00003 0.00003 -0.00078
Ge28 0.00021 -0.00002 0.00026
Ge29 -0.00008 -0.00007 -0.00028
Ge30 -0.00015 0.00001 -0.00030
Ge31 -0.00017 -0.00001 -0.00014
Ge32 0.00019 0.00001 -0.00017
Ge33 0.00063 -0.00031 -0.00033
Ge34 0.00077 -0.00050 -0.00039
Ge35 0.00016 0.00000 0.00081
Ge36 0.14513 -0.08100 -0.00182
Ge37 -0.01002 0.00567 0.00049
Ge38 0.00185 -0.00110 -0.00043
Ge39 0.00001 0.00001 -0.00005
Ge40 0.00076 -0.00048 0.00067

Ge36 moved by 0.00024 0.00042 0.01499; energy -191076.240166
Mg1 0.00011 0.00000 0.00004
Mg2 0.00007 0.00000 0.00154
Ga1 -0.00007 0.00000 0.00136
Ga2 0.00055 -0.00001 -0.00134
Ga3 0.00052 0.00001 0.00070
Ga4 -0.00036 -0.00002 -0.00050
Ge1 0.00027 0.00000 0.00049
Ge2 0.00015 -0.00003 0.00064
Ge3 0.00011 0.00001 -0.00042
Ge4 -0.00002 -0.00001 0.00038
Ge5 -0.00011 -0.00001 -0.00105
Ge6 -0.00034 0.00001 0.00079
Ge7 -0.00006 0.00001 0.00098
Ge8 0.00013 -0.00001 -0.00078
Ge9 0.00016 0.00001 -0.00032
Ge10 0.00019 0.00001 0.00001
Ge11 0.00025 -0.00001 -0.00028
Ge12 -0.00024 0.00001 -0.00009
Ge13 -0.00009 0.00000 -0.00068
Ge14 0.00003 0.00000 -0.00047
Ge15 -0.00021 0.00002 0.00009
Ge16 0.00003 0.00002 -0.00024
Ge17 0.00017 0.00001 0.00015
Ge18 -0.00003 -0.00002 -0.00052
Ge19 0.00007 -0.00001 0.00031
Ge20 0.00013 0.00000 0.00013
Ge21 -0.00012 0.00008 -0.00050
Ge22 0.00239 0.00440 0.07493
Ge23 -0.00019 0.00000 -0.00080
Ge24 -0.00006 -0.00001 0.00075
Ge25 -0.00077 -0.00001 -0.00067
Ge26 0.00017 0.00000 0.00003
Ge27 -0.00002 0.00003 -0.00076
Ge28 0.00020 -0.00002 0.00050
Ge29 -0.00021 0.00000 -0.00081
Ge30 -0.00018 0.00002 -0.00067
Ge31 -0.00017 -0.00001 -0.00014
Ge32 0.00019 0.00001 -0.00014
Ge33 0.00005 -0.00001 0.00012
Ge34 -0.00014 -0.00002 0.00966
Ge35 0.00016 0.00001 0.00082
Ge36 -0.00271 -0.00468 -0.18266
Ge37 0.00002 0.00034 0.08575
Ge38 0.00001 -0.00008 0.01105
Ge39 0.00005 -0.00001 -0.00016
Ge40 -0.00007 -0.00003 0.00276

Ge36 moved by -0.00024 -0.00042 -0.01499; energy -191076.240171
Mg1 0.00011 0.00000 -0.00029
Mg2 0.00007 0.00000 0.00168
Ga1 -0.00006 0.00000 0.00211
Ga2 0.00055 -0.00001 -0.00252
Ga3 0.00052 0.00001 0.00030
Ga4 -0.00036 -0.00002 -0.00077
Ge1 0.00027 0.00000 0.00050
Ge2 0.00015 -0.00003 0.00066
Ge3 0.00011 0.00001 -0.00044
Ge4 -0.00002 -0.00001 0.00041
Ge5 -0.00011 -0.00001 -0.00085
Ge6 -0.00034 0.00001 0.00091
Ge7 -0.00006 0.00000 0.00150
Ge8 0.00013 -0.00001 -0.00086
Ge9 0.00016 0.00001 -0.00034
Ge10 0.00019 0.00001 -0.00001
Ge11 0.00025 -0.00001 -0.00036
Ge12 -0.00024 0.00000 0.00003
Ge13 -0.00009 0.00000 -0.00065
Ge14 0.00003 0.00000 -0.00048
Ge15 -0.00023 -0.00001 0.00042
Ge16 0.00003 0.00002 -0.00023
Ge17 0.00017 0.00001 0.00014
Ge18 -0.00003 -0.00002 -0.00053
Ge19 0.00007 -0.00001 0.00033
Ge20 0.00013 0.00000 0.00015
Ge21 -0.00022 -0.00009 0.00182
Ge22 -0.00259 -0.00427 -0.07633
Ge23 -0.00017 0.00003 -0.00048
Ge24 -0.00006 -0.00001 -0.00026
Ge25 -0.00077 -0.00001 -0.00061
Ge26 0.00017 0.00000 0.00012
Ge27 -0.00003 0.00002 -0.00081
Ge28 0.00020 -0.00002 0.00005
Ge29 -0.00020 0.00001 0.00018
Ge30 -0.00017 0.00002 0.00002
Ge31 -0.00017 -0.00001 -0.00014
Ge32 0.00019 0.00001 -0.00021
Ge33 0.00007 0.00003 -0.00077
Ge34 -0.00011 0.00004 -0.01008
Ge35 0.00016 0.00001 0.00080
Ge36 0.00260 0.00452 0.19024
Ge37 -0.00036 -0.00029 -0.09107
Ge38 0.00007 0.00003 -0.01198
Ge39 0.00005 -0.00002 0.00015
Ge40 -0.00004 0.00002 -0.00143

Ge37 moved by 0.01299 -0.00750 0.00000; energy -191076.240319
Mg1 0.00010 0.00001 -0.00014
Mg2 0.00007 0.00000 0.00161
Ga1 -0.00005 -0.00001 0.00179
Ga2 0.00056 -0.00001 -0.00201
Ga3 0.00052 0.00001 0.00048
Ga4 -0.00035 -0.00002 -0.00064
Ge1 0.00027 0.00000 0.00049
Ge2 0.00015 -0.00003 0.00065
Ge3 0.00011 0.00002 -0.00043
Ge4 -0.00001 -0.00001 0.00039
Ge5 -0.00013 0.00000 -0.00095
Ge6 -0.00037 0.00002 0.00087
Ge7 -0.00011 0.00003 0.00127
Ge8 0.00015 -0.00002 -0.00083
Ge9 0.00016 0.00001 -0.00033
Ge10 0.00018 0.00002 0.00000
Ge11 0.00026 -0.00001 -0.00031
Ge12 -0.00032 0.00005 -0.00004
Ge13 -0.00009 0.00000 -0.00066
Ge14 0.00003 0.00000 -0.00047
Ge15 -0.00065 0.00025 0.00025
Ge16 0.00003 0.00002 -0.00023
Ge17 0.00017 0.00001 0.00015
Ge18 -0.00003 -0.00002 -0.00053
Ge19 0.00007 -0.00002 0.00032
Ge20 0.00013 0.00000 0.00014
Ge21 -0.00112 0.00056 0.00069
Ge22 -0.00206 0.00105 0.00041
Ge23 0.00040 -0.00032 -0.00059
Ge24 -0.00010 0.00002 0.00020
Ge25 -0.00076 -0.00002 -0.00063
Ge26 0.00017 -0.00001 0.00008
Ge27 -0.00003 0.00003 -0.00078
Ge28 0.00019 -0.00001 0.00026
Ge29 -0.00005 -0.00009 -0.00029
Ge30 -0.00013 0.00000 -0.00030
Ge31 -0.00017 -0.00001 -0.00014
Ge32 0.00019 0.00001 -0.00018
Ge33 -0.00080 0.00050 -0.00030
Ge34 0.00254 -0.00154 -0.00034
Ge35 0.00016 0.00001 0.00081
Ge36 0.00983 -0.00567 -0.00038
Ge37 -0.14273 0.08509 0.00193
Ge38 0.13436 -0.08029 -0.00195
Ge39 -0.00011 0.00008 -0.00005
Ge40 -0.00062 0.00033 0.00070

Ge37 moved by -0.01299 0.00750 0.00000; energy -191076.240323
Mg1 0.00012 -0.00001 -0.00014
Mg2 0.00007 0.00000 0.00161
Ga1 -0.00008 0.00001 0.00179
Ga2 0.00054 0.00000 -0.00201
Ga3 0.00051 0.00001 0.00048
Ga4 -0.00037 -0.00002 -0.00064
Ge1 0.00027 0.00000 0.00049
Ge2 0.00015 -0.00003 0.00065
Ge3 0.00012 0.00001 -0.00043
Ge4 -0.00003 -0.00001 0.00039
Ge5 -0.00010 -0.00002 -0.00095
Ge6 -0.00032 -0.00001 0.00087
Ge7 -0.00001 -0.00002 0.00127
Ge8 0.00011 0.00001 -0.00083
Ge9 0.00016 0.00001 -0.00033
Ge10 0.00020 0.00001 0.00000
Ge11 0.00024 -0.00001 -0.00031
Ge12 -0.00016 -0.00004 -0.00004
Ge13 -0.00009 0.00000 -0.00066
Ge14 0.00003 0.00000 -0.00047
Ge15 0.00021 -0.00024 0.00025
Ge16 0.00003 0.00002 -0.00023
Ge17 0.00017 0.00001 0.00015
Ge18 -0.00003 -0.00002 -0.00053
Ge19 0.00006 -0.00001 0.00032
Ge20 0.00012 0.00000 0.00014
Ge21 0.00079 -0.00054 0.00069
Ge22 0.00173 -0.00114 0.00041
Ge23 -0.00076 0.00035 -0.00059
Ge24 -0.00002 -0.00003 0.00020
Ge25 -0.00078 -0.00001 -0.00063
Ge26 0.00017 0.00000 0.00008
Ge27 -0.00002 0.00002 -0.00078
Ge28 0.00021 -0.00002 0.00026
Ge29 -0.00036 0.00010 -0.00029
Ge30 -0.00022 0.00005 -0.00030
Ge31 -0.00017 -0.00001 -0.00014
Ge32 0.00019 0.00001 -0.00018
Ge33 0.00092 -0.00049 -0.00030
Ge34 -0.00280 0.00154 -0.00034
Ge35 0.00016 0.00001 0.00081
Ge36 -0.00984 0.00568 -0.00040
Ge37 0.14477 -0.08092 0.00193
Ge38 -0.13662 0.07619 -0.00193
Ge39 0.00021 -0.00010 -0.00005
Ge40 0.00052 -0.00033 0.00070

Ge37 moved by 0.00024 0.00042 0.01499; energy -191076.240177
Mg1 0.00011 0.00000 -0.00026
Mg2 0.00007 0.00000 0.00164
Ga1 -0.00006 0.00000 0.00212
Ga2 0.00055 -0.00001 -0.00251
Ga3 0.00052 0.00001 0.00033
Ga4 -0.00036 -0.00002 -0.00074
Ge1 0.00027 0.00000 0.00050
Ge2 0.00015 -0.00003 0.00065
Ge3 0.00011 0.00001 -0.00044
Ge4 -0.00002 -0.00001 0.00040
Ge5 -0.00011 -0.00001 -0.00086
Ge6 -0.00034 0.00001 0.00088
Ge7 -0.00006 0.00000 0.00147
Ge8 0.00013 -0.00001 -0.00087
Ge9 0.00016 0.00001 -0.00033
Ge10 0.00019 0.00001 -0.00001
Ge11 0.00025 -0.00001 -0.00070
Ge12 -0.00024 0.00000 -0.00003
Ge13 -0.00009 0.00000 -0.00065
Ge14 0.00003 0.00000 -0.00048
Ge15 -0.00023 -0.00001 0.00045
Ge16 0.00003 0.00002 -0.00023
Ge17 0.00017 0.00001 0.00014
Ge18 -0.00003 -0.00002 -0.00053
Ge19 0.00007 -0.00001 0.00033
Ge20 0.00013 0.00000 0.00014
Ge21 -0.00019 -0.00004 0.00966
Ge22 -0.00018 -0.00008 0.01152
Ge23 -0.00017 0.00003 -0.00049
Ge24 -0.00006 -0.00001 -0.00003
Ge25 -0.00077 -0.00001 -0.00060
Ge26 0.00017 0.00000 0.00011
Ge27 -0.00002 0.00003 -0.00080
Ge28 0.00020 -0.00002 0.00024
Ge29 -0.00020 0.00001 -0.00014
Ge30 -0.00017 0.00002 -0.00018
Ge31 -0.00017 -0.00001 -0.00014
Ge32 0.00019 0.00001 -0.00019
Ge33 0.00005 -0.00002 0.00223
Ge34 -0.00008 0.00009 -0.00138
Ge35 0.00016 0.00001 0.00080
Ge36 0.00018 0.00032 0.09119
Ge37 -0.00277 -0.00449 -0.19003
Ge38 0.00248 0.00423 0.07699
Ge39 0.00005 -0.00002 -0.00028
Ge40 -0.00006 -0.00002 0.00107

Ge37 moved by -0.00024 -0.00042 -0.01499; energy -191076.240158
Mg1 0.00011 0.00000 0.00002
Mg2 0.00007 0.00000 0.00157
Ga1 -0.00006 0.00000 0.00136
Ga2 0.00055 -0.00001 -0.00136
Ga3 0.00052 0.00001 0.00067
Ga4 -0.00036 -0.00002 -0.00053
Ge1 0.00027 0.00000 0.00049
Ge2 0.00015 -0.00003 0.00065
Ge3 0.00011 0.00001 -0.00043
Ge4 -0.00002 -0.00001 0.00038
Ge5 -0.00011 -0.00001 -0.00105
Ge6 -0.00034 0.00001 0.00082
Ge7 -0.00006 0.00001 0.00102
Ge8 0.00013 -0.00001 -0.00078
Ge9 0.00016 0.00001 -0.00033
Ge10 0.00019 0.00001 0.00001
Ge11 0.00025 -0.00001 0.00010
Ge12 -0.00024 0.00001 -0.00004
Ge13 -0.00009 0.00000 -0.00067
Ge14 0.00003 0.00000 -0.00047
Ge15 -0.00021 0.00002 0.00004
Ge16 0.00003 0.00002 -0.00024
Ge17 0.00017 0.00001 0.00015
Ge18 -0.00003 -0.00002 -0.00052
Ge19 0.00006 -0.00001 0.00031
Ge20 0.00013 0.00000 0.00014
Ge21 -0.00015 0.00003 -0.00871
Ge22 -0.00011 0.00004 -0.01068
Ge23 -0.00019 0.00000 -0.00076
Ge24 -0.00006 0.00000 0.00049
Ge25 -0.00077 -0.00001 -0.00067
Ge26 0.00017 0.00000 0.00004
Ge27 -0.00002 0.00003 -0.00077
Ge28 0.00020 -0.00002 0.00031
Ge29 -0.00021 0.00000 -0.00047
Ge30 -0.00018 0.00002 -0.00048
Ge31 -0.00017 -0.00001 -0.00014
Ge32 0.00019 0.00001 -0.00016
Ge33 0.00008 0.00004 -0.00278
Ge34 -0.00018 -0.00008 0.00060
Ge35 0.00016 0.00001 0.00082
Ge36 -0.00019 -0.00031 -0.08563
Ge37 0.00252 0.00471 0.18277
Ge38 -0.00250 -0.00444 -0.07575
Ge39 0.00005 -0.00001 0.00026
Ge40 -0.00004 0.00002 0.00040

Ge38 moved by 0.01299 -0.00750 0.00000; energy -191076.240321
Mg1 0.00012 0.00000 -0.00014
Mg2 0.00007 0.00000 0.00161
Ga1 -0.00008 0.00001 0.00179
Ga2 0.00061 -0.00004 -0.00201
Ga3 0.00051 0.00001 0.00048
Ga4 -0.00036 -0.00002 -0.00064
Ge1 0.00027 0.00000 0.00049
Ge2 0.00015 -0.00003 0.00065
Ge3 0.00012 0.00001 -0.00043
Ge4 -0.00003 0.00000 0.00039
Ge5 -0.00008 -0.00003 -0.00095
Ge6 -0.00040 0.00004 0.00086
Ge7 -0.00001 -0.00002 0.00127
Ge8 0.00010 0.00001 -0.00083
Ge9 0.00017 0.00001 -0.00033
Ge10 0.00020 0.00000 0.00000
Ge11 -0.00024 0.00027 -0.00031
Ge12 0.00030 -0.00030 -0.00004
Ge13 -0.00009 0.00000 -0.00066
Ge14 0.00003 0.00000 -0.00047
Ge15 0.00266 -0.00165 0.00024
Ge16 0.00003 0.00002 -0.00023
Ge17 0.00017 0.00001 0.00015
Ge18 -0.00003 -0.00002 -0.00053
Ge19 0.00006 -0.00001 0.00032
Ge20 0.00012 0.00000 0.00014
Ge21 0.00949 -0.00550 0.00100
Ge22 -0.00105 0.00050 0.00037
Ge23 -0.00024 0.00005 -0.00060
Ge24 -0.00006 -0.00001 0.00020
Ge25 -0.00077 -0.00002 -0.00063
Ge26 0.00017 0.00000 0.00008
Ge27 -0.00002 0.00003 -0.00078
Ge28 0.00020 -0.00002 0.00026
Ge29 -0.00022 0.00001 -0.00028
Ge30 -0.00018 0.00003 -0.00030
Ge31 -0.00017 -0.00001 -0.00014
Ge32 0.00019 0.00001 -0.00018
Ge33 -0.00130 0.00076 -0.00035
Ge34 -0.00034 0.00012 -0.00035
Ge35 0.00016 0.00001 0.00081
Ge36 -0.00183 0.00106 -0.00012
Ge37 0.13648 -0.07620 0.00171
Ge38 -0.14497 0.08098 -0.00217
Ge39 0.00007 -0.00003 -0.00005
Ge40 0.00002 -0.00004 0.00071

Ge38 moved by -0.01299 0.00750 0.00000; energy -191076.240320
Mg1 0.00010 0.00001 -0.00014
Mg2 0.00007 0.00000 0.00161
Ga1 -0.00005 0.00000 0.00179
Ga2 0.00049 0.00003 -0.00201
Ga3 0.00052 0.00001 0.00048
Ga4 -0.00036 -0.00002 -0.00064
Ge1 0.00027 0.00000 0.00049
Ge2 0.00015 -0.00003 0.00065
Ge3 0.00011 0.00002 -0.00043
Ge4 -0.00001 -0.00002 0.00039
Ge5 -0.00015 0.00001 -0.00095
Ge6 -0.00029 -0.00002 0.00086
Ge7 -0.00011 0.00003 0.00127
Ge8 0.00015 -0.00002 -0.00083
Ge9 0.00015 0.00001 -0.00033
Ge10 0.00017 0.00002 0.00000
Ge11 0.00073 -0.00029 -0.00031
Ge12 -0.00078 0.00032 -0.00004
Ge13 -0.00009 0.00000 -0.00066
Ge14 0.00003 0.00000 -0.00047
Ge15 -0.00309 0.00167 0.00024
Ge16 0.00003 0.00002 -0.00023
Ge17 0.00017 0.00001 0.00015
Ge18 -0.00003 -0.00002 -0.00053
Ge19 0.00007 -0.00002 0.00032
Ge20 0.00013 0.00000 0.00014
Ge21 -0.00976 0.00561 0.00099
Ge22 0.00076 -0.00054 0.00037
Ge23 -0.00012 -0.00002 -0.00060
Ge24 -0.00006 0.00000 0.00020
Ge25 -0.00077 -0.00001 -0.00063
Ge26 0.00017 -0.00001 0.00008
Ge27 -0.00003 0.00003 -0.00078
Ge28 0.00020 -0.00002 0.00026
Ge29 -0.00019 -0.00001 -0.00028
Ge30 -0.00017 0.00002 -0.00030
Ge31 -0.00017 -0.00001 -0.00014
Ge32 0.00019 0.00001 -0.00018
Ge33 0.00140 -0.00080 -0.00035
Ge34 0.00008 -0.00012 -0.00035
Ge35 0.00016 0.00000 0.00081
Ge36 0.00183 -0.00104 -0.00012
Ge37 -0.13450 0.08028 0.00173
Ge38 0.14268 -0.08512 -0.00217
Ge39 0.00003 0.00000 -0.00005
Ge40 -0.00012 0.00004 0.00071

Ge38 moved by 0.00024 0.00042 0.01499; energy -191076.240092
Mg1 0.00011 0.00000 0.00006
Mg2 0.00007 0.00000 0.00152
Ga1 -0.00006 0.00000 0.00131
Ga2 0.00055 0.00000 -0.00127
Ga3 0.00052 0.00001 0.00070
Ga4 -0.00036 -0.00002 -0.00049
Ge1 0.00027 0.00000 0.00048
Ge2 0.00015 -0.00003 0.00064
Ge3 0.00011 0.00001 -0.00042
Ge4 -0.00002 -0.00001 0.00037
Ge5 -0.00011 -0.00001 -0.00106
Ge6 -0.00034 0.00001 0.00074
Ge7 -0.00006 0.00001 0.00094
Ge8 0.00013 -0.00001 -0.00078
Ge9 0.00016 0.00001 -0.00032
Ge10 0.00019 0.00001 0.00001
Ge11 0.00024 -0.00003 0.00000
Ge12 -0.00023 0.00002 -0.00023
Ge13 -0.00009 0.00000 -0.00066
Ge14 0.00003 0.00000 -0.00046
Ge15 -0.00017 0.00010 -0.00053
Ge16 0.00003 0.00002 -0.00022
Ge17 0.00017 0.00001 0.00014
Ge18 -0.00003 -0.00002 -0.00051
Ge19 0.00007 -0.00001 0.00030
Ge20 0.00013 0.00000 0.00013
Ge21 0.00002 0.00032 0.09266
Ge22 -0.00017 -0.00005 0.00293
Ge23 -0.00018 0.00001 -0.00113
Ge24 -0.00006 -0.00001 0.00057
Ge25 -0.00077 -0.00001 -0.00070
Ge26 0.00017 0.00000 0.00004
Ge27 -0.00002 0.00003 -0.00074
Ge28 0.00020 -0.00002 0.00034
Ge29 -0.00021 0.00000 -0.00062
Ge30 -0.00018 0.00002 -0.00051
Ge31 -0.00017 -0.00001 -0.00013
Ge32 0.00019 0.00001 -0.00016
Ge33 0.00004 -0.00004 0.00939
Ge34 -0.00013 0.00000 -0.00009
Ge35 0.00016 0.00001 0.00081
Ge36 -0.00003 -0.00004 0.01170
Ge37 0.00236 0.00443 0.07545
Ge38 -0.00266 -0.00472 -0.19070
Ge39 0.00005 -0.00001 0.00038
Ge40 -0.00005 0.00000 0.00012

Ge38 moved by -0.00024 -0.00042 -0.01499; energy -191076.240126
Mg1 0.00011 0.00000 -0.00029
Mg2 0.00007 0.00000 0.00170
Ga1 -0.00007 0.00000 0.00211
Ga2 0.00055 -0.00001 -0.00251
Ga3 0.00052 0.00001 0.00030
Ga4 -0.00036 -0.00002 -0.00077
Ge1 0.00027 0.00000 0.00051
Ge2 0.00015 -0.00003 0.00066
Ge3 0.00011 0.00001 -0.00045
Ge4 -0.00002 -0.00001 0.00041
Ge5 -0.00011 -0.00001 -0.00086
Ge6 -0.00034 0.00001 0.00094
Ge7 -0.00006 0.00001 0.00151
Ge8 0.00013 -0.00001 -0.00086
Ge9 0.00016 0.00001 -0.00034
Ge10 0.00019 0.00001 -0.00002
Ge11 0.00026 0.00001 -0.00063
Ge12 -0.00025 -0.00001 0.00017
Ge13 -0.00009 0.00000 -0.00066
Ge14 0.00003 0.00000 -0.00049
Ge15 -0.00027 -0.00009 0.00100
Ge16 0.00003 0.00002 -0.00024
Ge17 0.00017 0.00001 0.00015
Ge18 -0.00003 -0.00002 -0.00054
Ge19 0.00006 -0.00001 0.00034
Ge20 0.00013 0.00000 0.00015
Ge21 -0.00035 -0.00029 -0.09734
Ge22 -0.00013 0.00001 -0.00249
Ge23 -0.00018 0.00002 -0.00013
Ge24 -0.00006 -0.00001 -0.00011
Ge25 -0.00077 -0.00001 -0.00057
Ge26 0.00017 0.00000 0.00011
Ge27 -0.00002 0.00003 -0.00082
Ge28 0.00020 -0.00002 0.00019
Ge29 -0.00021 0.00001 0.00000
Ge30 -0.00018 0.00002 -0.00013
Ge31 -0.00017 -0.00001 -0.00015
Ge32 0.00019 0.00001 -0.00019
Ge33 0.00009 0.00005 -0.01024
Ge34 -0.00012 0.00001 -0.00069
Ge35 0.00016 0.00001 0.00080
Ge36 0.00004 0.00008 -0.01131
Ge37 -0.00262 -0.00424 -0.07728
Ge38 0.00263 0.00448 0.19812
Ge39 0.00005 -0.00002 -0.00039
Ge40 -0.00005 0.00000 0.00132

Ge39 moved by 0.01299 -0.00750 0.00000; energy -191076.240310
Mg1 0.00011 0.00000 -0.00014
Mg2 0.00017 -0.00006 0.00162
Ga1 -0.00006 0.00000 0.00179
Ga2 0.00055 -0.00001 -0.00201
Ga3 0.00043 0.00006 0.00048
Ga4 -0.00039 -0.00001 -0.00064
Ge1 0.00028 0.00000 0.00049
Ge2 0.00015 -0.00003 0.00065
Ge3 0.00011 0.00001 -0.00043
Ge4 -0.00002 -0.00001 0.00039
Ge5 -0.00011 -0.00001 -0.00095
Ge6 -0.00034 0.00001 0.00086
Ge7 -0.00007 0.00001 0.00127
Ge8 0.00013 -0.00001 -0.00083
Ge9 0.00016 0.00001 -0.00033
Ge10 0.00019 0.00001 0.00000
Ge11 0.00025 -0.00001 -0.00031
Ge12 -0.00024 0.00000 -0.00004
Ge13 -0.00010 0.00001 -0.00066
Ge14 0.00003 0.00000 -0.00047
Ge15 -0.00022 0.00000 0.00025
Ge16 0.00003 0.00002 -0.00023
Ge17 0.00017 0.00001 0.00015
Ge18 -0.00003 -0.00002 -0.00053
Ge19 0.00007 -0.00001 0.00032
Ge20 0.00013 0.00000 0.00014
Ge21 -0.00018 0.00000 0.00065
Ge22 -0.00067 0.00028 0.00040
Ge23 0.13737 -0.07670 -0.00211
Ge24 -0.00143 0.00075 0.00023
Ge25 -0.00038 -0.00024 -0.00063
Ge26 0.00020 -0.00002 0.00008
Ge27 0.00008 -0.00003 -0.00078
Ge28 -0.00030 0.00027 0.00027
Ge29 0.00975 -0.00567 -0.00063
Ge30 0.00276 -0.00167 -0.00029
Ge31 -0.00018 0.00000 -0.00014
Ge32 0.00020 0.00000 -0.00018
Ge33 0.00006 0.00001 -0.00032
Ge34 -0.00079 0.00039 -0.00032
Ge35 0.00017 0.00000 0.00081
Ge36 0.00004 0.00000 -0.00008
Ge37 -0.00033 0.00011 0.00018
Ge38 0.00006 -0.00004 -0.00042
Ge39 -0.14625 0.08171 0.00169
Ge40 -0.00154 0.00085 0.00074

Ge39 moved by -0.01299 0.00750 0.00000; energy -191076.240309
Mg1 0.00011 0.00000 -0.00014
Mg2 -0.00002 0.00005 0.00162
Ga1 -0.00007 0.00000 0.00179
Ga2 0.00055 -0.00001 -0.00201
Ga3 0.00060 -0.00004 0.00048
Ga4 -0.00033 -0.00004 -0.00064
Ge1 0.00026 0.00000 0.00049
Ge2 0.00015 -0.00003 0.00065
Ge3 0.00011 0.00001 -0.00043
Ge4 -0.00002 -0.00001 0.00039
Ge5 -0.00011 -0.00001 -0.00095
Ge6 -0.00034 0.00001 0.00086
Ge7 -0.00006 0.00000 0.00127
Ge8 0.00013 -0.00001 -0.00083
Ge9 0.00016 0.00001 -0.00033
Ge10 0.00019 0.00001 0.00000
Ge11 0.00025 -0.00001 -0.00031
Ge12 -0.00024 0.00001 -0.00004
Ge13 -0.00008 0.00000 -0.00066
Ge14 0.00003 0.00000 -0.00047
Ge15 -0.00022 0.00000 0.00025
Ge16 0.00003 0.00002 -0.00023
Ge17 0.00017 0.00002 0.00015
Ge18 -0.00002 -0.00003 -0.00053
Ge19 0.00006 -0.00001 0.00032
Ge20 0.00013 0.00000 0.00014
Ge21 -0.00016 -0.00001 0.00065
Ge22 0.00038 -0.00032 0.00040
Ge23 -0.13539 0.08079 -0.00212
Ge24 0.00128 -0.00082 0.00023
Ge25 -0.00116 0.00021 -0.00063
Ge26 0.00014 0.00001 0.00008
Ge27 -0.00013 0.00009 -0.00078
Ge28 0.00070 -0.00031 0.00027
Ge29 -0.01010 0.00579 -0.00063
Ge30 -0.00310 0.00172 -0.00029
Ge31 -0.00016 -0.00001 -0.00014
Ge32 0.00018 0.00002 -0.00018
Ge33 0.00007 0.00001 -0.00032
Ge34 0.00054 -0.00038 -0.00032
Ge35 0.00014 0.00001 0.00081
Ge36 -0.00004 0.00004 -0.00008
Ge37 -0.00002 -0.00007 0.00018
Ge38 0.00002 -0.00001 -0.00042
Ge39 0.14397 -0.08586 0.00170
Ge40 0.00143 -0.00086 0.00074

Ge39 moved by 0.00024 0.00042 0.01499; energy -191076.240114
Mg1 0.00011 0.00000 -0.00018
Mg2 0.00007 0.00000 0.00159
Ga1 -0.00006 0.00000 0.00194
Ga2 0.00055 -0.00001 -0.00223
Ga3 0.00051 0.00001 0.00009
Ga4 -0.00036 -0.00002 -0.00079
Ge1 0.00027 0.00000 0.00050
Ge2 0.00015 -0.00003 0.00065
Ge3 0.00011 0.00001 -0.00044
Ge4 -0.00002 -0.00001 0.00041
Ge5 -0.00011 -0.00001 -0.00093
Ge6 -0.00034 0.00001 0.00090
Ge7 -0.00006 0.00001 0.00135
Ge8 0.00013 -0.00001 -0.00085
Ge9 0.00016 0.00001 -0.00034
Ge10 0.00019 0.00001 -0.00001
Ge11 0.00025 -0.00001 -0.00029
Ge12 -0.00024 0.00001 -0.00003
Ge13 -0.00009 0.00000 -0.00065
Ge14 0.00003 0.00000 -0.00048
Ge15 -0.00022 0.00000 0.00024
Ge16 0.00003 0.00002 -0.00023
Ge17 0.00017 0.00001 0.00014
Ge18 -0.00003 -0.00002 -0.00053
Ge19 0.00007 -0.00001 0.00033
Ge20 0.00013 0.00000 0.00015
Ge21 -0.00017 0.00000 0.00057
Ge22 -0.00016 -0.00004 0.00027
Ge23 0.00229 0.00429 0.07699
Ge24 -0.00008 -0.00005 0.00972
Ge25 -0.00076 0.00000 -0.00070
Ge26 0.00017 0.00000 0.00009
Ge27 -0.00002 0.00003 -0.00085
Ge28 0.00019 -0.00003 -0.00011
Ge29 -0.00004 0.00031 0.09660
Ge30 -0.00012 0.00012 -0.00010
Ge31 -0.00017 -0.00001 -0.00014
Ge32 0.00019 0.00001 -0.00021
Ge33 0.00006 0.00001 -0.00024
Ge34 -0.00014 -0.00002 0.00182
Ge35 0.00016 0.00001 0.00080
Ge36 0.00000 0.00002 -0.00026
Ge37 -0.00018 0.00001 -0.00006
Ge38 0.00004 -0.00002 -0.00007
Ge39 -0.00257 -0.00456 -0.19425
Ge40 -0.00008 -0.00005 0.00983

Ge39 moved by -0.00024 -0.00042 -0.01499; energy -191076.240171
Mg1 0.00011 0.00000 -0.00010
Mg2 0.00007 -0.00001 0.00163
Ga1 -0.00006 0.00000 0.00162
Ga2 0.00055 -0.00001 -0.00176
Ga3 0.00052 0.00001 0.00095
Ga4 -0.00036 -0.00002 -0.00046
Ge1 0.00027 0.00000 0.00049
Ge2 0.00015 -0.00003 0.00066
Ge3 0.00011 0.00001 -0.00042
Ge4 -0.00002 -0.00001 0.00038
Ge5 -0.00011 -0.00001 -0.00097
Ge6 -0.00034 0.00001 0.00083
Ge7 -0.00006 0.00001 0.00119
Ge8 0.00013 -0.00001 -0.00081
Ge9 0.00016 0.00001 -0.00032
Ge10 0.00019 0.00001 0.00001
Ge11 0.00025 -0.00001 -0.00032
Ge12 -0.00024 0.00001 -0.00004
Ge13 -0.00009 0.00000 -0.00067
Ge14 0.00003 0.00000 -0.00047
Ge15 -0.00022 0.00000 0.00026
Ge16 0.00003 0.00002 -0.00024
Ge17 0.00017 0.00001 0.00015
Ge18 -0.00003 -0.00002 -0.00052
Ge19 0.00006 -0.00001 0.00031
Ge20 0.00013 0.00000 0.00013
Ge21 -0.00017 0.00000 0.00075
Ge22 -0.00014 -0.00001 0.00061
Ge23 -0.00275 -0.00443 -0.07599
Ge24 -0.00003 0.00004 -0.00902
Ge25 -0.00078 -0.00003 -0.00058
Ge26 0.00017 -0.00001 0.00007
Ge27 -0.00003 0.00002 -0.00072
Ge28 0.00021 0.00000 0.00085
Ge29 -0.00039 -0.00033 -0.09139
Ge30 -0.00023 -0.00007 -0.00071
Ge31 -0.00017 -0.00001 -0.00014
Ge32 0.00019 0.00001 -0.00013
Ge33 0.00006 0.00001 -0.00042
Ge34 -0.00011 0.00003 -0.00243
Ge35 0.00016 0.00001 0.00081
Ge36 0.00000 0.00002 0.00004
Ge37 -0.00017 0.00002 0.00048
Ge38 0.00004 -0.00002 -0.00084
Ge39 0.00279 0.00472 0.18602
Ge40 -0.00003 0.00004 -0.00876

Ge40 moved by 0.01299 -0.00750 0.00000; energy -191076.240306
Mg1 0.00011 0.00000 -0.00014
Mg2 0.00010 -0.00002 0.00162
Ga1 -0.00006 0.00000 0.00179
Ga2 0.00055 -0.00001 -0.00201
Ga3 0.00049 0.00002 0.00048
Ga4 -0.00036 -0.00002 -0.00064
Ge1 0.00027 0.00000 0.00049
Ge2 0.00015 -0.00003 0.00065
Ge3 0.00011 0.00001 -0.00043
Ge4 -0.00002 -0.00001 0.00039
Ge5 -0.00011 -0.00001 -0.00095
Ge6 -0.00034 0.00001 0.00087
Ge7 -0.00006 0.00001 0.00127
Ge8 0.00013 -0.00001 -0.00083
Ge9 0.00016 0.00001 -0.00033
Ge10 0.00019 0.00001 0.00000
Ge11 0.00025 -0.00001 -0.00031
Ge12 -0.00024 0.00000 -0.00004
Ge13 -0.00010 0.00001 -0.00066
Ge14 0.00003 0.00000 -0.00047
Ge15 -0.00022 0.00000 0.00025
Ge16 0.00003 0.00002 -0.00023
Ge17 0.00017 0.00001 0.00015
Ge18 -0.00003 -0.00002 -0.00053
Ge19 0.00007 -0.00001 0.00032
Ge20 0.00013 0.00000 0.00014
Ge21 -0.00020 0.00001 0.00065
Ge22 -0.00158 0.00079 0.00044
Ge23 0.00985 -0.00570 -0.00094
Ge24 -0.00054 0.00027 0.00021
Ge25 -0.00066 -0.00008 -0.00063
Ge26 0.00018 -0.00001 0.00008
Ge27 -0.00001 0.00002 -0.00078
Ge28 0.00008 0.00005 0.00026
Ge29 0.00270 -0.00167 -0.00027
Ge30 0.00044 -0.00033 -0.00030
Ge31 -0.00017 -0.00001 -0.00014
Ge32 0.00019 0.00001 -0.00017
Ge33 0.00005 0.00002 -0.00032
Ge34 0.13767 -0.07684 -0.00187
Ge35 0.00016 0.00000 0.00081
Ge36 -0.00082 0.00049 -0.00005
Ge37 -0.00074 0.00035 0.00019
Ge38 0.00011 -0.00007 -0.00042
Ge39 -0.00145 0.00081 -0.00003
Ge40 -0.14664 0.08189 0.00244

Ge40 moved by -0.01299 0.00750 0.00000; energy -191076.240308
Mg1 0.00011 0.00000 -0.00014
Mg2 0.00005 0.00001 0.00161
Ga1 -0.00007 0.00000 0.00179
Ga2 0.00055 -0.00001 -0.00201
Ga3 0.00054 -0.00001 0.00048
Ga4 -0.00036 -0.00002 -0.00064
Ge1 0.00027 0.00000 0.00049
Ge2 0.00015 -0.00003 0.00065
Ge3 0.00011 0.00001 -0.00043
Ge4 -0.00002 -0.00001 0.00039
Ge5 -0.00011 -0.00001 -0.00095
Ge6 -0.00034 0.00001 0.00087
Ge7 -0.00006 0.00000 0.00127
Ge8 0.00013 -0.00001 -0.00083
Ge9 0.00016 0.00001 -0.00033
Ge10 0.00019 0.00001 0.00000
Ge11 0.00025 -0.00001 -0.00031
Ge12 -0.00024 0.00001 -0.00004
Ge13 -0.00009 0.00000 -0.00066
Ge14 0.00003 0.00000 -0.00047
Ge15 -0.00022 0.00000 0.00025
Ge16 0.00003 0.00002 -0.00023
Ge17 0.00017 0.00001 0.00015
Ge18 -0.00003 -0.00002 -0.00053
Ge19 0.00006 -0.00001 0.00032
Ge20 0.00013 0.00000 0.00014
Ge21 -0.00014 -0.00002 0.00065
Ge22 0.00127 -0.00085 0.00044
Ge23 -0.01015 0.00584 -0.00093
Ge24 0.00042 -0.00028 0.00021
Ge25 -0.00087 0.00005 -0.00063
Ge26 0.00017 0.00000 0.00008
Ge27 -0.00004 0.00004 -0.00078
Ge28 0.00032 -0.00009 0.00026
Ge29 -0.00311 0.00169 -0.00027
Ge30 -0.00079 0.00038 -0.00030
Ge31 -0.00017 -0.00001 -0.00014
Ge32 0.00018 0.00001 -0.00018
Ge33 0.00008 0.00000 -0.00032
Ge34 -0.13558 0.08092 -0.00187
Ge35 0.00015 0.00001 0.00081
Ge36 0.00082 -0.00045 -0.00005
Ge37 0.00039 -0.00031 0.00019
Ge38 -0.00003 0.00001 -0.00042
Ge39 0.00152 -0.00090 -0.00003
Ge40 0.14417 -0.08601 0.00245

Ge40 moved by 0.00024 0.00042 0.01499; energy -191076.240135
Mg1 0.00011 0.00000 -0.00023
Mg2 0.00007 0.00000 0.00166
Ga1 -0.00006 0.00000 0.00204
Ga2 0.00055 -0.00001 -0.00239
Ga3 0.00052 0.00001 0.00025
Ga4 -0.00036 -0.00002 -0.00082
Ge1 0.00027 0.00000 0.00050
Ge2 0.00015 -0.00003 0.00065
Ge3 0.00011 0.00001 -0.00044
Ge4 -0.00002 -0.00001 0.00040
Ge5 -0.00011 -0.00001 -0.00090
Ge6 -0.00034 0.00001 0.00093
Ge7 -0.00006 0.00001 0.00142
Ge8 0.00013 -0.00001 -0.00085
Ge9 0.00016 0.00001 -0.00033
Ge10 0.00019 0.00001 -0.00001
Ge11 0.00025 -0.00001 -0.00031
Ge12 -0.00024 0.00001 -0.00003
Ge13 -0.00009 0.00000 -0.00065
Ge14 0.00003 0.00000 -0.00048
Ge15 -0.00022 0.00000 0.00023
Ge16 0.00003 0.00002 -0.00022
Ge17 0.00017 0.00001 0.00013
Ge18 -0.00003 -0.00002 -0.00053
Ge19 0.00006 -0.00001 0.00033
Ge20 0.00013 0.00000 0.00014
Ge21 -0.00017 0.00000 0.00055
Ge22 -0.00018 -0.00007 0.00990
Ge23 -0.00001 0.00032 0.09655
Ge24 -0.00007 -0.00002 0.00008
Ge25 -0.00077 -0.00001 -0.00061
Ge26 0.00017 0.00000 0.00012
Ge27 -0.00002 0.00003 -0.00082
Ge28 0.00020 -0.00002 -0.00001
Ge29 -0.00015 0.00010 -0.00069
Ge30 -0.00016 0.00004 -0.00004
Ge31 -0.00017 -0.00001 -0.00014
Ge32 0.00019 0.00001 -0.00019
Ge33 0.00006 0.00001 -0.00031
Ge34 0.00234 0.00429 0.07774
Ge35 0.00016 0.00001 0.00079
Ge36 -0.00001 -0.00001 0.00205
Ge37 -0.00019 0.00000 0.00054
Ge38 0.00004 -0.00002 -0.00103
Ge39 0.00002 -0.00006 0.00937
Ge40 -0.00267 -0.00455 -0.19434

Ge40 moved by -0.00024 -0.00042 -0.01499; energy -191076.240136
Mg1 0.00011 0.00000 -0.00004
Mg2 0.00007 0.00000 0.00155
Ga1 -0.00006 0.00000 0.00150
Ga2 0.00055 -0.00001 -0.00156
Ga3 0.00052 0.00001 0.00079
Ga4 -0.00036 -0.00002 -0.00042
Ge1 0.00027 0.00000 0.00050
Ge2 0.00015 -0.00003 0.00066
Ge3 0.00011 0.00001 -0.00043
Ge4 -0.00002 -0.00001 0.00038
Ge5 -0.00011 -0.00001 -0.00100
Ge6 -0.00034 0.00001 0.00079
Ge7 -0.00006 0.00001 0.00110
Ge8 0.00013 -0.00001 -0.00081
Ge9 0.00016 0.00001 -0.00032
Ge10 0.00019 0.00001 0.00001
Ge11 0.00025 -0.00001 -0.00030
Ge12 -0.00024 0.00001 -0.00005
Ge13 -0.00009 0.00000 -0.00068
Ge14 0.00003 0.00000 -0.00047
Ge15 -0.00022 0.00000 0.00029
Ge16 0.00003 0.00002 -0.00024
Ge17 0.00017 0.00001 0.00016
Ge18 -0.00003 -0.00002 -0.00053
Ge19 0.00007 -0.00001 0.00031
Ge20 0.00013 0.00000 0.00014
Ge21 -0.00017 0.00000 0.00077
Ge22 -0.00012 0.00002 -0.00944
Ge23 -0.00037 -0.00032 -0.09186
Ge24 -0.00005 0.00001 0.00049
Ge25 -0.00077 -0.00002 -0.00068
Ge26 0.00017 0.00000 0.00002
Ge27 -0.00002 0.00003 -0.00075
Ge28 0.00020 -0.00001 0.00059
Ge29 -0.00026 -0.00009 0.00002
Ge30 -0.00019 0.00000 -0.00064
Ge31 -0.00017 -0.00001 -0.00015
Ge32 0.00019 0.00001 -0.00016
Ge33 0.00006 0.00001 -0.00037
Ge34 -0.00270 -0.00445 -0.07629
Ge35 0.00016 0.00000 0.00082
Ge36 0.00002 0.00004 -0.00213
Ge37 -0.00017 0.00003 -0.00013
Ge38 0.00004 -0.00003 0.00017
Ge39 0.00008 0.00003 -0.00924
Ge40 0.00268 0.00475 0.18764
```

The force constants are Φ(iα, jβ) = −ΔF(jβ)/Δu(iα), with the forces at rest taken off. In the first cell the force on Mg1 changes by -0.07180 eV/Å along its shift, so its spring that way is 0.07180/0.015 = 4.787 eV/Å² from this one sense. The two senses are averaged, and symmetry supplies the other atoms.

An exact Φ is symmetric, and each row sums to zero over the atoms, since moving the whole crystal costs nothing. The raw one is asymmetric by 0.00014 eV/Å² in root mean square and 0.0034 at most, and its sums miss zero by up to 0.00082. Both faults were taken out. That repair, weighted by the masses and applied to a mode's eigenvector, measures the mode's noise, which is taken as no less than the root-mean-square asymmetry divided by the mode's mean mass, weighted by the squared displacements. For the lowest mode its size is 1.97e-06 eV/Å²/amu, which is worth 521.47 × √1.97e-06 = 0.7 cm⁻¹. A mode whose frequency is under its own noise can't be told from zero.

Each site's own block of Φ gives the springs that hold it when all other atoms stand still, and the frequencies at which it would rattle alone:

| Site | Atoms | Principal springs (eV/Å²) | Lone frequencies (cm⁻¹) |
| --- | --- | --- | --- |
| Mg1 | 1 | 4.79 4.79 4.81 | 231 231 232 |
| Mg2 | 1 | 4.78 4.78 8.02 | 231 231 299 |
| Ga1 | 1 | 7.15 7.16 11.26 | 167 167 210 |
| Ga2 | 1 | 7.17 7.17 11.24 | 167 167 209 |
| Ga3 | 1 | 4.25 9.87 9.88 | 129 196 196 |
| Ga4 | 1 | 6.40 6.40 11.69 | 158 158 214 |
| Ge1 | 1 | 11.16 11.17 13.00 | 204 204 221 |
| Ge2 | 1 | 11.05 11.05 13.10 | 203 203 221 |
| Ge3 | 1 | 11.15 11.15 12.95 | 204 204 220 |
| Ge4 | 1 | 11.10 11.10 12.86 | 204 204 219 |
| Ge5 | 1 | 5.34 9.52 9.52 | 141 189 189 |
| Ge6 | 1 | 10.68 10.68 12.27 | 200 200 214 |
| Ge7 | 1 | 5.36 9.52 9.52 | 142 189 189 |
| Ge8 | 1 | 10.67 10.67 12.24 | 200 200 214 |
| Ge9 | 1 | 11.12 11.12 12.88 | 204 204 220 |
| Ge10 | 1 | 10.93 10.93 12.71 | 202 202 218 |
| Ge11 | 1 | 11.11 11.11 12.88 | 204 204 220 |
| Ge12 | 1 | 10.93 10.94 12.69 | 202 202 218 |
| Ge13 | 1 | 11.16 11.17 12.92 | 204 204 220 |
| Ge14 | 1 | 11.16 11.16 12.99 | 204 204 221 |
| Ge15 | 1 | 11.13 11.13 12.86 | 204 204 219 |
| Ge16 | 1 | 11.05 11.05 12.56 | 203 203 217 |
| Ge17 | 1 | 11.05 11.05 12.56 | 203 203 217 |
| Ge18 | 1 | 11.04 11.05 13.08 | 203 203 221 |
| Ge19 | 1 | 11.14 11.14 12.93 | 204 204 220 |
| Ge20 | 1 | 11.17 11.17 12.95 | 205 205 220 |
| Ge21 | 1 | 11.16 11.16 12.93 | 204 204 220 |
| Ge22 | 1 | 11.07 11.07 12.88 | 204 204 220 |
| Ge23 | 1 | 11.18 11.18 12.75 | 205 205 218 |
| Ge24 | 1 | 11.10 11.10 12.44 | 204 204 216 |
| Ge25 | 1 | 7.69 7.70 15.87 | 170 170 244 |
| Ge26 | 1 | 10.72 10.73 12.15 | 200 200 213 |
| Ge27 | 1 | 5.19 10.23 10.24 | 139 196 196 |
| Ge28 | 1 | 10.92 10.92 12.31 | 202 202 215 |
| Ge29 | 1 | 11.13 11.13 12.64 | 204 204 218 |
| Ge30 | 1 | 11.22 11.23 12.45 | 205 205 216 |
| Ge31 | 1 | 11.14 11.14 12.92 | 204 204 220 |
| Ge32 | 1 | 10.92 10.92 12.89 | 202 202 220 |
| Ge33 | 1 | 11.17 11.17 12.91 | 204 204 220 |
| Ge34 | 1 | 11.19 11.19 12.87 | 205 205 220 |
| Ge35 | 1 | 11.16 11.17 12.92 | 204 204 220 |
| Ge36 | 1 | 11.08 11.08 12.44 | 204 204 216 |
| Ge37 | 1 | 11.07 11.07 12.43 | 204 204 216 |
| Ge38 | 1 | 11.07 11.07 12.97 | 204 204 220 |
| Ge39 | 1 | 11.17 11.17 12.68 | 205 205 218 |
| Ge40 | 1 | 11.19 11.19 12.74 | 205 205 218 |

### The modes

Dividing Φ by the square roots of the two masses gives the dynamical matrix, whose eigenvalues are the squared frequencies. Three are the crystal's rigid translations, which leaves 135 optical modes. The matrix was first split by the point group's representations, so that each mode has a label however close two frequencies lie. By symmetry the optical modes are 90A′ + 45A″, allowed in both Raman and infrared spectra.

For the highest mode the eigenvalue is 0.4259 eV/Å²/amu, and 521.47 × √0.4259 = 340.3 cm⁻¹. The number of atoms that take part is the inverse of the sum of the squares of their shares of the kinetic energy.

| Mode | cm⁻¹ | THz | Symmetry | Allowed in | Atoms taking part | Kinetic energy and motion |
| --- | --- | --- | --- | --- | --- | --- |
| 1 | 13.3 | 0.40 | A′ | Raman and infrared | 30.0 | Ge 99% |
| 2 | 13.3 | 0.40 | A″ | Raman and infrared | 30.0 | Ge 99% |
| 3 | 13.5 | 0.41 | A″ | Raman and infrared | 30.5 | Ge 80%, Ga 17% |
| 4 | 13.5 | 0.41 | A′ | Raman and infrared | 30.5 | Ge 80%, Ga 17% |
| 5 | 24.3 | 0.73 | A′ | Raman and infrared | 30.6 | Ge 99% |
| 6 | 25.1 | 0.75 | A′ | Raman and infrared | 30.5 | Ge 80%, Ga 17% |
| 7 | 25.6 | 0.77 | A′ | Raman and infrared | 29.5 | Ge 98% |
| 8 | 25.6 | 0.77 | A″ | Raman and infrared | 29.5 | Ge 98% |
| 9 | 25.9 | 0.78 | A′ | Raman and infrared | 29.1 | Ge 80%, Ga 17% |
| 10 | 25.9 | 0.78 | A″ | Raman and infrared | 29.1 | Ge 80%, Ga 17% |
| 11 | 35.0 | 1.05 | A′ | Raman and infrared | 28.2 | Ge 80%, Ga 17% |
| 12 | 35.0 | 1.05 | A″ | Raman and infrared | 28.2 | Ge 80%, Ga 17% |
| 13 | 36.9 | 1.11 | A′ | Raman and infrared | 26.8 | Ge 99% |
| 14 | 36.9 | 1.11 | A″ | Raman and infrared | 26.8 | Ge 99% |
| 15 | 42.6 | 1.28 | A′ | Raman and infrared | 30.4 | Ge 84% |
| 16 | 42.6 | 1.28 | A″ | Raman and infrared | 30.4 | Ge 84% |
| 17 | 45.3 | 1.36 | A′ | Raman and infrared | 24.7 | Ge 99% |
| 18 | 45.3 | 1.36 | A″ | Raman and infrared | 24.7 | Ge 99% |
| 19 | 48.1 | 1.44 | A″ | Raman and infrared | 30.2 | Ge 90% |
| 20 | 48.1 | 1.44 | A′ | Raman and infrared | 30.3 | Ge 90% |
| 21 | 48.4 | 1.45 | A′ | Raman and infrared | 30.7 | Ge 95% |
| 22 | 49.7 | 1.49 | A′ | Raman and infrared | 30.2 | Ge 83% |
| 23 | 52.1 | 1.56 | A′ | Raman and infrared | 17.9 | Ge 99% |
| 24 | 52.1 | 1.56 | A″ | Raman and infrared | 18.0 | Ge 99% |
| 25 | 53.0 | 1.59 | A″ | Raman and infrared | 21.4 | Ge 94% |
| 26 | 53.0 | 1.59 | A′ | Raman and infrared | 21.3 | Ge 94% |
| 27 | 56.5 | 1.69 | A″ | Raman and infrared | 14.4 | Ge 93% |
| 28 | 56.5 | 1.69 | A′ | Raman and infrared | 14.4 | Ge 93% |
| 29 | 56.8 | 1.70 | A′ | Raman and infrared | 13.7 | Ge 99% |
| 30 | 56.8 | 1.70 | A″ | Raman and infrared | 13.7 | Ge 99% |
| 31 | 58.7 | 1.76 | A″ | Raman and infrared | 15.7 | Ge 96% |
| 32 | 58.7 | 1.76 | A′ | Raman and infrared | 15.6 | Ge 96% |
| 33 | 59.2 | 1.77 | A″ | Raman and infrared | 10.7 | Ge 99% |
| 34 | 59.2 | 1.77 | A′ | Raman and infrared | 10.7 | Ge 99% |
| 35 | 60.2 | 1.80 | A″ | Raman and infrared | 12.5 | Ge 75%, Ga 22% |
| 36 | 60.2 | 1.80 | A′ | Raman and infrared | 12.5 | Ge 75%, Ga 22% |
| 37 | 61.3 | 1.84 | A′ | Raman and infrared | 6.5 | Ge 100% |
| 38 | 61.3 | 1.84 | A″ | Raman and infrared | 6.4 | Ge 100% |
| 39 | 61.3 | 1.84 | A″ | Raman and infrared | 9.8 | Ge 96% |
| 40 | 61.3 | 1.84 | A′ | Raman and infrared | 9.9 | Ge 96% |
| 41 | 61.7 | 1.85 | A″ | Raman and infrared | 7.6 | Ge 100% |
| 42 | 61.7 | 1.85 | A′ | Raman and infrared | 7.6 | Ge 100% |
| 43 | 61.8 | 1.85 | A″ | Raman and infrared | 9.3 | Ge 96% |
| 44 | 61.8 | 1.85 | A′ | Raman and infrared | 9.4 | Ge 96% |
| 45 | 72.1 | 2.16 | A′ | Raman and infrared | 30.4 | Ge 90% |
| 46 | 73.8 | 2.21 | A′ | Raman and infrared | 29.2 | Ge 87% |
| 47 | 75.5 | 2.26 | A′ | Raman and infrared | 4.2 | Ga 56%, Ge 44% |
| 48 | 75.5 | 2.26 | A″ | Raman and infrared | 4.2 | Ga 56%, Ge 44% |
| 49 | 94.4 | 2.83 | A′ | Raman and infrared | 26.5 | Ge 83%, Ga 17% |
| 50 | 97.0 | 2.91 | A′ | Raman and infrared | 26.9 | Ge 92% |
| 51 | 114.5 | 3.43 | A′ | Raman and infrared | 19.9 | Ge 75%, Ga 25% |
| 52 | 118.4 | 3.55 | A′ | Raman and infrared | 25.5 | Ge 95% |
| 53 | 131.3 | 3.94 | A′ | Raman and infrared | 17.4 | Ge 76%, Ga 24% |
| 54 | 138.1 | 4.14 | A′ | Raman and infrared | 24.6 | Ge 97% |
| 55 | 146.8 | 4.40 | A′ | Raman and infrared | 17.8 | Ge 87% |
| 56 | 155.3 | 4.66 | A′ | Raman and infrared | 25.1 | Ge 92% |
| 57 | 160.0 | 4.80 | A′ | Raman and infrared | 13.6 | Ge 94% |
| 58 | 170.7 | 5.12 | A′ | Raman and infrared | 25.5 | Ge 85% |
| 59 | 173.8 | 5.21 | A′ | Raman and infrared | 23.5 | Ge 89% |
| 60 | 184.6 | 5.54 | A′ | Raman and infrared | 27.7 | Ge 82% |
| 61 | 189.0 | 5.66 | A′ | Raman and infrared | 26.1 | Ge 85% |
| 62 | 197.4 | 5.92 | A′ | Raman and infrared | 2.8 | Ga 47%, Mg 36%, Ge 17%; stretches Ga–Ge |
| 63 | 197.4 | 5.92 | A″ | Raman and infrared | 2.8 | Ga 47%, Mg 36%, Ge 17%; stretches Ga–Ge |
| 64 | 198.5 | 5.95 | A′ | Raman and infrared | 27.8 | Ge 83% |
| 65 | 203.3 | 6.09 | A′ | Raman and infrared | 27.1 | Ge 85% |
| 66 | 206.6 | 6.19 | A″ | Raman and infrared | 3.6 | Ga 45%, Mg 40%; stretches Ga–Ge |
| 67 | 206.6 | 6.19 | A′ | Raman and infrared | 3.6 | Ga 45%, Mg 40%; stretches Ga–Ge |
| 68 | 210.8 | 6.32 | A′ | Raman and infrared | 24.5 | Ge 89% |
| 69 | 214.4 | 6.43 | A′ | Raman and infrared | 26.6 | Ge 91% |
| 70 | 229.7 | 6.89 | A′ | Raman and infrared | 4.5 | Ge 55%, Mg 44% |
| 71 | 239.3 | 7.17 | A′ | Raman and infrared | 16.4 | Ge 83%; stretches Ge–Ge |
| 72 | 242.6 | 7.27 | A′ | Raman and infrared | 31.3 | Ge 89%; stretches Ge–Ge |
| 73 | 245.8 | 7.37 | A″ | Raman and infrared | 3.9 | Ge 58%, Ga 42%; stretches Ga–Ge |
| 74 | 245.9 | 7.37 | A′ | Raman and infrared | 3.9 | Ge 58%, Ga 42%; stretches Ga–Ge |
| 75 | 248.6 | 7.45 | A′ | Raman and infrared | 24.6 | Ge 87%; stretches Ge–Ge |
| 76 | 250.4 | 7.51 | A′ | Raman and infrared | 25.4 | Ge 81%, Ga 18%; stretches Ge–Ge |
| 77 | 254.5 | 7.63 | A′ | Raman and infrared | 3.0 | Ga 49%, Ge 48%; stretches Ga–Ge |
| 78 | 254.6 | 7.63 | A″ | Raman and infrared | 3.0 | Ga 49%, Ge 48%; stretches Ga–Ge |
| 79 | 257.7 | 7.72 | A′ | Raman and infrared | 25.4 | Ge 83%; stretches Ge–Ge |
| 80 | 258.5 | 7.75 | A′ | Raman and infrared | 23.7 | Ge 82%; stretches Ge–Ge |
| 81 | 265.2 | 7.95 | A′ | Raman and infrared | 21.6 | Ge 84%; stretches Ge–Ge |
| 82 | 266.0 | 7.97 | A′ | Raman and infrared | 3.0 | Mg 51%, Ge 39%; stretches Ga–Ge |
| 83 | 266.0 | 7.97 | A″ | Raman and infrared | 3.0 | Mg 51%, Ge 39%; stretches Ga–Ge |
| 84 | 267.2 | 8.01 | A′ | Raman and infrared | 20.6 | Ge 83%; stretches Ge–Ge |
| 85 | 272.6 | 8.17 | A′ | Raman and infrared | 19.7 | Ge 84%; stretches Ge–Ge |
| 86 | 273.6 | 8.20 | A′ | Raman and infrared | 19.0 | Ge 87%; stretches Ge–Ge |
| 87 | 275.1 | 8.25 | A′ | Raman and infrared | 3.1 | Mg 48%, Ge 38%; stretches Ga–Ge |
| 88 | 275.1 | 8.25 | A″ | Raman and infrared | 3.1 | Mg 48%, Ge 38%; stretches Ga–Ge |
| 89 | 277.7 | 8.32 | A′ | Raman and infrared | 16.5 | Ge 90%; stretches Ge–Ge |
| 90 | 279.2 | 8.37 | A″ | Raman and infrared | 3.6 | Ge 100%; stretches Ge–Ge |
| 91 | 279.2 | 8.37 | A′ | Raman and infrared | 3.8 | Ge 100%; stretches Ge–Ge |
| 92 | 279.3 | 8.37 | A′ | Raman and infrared | 3.8 | Ge 100%; stretches Ge–Ge |
| 93 | 279.3 | 8.37 | A″ | Raman and infrared | 3.6 | Ge 100%; stretches Ge–Ge |
| 94 | 279.5 | 8.38 | A″ | Raman and infrared | 5.5 | Ge 100%; stretches Ge–Ge |
| 95 | 279.5 | 8.38 | A′ | Raman and infrared | 5.5 | Ge 100%; stretches Ge–Ge |
| 96 | 279.7 | 8.39 | A″ | Raman and infrared | 3.5 | Ge 98%; stretches Ge–Ge |
| 97 | 279.8 | 8.39 | A′ | Raman and infrared | 3.5 | Ge 98%; stretches Ge–Ge |
| 98 | 279.8 | 8.39 | A′ | Raman and infrared | 5.9 | Ge 100%; stretches Ge–Ge |
| 99 | 279.8 | 8.39 | A″ | Raman and infrared | 5.9 | Ge 100%; stretches Ge–Ge |
| 100 | 280.3 | 8.40 | A′ | Raman and infrared | 6.0 | Ge 100%; stretches Ge–Ge |
| 101 | 280.3 | 8.40 | A″ | Raman and infrared | 6.0 | Ge 100%; stretches Ge–Ge |
| 102 | 280.5 | 8.41 | A′ | Raman and infrared | 15.3 | Ge 91%; stretches Ge–Ge |
| 103 | 280.8 | 8.42 | A″ | Raman and infrared | 7.9 | Ge 100%; stretches Ge–Ge |
| 104 | 280.8 | 8.42 | A′ | Raman and infrared | 7.9 | Ge 100%; stretches Ge–Ge |
| 105 | 281.4 | 8.43 | A′ | Raman and infrared | 11.5 | Ge 100%; stretches Ge–Ge |
| 106 | 281.4 | 8.44 | A″ | Raman and infrared | 11.6 | Ge 100%; stretches Ge–Ge |
| 107 | 281.8 | 8.45 | A″ | Raman and infrared | 9.6 | Ge 100%; stretches Ge–Ge |
| 108 | 281.8 | 8.45 | A′ | Raman and infrared | 9.6 | Ge 100%; stretches Ge–Ge |
| 109 | 282.4 | 8.47 | A′ | Raman and infrared | 14.0 | Ge 100%; stretches Ge–Ge |
| 110 | 282.4 | 8.47 | A″ | Raman and infrared | 14.0 | Ge 100%; stretches Ge–Ge |
| 111 | 283.6 | 8.50 | A″ | Raman and infrared | 11.5 | Ge 100%; stretches Ge–Ge |
| 112 | 283.6 | 8.50 | A′ | Raman and infrared | 11.5 | Ge 100%; stretches Ge–Ge |
| 113 | 283.7 | 8.51 | A′ | Raman and infrared | 14.2 | Ge 95%; stretches Ge–Ge |
| 114 | 284.4 | 8.53 | A′ | Raman and infrared | 12.7 | Ge 100%; stretches Ge–Ge |
| 115 | 284.5 | 8.53 | A″ | Raman and infrared | 12.7 | Ge 100%; stretches Ge–Ge |
| 116 | 285.5 | 8.56 | A′ | Raman and infrared | 21.3 | Ge 98%; stretches Ge–Ge |
| 117 | 286.1 | 8.58 | A″ | Raman and infrared | 12.1 | Ge 100%; stretches Ge–Ge |
| 118 | 286.1 | 8.58 | A′ | Raman and infrared | 12.1 | Ge 100%; stretches Ge–Ge |
| 119 | 286.2 | 8.58 | A′ | Raman and infrared | 23.9 | Ge 95%; stretches Ge–Ge |
| 120 | 286.9 | 8.60 | A′ | Raman and infrared | 12.2 | Ge 100%; stretches Ge–Ge |
| 121 | 286.9 | 8.60 | A″ | Raman and infrared | 12.2 | Ge 100%; stretches Ge–Ge |
| 122 | 289.3 | 8.67 | A″ | Raman and infrared | 11.5 | Ge 100%; stretches Ge–Ge |
| 123 | 289.3 | 8.67 | A′ | Raman and infrared | 11.6 | Ge 100%; stretches Ge–Ge |
| 124 | 289.4 | 8.68 | A′ | Raman and infrared | 12.3 | Ge 98%; stretches Ge–Ge |
| 125 | 289.7 | 8.69 | A′ | Raman and infrared | 11.9 | Ge 100%; stretches Ge–Ge |
| 126 | 289.8 | 8.69 | A″ | Raman and infrared | 11.9 | Ge 100%; stretches Ge–Ge |
| 127 | 291.2 | 8.73 | A′ | Raman and infrared | 10.4 | Ge 100%; stretches Ge–Ge |
| 128 | 291.4 | 8.74 | A″ | Raman and infrared | 12.8 | Ge 100%; stretches Ge–Ge |
| 129 | 291.4 | 8.74 | A′ | Raman and infrared | 12.9 | Ge 100%; stretches Ge–Ge |
| 130 | 291.9 | 8.75 | A′ | Raman and infrared | 12.3 | Ge 100%; stretches Ge–Ge |
| 131 | 291.9 | 8.75 | A″ | Raman and infrared | 12.3 | Ge 100%; stretches Ge–Ge |
| 132 | 292.8 | 8.78 | A′ | Raman and infrared | 9.9 | Ge 99%; stretches Ge–Ge |
| 133 | 293.3 | 8.79 | A′ | Raman and infrared | 10.0 | Ge 99%; stretches Ge–Ge |
| 134 | 294.3 | 8.82 | A′ | Raman and infrared | 10.7 | Ge 100%; stretches Ge–Ge |
| 135 | 340.3 | 10.20 | A′ | Raman and infrared | 2.1 | Mg 62%, Ge 34% |

The eigenvectors of the lowest and highest modes follow, weighted by mass and of unit length, with one partner of any degenerate set:

| Atom | 13 cm⁻¹ (A′) | 13 cm⁻¹ (A″) | 14 cm⁻¹ (A″) | 294 cm⁻¹ (A′) | 340 cm⁻¹ (A′) |
| --- | --- | --- | --- | --- | --- |
| Mg1 | 0.019 0.000 0.000 | 0.000 0.019 0.000 | 0.000 0.121 0.000 | 0.000 0.000 -0.009 | 0.000 0.000 0.001 |
| Mg2 | -0.014 0.000 0.000 | 0.000 -0.014 0.000 | 0.000 -0.122 0.000 | 0.000 0.000 0.005 | 0.000 0.000 -0.786 |
| Ga1 | 0.052 0.000 0.000 | 0.000 0.052 0.000 | 0.000 0.201 0.000 | 0.000 0.000 0.036 | 0.000 0.000 0.003 |
| Ga2 | 0.011 0.000 0.000 | 0.000 0.011 0.000 | 0.000 0.207 0.000 | 0.000 0.000 0.006 | 0.000 0.000 -0.002 |
| Ga3 | -0.048 0.000 0.000 | 0.000 -0.048 0.000 | 0.000 -0.208 0.000 | 0.000 0.000 -0.002 | 0.000 0.000 -0.074 |
| Ga4 | -0.009 0.000 0.000 | 0.000 -0.010 0.000 | 0.000 -0.208 0.000 | 0.000 0.000 -0.024 | 0.000 0.000 0.177 |
| Ge1 | 0.162 0.000 0.000 | 0.000 0.162 0.000 | 0.000 -0.138 0.000 | 0.000 0.000 -0.193 | 0.000 0.000 -0.003 |
| Ge2 | 0.208 0.000 0.000 | 0.000 0.208 0.000 | 0.000 -0.025 0.000 | 0.000 0.000 -0.314 | 0.000 0.000 -0.003 |
| Ge3 | 0.196 0.000 0.000 | 0.000 0.196 0.000 | 0.000 0.081 0.000 | 0.000 0.000 0.368 | 0.000 0.000 0.001 |
| Ge4 | 0.163 0.000 0.000 | 0.000 0.163 0.000 | 0.000 0.136 0.000 | 0.000 0.000 -0.202 | 0.000 0.000 0.000 |
| Ge5 | 0.048 0.000 0.000 | 0.000 0.048 0.000 | 0.000 0.206 0.000 | 0.000 0.000 -0.003 | 0.000 0.000 -0.001 |
| Ge6 | -0.064 0.000 0.000 | 0.000 -0.064 0.000 | 0.000 0.203 0.000 | 0.000 0.000 -0.011 | 0.000 0.000 0.001 |
| Ge7 | 0.017 0.000 0.000 | 0.000 0.017 0.000 | 0.000 0.211 0.000 | 0.000 0.000 -0.004 | 0.000 0.000 0.000 |
| Ge8 | 0.122 0.000 0.000 | 0.000 0.122 0.000 | 0.000 0.173 0.000 | 0.000 0.000 -0.074 | 0.000 0.000 -0.002 |
| Ge9 | 0.167 0.000 0.000 | 0.000 0.167 0.000 | 0.000 0.130 0.000 | 0.000 0.000 0.272 | 0.000 0.000 0.001 |
| Ge10 | 0.127 0.000 0.000 | 0.000 0.128 0.000 | 0.000 0.169 0.000 | 0.000 0.000 0.134 | 0.000 0.000 0.001 |
| Ge11 | -0.114 0.000 0.000 | 0.000 -0.113 0.000 | 0.000 0.181 0.000 | 0.000 0.000 -0.020 | 0.000 0.000 0.000 |
| Ge12 | -0.070 0.000 0.000 | 0.000 -0.070 0.000 | 0.000 0.201 0.000 | 0.000 0.000 0.017 | 0.000 0.000 0.000 |
| Ge13 | 0.157 0.000 0.000 | 0.000 0.157 0.000 | 0.000 -0.143 0.000 | 0.000 0.000 0.170 | 0.000 0.000 0.004 |
| Ge14 | 0.209 0.000 0.000 | 0.000 0.210 0.000 | 0.000 0.025 0.000 | 0.000 0.000 0.361 | 0.000 0.000 0.002 |
| Ge15 | -0.119 0.000 0.000 | 0.000 -0.119 0.000 | 0.000 0.177 0.000 | 0.000 0.000 0.021 | 0.000 0.000 0.000 |
| Ge16 | 0.207 0.000 0.000 | 0.000 0.207 0.000 | 0.000 -0.032 0.000 | 0.000 0.000 0.234 | 0.000 0.000 0.003 |
| Ge17 | 0.190 0.000 0.000 | 0.000 0.190 0.000 | 0.000 -0.089 0.000 | 0.000 0.000 -0.197 | 0.000 0.000 -0.003 |
| Ge18 | 0.188 0.000 0.000 | 0.000 0.187 0.000 | 0.000 -0.095 0.000 | 0.000 0.000 0.202 | 0.000 0.000 0.003 |
| Ge19 | 0.193 0.000 0.000 | 0.000 0.193 0.000 | 0.000 0.087 0.000 | 0.000 0.000 -0.328 | 0.000 0.000 -0.001 |
| Ge20 | 0.209 0.000 0.000 | 0.000 0.209 0.000 | 0.000 0.032 0.000 | 0.000 0.000 -0.378 | 0.000 0.000 -0.001 |
| Ge21 | -0.161 0.000 0.000 | 0.000 -0.161 0.000 | 0.000 0.138 0.000 | 0.000 0.000 0.018 | 0.000 0.000 0.000 |
| Ge22 | -0.208 0.000 0.000 | 0.000 -0.208 0.000 | 0.000 0.025 0.000 | 0.000 0.000 0.001 | 0.000 0.000 0.000 |
| Ge23 | -0.196 0.000 0.000 | 0.000 -0.196 0.000 | 0.000 -0.080 0.000 | 0.000 0.000 0.003 | 0.000 0.000 -0.001 |
| Ge24 | -0.164 0.000 0.000 | 0.000 -0.164 0.000 | 0.000 -0.135 0.000 | 0.000 0.000 -0.006 | 0.000 0.000 0.002 |
| Ge25 | -0.057 0.000 0.000 | 0.000 -0.058 0.000 | 0.000 -0.211 0.000 | 0.000 0.000 0.005 | 0.000 0.000 0.551 |
| Ge26 | 0.065 0.000 0.000 | 0.000 0.065 0.000 | 0.000 -0.202 0.000 | 0.000 0.000 0.045 | 0.000 0.000 -0.057 |
| Ge27 | -0.018 0.000 0.000 | 0.000 -0.018 0.000 | 0.000 -0.211 0.000 | 0.000 0.000 0.005 | 0.000 0.000 0.021 |
| Ge28 | -0.123 0.000 0.000 | 0.000 -0.123 0.000 | 0.000 -0.173 0.000 | 0.000 0.000 -0.007 | 0.000 0.000 -0.193 |
| Ge29 | -0.168 0.000 0.000 | 0.000 -0.168 0.000 | 0.000 -0.129 0.000 | 0.000 0.000 0.005 | 0.000 0.000 -0.002 |
| Ge30 | -0.129 0.000 0.000 | 0.000 -0.129 0.000 | 0.000 -0.168 0.000 | 0.000 0.000 0.006 | 0.000 0.000 0.023 |
| Ge31 | 0.115 0.000 0.000 | 0.000 0.115 0.000 | 0.000 -0.180 0.000 | 0.000 0.000 0.111 | 0.000 0.000 0.002 |
| Ge32 | 0.071 0.000 0.000 | 0.000 0.071 0.000 | 0.000 -0.200 0.000 | 0.000 0.000 -0.078 | 0.000 0.000 0.009 |
| Ge33 | -0.157 0.000 0.000 | 0.000 -0.157 0.000 | 0.000 0.144 0.000 | 0.000 0.000 -0.020 | 0.000 0.000 0.000 |
| Ge34 | -0.210 0.000 0.000 | 0.000 -0.210 0.000 | 0.000 -0.025 0.000 | 0.000 0.000 0.000 | 0.000 0.000 0.000 |
| Ge35 | 0.120 0.000 0.000 | 0.000 0.120 0.000 | 0.000 -0.176 0.000 | 0.000 0.000 -0.144 | 0.000 0.000 -0.003 |
| Ge36 | -0.207 0.000 0.000 | 0.000 -0.207 0.000 | 0.000 0.032 0.000 | 0.000 0.000 -0.003 | 0.000 0.000 0.000 |
| Ge37 | -0.190 0.000 0.000 | 0.000 -0.190 0.000 | 0.000 0.089 0.000 | 0.000 0.000 0.007 | 0.000 0.000 0.000 |
| Ge38 | -0.187 0.000 0.000 | 0.000 -0.187 0.000 | 0.000 0.096 0.000 | 0.000 0.000 -0.013 | 0.000 0.000 0.000 |
| Ge39 | -0.194 0.000 0.000 | 0.000 -0.194 0.000 | 0.000 -0.086 0.000 | 0.000 0.000 -0.004 | 0.000 0.000 0.001 |
| Ge40 | -0.209 0.000 0.000 | 0.000 -0.209 0.000 | 0.000 -0.032 0.000 | 0.000 0.000 -0.002 | 0.000 0.000 0.000 |

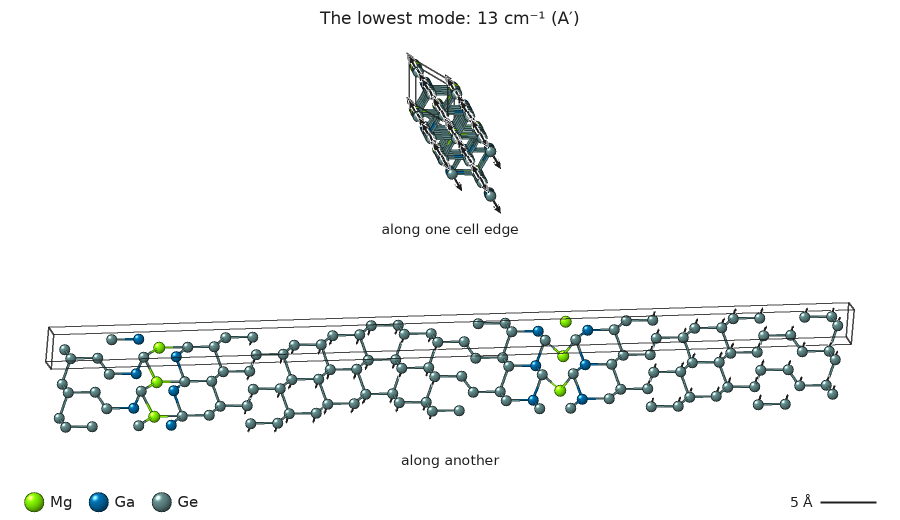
The lowest mode of ordering F2-1 (Cm), at 13 cm⁻¹ (A′). Its kinetic energy and motion: Ge 99%. The arrows give the atoms' displacements, much enlarged and seen along two edges of the cell. Those under 15% of the largest are left out.

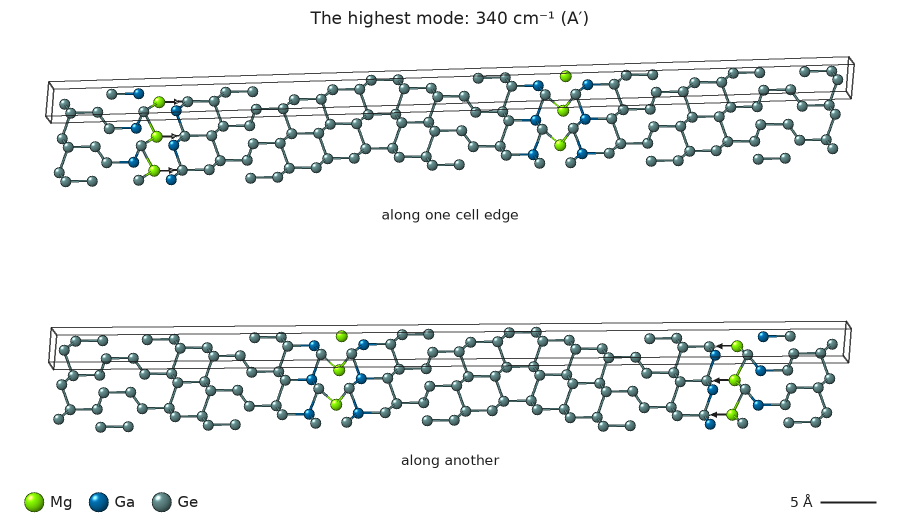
The highest mode of ordering F2-1 (Cm), at 340 cm⁻¹ (A′). Its kinetic energy and motion: Mg 62%, Ge 34%. The arrows give the atoms' displacements, much enlarged and seen along two edges of the cell. Those under 15% of the largest are left out.

### Convergence and error bars

To test the settings, a mode was frozen in, by 0.03 Å for the atom that moves most, in both senses. The table has its normal coordinate Q in Å √amu, and the returned forces projected on it, in eV/(Å √amu). The frequency is 521.47 times the root of (F₋ − F₊)/2Q.

| Mode | k-mesh | Cutoff (eV) | Q | F₊ | F₋ | cm⁻¹ |
| --- | --- | --- | --- | --- | --- | --- |
| 13 cm⁻¹ (A′) | 10×10×1 | 500 | 1.21957 | -0.000854 | 0.000741 | 13.33 |
| 13 cm⁻¹ (A′) | 15×15×1 | 500 | 1.21957 | -0.000855 | 0.000742 | 13.34 |
| 13 cm⁻¹ (A′) | 10×10×1 | 650 | 1.21957 | -0.000854 | 0.000741 | 13.33 |
| 340 cm⁻¹ (A′) | 10×10×1 | 500 | 0.18810 | -0.083516 | 0.076663 | 340.27 |
| 340 cm⁻¹ (A′) | 15×15×1 | 500 | 0.18810 | -0.083707 | 0.076667 | 340.48 |
| 340 cm⁻¹ (A′) | 10×10×1 | 650 | 0.18810 | -0.083503 | 0.076722 | 340.32 |

So the mode at 13 cm⁻¹ (A′) moves by 0.01 for the finer mesh, 0.00 for the higher cutoff, 0.00 for freezing the mode in place of single atoms and 0.02 for the noise in the force constants, which add in quadrature to ±0.1 cm⁻¹.

So the mode at 340 cm⁻¹ (A′) moves by 0.21 for the finer mesh, 0.05 for the higher cutoff, 0.05 for freezing the mode in place of single atoms and 0.01 for the noise in the force constants, which add in quadrature to ±0.3 cm⁻¹.

The error bars are numerical, and rounded up. They leave out the functional's own error, which is usually the larger, and all effects of temperature.

### Against the learned potential

The search for structures calculated the same modes in its learned interatomic potential, which is neither PET-MAD nor PET-OMat, and returned the frequencies in the last column.

| Place | DFT (cm⁻¹) | Potential (cm⁻¹) |
| --- | --- | --- |
| 1 | 13 | 13 |
| 2 | 13 | 13 |
| 3 | 14 | 14 |
| 4 | 14 | 14 |
| 5 | 24 | 24 |
| 6 | 25 | 25 |
| 7 | 26 | 25 |
| 8 | 26 | 25 |
| 9 | 26 | 26 |
| 10 | 26 | 26 |
| 11 | 35 | 35 |
| 12 | 35 | 35 |
| 13 | 37 | 37 |
| 14 | 37 | 37 |
| 15 | 43 | 42 |
| 16 | 43 | 42 |
| 17 | 45 | 45 |
| 18 | 45 | 45 |
| 19 | 48 | 48 |
| 20 | 48 | 48 |
| 21 | 48 | 48 |
| 22 | 50 | 50 |
| 23 | 52 | 52 |
| 24 | 52 | 52 |
| 25 | 53 | 52 |
| 26 | 53 | 53 |
| 27 | 57 | 56 |
| 28 | 57 | 56 |
| 29 | 57 | 56 |
| 30 | 57 | 57 |
| 31 | 59 | 58 |
| 32 | 59 | 58 |
| 33 | 59 | 59 |
| 34 | 59 | 59 |
| 35 | 60 | 59 |
| 36 | 60 | 59 |
| 37 | 61 | 61 |
| 38 | 61 | 61 |
| 39 | 61 | 61 |
| 40 | 61 | 61 |
| 41 | 62 | 61 |
| 42 | 62 | 61 |
| 43 | 62 | 61 |
| 44 | 62 | 61 |
| 45 | 72 | 72 |
| 46 | 74 | 72 |
| 47 | 76 | 72 |
| 48 | 76 | 74 |
| 49 | 94 | 94 |
| 50 | 97 | 97 |
| 51 | 115 | 114 |
| 52 | 118 | 118 |
| 53 | 131 | 131 |
| 54 | 138 | 137 |
| 55 | 147 | 147 |
| 56 | 155 | 155 |
| 57 | 160 | 161 |
| 58 | 171 | 170 |
| 59 | 174 | 174 |
| 60 | 185 | 184 |
| 61 | 189 | 189 |
| 62 | 197 | 194 |
| 63 | 197 | 194 |
| 64 | 198 | 198 |
| 65 | 203 | 203 |
| 66 | 207 | 207 |
| 67 | 207 | 207 |
| 68 | 211 | 211 |
| 69 | 214 | 214 |
| 70 | 230 | 229 |
| 71 | 239 | 240 |
| 72 | 243 | 242 |
| 73 | 246 | 242 |
| 74 | 246 | 244 |
| 75 | 249 | 250 |
| 76 | 250 | 251 |
| 77 | 254 | 257 |
| 78 | 255 | 257 |
| 79 | 258 | 259 |
| 80 | 258 | 260 |
| 81 | 265 | 265 |
| 82 | 266 | 265 |
| 83 | 266 | 268 |
| 84 | 267 | 269 |
| 85 | 273 | 272 |
| 86 | 274 | 272 |
| 87 | 275 | 276 |
| 88 | 275 | 276 |
| 89 | 278 | 282 |
| 90 | 279 | 283 |
| 91 | 279 | 283 |
| 92 | 279 | 283 |
| 93 | 279 | 283 |
| 94 | 279 | 283 |
| 95 | 280 | 283 |
| 96 | 280 | 283 |
| 97 | 280 | 284 |
| 98 | 280 | 284 |
| 99 | 280 | 284 |
| 100 | 280 | 284 |
| 101 | 280 | 284 |
| 102 | 280 | 284 |
| 103 | 281 | 284 |
| 104 | 281 | 284 |
| 105 | 281 | 285 |
| 106 | 281 | 285 |
| 107 | 282 | 286 |
| 108 | 282 | 286 |
| 109 | 282 | 286 |
| 110 | 282 | 287 |
| 111 | 284 | 288 |
| 112 | 284 | 288 |
| 113 | 284 | 289 |
| 114 | 284 | 289 |
| 115 | 284 | 289 |
| 116 | 286 | 289 |
| 117 | 286 | 291 |
| 118 | 286 | 291 |
| 119 | 286 | 292 |
| 120 | 287 | 292 |
| 121 | 287 | 294 |
| 122 | 289 | 294 |
| 123 | 289 | 294 |
| 124 | 289 | 294 |
| 125 | 290 | 295 |
| 126 | 290 | 295 |
| 127 | 291 | 297 |
| 128 | 291 | 297 |
| 129 | 291 | 297 |
| 130 | 292 | 297 |
| 131 | 292 | 298 |
| 132 | 293 | 298 |
| 133 | 293 | 300 |
| 134 | 294 | 300 |
| 135 | 340 | 336 |

Paired in order of frequency, the learned potential's 135 optical modes differ from DFT's by 3 cm⁻¹ in root mean square, and by 7 at most. Above 100 cm⁻¹ the potential is 1.2% higher at the median. Its lowest is 13 cm⁻¹ and its highest 336. Each method is on its own relaxed cell.

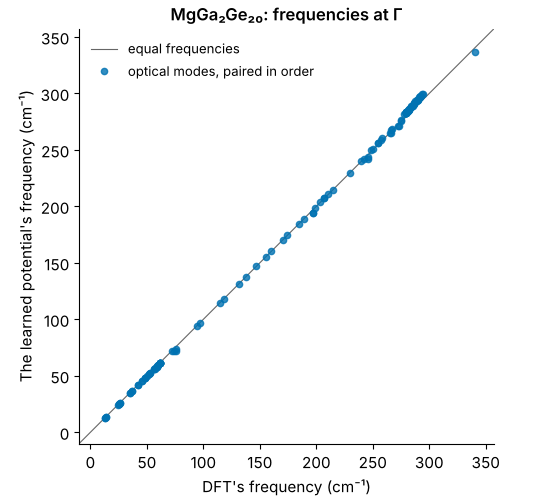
The optical frequencies at Γ of ordering F2-1 (Cm), in the learned potential against DFT, paired in order of frequency and not by symmetry. An imaginary frequency is drawn as negative.

```
Our DFT code, r²SCAN+rVV10, a relaxation of the cell and the atoms: 46 atoms (Cm at rest), 10×10×1 k-points, 500 eV, 83 s on one NVIDIA GB200 GPU
Our DFT code, r²SCAN+rVV10, the forces and stress at rest: 46 atoms (Cm at rest), 10×10×1 k-points, 500 eV, 16 s on one NVIDIA GB200 GPU
Our DFT code, r²SCAN+rVV10, the forces of a displaced cell: 46 atoms (Cm at rest), 10×10×1 k-points, 500 eV, 16 s (median of 184 runs) on one NVIDIA GB200 GPU
Our DFT code, r²SCAN+rVV10, the forces of a frozen mode: 46 atoms (Cm at rest), 10×10×1 k-points, 500 eV, 16 s (median of 4 runs) on one NVIDIA GB200 GPU
Our DFT code, r²SCAN+rVV10, the forces of a frozen mode: 46 atoms (Cm at rest), 15×15×1 k-points, 500 eV, 31 s (median of 4 runs) on one NVIDIA GB200 GPU
Our DFT code, r²SCAN+rVV10, the forces of a frozen mode: 46 atoms (Cm at rest), 10×10×1 k-points, 650 eV, 27 s (median of 4 runs) on one NVIDIA GB200 GPU
```

### Limits

Only Γ was calculated, so these modes say nothing of distortions that enlarge the cell. They are harmonic, at 0 K.

## The vibrations under pressure: polymorph F2 of MgGa2Ge20

### Ordering F2-1 (Cm)

It stands for 69% of the polymorph at 300 K. Its modes are its own, so what follows isn't averaged with other orderings.

The modes are from r²SCAN+rVV10, in our DFT code. The log of the vibrations tells of the occupations.

Pressure shortens bonds and usually raises their frequencies, and a mode that falls instead may point to a coming distortion. The elastic constants and the atoms' shifts under strain, from strained cells, gave the cell and the atoms for a small pressure of each sign. Each of those cells then had its force constants calculated as the relaxed one had, by displacements of 0.015 Å in r²SCAN+rVV10, in our DFT code.

The relaxed cell was strained in each of the six ways, in both senses, with the atoms held at their fractional places. The stress in GPa, positive in tension, and the forces in eV/Å are from r²SCAN+rVV10 on a mesh of 11×11×1 k-points. Shears are engineering strains, and tensors are listed as xx, yy, zz, yz, xz and xy. Our DFT code returned:

```
strain xx +1%
stress 1.5918 0.3057 0.1331 0.0000 -0.0346 0.0000
Mg1 0.04713 0.00000 0.00015
Mg2 -0.04845 0.00000 0.03746
Ga1 -0.05217 -0.00001 0.02919
Ga2 -0.05174 0.00000 -0.02905
Ga3 0.08722 0.00001 -0.00693
Ga4 0.02461 0.00000 -0.03371
Ge1 -0.05932 0.00000 -0.04367
Ge2 0.05950 -0.00002 -0.04209
Ge3 -0.05900 0.00001 0.04228
Ge4 0.05954 0.00001 -0.04111
Ge5 0.03551 0.00002 0.00400
Ge6 0.05417 -0.00001 0.04067
Ge7 0.03614 0.00000 -0.00425
Ge8 0.05470 -0.00001 -0.04042
Ge9 -0.05981 -0.00001 0.04167
Ge10 -0.05878 0.00001 0.04057
Ge11 0.05986 -0.00001 0.04151
Ge12 -0.05921 0.00001 -0.04082
Ge13 0.05929 0.00000 0.04343
Ge14 -0.05963 -0.00001 0.04320
Ge15 -0.06032 0.00001 -0.04187
Ge16 -0.06145 0.00002 0.04692
Ge17 -0.06118 0.00001 -0.04725
Ge18 0.05923 -0.00002 0.04245
Ge19 0.05909 -0.00002 -0.04244
Ge20 0.05951 0.00002 -0.04353
Ge21 -0.05988 0.00000 -0.04312
Ge22 0.05885 -0.00002 -0.04416
Ge23 -0.05942 0.00001 0.04290
Ge24 0.06053 0.00002 -0.04341
Ge25 -0.07219 -0.00002 0.02079
Ge26 0.06623 -0.00001 0.04507
Ge27 0.00427 0.00000 -0.01968
Ge28 0.06418 0.00000 -0.04411
Ge29 -0.05983 -0.00001 0.04393
Ge30 -0.06305 0.00000 0.04242
Ge31 0.05972 0.00000 0.04299
Ge32 -0.05952 0.00001 -0.04200
Ge33 0.05946 0.00000 0.04366
Ge34 -0.05963 -0.00001 0.04522
Ge35 -0.05941 0.00000 -0.04241
Ge36 -0.06110 0.00001 0.04832
Ge37 -0.06204 0.00002 -0.04829
Ge38 0.05961 -0.00002 0.04369
Ge39 0.05941 -0.00001 -0.04349
Ge40 0.05936 0.00002 -0.04471

strain xx -1%
stress -1.7400 -0.3406 -0.1672 0.0000 0.0406 0.0000
Mg1 -0.05155 0.00000 -0.00059
Mg2 0.05425 0.00000 -0.03356
Ga1 0.05952 -0.00001 -0.03437
Ga2 0.06043 0.00000 0.03343
Ga3 -0.09569 0.00002 0.01325
Ga4 -0.03346 0.00000 0.03425
Ge1 0.07145 0.00000 0.05059
Ge2 -0.07053 -0.00003 0.04859
Ge3 0.07082 0.00002 -0.05001
Ge4 -0.07101 0.00001 0.04941
Ge5 -0.04098 0.00002 -0.00178
Ge6 -0.06582 -0.00001 -0.04745
Ge7 -0.04182 0.00000 0.00308
Ge8 -0.06533 -0.00001 0.04764
Ge9 0.07173 -0.00001 -0.04986
Ge10 0.07016 0.00001 -0.04831
Ge11 -0.07091 0.00000 -0.04953
Ge12 0.06979 0.00000 0.04840
Ge13 -0.07111 0.00000 -0.05022
Ge14 0.07122 -0.00002 -0.05049
Ge15 0.07160 0.00001 0.04971
Ge16 0.07279 0.00002 -0.05116
Ge17 0.07289 0.00001 0.05103
Ge18 -0.07069 -0.00002 -0.04819
Ge19 -0.07061 -0.00002 0.04985
Ge20 -0.07079 0.00002 0.04963
Ge21 0.07119 0.00000 0.05107
Ge22 -0.07096 -0.00002 0.05162
Ge23 0.07110 0.00001 -0.05503
Ge24 -0.07256 0.00002 0.05468
Ge25 0.07895 -0.00001 -0.02991
Ge26 -0.07680 -0.00001 -0.04919
Ge27 -0.00103 -0.00001 0.01598
Ge28 -0.07557 0.00000 0.05686
Ge29 0.07123 -0.00002 -0.05388
Ge30 0.07496 0.00000 -0.05413
Ge31 -0.07176 0.00000 -0.04948
Ge32 0.07115 0.00000 0.04793
Ge33 -0.07106 0.00000 -0.05048
Ge34 0.07129 -0.00002 -0.05344
Ge35 0.07149 0.00001 0.04990
Ge36 0.07278 0.00001 -0.05421
Ge37 0.07304 0.00002 0.05330
Ge38 -0.07101 -0.00002 -0.05110
Ge39 -0.07132 -0.00002 0.05260
Ge40 -0.07145 0.00003 0.05358

strain yy +1%
stress 0.3043 1.5935 0.1328 0.0000 0.0357 0.0000
Mg1 -0.04779 0.00000 0.00014
Mg2 0.04951 0.00000 0.03792
Ga1 0.05396 -0.00001 0.02903
Ga2 0.05478 0.00000 -0.02886
Ga3 -0.08687 0.00001 -0.00669
Ga4 -0.02718 0.00000 -0.03398
Ge1 0.06257 0.00000 -0.04360
Ge2 -0.06190 -0.00002 -0.04206
Ge3 0.06193 0.00001 0.04227
Ge4 -0.06214 0.00001 -0.04115
Ge5 -0.03723 0.00002 0.00375
Ge6 -0.05750 -0.00001 0.04065
Ge7 -0.03774 0.00000 -0.00394
Ge8 -0.05701 -0.00001 -0.04037
Ge9 0.06287 -0.00001 0.04163
Ge10 0.06155 0.00001 0.04060
Ge11 -0.06202 0.00000 0.04159
Ge12 0.06120 0.00000 -0.04092
Ge13 -0.06219 0.00000 0.04337
Ge14 0.06241 -0.00001 0.04318
Ge15 0.06274 0.00001 -0.04187
Ge16 0.06421 0.00002 0.04691
Ge17 0.06424 0.00001 -0.04718
Ge18 -0.06197 -0.00002 0.04240
Ge19 -0.06174 -0.00001 -0.04240
Ge20 -0.06194 0.00002 -0.04352
Ge21 0.06233 0.00000 -0.04314
Ge22 -0.06192 -0.00002 -0.04413
Ge23 0.06192 0.00001 0.04284
Ge24 -0.06341 0.00001 -0.04329
Ge25 0.07107 -0.00001 0.02048
Ge26 -0.06833 0.00000 0.04503
Ge27 -0.00345 0.00000 -0.01975
Ge28 -0.06639 -0.00001 -0.04411
Ge29 0.06218 -0.00001 0.04386
Ge30 0.06557 0.00001 0.04230
Ge31 -0.06279 0.00000 0.04291
Ge32 0.06244 0.00001 -0.04188
Ge33 -0.06221 0.00000 0.04364
Ge34 0.06219 -0.00001 0.04518
Ge35 0.06247 0.00000 -0.04236
Ge36 0.06389 0.00002 0.04827
Ge37 0.06439 0.00001 -0.04829
Ge38 -0.06221 -0.00002 0.04367
Ge39 -0.06216 -0.00001 -0.04349
Ge40 -0.06229 0.00002 -0.04465

strain yy -1%
stress -0.3413 -1.7398 -0.1669 0.0000 -0.0396 0.0001
Mg1 0.05090 0.00000 -0.00057
Mg2 -0.05312 0.00000 -0.03405
Ga1 -0.05766 -0.00001 -0.03426
Ga2 -0.05731 0.00000 0.03328
Ga3 0.09615 0.00002 0.01304
Ga4 0.03059 0.00001 0.03456
Ge1 -0.06794 -0.00001 0.05054
Ge2 0.06800 -0.00002 0.04858
Ge3 -0.06769 0.00002 -0.05001
Ge4 0.06819 0.00002 0.04949
Ge5 0.03919 0.00002 -0.00135
Ge6 0.06248 -0.00001 -0.04742
Ge7 0.04011 0.00000 0.00258
Ge8 0.06288 -0.00001 0.04758
Ge9 -0.06846 -0.00002 -0.04982
Ge10 -0.06722 0.00001 -0.04840
Ge11 0.06869 -0.00001 -0.04964
Ge12 -0.06779 0.00001 0.04856
Ge13 0.06795 0.00000 -0.05016
Ge14 -0.06828 -0.00002 -0.05046
Ge15 -0.06911 0.00001 0.04970
Ge16 -0.06989 0.00002 -0.05116
Ge17 -0.06960 0.00001 0.05097
Ge18 0.06772 -0.00002 -0.04817
Ge19 0.06776 -0.00002 0.04979
Ge20 0.06819 0.00002 0.04962
Ge21 -0.06867 0.00000 0.05110
Ge22 0.06762 -0.00001 0.05161
Ge23 -0.06835 0.00000 -0.05494
Ge24 0.06942 0.00003 0.05453
Ge25 -0.08029 -0.00002 -0.02963
Ge26 0.07453 -0.00001 -0.04915
Ge27 0.00208 -0.00001 0.01601
Ge28 0.07301 0.00000 0.05685
Ge29 -0.06869 -0.00002 -0.05380
Ge30 -0.07198 -0.00001 -0.05402
Ge31 0.06842 0.00000 -0.04941
Ge32 -0.06798 0.00000 0.04783
Ge33 0.06822 0.00000 -0.05044
Ge34 -0.06850 -0.00002 -0.05340
Ge35 -0.06815 0.00000 0.04986
Ge36 -0.06972 0.00001 -0.05415
Ge37 -0.07064 0.00003 0.05328
Ge38 0.06834 -0.00003 -0.05109
Ge39 0.06835 -0.00001 0.05258
Ge40 0.06826 0.00003 0.05352

strain zz +1%
stress 0.1405 0.1407 1.7045 0.0000 0.0000 0.0001
Mg1 0.00010 0.00000 -0.00042
Mg2 0.00008 0.00000 -0.05681
Ga1 -0.00011 -0.00003 -0.07126
Ga2 0.00060 0.00000 0.07016
Ga3 0.00053 0.00003 -0.03418
Ga4 -0.00039 0.00001 0.06834
Ge1 0.00025 -0.00001 0.09507
Ge2 0.00013 -0.00003 0.08946
Ge3 0.00012 0.00003 -0.09294
Ge4 -0.00001 0.00003 0.09233
Ge5 -0.00009 0.00004 0.01586
Ge6 -0.00040 -0.00001 -0.07588
Ge7 -0.00006 0.00000 -0.01499
Ge8 0.00014 -0.00001 0.07641
Ge9 0.00014 -0.00003 -0.09238
Ge10 0.00019 0.00002 -0.09335
Ge11 0.00027 -0.00001 -0.09282
Ge12 -0.00024 0.00001 0.09360
Ge13 -0.00008 0.00000 -0.09281
Ge14 0.00002 -0.00003 -0.09467
Ge15 -0.00020 0.00001 0.09225
Ge16 0.00005 0.00003 -0.08687
Ge17 0.00016 0.00001 0.08675
Ge18 -0.00002 -0.00001 -0.08913
Ge19 0.00006 -0.00002 0.09172
Ge20 0.00014 0.00003 0.09241
Ge21 -0.00016 0.00000 0.09549
Ge22 -0.00014 -0.00002 0.09304
Ge23 -0.00018 0.00000 -0.09808
Ge24 -0.00004 0.00004 0.09660
Ge25 -0.00077 -0.00002 -0.00726
Ge26 0.00021 -0.00001 -0.07408
Ge27 -0.00005 -0.00002 0.01747
Ge28 0.00022 0.00001 0.09634
Ge29 -0.00023 -0.00004 -0.09667
Ge30 -0.00018 -0.00001 -0.09601
Ge31 -0.00015 0.00001 -0.09315
Ge32 0.00017 0.00000 0.09044
Ge33 0.00005 0.00000 -0.09241
Ge34 -0.00015 -0.00004 -0.09721
Ge35 0.00014 0.00000 0.09310
Ge36 -0.00001 0.00001 -0.09024
Ge37 -0.00016 0.00003 0.08884
Ge38 0.00004 -0.00003 -0.09217
Ge39 0.00006 -0.00001 0.09443
Ge40 -0.00002 0.00005 0.09570

strain zz -1%
stress -0.1595 -0.1594 -1.9123 0.0000 0.0000 0.0000
Mg1 0.00011 0.00000 0.00009
Mg2 0.00006 0.00000 0.07403
Ga1 -0.00003 -0.00001 0.08115
Ga2 0.00048 0.00000 -0.08101
Ga3 0.00049 0.00001 0.03778
Ga4 -0.00029 0.00000 -0.08516
Ge1 0.00029 0.00000 -0.10924
Ge2 0.00017 -0.00001 -0.10301
Ge3 0.00011 0.00001 0.10630
Ge4 -0.00001 0.00001 -0.10470
Ge5 -0.00010 0.00001 -0.02108
Ge6 -0.00029 -0.00001 0.08957
Ge7 -0.00005 0.00000 0.02101
Ge8 0.00009 -0.00001 -0.08953
Ge9 0.00016 -0.00001 0.10570
Ge10 0.00019 0.00001 0.10654
Ge11 0.00025 0.00000 0.10518
Ge12 -0.00025 0.00000 -0.10673
Ge13 -0.00012 0.00000 0.10706
Ge14 0.00002 -0.00001 0.10880
Ge15 -0.00023 0.00000 -0.10593
Ge16 0.00001 0.00001 0.10310
Ge17 0.00019 0.00001 -0.10342
Ge18 -0.00003 -0.00001 0.10348
Ge19 0.00007 -0.00001 -0.10587
Ge20 0.00014 0.00001 -0.10730
Ge21 -0.00018 0.00000 -0.10816
Ge22 -0.00015 -0.00001 -0.10514
Ge23 -0.00019 0.00001 0.10654
Ge24 -0.00004 0.00001 -0.10532
Ge25 -0.00076 -0.00001 0.00755
Ge26 0.00011 0.00000 0.08987
Ge27 -0.00003 0.00000 -0.02014
Ge28 0.00021 0.00000 -0.10492
Ge29 -0.00022 -0.00001 0.10733
Ge30 -0.00020 0.00000 0.10239
Ge31 -0.00018 0.00000 0.10779
Ge32 0.00021 0.00000 -0.10482
Ge33 0.00007 0.00000 0.10680
Ge34 -0.00014 -0.00001 0.10937
Ge35 0.00018 0.00000 -0.10699
Ge36 0.00000 0.00001 0.10446
Ge37 -0.00019 0.00001 -0.10410
Ge38 0.00005 -0.00001 0.10404
Ge39 0.00005 -0.00001 -0.10624
Ge40 -0.00004 0.00001 -0.10711

strain yz +2%
stress -0.0190 -0.0237 -0.0346 1.0800 -0.0043 0.0753
Mg1 0.00339 -0.00030 -0.00013
Mg2 -0.00286 0.06616 0.00105
Ga1 -0.00216 0.08229 -0.00400
Ga2 -0.00155 -0.08265 0.00365
Ga3 0.00339 -0.02645 0.00098
Ga4 0.00228 -0.07365 0.00237
Ge1 -0.00230 -0.09241 0.00402
Ge2 0.00271 -0.09221 0.00402
Ge3 -0.00229 0.09072 -0.00408
Ge4 0.00243 -0.09281 0.00449
Ge5 0.00186 -0.04000 -0.00041
Ge6 0.00216 0.10605 -0.00308
Ge7 0.00200 0.04060 0.00074
Ge8 0.00258 -0.10580 0.00328
Ge9 -0.00225 0.09106 -0.00402
Ge10 -0.00217 0.09663 -0.00409
Ge11 0.00272 0.09318 -0.00440
Ge12 -0.00265 -0.09698 0.00406
Ge13 0.00240 0.09186 -0.00395
Ge14 -0.00254 0.09211 -0.00403
Ge15 -0.00266 -0.09178 0.00385
Ge16 -0.00408 0.09753 -0.00332
Ge17 -0.00398 -0.09757 0.00315
Ge18 0.00257 0.09238 -0.00372
Ge19 0.00246 -0.09110 0.00374
Ge20 0.00255 -0.09108 0.00349
Ge21 -0.00269 -0.09265 0.00445
Ge22 0.00228 -0.09214 0.00423
Ge23 -0.00255 0.09048 -0.00576
Ge24 0.00225 -0.09320 0.00584
Ge25 -0.00234 0.04284 -0.00348
Ge26 0.00451 0.10867 -0.00255
Ge27 0.00040 -0.01307 -0.00141
Ge28 0.00238 -0.09182 0.00600
Ge29 -0.00253 0.09078 -0.00525
Ge30 -0.00231 0.08709 -0.00562
Ge31 0.00251 0.09378 -0.00357
Ge32 -0.00240 -0.09976 0.00301
Ge33 0.00248 0.09209 -0.00359
Ge34 -0.00264 0.09183 -0.00444
Ge35 -0.00234 -0.09197 0.00391
Ge36 -0.00401 0.09767 -0.00376
Ge37 -0.00421 -0.09759 0.00345
Ge38 0.00252 0.09272 -0.00420
Ge39 0.00236 -0.09085 0.00440
Ge40 0.00233 -0.09072 0.00467

strain yz -2%
stress -0.0190 -0.0237 -0.0346 -1.0800 -0.0042 -0.0753
Mg1 0.00339 0.00029 -0.00015
Mg2 -0.00286 -0.06617 0.00107
Ga1 -0.00217 -0.08230 -0.00402
Ga2 -0.00154 0.08267 0.00369
Ga3 0.00341 0.02647 0.00099
Ga4 0.00230 0.07365 0.00238
Ge1 -0.00229 0.09241 0.00404
Ge2 0.00272 0.09217 0.00401
Ge3 -0.00230 -0.09068 -0.00409
Ge4 0.00245 0.09284 0.00448
Ge5 0.00188 0.04003 -0.00039
Ge6 0.00215 -0.10607 -0.00309
Ge7 0.00198 -0.04062 0.00075
Ge8 0.00260 0.10579 0.00328
Ge9 -0.00226 -0.09109 -0.00402
Ge10 -0.00219 -0.09661 -0.00410
Ge11 0.00271 -0.09320 -0.00441
Ge12 -0.00264 0.09699 0.00406
Ge13 0.00239 -0.09185 -0.00396
Ge14 -0.00255 -0.09215 -0.00402
Ge15 -0.00265 0.09180 0.00385
Ge16 -0.00409 -0.09749 -0.00333
Ge17 -0.00397 0.09760 0.00315
Ge18 0.00256 -0.09242 -0.00374
Ge19 0.00248 0.09106 0.00374
Ge20 0.00256 0.09113 0.00350
Ge21 -0.00269 0.09265 0.00446
Ge22 0.00229 0.09210 0.00423
Ge23 -0.00257 -0.09046 -0.00577
Ge24 0.00226 0.09325 0.00585
Ge25 -0.00236 -0.04287 -0.00349
Ge26 0.00449 -0.10869 -0.00255
Ge27 0.00038 0.01307 -0.00141
Ge28 0.00242 0.09181 0.00600
Ge29 -0.00255 -0.09082 -0.00525
Ge30 -0.00234 -0.08709 -0.00563
Ge31 0.00250 -0.09378 -0.00358
Ge32 -0.00239 0.09976 0.00303
Ge33 0.00247 -0.09209 -0.00359
Ge34 -0.00265 -0.09187 -0.00444
Ge35 -0.00233 0.09198 0.00390
Ge36 -0.00403 -0.09765 -0.00378
Ge37 -0.00420 0.09763 0.00346
Ge38 0.00251 -0.09277 -0.00422
Ge39 0.00238 0.09083 0.00440
Ge40 0.00234 0.09077 0.00468

strain xz +2%
stress -0.0992 0.0562 -0.0345 0.0000 1.0843 0.0000
Mg1 -0.00351 0.00000 -0.00013
Mg2 0.06909 0.00000 0.00096
Ga1 0.08435 0.00000 -0.00405
Ga2 -0.07998 0.00000 0.00375
Ga3 -0.02867 0.00001 0.00071
Ga4 -0.07655 -0.00001 0.00210
Ge1 -0.08962 -0.00001 0.00401
Ge2 -0.09456 -0.00003 0.00388
Ge3 0.09323 0.00002 -0.00405
Ge4 -0.09529 0.00001 0.00446
Ge5 -0.04214 0.00001 -0.00028
Ge6 0.10315 0.00000 -0.00325
Ge7 0.03843 0.00001 0.00085
Ge8 -0.10817 -0.00002 0.00332
Ge9 0.09365 -0.00001 -0.00401
Ge10 0.09922 0.00002 -0.00413
Ge11 0.09094 0.00000 -0.00444
Ge12 -0.09475 0.00000 0.00410
Ge13 0.08930 0.00001 -0.00391
Ge14 0.09470 -0.00001 -0.00397
Ge15 -0.08952 0.00000 0.00392
Ge16 0.10159 0.00003 -0.00325
Ge17 -0.09332 0.00001 0.00309
Ge18 0.08981 -0.00001 -0.00374
Ge19 -0.09342 -0.00003 0.00369
Ge20 -0.09336 0.00002 0.00342
Ge21 -0.09026 0.00000 0.00451
Ge22 -0.09472 -0.00003 0.00417
Ge23 0.09263 0.00002 -0.00570
Ge24 -0.09554 0.00001 0.00571
Ge25 0.04357 -0.00001 -0.00302
Ge26 0.10462 0.00000 -0.00236
Ge27 -0.01357 0.00001 -0.00126
Ge28 -0.09372 -0.00002 0.00586
Ge29 0.09287 -0.00001 -0.00518
Ge30 0.08897 0.00002 -0.00538
Ge31 0.09098 0.00001 -0.00360
Ge32 -0.09705 0.00000 0.00303
Ge33 0.08970 0.00000 -0.00367
Ge34 0.09420 -0.00001 -0.00441
Ge35 -0.08937 0.00000 0.00385
Ge36 0.10172 0.00002 -0.00377
Ge37 -0.09369 0.00001 0.00348
Ge38 0.09028 -0.00002 -0.00429
Ge39 -0.09309 -0.00002 0.00434
Ge40 -0.09315 0.00002 0.00462

strain xz -2%
stress 0.0517 -0.0940 -0.0346 0.0001 -1.0756 0.0000
Mg1 -0.00280 0.00000 -0.00015
Mg2 -0.06309 0.00000 0.00115
Ga1 -0.08034 -0.00001 -0.00394
Ga2 0.08524 0.00001 0.00356
Ga3 0.02398 0.00002 0.00125
Ga4 0.07060 0.00001 0.00265
Ge1 0.09532 0.00000 0.00407
Ge2 0.08974 -0.00002 0.00414
Ge3 -0.08818 0.00001 -0.00413
Ge4 0.09037 0.00002 0.00451
Ge5 0.03805 0.00003 -0.00048
Ge6 -0.10885 -0.00002 -0.00291
Ge7 -0.04264 -0.00002 0.00064
Ge8 0.10347 0.00000 0.00323
Ge9 -0.08855 -0.00002 -0.00403
Ge10 -0.09410 0.00000 -0.00407
Ge11 -0.09535 -0.00001 -0.00436
Ge12 0.09906 0.00001 0.00403
Ge13 -0.09452 0.00000 -0.00400
Ge14 -0.08954 -0.00002 -0.00409
Ge15 0.09395 0.00001 0.00379
Ge16 -0.09332 0.00002 -0.00340
Ge17 0.10198 0.00002 0.00321
Ge18 -0.09506 -0.00002 -0.00370
Ge19 0.08872 -0.00001 0.00378
Ge20 0.08880 0.00003 0.00357
Ge21 0.09495 0.00000 0.00440
Ge22 0.08955 -0.00002 0.00428
Ge23 -0.08823 0.00000 -0.00583
Ge24 0.09086 0.00003 0.00598
Ge25 -0.04195 -0.00002 -0.00395
Ge26 -0.11301 -0.00002 -0.00276
Ge27 0.01260 -0.00001 -0.00156
Ge28 0.08982 0.00002 0.00615
Ge29 -0.08865 -0.00002 -0.00532
Ge30 -0.08509 -0.00002 -0.00587
Ge31 -0.09671 -0.00001 -0.00356
Ge32 0.10264 0.00001 0.00300
Ge33 -0.09441 -0.00001 -0.00352
Ge34 -0.08948 -0.00002 -0.00445
Ge35 0.09470 0.00001 0.00397
Ge36 -0.09367 0.00001 -0.00376
Ge37 0.10140 0.00003 0.00344
Ge38 -0.09514 -0.00003 -0.00413
Ge39 0.08855 0.00000 0.00445
Ge40 0.08833 0.00003 0.00473

strain xy +2%
stress -0.0487 -0.0496 -0.0147 0.0751 -0.0022 1.3466
Mg1 0.00204 -0.09806 -0.00010
Mg2 -0.00180 0.10291 0.00513
Ga1 -0.00449 0.10971 -0.00241
Ga2 -0.00390 0.11025 0.00206
Ga3 0.00165 -0.18421 0.00794
Ga4 0.00373 -0.05927 -0.00014
Ge1 -0.00541 0.13057 0.00511
Ge2 0.00570 -0.12990 0.00533
Ge3 -0.00551 0.12960 -0.00507
Ge4 0.00549 -0.12998 0.00499
Ge5 0.00348 -0.07477 0.00381
Ge6 0.00484 -0.12026 -0.00590
Ge7 0.00348 -0.07618 -0.00338
Ge8 0.00530 -0.12014 0.00607
Ge9 -0.00560 0.13116 -0.00556
Ge10 -0.00486 0.12867 -0.00556
Ge11 0.00580 -0.13034 -0.00473
Ge12 -0.00531 0.12886 0.00539
Ge13 0.00557 -0.13017 -0.00504
Ge14 -0.00562 0.13066 -0.00527
Ge15 -0.00602 0.13167 0.00540
Ge16 -0.00552 0.13409 -0.00380
Ge17 -0.00549 0.13396 0.00366
Ge18 0.00558 -0.12979 -0.00486
Ge19 0.00582 -0.12947 0.00540
Ge20 0.00574 -0.13005 0.00453
Ge21 -0.00583 0.13095 0.00529
Ge22 0.00567 -0.12970 0.00498
Ge23 -0.00615 0.13053 -0.00700
Ge24 0.00576 -0.13322 0.00745
Ge25 -0.00129 0.15236 -0.01006
Ge26 0.00519 -0.14264 -0.00299
Ge27 -0.00209 -0.00425 -0.00326
Ge28 0.00580 -0.14038 0.00617
Ge29 -0.00596 0.13114 -0.00636
Ge30 -0.00639 0.13855 -0.00708
Ge31 0.00559 -0.13135 -0.00474
Ge32 -0.00514 0.13052 0.00480
Ge33 0.00587 -0.13038 -0.00523
Ge34 -0.00603 0.13083 -0.00542
Ge35 -0.00561 0.13077 0.00490
Ge36 -0.00583 0.13382 -0.00410
Ge37 -0.00567 0.13485 0.00378
Ge38 0.00555 -0.13041 -0.00512
Ge39 0.00598 -0.13079 0.00520
Ge40 0.00591 -0.13073 0.00576

strain xy -2%
stress -0.0487 -0.0495 -0.0148 -0.0751 -0.0022 -1.3465
Mg1 0.00204 0.09806 -0.00008
Mg2 -0.00180 -0.10292 0.00520
Ga1 -0.00448 -0.10971 -0.00248
Ga2 -0.00391 -0.11026 0.00213
Ga3 0.00166 0.18424 0.00803
Ga4 0.00373 0.05928 -0.00012
Ge1 -0.00541 -0.13059 0.00512
Ge2 0.00571 0.12989 0.00535
Ge3 -0.00551 -0.12960 -0.00505
Ge4 0.00550 0.13000 0.00499
Ge5 0.00348 0.07478 0.00381
Ge6 0.00484 0.12026 -0.00592
Ge7 0.00348 0.07619 -0.00337
Ge8 0.00530 0.12014 0.00607
Ge9 -0.00561 -0.13118 -0.00557
Ge10 -0.00487 -0.12867 -0.00556
Ge11 0.00580 0.13033 -0.00473
Ge12 -0.00531 -0.12885 0.00537
Ge13 0.00558 0.13018 -0.00503
Ge14 -0.00563 -0.13068 -0.00529
Ge15 -0.00602 -0.13166 0.00541
Ge16 -0.00552 -0.13408 -0.00379
Ge17 -0.00549 -0.13396 0.00366
Ge18 0.00559 0.12979 -0.00489
Ge19 0.00582 0.12946 0.00542
Ge20 0.00574 0.13007 0.00452
Ge21 -0.00584 -0.13096 0.00530
Ge22 0.00569 0.12972 0.00501
Ge23 -0.00617 -0.13054 -0.00700
Ge24 0.00577 0.13325 0.00748
Ge25 -0.00129 -0.15240 -0.01015
Ge26 0.00518 0.14264 -0.00298
Ge27 -0.00209 0.00424 -0.00330
Ge28 0.00581 0.14039 0.00617
Ge29 -0.00598 -0.13117 -0.00637
Ge30 -0.00640 -0.13858 -0.00713
Ge31 0.00560 0.13136 -0.00476
Ge32 -0.00514 -0.13052 0.00482
Ge33 0.00587 0.13038 -0.00522
Ge34 -0.00603 -0.13085 -0.00545
Ge35 -0.00561 -0.13078 0.00489
Ge36 -0.00585 -0.13384 -0.00409
Ge37 -0.00566 -0.13482 0.00378
Ge38 0.00555 0.13039 -0.00515
Ge39 0.00600 0.13080 0.00522
Ge40 0.00592 0.13076 0.00574
```

### The squeezed cell

Its vectors, as rows in Å, are:

```
 3.4759  -2.0068   0.0001
 3.4759   2.0068   0.0001
 1.1573   2.0068  72.4120
```

It returned this stress in GPa, positive in tension:

```
-0.8764  -0.0001  -0.0001
-0.0001  -0.8762   0.0000
-0.0001   0.0000  -0.8790
```

So its pressure is +0.8759 GPa from the relaxed cell's 0.0013, at a volume -1.20% from it. The largest force left on an atom is 2.6 meV/Å. Its displaced cells returned these forces in eV/Å, with the shifts in Å:

```
at rest
Mg1 0.00011 0.00000 -0.00016
Mg2 0.00006 0.00000 0.00259
Ga1 -0.00007 0.00001 0.00075
Ga2 0.00054 0.00000 -0.00102
Ga3 0.00053 0.00001 0.00147
Ga4 -0.00030 -0.00002 -0.00003
Ge1 0.00024 0.00000 0.00048
Ge2 0.00018 -0.00002 0.00053
Ge3 0.00008 0.00001 -0.00047
Ge4 0.00001 -0.00001 0.00049
Ge5 -0.00010 -0.00002 0.00005
Ge6 -0.00033 0.00001 0.00113
Ge7 -0.00006 0.00000 0.00028
Ge8 0.00014 0.00000 -0.00097
Ge9 0.00013 0.00001 -0.00041
Ge10 0.00017 0.00001 -0.00002
Ge11 0.00028 -0.00001 -0.00047
Ge12 -0.00026 0.00001 -0.00001
Ge13 -0.00006 0.00000 -0.00056
Ge14 0.00000 0.00000 -0.00045
Ge15 -0.00025 0.00000 0.00033
Ge16 0.00000 0.00002 -0.00004
Ge17 0.00014 0.00001 -0.00011
Ge18 0.00001 -0.00002 -0.00039
Ge19 0.00010 -0.00001 0.00033
Ge20 0.00016 0.00000 0.00006
Ge21 -0.00020 0.00000 0.00064
Ge22 -0.00010 -0.00002 0.00063
Ge23 -0.00023 0.00001 -0.00112
Ge24 0.00000 -0.00001 0.00023
Ge25 -0.00076 -0.00001 -0.00205
Ge26 0.00019 0.00000 0.00026
Ge27 -0.00008 0.00002 -0.00159
Ge28 0.00029 -0.00002 0.00123
Ge29 -0.00026 0.00000 -0.00027
Ge30 -0.00029 0.00002 -0.00170
Ge31 -0.00013 -0.00001 -0.00017
Ge32 0.00016 0.00001 -0.00014
Ge33 0.00010 0.00001 -0.00023
Ge34 -0.00017 0.00000 -0.00042
Ge35 0.00012 0.00000 0.00083
Ge36 -0.00004 0.00001 -0.00019
Ge37 -0.00020 0.00001 0.00018
Ge38 0.00006 -0.00002 -0.00061
Ge39 0.00010 -0.00001 0.00035
Ge40 0.00000 0.00000 0.00076

Mg1 moved by 0.01299 -0.00750 0.00000
Mg1 -0.06522 0.03628 -0.00015
Mg2 0.00006 0.00000 0.00259
Ga1 0.00208 -0.00141 0.00071
Ga2 0.00271 -0.00142 -0.00099
Ga3 0.00053 0.00001 0.00147
Ga4 -0.00030 -0.00002 -0.00003
Ge1 0.00024 0.00000 0.00048
Ge2 0.00018 -0.00003 0.00053
Ge3 0.00008 0.00001 -0.00047
Ge4 0.00001 -0.00001 0.00049
Ge5 0.03092 -0.01704 -0.00058
Ge6 -0.00058 0.00017 0.00112
Ge7 0.03078 -0.01694 0.00090
Ge8 -0.00010 0.00016 -0.00096
Ge9 0.00008 0.00003 -0.00041
Ge10 0.00003 0.00008 -0.00002
Ge11 0.00028 -0.00001 -0.00048
Ge12 -0.00039 0.00008 -0.00001
Ge13 -0.00006 0.00000 -0.00056
Ge14 0.00000 0.00001 -0.00045
Ge15 -0.00030 0.00003 0.00033
Ge16 0.00000 0.00002 -0.00004
Ge17 0.00014 0.00001 -0.00011
Ge18 0.00001 -0.00002 -0.00039
Ge19 0.00010 -0.00001 0.00033
Ge20 0.00016 0.00000 0.00006
Ge21 -0.00021 0.00000 0.00064
Ge22 -0.00011 -0.00002 0.00063
Ge23 -0.00023 0.00001 -0.00112
Ge24 0.00000 0.00000 0.00023
Ge25 -0.00076 -0.00001 -0.00205
Ge26 0.00019 0.00000 0.00026
Ge27 -0.00008 0.00002 -0.00159
Ge28 0.00029 -0.00002 0.00123
Ge29 -0.00026 0.00000 -0.00027
Ge30 -0.00029 0.00002 -0.00170
Ge31 -0.00013 -0.00001 -0.00017
Ge32 0.00016 0.00001 -0.00014
Ge33 0.00010 0.00001 -0.00023
Ge34 -0.00017 0.00000 -0.00042
Ge35 0.00012 0.00000 0.00083
Ge36 -0.00003 0.00001 -0.00019
Ge37 -0.00021 0.00002 0.00018
Ge38 0.00007 -0.00003 -0.00061
Ge39 0.00010 -0.00001 0.00035
Ge40 0.00000 0.00000 0.00076

Mg1 moved by -0.01299 0.00750 0.00000
Mg1 0.06418 -0.03845 -0.00017
Mg2 0.00006 0.00000 0.00259
Ga1 -0.00237 0.00117 0.00071
Ga2 -0.00177 0.00116 -0.00099
Ga3 0.00053 0.00001 0.00147
Ga4 -0.00030 -0.00002 -0.00003
Ge1 0.00024 0.00000 0.00048
Ge2 0.00017 -0.00002 0.00053
Ge3 0.00009 0.00001 -0.00047
Ge4 0.00001 -0.00001 0.00049
Ge5 -0.03036 0.01833 -0.00058
Ge6 -0.00006 -0.00013 0.00112
Ge7 -0.03013 0.01825 0.00091
Ge8 0.00040 -0.00013 -0.00096
Ge9 0.00017 -0.00002 -0.00041
Ge10 0.00030 -0.00007 -0.00002
Ge11 0.00028 -0.00001 -0.00048
Ge12 -0.00013 -0.00008 -0.00001
Ge13 -0.00006 0.00000 -0.00056
Ge14 0.00000 0.00000 -0.00045
Ge15 -0.00020 -0.00003 0.00033
Ge16 0.00000 0.00002 -0.00004
Ge17 0.00013 0.00001 -0.00011
Ge18 0.00001 -0.00002 -0.00039
Ge19 0.00009 -0.00001 0.00033
Ge20 0.00015 0.00000 0.00006
Ge21 -0.00019 -0.00001 0.00064
Ge22 -0.00010 -0.00002 0.00063
Ge23 -0.00024 0.00001 -0.00112
Ge24 0.00000 -0.00001 0.00023
Ge25 -0.00076 -0.00001 -0.00205
Ge26 0.00019 0.00000 0.00026
Ge27 -0.00008 0.00002 -0.00159
Ge28 0.00029 -0.00002 0.00123
Ge29 -0.00026 0.00000 -0.00027
Ge30 -0.00029 0.00002 -0.00170
Ge31 -0.00013 -0.00001 -0.00017
Ge32 0.00016 0.00001 -0.00014
Ge33 0.00009 0.00001 -0.00023
Ge34 -0.00017 0.00001 -0.00042
Ge35 0.00012 0.00000 0.00083
Ge36 -0.00006 0.00002 -0.00019
Ge37 -0.00019 0.00001 0.00018
Ge38 0.00006 -0.00002 -0.00061
Ge39 0.00010 -0.00001 0.00035
Ge40 0.00000 0.00000 0.00076

Mg1 moved by 0.00024 0.00042 0.01499
Mg1 -0.00107 -0.00207 -0.07513
Mg2 0.00006 0.00000 0.00269
Ga1 -0.00003 0.00008 0.02663
Ga2 0.00058 0.00007 0.02538
Ga3 0.00053 0.00001 0.00156
Ga4 -0.00030 -0.00002 0.00008
Ge1 0.00024 0.00000 0.00050
Ge2 0.00018 -0.00002 0.00056
Ge3 0.00008 0.00001 -0.00051
Ge4 0.00001 -0.00001 0.00063
Ge5 0.00044 0.00093 0.01136
Ge6 -0.00034 0.00000 0.00144
Ge7 0.00052 0.00101 0.01144
Ge8 0.00014 -0.00001 -0.00059
Ge9 0.00013 0.00001 -0.00066
Ge10 0.00017 0.00000 -0.00025
Ge11 0.00028 -0.00001 -0.00036
Ge12 -0.00026 0.00000 -0.00012
Ge13 -0.00006 0.00000 -0.00057
Ge14 0.00000 0.00000 -0.00045
Ge15 -0.00025 0.00000 0.00013
Ge16 0.00000 0.00002 -0.00007
Ge17 0.00014 0.00001 -0.00007
Ge18 0.00001 -0.00002 -0.00044
Ge19 0.00010 -0.00001 0.00038
Ge20 0.00016 0.00000 0.00010
Ge21 -0.00020 0.00000 0.00061
Ge22 -0.00010 -0.00002 0.00046
Ge23 -0.00023 0.00001 -0.00106
Ge24 0.00000 -0.00001 0.00018
Ge25 -0.00076 -0.00001 -0.00222
Ge26 0.00019 0.00000 0.00023
Ge27 -0.00008 0.00002 -0.00174
Ge28 0.00029 -0.00002 0.00127
Ge29 -0.00026 0.00000 -0.00024
Ge30 -0.00029 0.00002 -0.00170
Ge31 -0.00013 -0.00001 -0.00017
Ge32 0.00016 0.00001 -0.00014
Ge33 0.00010 0.00001 -0.00015
Ge34 -0.00017 0.00000 -0.00035
Ge35 0.00012 0.00000 0.00084
Ge36 -0.00004 0.00001 -0.00003
Ge37 -0.00020 0.00001 0.00006
Ge38 0.00006 -0.00002 -0.00045
Ge39 0.00010 -0.00001 0.00031
Ge40 0.00000 0.00000 0.00067

Mg1 moved by -0.00024 -0.00042 -0.01499
Mg1 0.00129 0.00207 0.07482
Mg2 0.00006 0.00000 0.00249
Ga1 -0.00011 -0.00007 -0.02558
Ga2 0.00051 -0.00007 -0.02699
Ga3 0.00053 0.00001 0.00139
Ga4 -0.00030 -0.00002 -0.00013
Ge1 0.00024 0.00000 0.00046
Ge2 0.00018 -0.00003 0.00051
Ge3 0.00008 0.00001 -0.00043
Ge4 0.00001 -0.00001 0.00036
Ge5 -0.00069 -0.00103 -0.01115
Ge6 -0.00032 0.00002 0.00078
Ge7 -0.00059 -0.00094 -0.01099
Ge8 0.00015 0.00000 -0.00130
Ge9 0.00013 0.00001 -0.00019
Ge10 0.00017 0.00001 0.00014
Ge11 0.00028 -0.00001 -0.00060
Ge12 -0.00026 0.00001 0.00017
Ge13 -0.00006 0.00000 -0.00056
Ge14 0.00000 0.00000 -0.00043
Ge15 -0.00025 0.00001 0.00054
Ge16 0.00000 0.00002 0.00001
Ge17 0.00014 0.00001 -0.00013
Ge18 0.00001 -0.00002 -0.00035
Ge19 0.00010 -0.00001 0.00027
Ge20 0.00016 0.00000 0.00001
Ge21 -0.00020 0.00000 0.00068
Ge22 -0.00010 -0.00002 0.00080
Ge23 -0.00023 0.00001 -0.00117
Ge24 0.00000 -0.00001 0.00027
Ge25 -0.00076 -0.00001 -0.00189
Ge26 0.00019 0.00000 0.00029
Ge27 -0.00008 0.00002 -0.00145
Ge28 0.00029 -0.00002 0.00120
Ge29 -0.00026 0.00000 -0.00030
Ge30 -0.00029 0.00002 -0.00172
Ge31 -0.00013 -0.00001 -0.00017
Ge32 0.00016 0.00001 -0.00013
Ge33 0.00010 0.00001 -0.00031
Ge34 -0.00017 0.00001 -0.00050
Ge35 0.00012 0.00000 0.00081
Ge36 -0.00005 0.00001 -0.00035
Ge37 -0.00020 0.00001 0.00031
Ge38 0.00006 -0.00002 -0.00077
Ge39 0.00010 -0.00001 0.00040
Ge40 0.00000 0.00000 0.00086

Mg2 moved by 0.01299 -0.00750 0.00000
Mg1 0.00011 0.00000 -0.00016
Mg2 -0.06381 0.03838 0.00170
Ga1 -0.00007 0.00001 0.00075
Ga2 0.00054 0.00000 -0.00102
Ga3 0.01610 -0.00929 0.00119
Ga4 0.00460 -0.00265 0.00004
Ge1 0.00024 0.00000 0.00048
Ge2 0.00018 -0.00003 0.00053
Ge3 0.00008 0.00001 -0.00047
Ge4 0.00001 -0.00001 0.00049
Ge5 -0.00010 -0.00002 0.00005
Ge6 -0.00033 0.00001 0.00113
Ge7 -0.00006 0.00000 0.00028
Ge8 0.00014 0.00000 -0.00097
Ge9 0.00013 0.00001 -0.00041
Ge10 0.00017 0.00001 -0.00002
Ge11 0.00028 -0.00001 -0.00047
Ge12 -0.00026 0.00001 -0.00001
Ge13 -0.00007 0.00001 -0.00056
Ge14 0.00000 0.00000 -0.00045
Ge15 -0.00025 0.00000 0.00033
Ge16 -0.00001 0.00002 -0.00004
Ge17 0.00014 0.00001 -0.00011
Ge18 0.00000 -0.00002 -0.00039
Ge19 0.00010 -0.00001 0.00033
Ge20 0.00016 0.00000 0.00006
Ge21 -0.00020 0.00000 0.00064
Ge22 -0.00010 -0.00002 0.00063
Ge23 -0.00025 0.00002 -0.00112
Ge24 0.00040 -0.00024 0.00023
Ge25 -0.00814 0.00426 -0.00184
Ge26 -0.00019 0.00020 0.00025
Ge27 0.04868 -0.02951 -0.00068
Ge28 0.00253 -0.00132 0.00122
Ge29 -0.00033 0.00005 -0.00027
Ge30 -0.00059 0.00020 -0.00171
Ge31 -0.00019 0.00003 -0.00017
Ge32 0.00026 -0.00005 -0.00014
Ge33 0.00010 0.00001 -0.00023
Ge34 -0.00018 0.00001 -0.00042
Ge35 0.00013 0.00000 0.00083
Ge36 -0.00005 0.00002 -0.00019
Ge37 -0.00020 0.00001 0.00018
Ge38 0.00007 -0.00002 -0.00061
Ge39 0.00019 -0.00007 0.00035
Ge40 0.00002 -0.00002 0.00076

Mg2 moved by -0.01299 0.00750 0.00000
Mg1 0.00011 0.00000 -0.00016
Mg2 0.06524 -0.03612 0.00173
Ga1 -0.00007 0.00001 0.00075
Ga2 0.00054 0.00000 -0.00102
Ga3 -0.01532 0.00883 0.00116
Ga4 -0.00502 0.00290 0.00003
Ge1 0.00023 0.00000 0.00048
Ge2 0.00018 -0.00002 0.00053
Ge3 0.00008 0.00001 -0.00047
Ge4 0.00001 -0.00001 0.00049
Ge5 -0.00010 -0.00002 0.00005
Ge6 -0.00033 0.00001 0.00113
Ge7 -0.00006 0.00000 0.00028
Ge8 0.00014 0.00000 -0.00097
Ge9 0.00013 0.00001 -0.00041
Ge10 0.00017 0.00001 -0.00002
Ge11 0.00028 -0.00001 -0.00047
Ge12 -0.00026 0.00001 -0.00001
Ge13 -0.00004 -0.00001 -0.00056
Ge14 0.00000 0.00000 -0.00045
Ge15 -0.00025 0.00000 0.00033
Ge16 0.00000 0.00002 -0.00004
Ge17 0.00013 0.00001 -0.00011
Ge18 0.00001 -0.00002 -0.00039
Ge19 0.00010 -0.00001 0.00033
Ge20 0.00016 0.00000 0.00006
Ge21 -0.00020 0.00000 0.00064
Ge22 -0.00011 -0.00001 0.00063
Ge23 -0.00022 0.00000 -0.00112
Ge24 -0.00040 0.00023 0.00023
Ge25 0.00662 -0.00426 -0.00182
Ge26 0.00056 -0.00023 0.00025
Ge27 -0.05002 0.02749 -0.00069
Ge28 -0.00196 0.00128 0.00122
Ge29 -0.00018 -0.00004 -0.00027
Ge30 0.00002 -0.00015 -0.00171
Ge31 -0.00008 -0.00004 -0.00017
Ge32 0.00005 0.00007 -0.00014
Ge33 0.00010 0.00001 -0.00023
Ge34 -0.00017 0.00000 -0.00042
Ge35 0.00010 0.00001 0.00083
Ge36 -0.00004 0.00001 -0.00019
Ge37 -0.00020 0.00001 0.00018
Ge38 0.00006 -0.00002 -0.00061
Ge39 0.00001 0.00004 0.00035
Ge40 -0.00002 0.00001 0.00076

Mg2 moved by 0.00024 0.00042 0.01499
Mg1 0.00011 0.00000 -0.00006
Mg2 -0.00117 -0.00212 -0.12036
Ga1 -0.00007 0.00001 0.00109
Ga2 0.00054 0.00000 -0.00120
Ga3 0.00082 0.00050 -0.00013
Ga4 -0.00020 0.00014 0.03338
Ge1 0.00024 0.00000 0.00042
Ge2 0.00018 -0.00003 0.00039
Ge3 0.00008 0.00001 -0.00044
Ge4 0.00001 -0.00001 0.00047
Ge5 -0.00010 -0.00002 -0.00010
Ge6 -0.00033 0.00001 0.00115
Ge7 -0.00006 0.00000 0.00019
Ge8 0.00014 0.00000 -0.00103
Ge9 0.00013 0.00001 -0.00038
Ge10 0.00017 0.00001 0.00000
Ge11 0.00028 -0.00001 -0.00049
Ge12 -0.00026 0.00001 0.00000
Ge13 -0.00006 0.00000 -0.00047
Ge14 0.00000 0.00000 -0.00039
Ge15 -0.00025 0.00000 0.00033
Ge16 0.00000 0.00002 0.00006
Ge17 0.00014 0.00001 -0.00022
Ge18 0.00001 -0.00002 -0.00030
Ge19 0.00010 -0.00001 0.00031
Ge20 0.00016 0.00000 0.00002
Ge21 -0.00020 0.00000 0.00067
Ge22 -0.00010 -0.00002 0.00067
Ge23 -0.00024 0.00001 -0.00129
Ge24 0.00001 0.00001 0.00045
Ge25 -0.00091 -0.00024 0.07408
Ge26 0.00018 -0.00002 0.00068
Ge27 0.00086 0.00165 0.01332
Ge28 0.00033 0.00006 0.00181
Ge29 -0.00026 0.00000 -0.00061
Ge30 -0.00029 0.00001 -0.00225
Ge31 -0.00013 -0.00001 -0.00005
Ge32 0.00016 0.00001 -0.00005
Ge33 0.00010 0.00001 -0.00024
Ge34 -0.00017 0.00001 -0.00045
Ge35 0.00012 0.00001 0.00062
Ge36 -0.00005 0.00001 -0.00025
Ge37 -0.00020 0.00001 0.00021
Ge38 0.00006 -0.00002 -0.00069
Ge39 0.00010 -0.00001 0.00033
Ge40 0.00000 0.00000 0.00082

Mg2 moved by -0.00024 -0.00042 -0.01499
Mg1 0.00011 0.00000 -0.00027
Mg2 0.00123 0.00201 0.12958
Ga1 -0.00007 0.00001 0.00038
Ga2 0.00054 0.00000 -0.00082
Ga3 0.00022 -0.00051 0.00307
Ga4 -0.00038 -0.00017 -0.03305
Ge1 0.00024 0.00000 0.00055
Ge2 0.00018 -0.00002 0.00067
Ge3 0.00008 0.00001 -0.00049
Ge4 0.00001 -0.00001 0.00051
Ge5 -0.00010 -0.00002 0.00021
Ge6 -0.00033 0.00001 0.00111
Ge7 -0.00006 0.00000 0.00037
Ge8 0.00014 0.00000 -0.00091
Ge9 0.00013 0.00001 -0.00045
Ge10 0.00017 0.00001 -0.00003
Ge11 0.00028 -0.00001 -0.00046
Ge12 -0.00026 0.00000 -0.00002
Ge13 -0.00006 0.00000 -0.00065
Ge14 0.00000 0.00000 -0.00050
Ge15 -0.00025 0.00000 0.00033
Ge16 0.00000 0.00002 -0.00013
Ge17 0.00014 0.00001 0.00000
Ge18 0.00001 -0.00002 -0.00047
Ge19 0.00010 -0.00001 0.00035
Ge20 0.00016 0.00000 0.00010
Ge21 -0.00020 0.00000 0.00062
Ge22 -0.00010 -0.00002 0.00059
Ge23 -0.00023 0.00001 -0.00098
Ge24 0.00000 -0.00002 0.00007
Ge25 -0.00061 0.00023 -0.08219
Ge26 0.00019 0.00001 -0.00019
Ge27 -0.00096 -0.00151 -0.01681
Ge28 0.00025 -0.00009 0.00061
Ge29 -0.00026 0.00001 0.00006
Ge30 -0.00028 0.00003 -0.00126
Ge31 -0.00013 0.00000 -0.00029
Ge32 0.00016 0.00001 -0.00017
Ge33 0.00010 0.00001 -0.00022
Ge34 -0.00017 0.00000 -0.00039
Ge35 0.00012 0.00000 0.00105
Ge36 -0.00004 0.00001 -0.00014
Ge37 -0.00020 0.00001 0.00016
Ge38 0.00006 -0.00002 -0.00055
Ge39 0.00010 -0.00002 0.00037
Ge40 0.00000 0.00000 0.00073

Ga1 moved by 0.01299 -0.00750 0.00000
Mg1 0.00240 -0.00116 -0.00011
Mg2 0.00006 0.00000 0.00258
Ga1 -0.09615 0.05769 -0.00107
Ga2 0.00228 -0.00110 -0.00102
Ga3 0.00053 0.00001 0.00146
Ga4 -0.00029 -0.00002 -0.00004
Ge1 0.00024 0.00000 0.00048
Ge2 0.00019 -0.00003 0.00053
Ge3 0.00001 0.00005 -0.00047
Ge4 0.00156 -0.00090 0.00049
Ge5 0.09084 -0.05491 0.00169
Ge6 -0.00042 0.00010 0.00110
Ge7 -0.00383 0.00228 0.00006
Ge8 0.00303 -0.00168 -0.00056
Ge9 -0.00004 0.00011 -0.00042
Ge10 0.00053 -0.00019 -0.00009
Ge11 0.00020 0.00005 -0.00049
Ge12 -0.00018 -0.00006 0.00004
Ge13 -0.00006 0.00000 -0.00056
Ge14 -0.00001 0.00001 -0.00045
Ge15 -0.00021 -0.00002 0.00034
Ge16 0.00000 0.00002 -0.00004
Ge17 0.00014 0.00001 -0.00011
Ge18 0.00001 -0.00002 -0.00039
Ge19 0.00043 -0.00020 0.00034
Ge20 0.00024 -0.00005 0.00006
Ge21 -0.00021 0.00000 0.00064
Ge22 -0.00009 -0.00002 0.00062
Ge23 -0.00024 0.00001 -0.00111
Ge24 0.00000 -0.00001 0.00022
Ge25 -0.00077 -0.00001 -0.00204
Ge26 0.00018 0.00000 0.00026
Ge27 -0.00008 0.00002 -0.00158
Ge28 0.00029 -0.00002 0.00122
Ge29 -0.00026 0.00001 -0.00027
Ge30 -0.00029 0.00002 -0.00169
Ge31 -0.00013 -0.00001 -0.00017
Ge32 0.00016 0.00001 -0.00014
Ge33 0.00009 0.00001 -0.00023
Ge34 -0.00018 0.00001 -0.00041
Ge35 0.00012 0.00000 0.00083
Ge36 -0.00007 0.00003 -0.00018
Ge37 -0.00018 0.00001 0.00018
Ge38 0.00006 -0.00002 -0.00060
Ge39 0.00010 -0.00001 0.00035
Ge40 0.00000 0.00000 0.00076

Ga1 moved by -0.01299 0.00750 0.00000
Mg1 -0.00204 0.00140 -0.00010
Mg2 0.00006 0.00000 0.00258
Ga1 0.09793 -0.05435 -0.00103
Ga2 -0.00127 0.00095 -0.00102
Ga3 0.00053 0.00001 0.00146
Ga4 -0.00030 -0.00002 -0.00004
Ge1 0.00024 0.00000 0.00048
Ge2 0.00017 -0.00002 0.00053
Ge3 0.00015 -0.00003 -0.00047
Ge4 -0.00154 0.00089 0.00050
Ge5 -0.09312 0.05129 0.00170
Ge6 -0.00020 -0.00003 0.00110
Ge7 0.00380 -0.00213 0.00006
Ge8 -0.00275 0.00167 -0.00062
Ge9 0.00030 -0.00009 -0.00042
Ge10 -0.00019 0.00022 -0.00009
Ge11 0.00037 -0.00006 -0.00049
Ge12 -0.00036 0.00004 0.00004
Ge13 -0.00006 0.00000 -0.00056
Ge14 0.00001 0.00000 -0.00045
Ge15 -0.00029 0.00003 0.00034
Ge16 0.00000 0.00002 -0.00004
Ge17 0.00013 0.00001 -0.00011
Ge18 0.00001 -0.00002 -0.00039
Ge19 -0.00024 0.00018 0.00034
Ge20 0.00008 0.00005 0.00006
Ge21 -0.00019 -0.00001 0.00064
Ge22 -0.00011 -0.00001 0.00062
Ge23 -0.00023 0.00001 -0.00111
Ge24 0.00000 0.00000 0.00022
Ge25 -0.00076 -0.00001 -0.00204
Ge26 0.00019 -0.00001 0.00026
Ge27 -0.00007 0.00002 -0.00158
Ge28 0.00029 -0.00001 0.00122
Ge29 -0.00026 0.00000 -0.00027
Ge30 -0.00028 0.00002 -0.00170
Ge31 -0.00013 -0.00001 -0.00017
Ge32 0.00016 0.00001 -0.00014
Ge33 0.00011 0.00000 -0.00023
Ge34 -0.00017 0.00000 -0.00041
Ge35 0.00012 0.00000 0.00083
Ge36 -0.00002 0.00000 -0.00018
Ge37 -0.00021 0.00002 0.00018
Ge38 0.00007 -0.00003 -0.00060
Ge39 0.00010 -0.00001 0.00035
Ge40 0.00000 0.00000 0.00076

Ga1 moved by 0.00024 0.00042 0.01499
Mg1 0.00015 0.00008 0.02616
Mg2 0.00006 0.00000 0.00295
Ga1 -0.00193 -0.00320 -0.17049
Ga2 0.00057 0.00005 0.00113
Ga3 0.00053 0.00001 0.00209
Ga4 -0.00030 -0.00002 0.00056
Ge1 0.00024 0.00000 0.00055
Ge2 0.00018 -0.00002 0.00057
Ge3 0.00008 0.00001 -0.00042
Ge4 0.00004 0.00004 -0.00041
Ge5 0.00164 0.00301 0.03681
Ge6 -0.00033 0.00001 0.00097
Ge7 -0.00012 -0.00012 0.00813
Ge8 0.00023 0.00011 0.08933
Ge9 0.00012 0.00000 -0.00043
Ge10 0.00017 0.00002 0.00927
Ge11 0.00028 -0.00001 -0.00046
Ge12 -0.00026 0.00001 -0.00029
Ge13 -0.00006 0.00000 -0.00058
Ge14 0.00000 0.00000 -0.00039
Ge15 -0.00025 0.00001 0.00039
Ge16 0.00000 0.00002 -0.00012
Ge17 0.00014 0.00001 -0.00004
Ge18 0.00001 -0.00002 -0.00056
Ge19 0.00011 0.00000 0.00019
Ge20 0.00016 0.00000 0.00005
Ge21 -0.00020 0.00000 0.00061
Ge22 -0.00010 -0.00002 0.00112
Ge23 -0.00023 0.00001 -0.00133
Ge24 0.00000 0.00000 0.00044
Ge25 -0.00076 -0.00001 -0.00283
Ge26 0.00019 0.00000 0.00012
Ge27 -0.00008 0.00002 -0.00218
Ge28 0.00029 -0.00002 0.00165
Ge29 -0.00026 0.00000 -0.00049
Ge30 -0.00029 0.00002 -0.00213
Ge31 -0.00013 -0.00001 -0.00013
Ge32 0.00016 0.00001 -0.00017
Ge33 0.00010 0.00001 -0.00036
Ge34 -0.00017 0.00000 -0.00066
Ge35 0.00012 0.00000 0.00083
Ge36 -0.00005 0.00001 -0.00056
Ge37 -0.00020 0.00001 0.00051
Ge38 0.00006 -0.00002 -0.00098
Ge39 0.00010 -0.00001 0.00056
Ge40 0.00000 0.00000 0.00104

Ga1 moved by -0.00024 -0.00042 -0.01499
Mg1 0.00007 -0.00007 -0.02604
Mg2 0.00006 0.00000 0.00223
Ga1 0.00168 0.00301 0.17842
Ga2 0.00051 -0.00006 -0.00319
Ga3 0.00053 0.00001 0.00084
Ga4 -0.00030 -0.00002 -0.00065
Ge1 0.00024 0.00000 0.00040
Ge2 0.00018 -0.00003 0.00046
Ge3 0.00008 0.00001 -0.00051
Ge4 -0.00002 -0.00006 0.00134
Ge5 -0.00175 -0.00288 -0.03755
Ge6 -0.00032 0.00002 0.00132
Ge7 0.00001 0.00012 -0.00757
Ge8 0.00007 -0.00008 -0.09699
Ge9 0.00013 0.00002 -0.00039
Ge10 0.00016 -0.00001 -0.00960
Ge11 0.00028 -0.00001 -0.00048
Ge12 -0.00026 0.00000 0.00030
Ge13 -0.00006 0.00000 -0.00052
Ge14 0.00000 0.00001 -0.00049
Ge15 -0.00025 0.00000 0.00026
Ge16 0.00000 0.00002 0.00008
Ge17 0.00014 0.00001 -0.00021
Ge18 0.00001 -0.00002 -0.00019
Ge19 0.00009 -0.00002 0.00045
Ge20 0.00016 0.00000 0.00005
Ge21 -0.00020 0.00000 0.00065
Ge22 -0.00010 -0.00002 0.00010
Ge23 -0.00023 0.00001 -0.00090
Ge24 0.00000 -0.00001 0.00001
Ge25 -0.00076 -0.00001 -0.00125
Ge26 0.00019 0.00000 0.00042
Ge27 -0.00008 0.00002 -0.00099
Ge28 0.00029 -0.00002 0.00079
Ge29 -0.00026 0.00000 -0.00004
Ge30 -0.00029 0.00002 -0.00127
Ge31 -0.00013 -0.00001 -0.00019
Ge32 0.00016 0.00001 -0.00012
Ge33 0.00010 0.00001 -0.00007
Ge34 -0.00017 0.00001 -0.00016
Ge35 0.00012 0.00000 0.00081
Ge36 -0.00004 0.00002 0.00021
Ge37 -0.00020 0.00001 -0.00019
Ge38 0.00006 -0.00002 -0.00021
Ge39 0.00010 -0.00001 0.00014
Ge40 0.00000 0.00000 0.00048

Ga2 moved by 0.01299 -0.00750 0.00000
Mg1 0.00241 -0.00117 -0.00021
Mg2 0.00006 0.00000 0.00258
Ga1 0.00166 -0.00109 0.00074
Ga2 -0.09574 0.05781 0.00073
Ga3 0.00053 0.00001 0.00146
Ga4 -0.00029 -0.00002 -0.00004
Ge1 0.00024 0.00000 0.00048
Ge2 0.00017 -0.00002 0.00053
Ge3 0.00006 0.00003 -0.00047
Ge4 -0.00004 0.00003 0.00051
Ge5 -0.00385 0.00224 0.00027
Ge6 0.00257 -0.00166 0.00081
Ge7 0.09106 -0.05501 -0.00137
Ge8 0.00007 0.00007 -0.00094
Ge9 0.00014 0.00000 -0.00043
Ge10 0.00022 -0.00004 -0.00007
Ge11 0.00181 -0.00089 -0.00048
Ge12 0.00009 -0.00020 0.00006
Ge13 -0.00006 0.00000 -0.00056
Ge14 0.00000 0.00001 -0.00045
Ge15 -0.00040 0.00009 0.00034
Ge16 0.00000 0.00002 -0.00004
Ge17 0.00013 0.00002 -0.00011
Ge18 0.00001 -0.00002 -0.00039
Ge19 0.00011 -0.00002 0.00034
Ge20 0.00016 0.00000 0.00006
Ge21 -0.00026 0.00003 0.00064
Ge22 -0.00010 -0.00002 0.00062
Ge23 -0.00024 0.00002 -0.00111
Ge24 0.00000 -0.00001 0.00022
Ge25 -0.00076 -0.00001 -0.00204
Ge26 0.00018 0.00000 0.00026
Ge27 -0.00008 0.00002 -0.00159
Ge28 0.00029 -0.00002 0.00122
Ge29 -0.00026 0.00001 -0.00026
Ge30 -0.00029 0.00002 -0.00170
Ge31 -0.00013 -0.00001 -0.00017
Ge32 0.00016 0.00001 -0.00014
Ge33 0.00042 -0.00018 -0.00023
Ge34 -0.00018 0.00001 -0.00041
Ge35 0.00012 0.00000 0.00083
Ge36 -0.00004 0.00001 -0.00018
Ge37 -0.00019 0.00001 0.00018
Ge38 0.00013 -0.00006 -0.00060
Ge39 0.00010 -0.00001 0.00035
Ge40 0.00000 0.00000 0.00076

Ga2 moved by -0.01299 0.00750 0.00000
Mg1 -0.00205 0.00141 -0.00020
Mg2 0.00006 0.00000 0.00258
Ga1 -0.00189 0.00096 0.00075
Ga2 0.09875 -0.05448 0.00082
Ga3 0.00053 0.00001 0.00146
Ga4 -0.00030 -0.00002 -0.00004
Ge1 0.00024 0.00000 0.00048
Ge2 0.00018 -0.00003 0.00053
Ge3 0.00011 0.00000 -0.00047
Ge4 0.00007 -0.00004 0.00051
Ge5 0.00374 -0.00213 0.00026
Ge6 -0.00323 0.00167 0.00071
Ge7 -0.09325 0.05140 -0.00137
Ge8 0.00025 -0.00003 -0.00094
Ge9 0.00011 0.00002 -0.00043
Ge10 0.00010 0.00003 -0.00007
Ge11 -0.00125 0.00087 -0.00047
Ge12 -0.00060 0.00022 0.00006
Ge13 -0.00006 0.00000 -0.00056
Ge14 0.00000 0.00000 -0.00045
Ge15 -0.00010 -0.00008 0.00034
Ge16 0.00000 0.00002 -0.00004
Ge17 0.00014 0.00000 -0.00011
Ge18 0.00000 -0.00002 -0.00039
Ge19 0.00009 -0.00001 0.00034
Ge20 0.00016 0.00000 0.00006
Ge21 -0.00014 -0.00004 0.00064
Ge22 -0.00011 -0.00002 0.00062
Ge23 -0.00023 0.00001 -0.00111
Ge24 0.00000 0.00000 0.00022
Ge25 -0.00076 -0.00001 -0.00204
Ge26 0.00019 0.00000 0.00026
Ge27 -0.00008 0.00002 -0.00158
Ge28 0.00029 -0.00001 0.00122
Ge29 -0.00026 0.00000 -0.00026
Ge30 -0.00028 0.00002 -0.00170
Ge31 -0.00013 -0.00001 -0.00017
Ge32 0.00016 0.00001 -0.00014
Ge33 -0.00023 0.00020 -0.00023
Ge34 -0.00017 0.00000 -0.00041
Ge35 0.00012 0.00000 0.00083
Ge36 -0.00005 0.00002 -0.00018
Ge37 -0.00021 0.00002 0.00018
Ge38 0.00000 0.00002 -0.00060
Ge39 0.00010 -0.00001 0.00035
Ge40 0.00000 0.00000 0.00076

Ga2 moved by 0.00024 0.00042 0.01499
Mg1 0.00015 0.00007 0.02582
Mg2 0.00006 0.00000 0.00239
Ga1 -0.00004 0.00007 0.00291
Ga2 -0.00125 -0.00301 -0.17840
Ga3 0.00053 0.00001 0.00096
Ga4 -0.00030 -0.00002 -0.00050
Ge1 0.00024 0.00000 0.00044
Ge2 0.00018 -0.00003 0.00048
Ge3 0.00008 0.00001 -0.00045
Ge4 0.00001 -0.00001 0.00045
Ge5 -0.00017 -0.00014 0.00759
Ge6 -0.00023 0.00008 0.09716
Ge7 0.00160 0.00287 0.03788
Ge8 0.00014 -0.00001 -0.00122
Ge9 0.00013 0.00001 -0.00031
Ge10 0.00017 0.00001 -0.00021
Ge11 0.00031 0.00004 -0.00131
Ge12 -0.00025 0.00002 0.00950
Ge13 -0.00006 0.00000 -0.00053
Ge14 0.00000 0.00000 -0.00045
Ge15 -0.00025 0.00000 0.00034
Ge16 0.00000 0.00002 0.00005
Ge17 0.00014 0.00001 -0.00017
Ge18 0.00001 -0.00002 -0.00028
Ge19 0.00010 -0.00001 0.00027
Ge20 0.00016 0.00000 0.00002
Ge21 -0.00020 0.00000 0.00065
Ge22 -0.00010 -0.00002 -0.00021
Ge23 -0.00023 0.00001 -0.00082
Ge24 0.00000 -0.00001 -0.00007
Ge25 -0.00076 -0.00001 -0.00150
Ge26 0.00019 0.00000 0.00037
Ge27 -0.00008 0.00002 -0.00121
Ge28 0.00029 -0.00002 0.00084
Ge29 -0.00026 0.00000 0.00002
Ge30 -0.00029 0.00002 -0.00125
Ge31 -0.00013 -0.00001 -0.00019
Ge32 0.00016 0.00001 -0.00014
Ge33 0.00010 0.00002 -0.00015
Ge34 -0.00017 0.00001 -0.00002
Ge35 0.00012 0.00000 0.00082
Ge36 -0.00004 0.00002 0.00041
Ge37 -0.00020 0.00001 -0.00036
Ge38 0.00006 -0.00002 -0.00001
Ge39 0.00010 -0.00001 0.00006
Ge40 0.00000 0.00000 0.00034

Ga2 moved by -0.00024 -0.00042 -0.01499
Mg1 0.00007 -0.00008 -0.02655
Mg2 0.00006 0.00000 0.00278
Ga1 -0.00010 -0.00005 -0.00141
Ga2 0.00244 0.00321 0.16993
Ga3 0.00053 0.00001 0.00198
Ga4 -0.00030 -0.00002 0.00042
Ge1 0.00024 0.00000 0.00051
Ge2 0.00018 -0.00002 0.00056
Ge3 0.00008 0.00001 -0.00047
Ge4 0.00001 -0.00001 0.00053
Ge5 -0.00003 0.00010 -0.00751
Ge6 -0.00044 -0.00010 -0.08917
Ge7 -0.00181 -0.00303 -0.03651
Ge8 0.00015 0.00000 -0.00074
Ge9 0.00013 0.00001 -0.00052
Ge10 0.00017 0.00001 0.00014
Ge11 0.00025 -0.00006 0.00042
Ge12 -0.00026 0.00000 -0.00922
Ge13 -0.00006 0.00000 -0.00057
Ge14 0.00000 0.00000 -0.00043
Ge15 -0.00025 0.00001 0.00030
Ge16 0.00000 0.00002 -0.00010
Ge17 0.00014 0.00001 -0.00007
Ge18 0.00001 -0.00002 -0.00049
Ge19 0.00010 -0.00001 0.00038
Ge20 0.00016 0.00000 0.00009
Ge21 -0.00020 0.00000 0.00060
Ge22 -0.00010 -0.00002 0.00140
Ge23 -0.00023 0.00001 -0.00142
Ge24 0.00000 0.00000 0.00053
Ge25 -0.00076 -0.00001 -0.00259
Ge26 0.00019 0.00000 0.00017
Ge27 -0.00008 0.00002 -0.00196
Ge28 0.00029 -0.00002 0.00160
Ge29 -0.00026 0.00000 -0.00055
Ge30 -0.00029 0.00002 -0.00215
Ge31 -0.00013 -0.00001 -0.00014
Ge32 0.00016 0.00001 -0.00016
Ge33 0.00009 0.00000 -0.00025
Ge34 -0.00017 0.00000 -0.00081
Ge35 0.00012 0.00000 0.00082
Ge36 -0.00005 0.00001 -0.00074
Ge37 -0.00020 0.00001 0.00065
Ge38 0.00006 -0.00002 -0.00113
Ge39 0.00010 -0.00001 0.00064
Ge40 0.00000 0.00000 0.00117

Ga3 moved by 0.01299 -0.00750 0.00000
Mg1 0.00011 0.00000 -0.00016
Mg2 0.01589 -0.00883 0.00303
Ga1 -0.00007 0.00001 0.00072
Ga2 0.00054 0.00000 -0.00100
Ga3 -0.13233 0.07403 0.00238
Ga4 -0.00120 0.00055 -0.00027
Ge1 0.00028 -0.00003 0.00048
Ge2 0.00017 -0.00002 0.00053
Ge3 0.00008 0.00001 -0.00047
Ge4 0.00001 -0.00001 0.00049
Ge5 -0.00010 -0.00002 0.00005
Ge6 -0.00033 0.00001 0.00113
Ge7 -0.00006 0.00000 0.00028
Ge8 0.00014 0.00000 -0.00097
Ge9 0.00013 0.00001 -0.00041
Ge10 0.00017 0.00001 -0.00002
Ge11 0.00028 -0.00001 -0.00047
Ge12 -0.00026 0.00001 -0.00001
Ge13 -0.00008 0.00001 -0.00056
Ge14 0.00000 0.00000 -0.00045
Ge15 -0.00025 0.00000 0.00033
Ge16 0.00001 0.00001 -0.00004
Ge17 0.00017 -0.00001 -0.00010
Ge18 -0.00002 0.00000 -0.00039
Ge19 0.00010 -0.00001 0.00033
Ge20 0.00016 0.00000 0.00006
Ge21 -0.00019 0.00000 0.00064
Ge22 -0.00011 -0.00001 0.00064
Ge23 -0.00026 0.00002 -0.00113
Ge24 -0.00023 0.00015 0.00023
Ge25 0.10881 -0.06089 -0.00331
Ge26 0.00193 -0.00100 0.00033
Ge27 0.00779 -0.00457 -0.00150
Ge28 0.00104 -0.00041 0.00121
Ge29 -0.00040 0.00007 -0.00028
Ge30 -0.00188 0.00088 -0.00165
Ge31 0.00003 -0.00009 -0.00016
Ge32 0.00002 0.00008 -0.00018
Ge33 0.00009 0.00001 -0.00023
Ge34 -0.00017 0.00000 -0.00043
Ge35 0.00016 -0.00002 0.00082
Ge36 -0.00005 0.00001 -0.00020
Ge37 -0.00019 0.00001 0.00019
Ge38 0.00006 -0.00002 -0.00062
Ge39 0.00003 0.00003 0.00036
Ge40 -0.00002 0.00001 0.00077

Ga3 moved by -0.01299 0.00750 0.00000
Mg1 0.00011 0.00000 -0.00016
Mg2 -0.01552 0.00928 0.00301
Ga1 -0.00007 0.00001 0.00072
Ga2 0.00054 0.00000 -0.00100
Ga3 0.13103 -0.07809 0.00246
Ga4 0.00065 -0.00051 -0.00027
Ge1 0.00019 0.00003 0.00048
Ge2 0.00019 -0.00003 0.00054
Ge3 0.00008 0.00001 -0.00047
Ge4 0.00001 -0.00001 0.00049
Ge5 -0.00010 -0.00002 0.00006
Ge6 -0.00033 0.00001 0.00113
Ge7 -0.00006 0.00000 0.00028
Ge8 0.00014 0.00000 -0.00097
Ge9 0.00013 0.00001 -0.00041
Ge10 0.00017 0.00001 -0.00002
Ge11 0.00028 -0.00001 -0.00047
Ge12 -0.00026 0.00001 -0.00001
Ge13 -0.00004 -0.00001 -0.00056
Ge14 0.00000 0.00000 -0.00045
Ge15 -0.00025 0.00001 0.00033
Ge16 -0.00001 0.00002 -0.00004
Ge17 0.00010 0.00003 -0.00010
Ge18 0.00004 -0.00004 -0.00039
Ge19 0.00010 -0.00001 0.00033
Ge20 0.00016 0.00000 0.00006
Ge21 -0.00020 0.00000 0.00064
Ge22 -0.00010 -0.00002 0.00064
Ge23 -0.00021 0.00000 -0.00113
Ge24 0.00025 -0.00013 0.00023
Ge25 -0.10823 0.06451 -0.00337
Ge26 -0.00155 0.00102 0.00033
Ge27 -0.00799 0.00453 -0.00149
Ge28 -0.00042 0.00044 0.00121
Ge29 -0.00013 -0.00008 -0.00028
Ge30 0.00125 -0.00093 -0.00165
Ge31 -0.00029 0.00009 -0.00016
Ge32 0.00029 -0.00008 -0.00018
Ge33 0.00010 0.00001 -0.00023
Ge34 -0.00017 0.00000 -0.00043
Ge35 0.00008 0.00002 0.00082
Ge36 -0.00004 0.00001 -0.00020
Ge37 -0.00020 0.00002 0.00019
Ge38 0.00007 -0.00003 -0.00062
Ge39 0.00018 -0.00005 0.00036
Ge40 0.00003 -0.00001 0.00077

Ga3 moved by 0.00024 0.00042 0.01499
Mg1 0.00011 0.00000 -0.00008
Mg2 0.00037 0.00052 0.00132
Ga1 -0.00007 0.00001 0.00137
Ga2 0.00054 0.00000 -0.00153
Ga3 -0.00191 -0.00415 -0.06624
Ga4 -0.00032 -0.00005 0.00287
Ge1 0.00024 0.00000 0.00046
Ge2 0.00018 -0.00003 0.00037
Ge3 0.00008 0.00001 -0.00044
Ge4 0.00001 -0.00001 0.00047
Ge5 -0.00010 -0.00002 -0.00011
Ge6 -0.00033 0.00001 0.00120
Ge7 -0.00006 0.00000 0.00026
Ge8 0.00014 0.00000 -0.00107
Ge9 0.00013 0.00001 -0.00038
Ge10 0.00017 0.00001 -0.00001
Ge11 0.00028 -0.00001 -0.00048
Ge12 -0.00026 0.00001 0.00000
Ge13 -0.00006 0.00000 -0.00044
Ge14 0.00000 0.00000 -0.00039
Ge15 -0.00025 0.00000 0.00030
Ge16 0.00000 0.00002 0.00007
Ge17 0.00014 0.00001 -0.00025
Ge18 0.00000 -0.00002 -0.00031
Ge19 0.00010 -0.00001 0.00032
Ge20 0.00016 0.00000 0.00002
Ge21 -0.00020 0.00000 0.00062
Ge22 -0.00010 -0.00002 0.00042
Ge23 -0.00023 0.00001 -0.00071
Ge24 0.00000 -0.00001 -0.00029
Ge25 0.00123 0.00339 0.04842
Ge26 0.00022 0.00005 -0.00070
Ge27 0.00007 0.00028 0.00494
Ge28 0.00030 0.00000 0.00832
Ge29 -0.00026 0.00000 0.00030
Ge30 -0.00031 -0.00003 0.00089
Ge31 -0.00013 0.00000 -0.00014
Ge32 0.00016 0.00001 0.00015
Ge33 0.00010 0.00001 -0.00018
Ge34 -0.00017 0.00001 -0.00018
Ge35 0.00012 0.00001 0.00079
Ge36 -0.00004 0.00001 0.00002
Ge37 -0.00020 0.00002 0.00002
Ge38 0.00006 -0.00002 -0.00041
Ge39 0.00010 -0.00001 -0.00012
Ge40 0.00000 0.00000 0.00052

Ga3 moved by -0.00024 -0.00042 -0.01499
Mg1 0.00011 0.00000 -0.00024
Mg2 -0.00024 -0.00049 0.00453
Ga1 -0.00007 0.00001 0.00011
Ga2 0.00054 0.00000 -0.00050
Ga3 0.00303 0.00428 0.06751
Ga4 -0.00028 0.00001 -0.00277
Ge1 0.00024 0.00000 0.00050
Ge2 0.00018 -0.00002 0.00069
Ge3 0.00008 0.00001 -0.00049
Ge4 0.00001 -0.00001 0.00050
Ge5 -0.00010 -0.00002 0.00021
Ge6 -0.00033 0.00001 0.00106
Ge7 -0.00006 0.00000 0.00031
Ge8 0.00014 0.00000 -0.00088
Ge9 0.00013 0.00001 -0.00045
Ge10 0.00017 0.00001 -0.00002
Ge11 0.00028 -0.00001 -0.00047
Ge12 -0.00026 0.00000 -0.00002
Ge13 -0.00006 0.00000 -0.00066
Ge14 0.00000 0.00000 -0.00050
Ge15 -0.00025 0.00000 0.00036
Ge16 0.00000 0.00002 -0.00014
Ge17 0.00013 0.00001 0.00001
Ge18 0.00001 -0.00002 -0.00046
Ge19 0.00010 -0.00001 0.00034
Ge20 0.00016 0.00000 0.00010
Ge21 -0.00020 0.00000 0.00066
Ge22 -0.00010 -0.00002 0.00082
Ge23 -0.00023 0.00001 -0.00154
Ge24 0.00001 0.00000 0.00076
Ge25 -0.00284 -0.00355 -0.05191
Ge26 0.00015 -0.00006 0.00125
Ge27 -0.00022 -0.00022 -0.00753
Ge28 0.00027 -0.00004 -0.00619
Ge29 -0.00025 0.00001 -0.00081
Ge30 -0.00026 0.00007 -0.00441
Ge31 -0.00014 -0.00001 -0.00020
Ge32 0.00016 0.00001 -0.00039
Ge33 0.00010 0.00001 -0.00027
Ge34 -0.00017 0.00000 -0.00066
Ge35 0.00012 0.00000 0.00086
Ge36 -0.00004 0.00001 -0.00040
Ge37 -0.00020 0.00001 0.00034
Ge38 0.00006 -0.00002 -0.00081
Ge39 0.00010 -0.00001 0.00081
Ge40 0.00000 0.00000 0.00101

Ga4 moved by 0.01299 -0.00750 0.00000
Mg1 0.00011 0.00000 -0.00016
Mg2 0.00480 -0.00290 0.00247
Ga1 -0.00007 0.00001 0.00075
Ga2 0.00054 0.00000 -0.00103
Ga3 -0.00043 0.00055 0.00143
Ga4 -0.08745 0.04847 0.00174
Ge1 0.00012 0.00007 0.00048
Ge2 0.00018 -0.00002 0.00053
Ge3 0.00008 0.00001 -0.00047
Ge4 0.00001 -0.00001 0.00049
Ge5 -0.00010 -0.00002 0.00005
Ge6 -0.00033 0.00001 0.00113
Ge7 -0.00006 0.00000 0.00028
Ge8 0.00015 0.00000 -0.00097
Ge9 0.00013 0.00001 -0.00041
Ge10 0.00017 0.00001 -0.00001
Ge11 0.00028 -0.00001 -0.00047
Ge12 -0.00026 0.00001 -0.00001
Ge13 0.00040 -0.00026 -0.00056
Ge14 0.00000 0.00000 -0.00045
Ge15 -0.00025 0.00000 0.00033
Ge16 0.00004 0.00000 -0.00004
Ge17 0.00010 0.00003 -0.00011
Ge18 0.00012 -0.00009 -0.00039
Ge19 0.00010 -0.00001 0.00033
Ge20 0.00016 0.00000 0.00006
Ge21 -0.00020 0.00000 0.00064
Ge22 -0.00010 -0.00002 0.00063
Ge23 -0.00024 0.00002 -0.00112
Ge24 -0.00009 0.00004 0.00023
Ge25 -0.00137 0.00034 -0.00199
Ge26 0.00407 -0.00227 -0.00011
Ge27 0.07947 -0.04390 -0.00291
Ge28 -0.00026 0.00030 0.00121
Ge29 -0.00026 0.00001 -0.00027
Ge30 -0.00040 0.00009 -0.00170
Ge31 0.00197 -0.00122 -0.00016
Ge32 -0.00060 0.00048 -0.00011
Ge33 0.00010 0.00001 -0.00023
Ge34 -0.00018 0.00001 -0.00042
Ge35 -0.00035 0.00028 0.00083
Ge36 -0.00005 0.00002 -0.00019
Ge37 -0.00019 0.00001 0.00018
Ge38 0.00006 -0.00002 -0.00061
Ge39 0.00008 0.00000 0.00035
Ge40 0.00001 -0.00001 0.00076

Ga4 moved by -0.01299 0.00750 0.00000
Mg1 0.00011 0.00000 -0.00016
Mg2 -0.00482 0.00265 0.00246
Ga1 -0.00007 0.00001 0.00075
Ga2 0.00054 0.00000 -0.00102
Ga3 0.00147 -0.00054 0.00143
Ga4 0.08527 -0.05127 0.00169
Ge1 0.00035 -0.00007 0.00048
Ge2 0.00018 -0.00003 0.00053
Ge3 0.00008 0.00001 -0.00047
Ge4 0.00001 -0.00001 0.00049
Ge5 -0.00010 -0.00002 0.00005
Ge6 -0.00033 0.00001 0.00113
Ge7 -0.00006 0.00000 0.00028
Ge8 0.00014 0.00000 -0.00097
Ge9 0.00013 0.00001 -0.00041
Ge10 0.00017 0.00001 -0.00001
Ge11 0.00028 -0.00001 -0.00047
Ge12 -0.00026 0.00001 -0.00001
Ge13 -0.00051 0.00026 -0.00056
Ge14 0.00000 0.00000 -0.00045
Ge15 -0.00025 0.00001 0.00033
Ge16 -0.00004 0.00004 -0.00004
Ge17 0.00017 -0.00001 -0.00011
Ge18 -0.00011 0.00005 -0.00039
Ge19 0.00010 -0.00001 0.00033
Ge20 0.00016 0.00000 0.00006
Ge21 -0.00020 0.00000 0.00064
Ge22 -0.00011 -0.00001 0.00063
Ge23 -0.00023 0.00001 -0.00112
Ge24 0.00009 -0.00006 0.00023
Ge25 -0.00016 -0.00036 -0.00199
Ge26 -0.00372 0.00223 -0.00004
Ge27 -0.07788 0.04697 -0.00294
Ge28 0.00084 -0.00034 0.00122
Ge29 -0.00026 0.00000 -0.00027
Ge30 -0.00017 -0.00005 -0.00169
Ge31 -0.00224 0.00121 -0.00016
Ge32 0.00094 -0.00042 -0.00011
Ge33 0.00010 0.00001 -0.00023
Ge34 -0.00017 0.00000 -0.00042
Ge35 0.00059 -0.00026 0.00083
Ge36 -0.00004 0.00001 -0.00019
Ge37 -0.00020 0.00002 0.00018
Ge38 0.00007 -0.00002 -0.00061
Ge39 0.00013 -0.00003 0.00035
Ge40 0.00000 0.00000 0.00076

Ga4 moved by 0.00024 0.00042 0.01499
Mg1 0.00011 0.00000 -0.00006
Mg2 0.00015 0.00014 0.03554
Ga1 -0.00007 0.00001 0.00137
Ga2 0.00054 0.00000 -0.00149
Ga3 0.00051 -0.00002 0.00423
Ga4 -0.00180 -0.00268 -0.18403
Ge1 0.00023 0.00000 0.00050
Ge2 0.00018 -0.00002 0.00036
Ge3 0.00008 0.00001 -0.00045
Ge4 0.00001 -0.00001 0.00048
Ge5 -0.00010 -0.00002 -0.00013
Ge6 -0.00033 0.00001 0.00120
Ge7 -0.00006 0.00000 0.00023
Ge8 0.00014 0.00000 -0.00107
Ge9 0.00013 0.00001 -0.00039
Ge10 0.00017 0.00001 -0.00001
Ge11 0.00028 -0.00001 -0.00048
Ge12 -0.00026 0.00001 -0.00001
Ge13 -0.00005 0.00002 -0.00069
Ge14 0.00000 0.00000 -0.00037
Ge15 -0.00025 0.00000 0.00030
Ge16 0.00000 0.00002 0.00005
Ge17 0.00013 0.00001 -0.00018
Ge18 0.00001 -0.00002 -0.00038
Ge19 0.00010 -0.00001 0.00031
Ge20 0.00016 0.00000 0.00002
Ge21 -0.00020 0.00000 0.00062
Ge22 -0.00010 -0.00002 0.00050
Ge23 -0.00023 0.00001 -0.00080
Ge24 0.00000 -0.00001 -0.00015
Ge25 -0.00078 -0.00003 -0.00246
Ge26 0.00020 0.00010 0.09450
Ge27 0.00134 0.00246 0.04348
Ge28 0.00028 -0.00004 0.00110
Ge29 -0.00026 0.00000 0.00012
Ge30 -0.00029 0.00002 -0.00144
Ge31 -0.00009 0.00006 -0.00098
Ge32 0.00015 -0.00001 0.00996
Ge33 0.00010 0.00001 -0.00020
Ge34 -0.00017 0.00000 -0.00027
Ge35 0.00011 -0.00001 0.00086
Ge36 -0.00005 0.00001 -0.00004
Ge37 -0.00020 0.00001 0.00007
Ge38 0.00006 -0.00002 -0.00046
Ge39 0.00010 -0.00001 0.00015
Ge40 0.00000 0.00000 0.00059

Ga4 moved by -0.00024 -0.00042 -0.01499
Mg1 0.00011 0.00000 -0.00026
Mg2 -0.00004 -0.00016 -0.03091
Ga1 -0.00007 0.00001 0.00015
Ga2 0.00054 0.00000 -0.00058
Ga3 0.00054 0.00004 -0.00139
Ga4 0.00133 0.00284 0.17802
Ge1 0.00024 0.00000 0.00045
Ge2 0.00018 -0.00002 0.00068
Ge3 0.00008 0.00001 -0.00048
Ge4 0.00001 -0.00001 0.00050
Ge5 -0.00010 -0.00002 0.00022
Ge6 -0.00033 0.00001 0.00107
Ge7 -0.00006 0.00000 0.00033
Ge8 0.00014 0.00000 -0.00088
Ge9 0.00013 0.00001 -0.00045
Ge10 0.00017 0.00001 -0.00002
Ge11 0.00028 -0.00001 -0.00047
Ge12 -0.00026 0.00001 -0.00002
Ge13 -0.00007 -0.00001 -0.00041
Ge14 0.00000 0.00000 -0.00050
Ge15 -0.00025 0.00000 0.00035
Ge16 0.00000 0.00002 -0.00009
Ge17 0.00014 0.00001 -0.00005
Ge18 0.00000 -0.00002 -0.00038
Ge19 0.00010 -0.00001 0.00034
Ge20 0.00016 0.00000 0.00008
Ge21 -0.00020 0.00000 0.00066
Ge22 -0.00010 -0.00002 0.00074
Ge23 -0.00023 0.00001 -0.00143
Ge24 0.00000 0.00000 0.00060
Ge25 -0.00075 0.00001 -0.00162
Ge26 0.00015 -0.00014 -0.08838
Ge27 -0.00158 -0.00257 -0.04595
Ge28 0.00030 0.00000 0.00127
Ge29 -0.00026 0.00001 -0.00065
Ge30 -0.00028 0.00003 -0.00194
Ge31 -0.00017 -0.00007 0.00071
Ge32 0.00017 0.00003 -0.00996
Ge33 0.00010 0.00001 -0.00025
Ge34 -0.00017 0.00001 -0.00056
Ge35 0.00013 0.00002 0.00078
Ge36 -0.00004 0.00001 -0.00033
Ge37 -0.00020 0.00001 0.00028
Ge38 0.00006 -0.00002 -0.00075
Ge39 0.00010 -0.00001 0.00054
Ge40 0.00000 0.00000 0.00094

Ge1 moved by 0.01299 -0.00750 0.00000
Mg1 0.00011 0.00000 -0.00016
Mg2 0.00006 -0.00001 0.00258
Ga1 -0.00007 0.00001 0.00076
Ga2 0.00054 0.00000 -0.00103
Ga3 0.00058 -0.00002 0.00146
Ga4 -0.00041 0.00005 -0.00004
Ge1 -0.14756 0.08817 0.00230
Ge2 -0.00005 0.00011 0.00054
Ge3 0.00014 -0.00002 -0.00047
Ge4 0.00001 -0.00001 0.00049
Ge5 -0.00010 -0.00002 0.00005
Ge6 -0.00033 0.00001 0.00113
Ge7 -0.00006 0.00000 0.00028
Ge8 0.00015 0.00000 -0.00098
Ge9 0.00014 0.00000 -0.00041
Ge10 0.00017 0.00001 -0.00001
Ge11 0.00028 -0.00001 -0.00047
Ge12 -0.00026 0.00001 -0.00001
Ge13 0.13917 -0.08318 -0.00213
Ge14 0.00031 -0.00018 -0.00045
Ge15 -0.00025 0.00000 0.00033
Ge16 0.00273 -0.00155 -0.00002
Ge17 -0.00065 0.00051 -0.00007
Ge18 0.00927 -0.00545 -0.00077
Ge19 0.00009 0.00000 0.00033
Ge20 0.00011 0.00003 0.00006
Ge21 -0.00020 0.00000 0.00064
Ge22 -0.00010 -0.00002 0.00063
Ge23 -0.00024 0.00002 -0.00112
Ge24 0.00002 -0.00001 0.00022
Ge25 -0.00083 0.00002 -0.00203
Ge26 0.00015 0.00001 0.00026
Ge27 -0.00010 0.00003 -0.00158
Ge28 0.00032 -0.00003 0.00122
Ge29 -0.00026 0.00001 -0.00027
Ge30 -0.00031 0.00003 -0.00170
Ge31 -0.00092 0.00044 -0.00015
Ge32 -0.00031 0.00028 -0.00013
Ge33 0.00010 0.00001 -0.00023
Ge34 -0.00017 0.00001 -0.00042
Ge35 -0.00120 0.00078 0.00088
Ge36 -0.00005 0.00001 -0.00019
Ge37 -0.00020 0.00001 0.00018
Ge38 0.00006 -0.00002 -0.00061
Ge39 0.00011 -0.00002 0.00035
Ge40 0.00000 0.00000 0.00076

Ge1 moved by -0.01299 0.00750 0.00000
Mg1 0.00011 0.00000 -0.00016
Mg2 0.00005 0.00000 0.00258
Ga1 -0.00007 0.00001 0.00076
Ga2 0.00054 0.00000 -0.00103
Ga3 0.00048 0.00004 0.00146
Ga4 -0.00018 -0.00009 -0.00004
Ge1 0.15051 -0.08388 0.00233
Ge2 0.00040 -0.00015 0.00053
Ge3 0.00002 0.00004 -0.00047
Ge4 0.00001 -0.00001 0.00049
Ge5 -0.00010 -0.00002 0.00005
Ge6 -0.00033 0.00001 0.00113
Ge7 -0.00006 0.00000 0.00028
Ge8 0.00014 0.00000 -0.00098
Ge9 0.00012 0.00001 -0.00041
Ge10 0.00017 0.00001 -0.00001
Ge11 0.00028 -0.00001 -0.00047
Ge12 -0.00026 0.00001 -0.00001
Ge13 -0.14173 0.07895 -0.00217
Ge14 -0.00032 0.00018 -0.00045
Ge15 -0.00025 0.00000 0.00033
Ge16 -0.00273 0.00159 -0.00002
Ge17 0.00096 -0.00042 -0.00008
Ge18 -0.00932 0.00529 -0.00075
Ge19 0.00011 -0.00002 0.00033
Ge20 0.00020 -0.00003 0.00006
Ge21 -0.00020 0.00000 0.00064
Ge22 -0.00010 -0.00002 0.00063
Ge23 -0.00023 0.00001 -0.00112
Ge24 -0.00001 0.00000 0.00022
Ge25 -0.00070 -0.00005 -0.00203
Ge26 0.00022 -0.00002 0.00026
Ge27 -0.00005 0.00001 -0.00158
Ge28 0.00026 0.00000 0.00122
Ge29 -0.00025 0.00000 -0.00027
Ge30 -0.00027 0.00001 -0.00170
Ge31 0.00065 -0.00046 -0.00015
Ge32 0.00063 -0.00026 -0.00013
Ge33 0.00010 0.00001 -0.00023
Ge34 -0.00017 0.00000 -0.00042
Ge35 0.00144 -0.00075 0.00088
Ge36 -0.00004 0.00001 -0.00019
Ge37 -0.00020 0.00001 0.00018
Ge38 0.00006 -0.00002 -0.00061
Ge39 0.00010 -0.00001 0.00035
Ge40 0.00000 0.00000 0.00076

Ge1 moved by 0.00024 0.00042 0.01499
Mg1 0.00011 0.00000 -0.00014
Mg2 0.00006 0.00000 0.00252
Ga1 -0.00007 0.00001 0.00082
Ga2 0.00054 0.00000 -0.00106
Ga3 0.00053 0.00001 0.00145
Ga4 -0.00030 -0.00002 -0.00001
Ge1 -0.00246 -0.00467 -0.20348
Ge2 0.00017 -0.00003 0.00088
Ge3 0.00008 0.00001 -0.00053
Ge4 0.00001 -0.00001 0.00052
Ge5 -0.00010 -0.00002 0.00003
Ge6 -0.00033 0.00001 0.00112
Ge7 -0.00006 0.00000 0.00025
Ge8 0.00014 0.00000 -0.00097
Ge9 0.00013 0.00001 -0.00045
Ge10 0.00017 0.00001 -0.00005
Ge11 0.00028 -0.00001 -0.00049
Ge12 -0.00026 0.00001 0.00001
Ge13 0.00250 0.00441 0.08011
Ge14 0.00001 0.00001 -0.00060
Ge15 -0.00025 0.00000 0.00034
Ge16 0.00005 0.00011 -0.00117
Ge17 0.00012 -0.00001 0.00966
Ge18 0.00016 0.00026 0.10180
Ge19 0.00010 -0.00001 0.00038
Ge20 0.00016 0.00000 0.00010
Ge21 -0.00020 0.00000 0.00065
Ge22 -0.00010 -0.00002 0.00064
Ge23 -0.00023 0.00001 -0.00111
Ge24 0.00000 0.00000 0.00023
Ge25 -0.00077 -0.00002 -0.00197
Ge26 0.00018 -0.00001 -0.00009
Ge27 -0.00008 0.00002 -0.00158
Ge28 0.00029 -0.00002 0.00121
Ge29 -0.00026 0.00000 -0.00026
Ge30 -0.00029 0.00002 -0.00171
Ge31 -0.00015 -0.00003 0.00283
Ge32 0.00015 -0.00001 0.00011
Ge33 0.00010 0.00001 -0.00024
Ge34 -0.00017 0.00000 -0.00043
Ge35 0.00009 -0.00004 0.01017
Ge36 -0.00004 0.00002 -0.00019
Ge37 -0.00020 0.00001 0.00018
Ge38 0.00006 -0.00002 -0.00062
Ge39 0.00010 -0.00001 0.00036
Ge40 0.00000 0.00000 0.00076

Ge1 moved by -0.00024 -0.00042 -0.01499
Mg1 0.00011 0.00000 -0.00019
Mg2 0.00006 0.00000 0.00266
Ga1 -0.00007 0.00001 0.00065
Ga2 0.00054 0.00000 -0.00097
Ga3 0.00053 0.00001 0.00150
Ga4 -0.00029 -0.00002 -0.00005
Ge1 0.00305 0.00486 0.19677
Ge2 0.00018 -0.00002 0.00016
Ge3 0.00008 0.00001 -0.00041
Ge4 0.00001 -0.00001 0.00046
Ge5 -0.00010 -0.00002 0.00008
Ge6 -0.00033 0.00001 0.00114
Ge7 -0.00006 0.00000 0.00031
Ge8 0.00014 0.00000 -0.00097
Ge9 0.00013 0.00001 -0.00039
Ge10 0.00017 0.00001 0.00001
Ge11 0.00028 -0.00001 -0.00046
Ge12 -0.00026 0.00001 -0.00003
Ge13 -0.00272 -0.00457 -0.07979
Ge14 -0.00001 -0.00001 -0.00027
Ge15 -0.00025 0.00000 0.00032
Ge16 -0.00005 -0.00007 0.00120
Ge17 0.00015 0.00004 -0.00958
Ge18 -0.00016 -0.00033 -0.09636
Ge19 0.00010 -0.00001 0.00026
Ge20 0.00016 0.00000 0.00001
Ge21 -0.00020 0.00000 0.00063
Ge22 -0.00010 -0.00002 0.00061
Ge23 -0.00023 0.00001 -0.00111
Ge24 0.00000 -0.00001 0.00022
Ge25 -0.00076 -0.00001 -0.00214
Ge26 0.00019 0.00000 0.00062
Ge27 -0.00008 0.00002 -0.00161
Ge28 0.00029 -0.00002 0.00125
Ge29 -0.00026 0.00000 -0.00028
Ge30 -0.00029 0.00002 -0.00170
Ge31 -0.00012 0.00002 -0.00320
Ge32 0.00017 0.00002 -0.00043
Ge33 0.00010 0.00001 -0.00022
Ge34 -0.00017 0.00001 -0.00041
Ge35 0.00014 0.00004 -0.00880
Ge36 -0.00005 0.00001 -0.00019
Ge37 -0.00020 0.00001 0.00018
Ge38 0.00006 -0.00002 -0.00059
Ge39 0.00010 -0.00001 0.00035
Ge40 0.00000 0.00000 0.00076

Ge2 moved by 0.01299 -0.00750 0.00000
Mg1 0.00012 0.00000 -0.00016
Mg2 0.00006 0.00000 0.00257
Ga1 -0.00006 0.00000 0.00077
Ga2 0.00054 0.00000 -0.00104
Ga3 0.00052 0.00002 0.00146
Ga4 -0.00030 -0.00002 -0.00005
Ge1 0.00001 0.00012 0.00049
Ge2 -0.14852 0.08299 0.00237
Ge3 0.00300 -0.00167 -0.00046
Ge4 -0.00009 0.00005 0.00049
Ge5 -0.00008 -0.00003 0.00004
Ge6 -0.00034 0.00002 0.00114
Ge7 -0.00004 -0.00001 0.00028
Ge8 0.00014 0.00000 -0.00098
Ge9 0.00072 -0.00033 -0.00041
Ge10 0.00029 -0.00006 -0.00001
Ge11 0.00028 -0.00001 -0.00047
Ge12 -0.00025 0.00000 -0.00001
Ge13 0.00005 -0.00006 -0.00057
Ge14 0.00936 -0.00532 -0.00083
Ge15 -0.00025 0.00000 0.00033
Ge16 0.14054 -0.07832 -0.00165
Ge17 -0.00174 0.00108 -0.00004
Ge18 -0.00091 0.00052 -0.00038
Ge19 -0.00038 0.00026 0.00034
Ge20 -0.00115 0.00071 0.00010
Ge21 -0.00020 0.00000 0.00064
Ge22 -0.00010 -0.00002 0.00062
Ge23 -0.00024 0.00001 -0.00112
Ge24 0.00000 -0.00001 0.00022
Ge25 -0.00076 -0.00002 -0.00203
Ge26 0.00019 -0.00001 0.00026
Ge27 -0.00008 0.00002 -0.00157
Ge28 0.00029 -0.00002 0.00122
Ge29 -0.00026 0.00000 -0.00027
Ge30 -0.00029 0.00002 -0.00170
Ge31 -0.00011 -0.00002 -0.00017
Ge32 0.00014 0.00002 -0.00014
Ge33 0.00009 0.00001 -0.00023
Ge34 -0.00017 0.00000 -0.00042
Ge35 0.00004 0.00004 0.00083
Ge36 -0.00005 0.00002 -0.00018
Ge37 -0.00020 0.00001 0.00018
Ge38 0.00006 -0.00002 -0.00061
Ge39 0.00010 -0.00001 0.00035
Ge40 0.00000 0.00000 0.00076

Ge2 moved by -0.01299 0.00750 0.00000
Mg1 0.00011 0.00000 -0.00016
Mg2 0.00006 0.00000 0.00257
Ga1 -0.00008 0.00002 0.00077
Ga2 0.00055 0.00000 -0.00104
Ga3 0.00054 0.00000 0.00146
Ga4 -0.00029 -0.00002 -0.00005
Ge1 0.00046 -0.00014 0.00049
Ge2 0.14642 -0.08730 0.00238
Ge3 -0.00283 0.00170 -0.00046
Ge4 0.00011 -0.00007 0.00049
Ge5 -0.00012 -0.00001 0.00004
Ge6 -0.00032 0.00000 0.00114
Ge7 -0.00007 0.00001 0.00028
Ge8 0.00015 -0.00001 -0.00098
Ge9 -0.00046 0.00035 -0.00041
Ge10 0.00005 0.00008 -0.00001
Ge11 0.00028 -0.00001 -0.00047
Ge12 -0.00026 0.00001 -0.00001
Ge13 -0.00017 0.00007 -0.00057
Ge14 -0.00929 0.00545 -0.00082
Ge15 -0.00025 0.00001 0.00033
Ge16 -0.13811 0.08257 -0.00166
Ge17 0.00200 -0.00107 -0.00004
Ge18 0.00093 -0.00054 -0.00038
Ge19 0.00057 -0.00029 0.00034
Ge20 0.00143 -0.00078 0.00010
Ge21 -0.00020 0.00000 0.00064
Ge22 -0.00010 -0.00002 0.00062
Ge23 -0.00023 0.00001 -0.00112
Ge24 0.00000 0.00000 0.00022
Ge25 -0.00077 -0.00001 -0.00203
Ge26 0.00018 0.00000 0.00026
Ge27 -0.00007 0.00002 -0.00158
Ge28 0.00029 -0.00002 0.00122
Ge29 -0.00026 0.00000 -0.00027
Ge30 -0.00029 0.00002 -0.00170
Ge31 -0.00015 0.00001 -0.00017
Ge32 0.00017 0.00000 -0.00014
Ge33 0.00010 0.00001 -0.00023
Ge34 -0.00017 0.00000 -0.00042
Ge35 0.00019 -0.00004 0.00083
Ge36 -0.00004 0.00001 -0.00019
Ge37 -0.00020 0.00001 0.00018
Ge38 0.00006 -0.00002 -0.00061
Ge39 0.00010 -0.00001 0.00035
Ge40 0.00000 0.00000 0.00076

Ge2 moved by 0.00024 0.00042 0.01499
Mg1 0.00011 0.00000 -0.00014
Mg2 0.00006 0.00000 0.00246
Ga1 -0.00007 0.00001 0.00077
Ga2 0.00054 0.00000 -0.00105
Ga3 0.00053 0.00001 0.00131
Ga4 -0.00030 -0.00002 -0.00019
Ge1 0.00023 -0.00001 0.00082
Ge2 -0.00248 -0.00464 -0.20535
Ge3 0.00014 0.00010 -0.00126
Ge4 0.00001 -0.00001 0.00054
Ge5 -0.00010 -0.00002 0.00004
Ge6 -0.00033 0.00001 0.00112
Ge7 -0.00006 0.00000 0.00024
Ge8 0.00014 0.00000 -0.00092
Ge9 0.00014 0.00003 -0.00065
Ge10 0.00017 0.00001 -0.00011
Ge11 0.00028 -0.00001 -0.00049
Ge12 -0.00026 0.00001 0.00001
Ge13 -0.00006 0.00001 -0.00088
Ge14 0.00016 0.00028 0.10174
Ge15 -0.00025 0.00000 0.00034
Ge16 0.00252 0.00438 0.07969
Ge17 0.00010 -0.00005 0.01021
Ge18 -0.00001 -0.00005 0.00432
Ge19 0.00009 -0.00003 0.00060
Ge20 0.00014 -0.00004 0.00985
Ge21 -0.00020 0.00000 0.00066
Ge22 -0.00010 -0.00002 0.00063
Ge23 -0.00023 0.00001 -0.00110
Ge24 0.00000 -0.00001 0.00021
Ge25 -0.00076 -0.00001 -0.00180
Ge26 0.00019 0.00000 0.00026
Ge27 -0.00008 0.00002 -0.00140
Ge28 0.00029 -0.00002 0.00114
Ge29 -0.00026 0.00000 -0.00024
Ge30 -0.00029 0.00002 -0.00166
Ge31 -0.00013 -0.00001 -0.00029
Ge32 0.00016 0.00001 -0.00008
Ge33 0.00010 0.00001 -0.00024
Ge34 -0.00017 0.00000 -0.00042
Ge35 0.00012 0.00000 0.00084
Ge36 -0.00004 0.00001 -0.00019
Ge37 -0.00020 0.00001 0.00018
Ge38 0.00006 -0.00002 -0.00062
Ge39 0.00010 -0.00001 0.00035
Ge40 0.00000 0.00000 0.00076

Ge2 moved by -0.00024 -0.00042 -0.01499
Mg1 0.00011 0.00000 -0.00021
Mg2 0.00006 0.00000 0.00275
Ga1 -0.00007 0.00001 0.00065
Ga2 0.00054 0.00000 -0.00095
Ga3 0.00053 0.00001 0.00166
Ga4 -0.00030 -0.00002 0.00016
Ge1 0.00024 0.00001 0.00008
Ge2 0.00296 0.00480 0.19857
Ge3 0.00003 -0.00008 0.00037
Ge4 0.00001 -0.00001 0.00045
Ge5 -0.00010 -0.00002 0.00009
Ge6 -0.00033 0.00001 0.00115
Ge7 -0.00006 0.00000 0.00034
Ge8 0.00014 0.00000 -0.00101
Ge9 0.00012 -0.00001 -0.00019
Ge10 0.00017 0.00000 0.00008
Ge11 0.00028 -0.00001 -0.00046
Ge12 -0.00026 0.00001 -0.00004
Ge13 -0.00006 0.00000 -0.00019
Ge14 -0.00018 -0.00031 -0.09641
Ge15 -0.00025 0.00000 0.00032
Ge16 -0.00263 -0.00453 -0.07813
Ge17 0.00017 0.00007 -0.01086
Ge18 0.00003 0.00001 -0.00495
Ge19 0.00011 0.00000 0.00006
Ge20 0.00018 0.00004 -0.00946
Ge21 -0.00020 0.00000 0.00062
Ge22 -0.00010 -0.00002 0.00061
Ge23 -0.00023 0.00001 -0.00112
Ge24 0.00000 -0.00001 0.00024
Ge25 -0.00076 -0.00001 -0.00235
Ge26 0.00019 0.00000 0.00026
Ge27 -0.00008 0.00002 -0.00182
Ge28 0.00029 -0.00002 0.00133
Ge29 -0.00026 0.00000 -0.00030
Ge30 -0.00029 0.00002 -0.00176
Ge31 -0.00013 -0.00001 -0.00004
Ge32 0.00016 0.00001 -0.00021
Ge33 0.00010 0.00001 -0.00021
Ge34 -0.00017 0.00000 -0.00042
Ge35 0.00012 0.00001 0.00082
Ge36 -0.00005 0.00001 -0.00019
Ge37 -0.00020 0.00001 0.00017
Ge38 0.00006 -0.00002 -0.00059
Ge39 0.00010 -0.00001 0.00036
Ge40 0.00000 0.00000 0.00077

Ge3 moved by 0.01299 -0.00750 0.00000
Mg1 0.00011 0.00000 -0.00016
Mg2 0.00006 0.00000 0.00258
Ga1 -0.00014 0.00005 0.00077
Ga2 0.00052 0.00001 -0.00104
Ga3 0.00053 0.00001 0.00147
Ga4 -0.00030 -0.00002 -0.00004
Ge1 0.00029 -0.00004 0.00048
Ge2 0.00309 -0.00171 0.00052
Ge3 -0.14752 0.08808 -0.00230
Ge4 -0.00081 0.00046 0.00047
Ge5 -0.00011 -0.00001 0.00004
Ge6 -0.00030 -0.00001 0.00114
Ge7 -0.00008 0.00001 0.00028
Ge8 0.00006 0.00004 -0.00097
Ge9 -0.00117 0.00077 -0.00046
Ge10 -0.00024 0.00024 -0.00002
Ge11 0.00030 -0.00002 -0.00047
Ge12 -0.00028 0.00002 -0.00001
Ge13 -0.00006 0.00001 -0.00056
Ge14 -0.00135 0.00083 -0.00048
Ge15 -0.00026 0.00001 0.00033
Ge16 -0.00042 0.00026 -0.00005
Ge17 0.00073 -0.00033 -0.00011
Ge18 -0.00007 0.00002 -0.00039
Ge19 0.13903 -0.08304 0.00192
Ge20 0.00982 -0.00566 0.00042
Ge21 -0.00020 0.00000 0.00064
Ge22 -0.00010 -0.00002 0.00063
Ge23 -0.00023 0.00001 -0.00112
Ge24 0.00000 0.00000 0.00022
Ge25 -0.00076 -0.00001 -0.00204
Ge26 0.00019 -0.00001 0.00026
Ge27 -0.00008 0.00002 -0.00159
Ge28 0.00029 -0.00001 0.00122
Ge29 -0.00026 0.00000 -0.00027
Ge30 -0.00029 0.00002 -0.00170
Ge31 -0.00013 -0.00001 -0.00017
Ge32 0.00016 0.00001 -0.00014
Ge33 0.00011 0.00000 -0.00023
Ge34 -0.00017 0.00000 -0.00042
Ge35 0.00013 0.00000 0.00083
Ge36 -0.00004 0.00001 -0.00019
Ge37 -0.00020 0.00002 0.00018
Ge38 0.00007 -0.00002 -0.00061
Ge39 0.00010 -0.00001 0.00035
Ge40 0.00000 0.00000 0.00076

Ge3 moved by -0.01299 0.00750 0.00000
Mg1 0.00011 0.00000 -0.00016
Mg2 0.00006 0.00000 0.00258
Ga1 0.00000 -0.00003 0.00077
Ga2 0.00057 -0.00002 -0.00104
Ga3 0.00053 0.00001 0.00147
Ga4 -0.00029 -0.00002 -0.00004
Ge1 0.00018 0.00003 0.00048
Ge2 -0.00274 0.00165 0.00052
Ge3 0.15015 -0.08378 -0.00230
Ge4 0.00083 -0.00049 0.00047
Ge5 -0.00009 -0.00002 0.00004
Ge6 -0.00035 0.00003 0.00114
Ge7 -0.00003 -0.00002 0.00028
Ge8 0.00022 -0.00005 -0.00097
Ge9 0.00143 -0.00073 -0.00046
Ge10 0.00057 -0.00022 -0.00002
Ge11 0.00026 0.00000 -0.00047
Ge12 -0.00024 -0.00001 -0.00001
Ge13 -0.00005 0.00000 -0.00056
Ge14 0.00139 -0.00075 -0.00048
Ge15 -0.00024 0.00000 0.00033
Ge16 0.00042 -0.00022 -0.00005
Ge17 -0.00046 0.00035 -0.00011
Ge18 0.00008 -0.00006 -0.00039
Ge19 -0.14127 0.07879 0.00193
Ge20 -0.00957 0.00554 0.00042
Ge21 -0.00019 -0.00001 0.00064
Ge22 -0.00010 -0.00002 0.00063
Ge23 -0.00024 0.00001 -0.00112
Ge24 0.00000 -0.00001 0.00022
Ge25 -0.00077 -0.00001 -0.00204
Ge26 0.00018 0.00000 0.00026
Ge27 -0.00008 0.00002 -0.00159
Ge28 0.00029 -0.00002 0.00122
Ge29 -0.00026 0.00000 -0.00027
Ge30 -0.00029 0.00002 -0.00170
Ge31 -0.00013 -0.00001 -0.00017
Ge32 0.00016 0.00001 -0.00014
Ge33 0.00009 0.00001 -0.00023
Ge34 -0.00017 0.00001 -0.00042
Ge35 0.00011 0.00001 0.00083
Ge36 -0.00005 0.00002 -0.00019
Ge37 -0.00020 0.00001 0.00018
Ge38 0.00006 -0.00002 -0.00061
Ge39 0.00010 -0.00001 0.00035
Ge40 0.00000 0.00000 0.00076

Ge3 moved by 0.00024 0.00042 0.01499
Mg1 0.00011 0.00000 -0.00020
Mg2 0.00006 0.00000 0.00262
Ga1 -0.00007 0.00001 0.00081
Ga2 0.00054 0.00000 -0.00103
Ga3 0.00053 0.00001 0.00149
Ga4 -0.00030 -0.00002 -0.00001
Ge1 0.00024 0.00000 0.00043
Ge2 0.00023 0.00007 -0.00030
Ge3 -0.00272 -0.00485 -0.19595
Ge4 0.00000 -0.00004 0.00351
Ge5 -0.00010 -0.00002 -0.00004
Ge6 -0.00033 0.00001 0.00116
Ge7 -0.00006 0.00000 0.00038
Ge8 0.00014 -0.00001 -0.00135
Ge9 0.00010 -0.00003 0.00909
Ge10 0.00016 0.00000 0.00031
Ge11 0.00028 -0.00001 -0.00045
Ge12 -0.00026 0.00001 -0.00005
Ge13 -0.00006 0.00000 -0.00052
Ge14 -0.00003 -0.00004 0.00871
Ge15 -0.00025 0.00000 0.00031
Ge16 -0.00001 0.00000 0.00019
Ge17 0.00015 0.00003 -0.00034
Ge18 0.00001 -0.00002 -0.00039
Ge19 0.00273 0.00456 0.08000
Ge20 0.00035 0.00033 0.09511
Ge21 -0.00020 0.00000 0.00062
Ge22 -0.00010 -0.00002 0.00061
Ge23 -0.00023 0.00001 -0.00111
Ge24 0.00000 -0.00001 0.00023
Ge25 -0.00076 -0.00001 -0.00210
Ge26 0.00019 0.00000 0.00028
Ge27 -0.00008 0.00002 -0.00163
Ge28 0.00029 -0.00002 0.00123
Ge29 -0.00026 0.00000 -0.00027
Ge30 -0.00029 0.00002 -0.00170
Ge31 -0.00013 -0.00001 -0.00014
Ge32 0.00016 0.00001 -0.00017
Ge33 0.00010 0.00001 -0.00021
Ge34 -0.00017 0.00001 -0.00041
Ge35 0.00012 0.00000 0.00078
Ge36 -0.00004 0.00001 -0.00018
Ge37 -0.00020 0.00001 0.00017
Ge38 0.00006 -0.00002 -0.00059
Ge39 0.00010 -0.00001 0.00034
Ge40 0.00000 0.00000 0.00076

Ge3 moved by -0.00024 -0.00042 -0.01499
Mg1 0.00011 0.00000 -0.00011
Mg2 0.00006 0.00000 0.00256
Ga1 -0.00007 0.00001 0.00073
Ga2 0.00054 0.00000 -0.00105
Ga3 0.00053 0.00001 0.00145
Ga4 -0.00030 -0.00002 -0.00005
Ge1 0.00024 0.00000 0.00054
Ge2 0.00012 -0.00012 0.00132
Ge3 0.00276 0.00467 0.20252
Ge4 0.00003 0.00002 -0.00245
Ge5 -0.00010 -0.00002 0.00012
Ge6 -0.00033 0.00001 0.00111
Ge7 -0.00006 0.00000 0.00017
Ge8 0.00015 0.00000 -0.00059
Ge9 0.00015 0.00005 -0.00967
Ge10 0.00018 0.00002 -0.00033
Ge11 0.00028 -0.00001 -0.00050
Ge12 -0.00026 0.00001 0.00003
Ge13 -0.00006 0.00000 -0.00061
Ge14 0.00002 0.00004 -0.00992
Ge15 -0.00025 0.00000 0.00034
Ge16 0.00001 0.00003 -0.00027
Ge17 0.00012 -0.00001 0.00013
Ge18 0.00001 -0.00002 -0.00040
Ge19 -0.00243 -0.00440 -0.08069
Ge20 -0.00001 -0.00029 -0.10111
Ge21 -0.00020 0.00000 0.00066
Ge22 -0.00010 -0.00002 0.00064
Ge23 -0.00023 0.00001 -0.00112
Ge24 0.00000 -0.00001 0.00023
Ge25 -0.00076 -0.00001 -0.00201
Ge26 0.00019 0.00000 0.00024
Ge27 -0.00008 0.00002 -0.00156
Ge28 0.00029 -0.00002 0.00123
Ge29 -0.00026 0.00000 -0.00027
Ge30 -0.00029 0.00002 -0.00171
Ge31 -0.00013 -0.00001 -0.00020
Ge32 0.00016 0.00001 -0.00011
Ge33 0.00010 0.00001 -0.00024
Ge34 -0.00017 0.00000 -0.00043
Ge35 0.00012 0.00000 0.00087
Ge36 -0.00004 0.00001 -0.00019
Ge37 -0.00020 0.00001 0.00019
Ge38 0.00006 -0.00002 -0.00062
Ge39 0.00010 -0.00001 0.00036
Ge40 0.00000 0.00000 0.00077

Ge4 moved by 0.01299 -0.00750 0.00000
Mg1 0.00011 0.00000 -0.00015
Mg2 0.00006 0.00000 0.00258
Ga1 0.00148 -0.00089 0.00079
Ga2 0.00048 0.00003 -0.00104
Ga3 0.00053 0.00001 0.00147
Ga4 -0.00030 -0.00002 -0.00004
Ge1 0.00024 0.00000 0.00048
Ge2 0.00007 0.00004 0.00053
Ge3 -0.00074 0.00049 -0.00045
Ge4 -0.14946 0.08342 0.00235
Ge5 0.00041 -0.00031 0.00004
Ge6 -0.00037 0.00004 0.00114
Ge7 0.00041 -0.00027 0.00028
Ge8 -0.00004 0.00006 -0.00094
Ge9 0.14111 -0.07856 -0.00203
Ge10 0.00906 -0.00505 -0.00039
Ge11 0.00024 0.00001 -0.00047
Ge12 -0.00020 -0.00003 -0.00001
Ge13 -0.00006 0.00000 -0.00056
Ge14 0.00001 0.00000 -0.00045
Ge15 -0.00022 -0.00001 0.00033
Ge16 -0.00001 0.00003 -0.00004
Ge17 0.00009 0.00004 -0.00011
Ge18 0.00002 -0.00002 -0.00039
Ge19 -0.00117 0.00071 0.00038
Ge20 -0.00031 0.00027 0.00006
Ge21 -0.00018 -0.00001 0.00064
Ge22 -0.00010 -0.00002 0.00063
Ge23 -0.00023 0.00001 -0.00112
Ge24 0.00000 0.00000 0.00023
Ge25 -0.00076 -0.00001 -0.00204
Ge26 0.00018 0.00000 0.00026
Ge27 -0.00008 0.00002 -0.00159
Ge28 0.00029 -0.00002 0.00123
Ge29 -0.00026 0.00000 -0.00027
Ge30 -0.00029 0.00002 -0.00170
Ge31 -0.00013 -0.00001 -0.00017
Ge32 0.00016 0.00001 -0.00014
Ge33 0.00007 0.00002 -0.00023
Ge34 -0.00017 0.00001 -0.00042
Ge35 0.00012 0.00000 0.00083
Ge36 -0.00005 0.00002 -0.00019
Ge37 -0.00019 0.00001 0.00018
Ge38 0.00005 -0.00002 -0.00061
Ge39 0.00010 -0.00001 0.00035
Ge40 0.00000 0.00000 0.00076

Ge4 moved by -0.01299 0.00750 0.00000
Mg1 0.00011 0.00000 -0.00015
Mg2 0.00006 0.00000 0.00258
Ga1 -0.00162 0.00090 0.00079
Ga2 0.00060 -0.00004 -0.00104
Ga3 0.00053 0.00001 0.00147
Ga4 -0.00030 -0.00002 -0.00004
Ge1 0.00024 0.00000 0.00048
Ge2 0.00028 -0.00009 0.00053
Ge3 0.00091 -0.00046 -0.00045
Ge4 0.14701 -0.08772 0.00235
Ge5 -0.00061 0.00028 0.00004
Ge6 -0.00028 -0.00002 0.00114
Ge7 -0.00053 0.00027 0.00028
Ge8 0.00029 -0.00013 -0.00093
Ge9 -0.13841 0.08281 -0.00202
Ge10 -0.00866 0.00519 -0.00040
Ge11 0.00032 -0.00003 -0.00047
Ge12 -0.00032 0.00004 -0.00001
Ge13 -0.00006 0.00000 -0.00056
Ge14 -0.00001 0.00001 -0.00045
Ge15 -0.00028 0.00002 0.00033
Ge16 0.00001 0.00001 -0.00004
Ge17 0.00018 -0.00001 -0.00011
Ge18 0.00000 -0.00001 -0.00039
Ge19 0.00136 -0.00075 0.00038
Ge20 0.00063 -0.00027 0.00006
Ge21 -0.00021 0.00001 0.00064
Ge22 -0.00010 -0.00002 0.00063
Ge23 -0.00023 0.00001 -0.00112
Ge24 0.00000 -0.00001 0.00023
Ge25 -0.00076 -0.00001 -0.00204
Ge26 0.00019 0.00000 0.00026
Ge27 -0.00008 0.00002 -0.00159
Ge28 0.00029 -0.00002 0.00123
Ge29 -0.00026 0.00000 -0.00027
Ge30 -0.00029 0.00002 -0.00170
Ge31 -0.00013 -0.00001 -0.00017
Ge32 0.00016 0.00001 -0.00014
Ge33 0.00012 0.00000 -0.00023
Ge34 -0.00017 0.00000 -0.00042
Ge35 0.00012 0.00001 0.00083
Ge36 -0.00004 0.00001 -0.00019
Ge37 -0.00020 0.00002 0.00018
Ge38 0.00008 -0.00003 -0.00061
Ge39 0.00010 -0.00001 0.00035
Ge40 0.00000 0.00000 0.00076

Ge4 moved by 0.00024 0.00042 0.01499
Mg1 0.00011 0.00000 -0.00001
Mg2 0.00006 0.00000 0.00256
Ga1 -0.00004 0.00006 -0.00009
Ga2 0.00054 0.00000 -0.00107
Ga3 0.00053 0.00001 0.00144
Ga4 -0.00030 -0.00002 -0.00006
Ge1 0.00024 0.00000 0.00050
Ge2 0.00018 -0.00003 0.00057
Ge3 0.00007 -0.00002 0.00247
Ge4 -0.00266 -0.00464 -0.20122
Ge5 -0.00009 0.00000 0.00039
Ge6 -0.00033 0.00001 0.00106
Ge7 -0.00005 0.00001 -0.00025
Ge8 0.00014 0.00000 0.00889
Ge9 0.00265 0.00439 0.07989
Ge10 0.00033 0.00027 0.10021
Ge11 0.00028 -0.00001 -0.00052
Ge12 -0.00026 0.00001 0.00009
Ge13 -0.00006 0.00000 -0.00058
Ge14 0.00000 0.00000 -0.00077
Ge15 -0.00025 0.00001 0.00035
Ge16 0.00000 0.00002 -0.00011
Ge17 0.00013 0.00001 -0.00005
Ge18 0.00001 -0.00002 -0.00042
Ge19 0.00007 -0.00005 0.00974
Ge20 0.00015 -0.00002 0.00028
Ge21 -0.00020 0.00000 0.00067
Ge22 -0.00010 -0.00002 0.00065
Ge23 -0.00023 0.00001 -0.00112
Ge24 0.00000 -0.00001 0.00023
Ge25 -0.00076 -0.00001 -0.00201
Ge26 0.00019 0.00000 0.00025
Ge27 -0.00008 0.00002 -0.00156
Ge28 0.00029 -0.00002 0.00122
Ge29 -0.00026 0.00000 -0.00027
Ge30 -0.00029 0.00002 -0.00170
Ge31 -0.00013 -0.00001 -0.00019
Ge32 0.00016 0.00001 -0.00012
Ge33 0.00010 0.00001 -0.00025
Ge34 -0.00017 0.00000 -0.00043
Ge35 0.00012 0.00000 0.00085
Ge36 -0.00004 0.00001 -0.00020
Ge37 -0.00020 0.00001 0.00019
Ge38 0.00006 -0.00002 -0.00063
Ge39 0.00010 -0.00001 0.00036
Ge40 0.00000 0.00000 0.00077

Ge4 moved by -0.00024 -0.00042 -0.01499
Mg1 0.00011 0.00000 -0.00028
Mg2 0.00006 0.00000 0.00260
Ga1 -0.00010 -0.00004 0.00166
Ga2 0.00054 0.00000 -0.00099
Ga3 0.00053 0.00001 0.00147
Ga4 -0.00030 -0.00002 -0.00003
Ge1 0.00024 0.00000 0.00046
Ge2 0.00018 -0.00002 0.00049
Ge3 0.00010 0.00004 -0.00349
Ge4 0.00280 0.00483 0.19484
Ge5 -0.00011 -0.00003 -0.00030
Ge6 -0.00033 0.00001 0.00121
Ge7 -0.00007 -0.00002 0.00080
Ge8 0.00015 0.00001 -0.01047
Ge9 -0.00249 -0.00455 -0.07947
Ge10 -0.00001 -0.00029 -0.09421
Ge11 0.00028 -0.00001 -0.00043
Ge12 -0.00026 0.00000 -0.00010
Ge13 -0.00006 0.00000 -0.00054
Ge14 0.00000 0.00000 -0.00012
Ge15 -0.00025 0.00000 0.00030
Ge16 0.00000 0.00002 0.00006
Ge17 0.00014 0.00001 -0.00016
Ge18 0.00001 -0.00002 -0.00036
Ge19 0.00012 0.00003 -0.00935
Ge20 0.00017 0.00001 -0.00019
Ge21 -0.00020 0.00000 0.00061
Ge22 -0.00010 -0.00002 0.00060
Ge23 -0.00023 0.00001 -0.00110
Ge24 0.00000 -0.00001 0.00022
Ge25 -0.00076 -0.00001 -0.00206
Ge26 0.00019 0.00000 0.00027
Ge27 -0.00008 0.00002 -0.00160
Ge28 0.00029 -0.00002 0.00122
Ge29 -0.00026 0.00000 -0.00026
Ge30 -0.00029 0.00002 -0.00169
Ge31 -0.00013 -0.00001 -0.00015
Ge32 0.00016 0.00001 -0.00016
Ge33 0.00010 0.00001 -0.00020
Ge34 -0.00017 0.00001 -0.00040
Ge35 0.00012 0.00000 0.00080
Ge36 -0.00004 0.00001 -0.00017
Ge37 -0.00020 0.00001 0.00017
Ge38 0.00006 -0.00002 -0.00058
Ge39 0.00010 -0.00001 0.00034
Ge40 0.00000 0.00000 0.00076

Ge5 moved by 0.01299 -0.00750 0.00000
Mg1 0.03039 -0.01833 0.00050
Mg2 0.00006 0.00000 0.00258
Ga1 0.09298 -0.05126 -0.00057
Ga2 -0.00327 0.00215 -0.00104
Ga3 0.00053 0.00001 0.00147
Ga4 -0.00030 -0.00002 -0.00004
Ge1 0.00024 0.00000 0.00048
Ge2 0.00019 -0.00003 0.00053
Ge3 0.00007 0.00002 -0.00047
Ge4 0.00052 -0.00031 0.00050
Ge5 -0.12980 0.07322 0.00095
Ge6 0.00166 -0.00110 0.00112
Ge7 0.00592 -0.00335 0.00008
Ge8 0.00314 -0.00175 -0.00099
Ge9 -0.00003 0.00010 -0.00042
Ge10 -0.00094 0.00065 -0.00005
Ge11 0.00076 -0.00028 -0.00048
Ge12 -0.00080 0.00030 0.00002
Ge13 -0.00006 0.00000 -0.00056
Ge14 -0.00001 0.00001 -0.00045
Ge15 -0.00041 0.00010 0.00034
Ge16 -0.00001 0.00003 -0.00004
Ge17 0.00014 0.00001 -0.00011
Ge18 0.00001 -0.00002 -0.00039
Ge19 0.00016 -0.00005 0.00033
Ge20 0.00018 -0.00001 0.00006
Ge21 -0.00023 0.00002 0.00064
Ge22 -0.00011 -0.00001 0.00062
Ge23 -0.00023 0.00001 -0.00112
Ge24 0.00000 0.00000 0.00022
Ge25 -0.00076 -0.00001 -0.00204
Ge26 0.00019 -0.00001 0.00026
Ge27 -0.00008 0.00002 -0.00159
Ge28 0.00029 -0.00001 0.00122
Ge29 -0.00026 0.00000 -0.00027
Ge30 -0.00028 0.00002 -0.00170
Ge31 -0.00013 -0.00001 -0.00017
Ge32 0.00016 0.00001 -0.00014
Ge33 0.00023 -0.00007 -0.00023
Ge34 -0.00017 0.00000 -0.00042
Ge35 0.00012 0.00000 0.00083
Ge36 -0.00002 0.00000 -0.00018
Ge37 -0.00021 0.00002 0.00018
Ge38 0.00010 -0.00004 -0.00061
Ge39 0.00010 -0.00001 0.00035
Ge40 0.00000 0.00000 0.00076

Ge5 moved by -0.01299 0.00750 0.00000
Mg1 -0.03090 0.01705 0.00050
Mg2 0.00006 0.00000 0.00258
Ga1 -0.09100 0.05495 -0.00057
Ga2 0.00431 -0.00222 -0.00104
Ga3 0.00053 0.00001 0.00147
Ga4 -0.00029 -0.00002 -0.00004
Ge1 0.00024 0.00000 0.00048
Ge2 0.00016 -0.00002 0.00053
Ge3 0.00009 0.00000 -0.00047
Ge4 -0.00050 0.00028 0.00050
Ge5 0.12818 -0.07572 0.00094
Ge6 -0.00228 0.00118 0.00112
Ge7 -0.00594 0.00350 0.00008
Ge8 -0.00287 0.00172 -0.00098
Ge9 0.00028 -0.00008 -0.00042
Ge10 0.00128 -0.00063 -0.00004
Ge11 -0.00019 0.00027 -0.00048
Ge12 0.00027 -0.00031 0.00002
Ge13 -0.00006 0.00000 -0.00056
Ge14 0.00001 0.00000 -0.00045
Ge15 -0.00009 -0.00009 0.00034
Ge16 0.00001 0.00001 -0.00004
Ge17 0.00013 0.00002 -0.00011
Ge18 0.00001 -0.00002 -0.00039
Ge19 0.00004 0.00002 0.00033
Ge20 0.00014 0.00001 0.00006
Ge21 -0.00017 -0.00002 0.00064
Ge22 -0.00009 -0.00002 0.00062
Ge23 -0.00023 0.00001 -0.00112
Ge24 0.00001 -0.00001 0.00022
Ge25 -0.00077 -0.00001 -0.00204
Ge26 0.00018 0.00000 0.00026
Ge27 -0.00008 0.00002 -0.00159
Ge28 0.00029 -0.00002 0.00122
Ge29 -0.00026 0.00001 -0.00027
Ge30 -0.00029 0.00002 -0.00170
Ge31 -0.00013 -0.00001 -0.00017
Ge32 0.00016 0.00001 -0.00014
Ge33 -0.00004 0.00009 -0.00023
Ge34 -0.00018 0.00001 -0.00042
Ge35 0.00012 0.00000 0.00083
Ge36 -0.00007 0.00003 -0.00018
Ge37 -0.00018 0.00001 0.00018
Ge38 0.00003 0.00000 -0.00060
Ge39 0.00010 -0.00001 0.00035
Ge40 0.00000 0.00000 0.00076

Ge5 moved by 0.00024 0.00042 0.01499
Mg1 0.00069 0.00102 0.01126
Mg2 0.00006 0.00000 0.00242
Ga1 0.00157 0.00286 0.03830
Ga2 0.00047 -0.00013 0.00678
Ga3 0.00053 0.00001 0.00130
Ga4 -0.00030 -0.00002 -0.00022
Ge1 0.00024 0.00000 0.00045
Ge2 0.00018 -0.00002 0.00051
Ge3 0.00008 0.00001 -0.00056
Ge4 0.00002 0.00001 0.00085
Ge5 -0.00244 -0.00409 -0.08446
Ge6 -0.00029 0.00007 -0.00083
Ge7 0.00006 0.00020 0.02019
Ge8 0.00020 0.00010 0.00636
Ge9 0.00012 0.00000 -0.00049
Ge10 0.00015 -0.00003 0.00122
Ge11 0.00029 0.00001 -0.00098
Ge12 -0.00027 -0.00001 0.00142
Ge13 -0.00006 0.00000 -0.00054
Ge14 0.00000 0.00000 -0.00048
Ge15 -0.00025 0.00000 0.00049
Ge16 0.00000 0.00002 0.00001
Ge17 0.00014 0.00001 -0.00016
Ge18 0.00001 -0.00002 -0.00032
Ge19 0.00010 -0.00001 0.00034
Ge20 0.00016 0.00000 0.00004
Ge21 -0.00020 0.00000 0.00074
Ge22 -0.00010 -0.00002 0.00073
Ge23 -0.00023 0.00001 -0.00114
Ge24 0.00000 0.00000 0.00023
Ge25 -0.00076 -0.00001 -0.00176
Ge26 0.00019 0.00000 0.00031
Ge27 -0.00008 0.00002 -0.00135
Ge28 0.00029 -0.00002 0.00114
Ge29 -0.00026 0.00000 -0.00027
Ge30 -0.00029 0.00002 -0.00166
Ge31 -0.00013 -0.00001 -0.00018
Ge32 0.00016 0.00001 -0.00012
Ge33 0.00010 0.00001 -0.00039
Ge34 -0.00017 0.00000 -0.00047
Ge35 0.00012 0.00000 0.00083
Ge36 -0.00004 0.00002 -0.00029
Ge37 -0.00020 0.00001 0.00028
Ge38 0.00006 -0.00002 -0.00071
Ge39 0.00010 -0.00001 0.00038
Ge40 0.00000 0.00000 0.00082

Ge5 moved by -0.00024 -0.00042 -0.01499
Mg1 -0.00043 -0.00094 -0.01125
Mg2 0.00006 0.00000 0.00274
Ga1 -0.00181 -0.00302 -0.03607
Ga2 0.00060 0.00011 -0.00831
Ga3 0.00053 0.00001 0.00162
Ga4 -0.00030 -0.00002 0.00014
Ge1 0.00024 0.00000 0.00051
Ge2 0.00018 -0.00002 0.00055
Ge3 0.00008 0.00001 -0.00038
Ge4 0.00000 -0.00003 0.00016
Ge5 0.00230 0.00416 0.08238
Ge6 -0.00036 -0.00005 0.00304
Ge7 -0.00016 -0.00019 -0.01871
Ge8 0.00009 -0.00010 -0.00854
Ge9 0.00013 0.00001 -0.00036
Ge10 0.00019 0.00004 -0.00145
Ge11 0.00027 -0.00003 0.00000
Ge12 -0.00025 0.00002 -0.00130
Ge13 -0.00006 0.00000 -0.00058
Ge14 0.00000 0.00000 -0.00040
Ge15 -0.00025 0.00001 0.00019
Ge16 0.00000 0.00002 -0.00006
Ge17 0.00014 0.00001 -0.00005
Ge18 0.00001 -0.00002 -0.00045
Ge19 0.00010 -0.00001 0.00031
Ge20 0.00016 0.00000 0.00007
Ge21 -0.00020 0.00000 0.00055
Ge22 -0.00010 -0.00002 0.00051
Ge23 -0.00023 0.00001 -0.00108
Ge24 0.00000 -0.00001 0.00021
Ge25 -0.00076 -0.00001 -0.00231
Ge26 0.00019 0.00000 0.00022
Ge27 -0.00008 0.00002 -0.00180
Ge28 0.00029 -0.00002 0.00129
Ge29 -0.00026 0.00000 -0.00026
Ge30 -0.00029 0.00002 -0.00173
Ge31 -0.00013 -0.00001 -0.00016
Ge32 0.00016 0.00001 -0.00016
Ge33 0.00010 0.00001 -0.00007
Ge34 -0.00017 0.00000 -0.00036
Ge35 0.00012 0.00000 0.00082
Ge36 -0.00005 0.00001 -0.00008
Ge37 -0.00020 0.00001 0.00008
Ge38 0.00006 -0.00002 -0.00049
Ge39 0.00010 -0.00001 0.00032
Ge40 0.00000 0.00000 0.00071

Ge6 moved by 0.01299 -0.00750 0.00000
Mg1 -0.00015 0.00015 -0.00021
Mg2 0.00006 0.00000 0.00259
Ga1 -0.00019 0.00006 0.00076
Ga2 0.00346 -0.00164 -0.00063
Ga3 0.00053 0.00001 0.00147
Ga4 -0.00030 -0.00002 -0.00003
Ge1 0.00024 0.00000 0.00048
Ge2 0.00017 -0.00002 0.00053
Ge3 0.00011 -0.00001 -0.00047
Ge4 -0.00004 0.00002 0.00049
Ge5 0.00187 -0.00116 0.00006
Ge6 -0.14433 0.08034 -0.00084
Ge7 0.00301 -0.00176 0.00030
Ge8 0.00044 -0.00017 -0.00098
Ge9 0.00019 -0.00003 -0.00041
Ge10 0.00019 -0.00001 -0.00002
Ge11 0.00008 0.00009 -0.00052
Ge12 0.13760 -0.07680 0.00164
Ge13 -0.00006 0.00000 -0.00056
Ge14 0.00001 0.00000 -0.00045
Ge15 -0.00138 0.00066 0.00032
Ge16 0.00001 0.00001 -0.00004
Ge17 0.00013 0.00001 -0.00011
Ge18 0.00001 -0.00002 -0.00039
Ge19 0.00006 0.00001 0.00033
Ge20 0.00014 0.00001 0.00006
Ge21 -0.00025 0.00003 0.00064
Ge22 -0.00010 -0.00002 0.00062
Ge23 -0.00023 0.00001 -0.00112
Ge24 0.00000 -0.00001 0.00022
Ge25 -0.00076 -0.00001 -0.00205
Ge26 0.00019 0.00000 0.00026
Ge27 -0.00008 0.00002 -0.00159
Ge28 0.00029 -0.00002 0.00123
Ge29 -0.00026 0.00000 -0.00027
Ge30 -0.00029 0.00002 -0.00170
Ge31 -0.00013 -0.00001 -0.00017
Ge32 0.00016 0.00001 -0.00014
Ge33 -0.00016 0.00016 -0.00023
Ge34 -0.00017 0.00000 -0.00041
Ge35 0.00012 0.00000 0.00083
Ge36 -0.00007 0.00003 -0.00018
Ge37 -0.00022 0.00003 0.00018
Ge38 0.00000 0.00001 -0.00060
Ge39 0.00010 -0.00001 0.00035
Ge40 0.00000 0.00000 0.00076

Ge6 moved by -0.01299 0.00750 0.00000
Mg1 0.00037 -0.00015 -0.00020
Mg2 0.00006 0.00000 0.00259
Ga1 0.00003 -0.00007 0.00076
Ga2 -0.00234 0.00169 -0.00073
Ga3 0.00053 0.00001 0.00147
Ga4 -0.00030 -0.00002 -0.00003
Ge1 0.00024 0.00000 0.00048
Ge2 0.00019 -0.00003 0.00053
Ge3 0.00005 0.00003 -0.00047
Ge4 0.00006 -0.00004 0.00049
Ge5 -0.00207 0.00112 0.00007
Ge6 0.14123 -0.08456 -0.00078
Ge7 -0.00311 0.00177 0.00030
Ge8 -0.00015 0.00017 -0.00098
Ge9 0.00006 0.00005 -0.00041
Ge10 0.00014 0.00002 -0.00002
Ge11 0.00047 -0.00013 -0.00052
Ge12 -0.13569 0.08101 0.00166
Ge13 -0.00006 0.00000 -0.00056
Ge14 -0.00001 0.00001 -0.00045
Ge15 0.00089 -0.00065 0.00032
Ge16 -0.00001 0.00002 -0.00004
Ge17 0.00014 0.00001 -0.00011
Ge18 0.00001 -0.00002 -0.00039
Ge19 0.00014 -0.00003 0.00033
Ge20 0.00018 -0.00001 0.00006
Ge21 -0.00015 -0.00003 0.00064
Ge22 -0.00011 -0.00002 0.00062
Ge23 -0.00024 0.00002 -0.00112
Ge24 0.00000 -0.00001 0.00022
Ge25 -0.00076 -0.00001 -0.00205
Ge26 0.00019 0.00000 0.00026
Ge27 -0.00008 0.00002 -0.00159
Ge28 0.00029 -0.00002 0.00123
Ge29 -0.00026 0.00000 -0.00027
Ge30 -0.00029 0.00002 -0.00170
Ge31 -0.00013 -0.00001 -0.00017
Ge32 0.00016 0.00001 -0.00014
Ge33 0.00035 -0.00013 -0.00023
Ge34 -0.00018 0.00001 -0.00041
Ge35 0.00012 0.00000 0.00083
Ge36 -0.00002 0.00000 -0.00018
Ge37 -0.00018 0.00000 0.00018
Ge38 0.00012 -0.00006 -0.00060
Ge39 0.00010 -0.00001 0.00035
Ge40 0.00000 0.00000 0.00076

Ge6 moved by 0.00024 0.00042 0.01499
Mg1 0.00010 -0.00001 0.00011
Mg2 0.00006 0.00000 0.00261
Ga1 -0.00007 0.00001 0.00056
Ga2 0.00066 0.00011 0.08928
Ga3 0.00053 0.00001 0.00154
Ga4 -0.00030 -0.00002 0.00003
Ge1 0.00024 0.00000 0.00048
Ge2 0.00018 -0.00002 0.00052
Ge3 0.00008 0.00001 -0.00044
Ge4 0.00001 -0.00001 0.00042
Ge5 -0.00007 0.00004 -0.00186
Ge6 -0.00305 -0.00466 -0.18465
Ge7 -0.00001 0.00009 0.00765
Ge8 0.00015 0.00001 -0.00110
Ge9 0.00013 0.00001 -0.00041
Ge10 0.00017 0.00001 0.00007
Ge11 0.00028 -0.00002 0.00937
Ge12 0.00230 0.00447 0.07754
Ge13 -0.00006 0.00000 -0.00056
Ge14 0.00000 0.00000 -0.00041
Ge15 -0.00027 -0.00003 0.00302
Ge16 0.00000 0.00002 -0.00002
Ge17 0.00014 0.00001 -0.00010
Ge18 0.00001 -0.00002 -0.00039
Ge19 0.00010 -0.00001 0.00029
Ge20 0.00016 0.00000 0.00004
Ge21 -0.00020 0.00000 0.00029
Ge22 -0.00010 -0.00002 0.00073
Ge23 -0.00023 0.00001 -0.00116
Ge24 0.00000 -0.00001 0.00029
Ge25 -0.00076 -0.00001 -0.00211
Ge26 0.00019 0.00000 0.00026
Ge27 -0.00008 0.00002 -0.00163
Ge28 0.00029 -0.00002 0.00125
Ge29 -0.00026 0.00000 -0.00032
Ge30 -0.00029 0.00002 -0.00175
Ge31 -0.00013 -0.00001 -0.00016
Ge32 0.00016 0.00001 -0.00016
Ge33 0.00009 0.00000 0.00005
Ge34 -0.00017 0.00000 -0.00047
Ge35 0.00012 0.00000 0.00081
Ge36 -0.00005 0.00001 -0.00023
Ge37 -0.00020 0.00001 0.00018
Ge38 0.00006 -0.00002 -0.00067
Ge39 0.00010 -0.00001 0.00039
Ge40 0.00000 0.00000 0.00083

Ge6 moved by -0.00024 -0.00042 -0.01499
Mg1 0.00011 0.00001 -0.00055
Mg2 0.00006 0.00000 0.00257
Ga1 -0.00007 0.00001 0.00091
Ga2 0.00044 -0.00007 -0.09706
Ga3 0.00053 0.00001 0.00140
Ga4 -0.00030 -0.00002 -0.00010
Ge1 0.00024 0.00000 0.00049
Ge2 0.00018 -0.00002 0.00054
Ge3 0.00008 0.00001 -0.00049
Ge4 0.00001 -0.00001 0.00056
Ge5 -0.00014 -0.00008 0.00201
Ge6 0.00228 0.00447 0.19374
Ge7 -0.00011 -0.00010 -0.00725
Ge8 0.00014 -0.00001 -0.00085
Ge9 0.00013 0.00001 -0.00043
Ge10 0.00017 0.00001 -0.00012
Ge11 0.00028 0.00000 -0.01007
Ge12 -0.00271 -0.00428 -0.07873
Ge13 -0.00006 0.00000 -0.00056
Ge14 0.00000 0.00000 -0.00047
Ge15 -0.00023 0.00004 -0.00228
Ge16 0.00000 0.00002 -0.00004
Ge17 0.00014 0.00001 -0.00010
Ge18 0.00001 -0.00002 -0.00039
Ge19 0.00010 -0.00001 0.00036
Ge20 0.00016 0.00000 0.00007
Ge21 -0.00020 0.00000 0.00099
Ge22 -0.00010 -0.00002 0.00049
Ge23 -0.00023 0.00001 -0.00106
Ge24 0.00000 -0.00001 0.00015
Ge25 -0.00076 -0.00001 -0.00199
Ge26 0.00019 0.00000 0.00027
Ge27 -0.00008 0.00002 -0.00155
Ge28 0.00029 -0.00002 0.00119
Ge29 -0.00026 0.00000 -0.00021
Ge30 -0.00029 0.00002 -0.00164
Ge31 -0.00013 -0.00001 -0.00018
Ge32 0.00016 0.00001 -0.00013
Ge33 0.00010 0.00002 -0.00048
Ge34 -0.00017 0.00000 -0.00035
Ge35 0.00012 0.00000 0.00084
Ge36 -0.00004 0.00002 -0.00012
Ge37 -0.00020 0.00001 0.00016
Ge38 0.00007 -0.00002 -0.00052
Ge39 0.00010 -0.00001 0.00031
Ge40 0.00000 0.00000 0.00068

Ge7 moved by 0.01299 -0.00750 0.00000
Mg1 0.03020 -0.01823 -0.00081
Mg2 0.00006 0.00000 0.00258
Ga1 -0.00390 0.00217 0.00077
Ga2 0.09377 -0.05138 0.00030
Ga3 0.00053 0.00001 0.00147
Ga4 -0.00030 -0.00002 -0.00004
Ge1 0.00024 0.00000 0.00048
Ge2 0.00019 -0.00004 0.00053
Ge3 0.00006 0.00003 -0.00047
Ge4 0.00048 -0.00028 0.00050
Ge5 0.00587 -0.00336 0.00024
Ge6 0.00272 -0.00177 0.00114
Ge7 -0.12978 0.07324 -0.00062
Ge8 0.00213 -0.00111 -0.00096
Ge9 -0.00003 0.00010 -0.00042
Ge10 -0.00037 0.00030 -0.00004
Ge11 0.00083 -0.00034 -0.00048
Ge12 -0.00141 0.00067 0.00002
Ge13 -0.00006 0.00000 -0.00056
Ge14 -0.00001 0.00001 -0.00045
Ge15 -0.00044 0.00012 0.00033
Ge16 0.00000 0.00002 -0.00004
Ge17 0.00015 0.00000 -0.00011
Ge18 0.00000 -0.00002 -0.00039
Ge19 0.00023 -0.00009 0.00033
Ge20 0.00020 -0.00003 0.00006
Ge21 -0.00022 0.00001 0.00064
Ge22 -0.00011 -0.00001 0.00062
Ge23 -0.00023 0.00001 -0.00112
Ge24 0.00000 -0.00001 0.00022
Ge25 -0.00076 -0.00001 -0.00204
Ge26 0.00019 0.00000 0.00026
Ge27 -0.00008 0.00002 -0.00159
Ge28 0.00029 -0.00002 0.00122
Ge29 -0.00026 0.00000 -0.00027
Ge30 -0.00028 0.00002 -0.00170
Ge31 -0.00013 -0.00001 -0.00017
Ge32 0.00016 0.00001 -0.00014
Ge33 0.00018 -0.00004 -0.00023
Ge34 -0.00017 0.00000 -0.00042
Ge35 0.00012 0.00000 0.00083
Ge36 -0.00002 0.00000 -0.00018
Ge37 -0.00025 0.00004 0.00018
Ge38 0.00011 -0.00005 -0.00060
Ge39 0.00010 -0.00001 0.00035
Ge40 0.00000 0.00000 0.00076

Ge7 moved by -0.01299 0.00750 0.00000
Mg1 -0.03071 0.01696 -0.00081
Mg2 0.00006 0.00000 0.00258
Ga1 0.00372 -0.00223 0.00076
Ga2 -0.09056 0.05505 0.00029
Ga3 0.00053 0.00001 0.00147
Ga4 -0.00030 -0.00002 -0.00004
Ge1 0.00024 0.00000 0.00048
Ge2 0.00016 -0.00002 0.00053
Ge3 0.00011 0.00000 -0.00047
Ge4 -0.00046 0.00026 0.00050
Ge5 -0.00598 0.00348 0.00025
Ge6 -0.00340 0.00176 0.00115
Ge7 0.12823 -0.07572 -0.00063
Ge8 -0.00181 0.00116 -0.00096
Ge9 0.00028 -0.00008 -0.00042
Ge10 0.00069 -0.00031 -0.00004
Ge11 -0.00028 0.00030 -0.00048
Ge12 0.00089 -0.00066 0.00002
Ge13 -0.00006 0.00000 -0.00056
Ge14 0.00001 0.00000 -0.00045
Ge15 -0.00005 -0.00011 0.00033
Ge16 0.00000 0.00002 -0.00004
Ge17 0.00012 0.00002 -0.00011
Ge18 0.00001 -0.00002 -0.00039
Ge19 -0.00003 0.00006 0.00033
Ge20 0.00012 0.00002 0.00006
Ge21 -0.00017 -0.00002 0.00064
Ge22 -0.00010 -0.00002 0.00062
Ge23 -0.00024 0.00002 -0.00112
Ge24 0.00000 -0.00001 0.00022
Ge25 -0.00076 -0.00001 -0.00204
Ge26 0.00018 0.00000 0.00026
Ge27 -0.00008 0.00002 -0.00159
Ge28 0.00029 -0.00002 0.00122
Ge29 -0.00026 0.00001 -0.00027
Ge30 -0.00029 0.00002 -0.00170
Ge31 -0.00013 -0.00001 -0.00017
Ge32 0.00016 0.00001 -0.00014
Ge33 0.00002 0.00006 -0.00023
Ge34 -0.00018 0.00001 -0.00042
Ge35 0.00012 0.00000 0.00083
Ge36 -0.00007 0.00003 -0.00018
Ge37 -0.00015 -0.00001 0.00018
Ge38 0.00002 0.00000 -0.00060
Ge39 0.00010 -0.00001 0.00035
Ge40 0.00000 0.00000 0.00076

Ge7 moved by 0.00024 0.00042 0.01499
Mg1 0.00064 0.00093 0.01090
Mg2 0.00006 0.00000 0.00250
Ga1 -0.00013 -0.00010 0.00832
Ga2 0.00229 0.00303 0.03582
Ga3 0.00053 0.00001 0.00144
Ga4 -0.00030 -0.00002 -0.00009
Ge1 0.00024 0.00000 0.00046
Ge2 0.00018 -0.00002 0.00049
Ge3 0.00008 0.00001 -0.00037
Ge4 0.00002 0.00000 -0.00001
Ge5 0.00000 0.00016 0.01904
Ge6 -0.00027 0.00011 0.00869
Ge7 -0.00246 -0.00418 -0.08228
Ge8 0.00018 0.00006 -0.00297
Ge9 0.00013 0.00001 -0.00024
Ge10 0.00016 -0.00001 0.00131
Ge11 0.00029 0.00001 -0.00016
Ge12 -0.00028 -0.00003 0.00140
Ge13 -0.00006 0.00000 -0.00055
Ge14 0.00000 0.00000 -0.00039
Ge15 -0.00025 0.00000 0.00027
Ge16 0.00000 0.00002 0.00002
Ge17 0.00014 0.00001 -0.00013
Ge18 0.00001 -0.00002 -0.00035
Ge19 0.00010 -0.00001 0.00017
Ge20 0.00016 0.00000 -0.00001
Ge21 -0.00020 0.00000 0.00057
Ge22 -0.00010 -0.00002 0.00089
Ge23 -0.00023 0.00001 -0.00120
Ge24 0.00000 -0.00001 0.00031
Ge25 -0.00076 -0.00001 -0.00193
Ge26 0.00019 0.00000 0.00028
Ge27 -0.00008 0.00002 -0.00148
Ge28 0.00029 -0.00002 0.00122
Ge29 -0.00026 0.00000 -0.00033
Ge30 -0.00029 0.00002 -0.00176
Ge31 -0.00013 -0.00001 -0.00016
Ge32 0.00016 0.00001 -0.00014
Ge33 0.00010 0.00001 -0.00030
Ge34 -0.00017 0.00001 -0.00054
Ge35 0.00012 0.00000 0.00081
Ge36 -0.00004 0.00002 -0.00040
Ge37 -0.00020 0.00001 0.00035
Ge38 0.00006 -0.00002 -0.00082
Ge39 0.00010 -0.00001 0.00043
Ge40 0.00000 0.00000 0.00090

Ge7 moved by -0.00024 -0.00042 -0.01499
Mg1 -0.00047 -0.00101 -0.01154
Mg2 0.00006 0.00000 0.00267
Ga1 0.00000 0.00014 -0.00737
Ga2 -0.00111 -0.00286 -0.03858
Ga3 0.00053 0.00001 0.00149
Ga4 -0.00030 -0.00002 0.00001
Ge1 0.00024 0.00000 0.00051
Ge2 0.00018 -0.00003 0.00058
Ge3 0.00008 0.00001 -0.00058
Ge4 0.00000 -0.00003 0.00103
Ge5 -0.00022 -0.00021 -0.01986
Ge6 -0.00039 -0.00009 -0.00620
Ge7 0.00229 0.00408 0.08498
Ge8 0.00011 -0.00007 0.00110
Ge9 0.00013 0.00002 -0.00063
Ge10 0.00018 0.00003 -0.00150
Ge11 0.00027 -0.00003 -0.00082
Ge12 -0.00024 0.00004 -0.00122
Ge13 -0.00006 0.00000 -0.00058
Ge14 0.00000 0.00000 -0.00050
Ge15 -0.00024 0.00001 0.00040
Ge16 0.00000 0.00002 -0.00007
Ge17 0.00014 0.00001 -0.00007
Ge18 0.00001 -0.00002 -0.00044
Ge19 0.00010 -0.00002 0.00049
Ge20 0.00016 0.00000 0.00012
Ge21 -0.00020 0.00000 0.00072
Ge22 -0.00010 -0.00002 0.00032
Ge23 -0.00023 0.00001 -0.00102
Ge24 0.00000 0.00000 0.00013
Ge25 -0.00076 -0.00001 -0.00217
Ge26 0.00019 0.00000 0.00024
Ge27 -0.00008 0.00002 -0.00170
Ge28 0.00029 -0.00002 0.00122
Ge29 -0.00026 0.00000 -0.00020
Ge30 -0.00029 0.00002 -0.00164
Ge31 -0.00013 -0.00001 -0.00017
Ge32 0.00016 0.00001 -0.00014
Ge33 0.00010 0.00001 -0.00015
Ge34 -0.00017 0.00000 -0.00029
Ge35 0.00012 0.00000 0.00084
Ge36 -0.00005 0.00001 0.00006
Ge37 -0.00020 0.00002 -0.00001
Ge38 0.00006 -0.00002 -0.00036
Ge39 0.00010 -0.00001 0.00026
Ge40 0.00000 0.00000 0.00061

Ge8 moved by 0.01299 -0.00750 0.00000
Mg1 -0.00014 0.00014 -0.00011
Mg2 0.00006 0.00000 0.00258
Ga1 0.00284 -0.00164 0.00043
Ga2 0.00045 0.00004 -0.00104
Ga3 0.00053 0.00001 0.00147
Ga4 -0.00030 -0.00002 -0.00004
Ge1 0.00024 0.00000 0.00048
Ge2 0.00018 -0.00002 0.00053
Ge3 0.00000 0.00006 -0.00047
Ge4 -0.00015 0.00008 0.00054
Ge5 0.00291 -0.00174 0.00003
Ge6 -0.00003 -0.00016 0.00114
Ge7 0.00191 -0.00114 0.00026
Ge8 -0.14372 0.08022 0.00096
Ge9 -0.00105 0.00069 -0.00041
Ge10 0.13792 -0.07671 -0.00169
Ge11 0.00023 0.00002 -0.00047
Ge12 -0.00023 -0.00001 -0.00001
Ge13 -0.00006 0.00000 -0.00056
Ge14 -0.00002 0.00002 -0.00045
Ge15 -0.00018 -0.00003 0.00033
Ge16 -0.00001 0.00003 -0.00004
Ge17 0.00013 0.00002 -0.00011
Ge18 0.00001 -0.00002 -0.00039
Ge19 -0.00012 0.00012 0.00034
Ge20 0.00011 0.00003 0.00006
Ge21 -0.00017 -0.00002 0.00064
Ge22 -0.00010 -0.00002 0.00063
Ge23 -0.00024 0.00001 -0.00112
Ge24 0.00000 -0.00001 0.00023
Ge25 -0.00076 -0.00001 -0.00204
Ge26 0.00019 0.00000 0.00026
Ge27 -0.00008 0.00002 -0.00159
Ge28 0.00029 -0.00002 0.00122
Ge29 -0.00026 0.00000 -0.00027
Ge30 -0.00029 0.00002 -0.00170
Ge31 -0.00013 -0.00001 -0.00017
Ge32 0.00016 0.00001 -0.00014
Ge33 0.00006 0.00003 -0.00023
Ge34 -0.00017 0.00001 -0.00042
Ge35 0.00012 0.00000 0.00083
Ge36 -0.00005 0.00002 -0.00019
Ge37 -0.00018 0.00000 0.00018
Ge38 0.00004 -0.00001 -0.00061
Ge39 0.00010 -0.00001 0.00035
Ge40 0.00000 0.00000 0.00076

Ge8 moved by -0.01299 0.00750 0.00000
Mg1 0.00036 -0.00015 -0.00011
Mg2 0.00006 0.00000 0.00258
Ga1 -0.00295 0.00171 0.00038
Ga2 0.00062 -0.00006 -0.00104
Ga3 0.00053 0.00001 0.00147
Ga4 -0.00030 -0.00002 -0.00004
Ge1 0.00023 0.00000 0.00048
Ge2 0.00018 -0.00003 0.00053
Ge3 0.00016 -0.00003 -0.00047
Ge4 0.00017 -0.00011 0.00054
Ge5 -0.00310 0.00173 0.00003
Ge6 -0.00062 0.00018 0.00114
Ge7 -0.00203 0.00113 0.00026
Ge8 0.14156 -0.08447 0.00099
Ge9 0.00131 -0.00067 -0.00041
Ge10 -0.13515 0.08093 -0.00168
Ge11 0.00033 -0.00004 -0.00047
Ge12 -0.00029 0.00002 0.00000
Ge13 -0.00006 0.00000 -0.00056
Ge14 0.00002 -0.00001 -0.00045
Ge15 -0.00031 0.00004 0.00033
Ge16 0.00001 0.00001 -0.00004
Ge17 0.00014 0.00001 -0.00011
Ge18 0.00000 -0.00002 -0.00039
Ge19 0.00032 -0.00014 0.00034
Ge20 0.00021 -0.00003 0.00006
Ge21 -0.00022 0.00001 0.00064
Ge22 -0.00010 -0.00002 0.00063
Ge23 -0.00023 0.00001 -0.00112
Ge24 0.00000 -0.00001 0.00023
Ge25 -0.00076 -0.00001 -0.00204
Ge26 0.00019 0.00000 0.00026
Ge27 -0.00008 0.00002 -0.00159
Ge28 0.00029 -0.00002 0.00122
Ge29 -0.00026 0.00000 -0.00027
Ge30 -0.00029 0.00002 -0.00170
Ge31 -0.00013 -0.00001 -0.00017
Ge32 0.00016 0.00001 -0.00014
Ge33 0.00013 -0.00001 -0.00023
Ge34 -0.00017 0.00000 -0.00042
Ge35 0.00012 0.00001 0.00083
Ge36 -0.00004 0.00001 -0.00019
Ge37 -0.00022 0.00003 0.00018
Ge38 0.00009 -0.00004 -0.00061
Ge39 0.00010 -0.00001 0.00035
Ge40 0.00000 0.00000 0.00076

Ge8 moved by 0.00024 0.00042 0.01499
Mg1 0.00011 -0.00001 0.00027
Mg2 0.00006 0.00000 0.00252
Ga1 0.00000 0.00008 0.09679
Ga2 0.00054 0.00000 -0.00126
Ga3 0.00053 0.00001 0.00137
Ga4 -0.00030 -0.00002 -0.00014
Ge1 0.00024 0.00000 0.00048
Ge2 0.00018 -0.00002 0.00057
Ge3 0.00008 0.00001 -0.00086
Ge4 0.00001 -0.00002 0.01005
Ge5 -0.00005 0.00008 0.00758
Ge6 -0.00032 0.00002 0.00101
Ge7 -0.00002 0.00006 -0.00179
Ge8 -0.00244 -0.00445 -0.19314
Ge9 0.00011 -0.00003 0.00212
Ge10 0.00262 0.00428 0.07851
Ge11 0.00028 -0.00001 -0.00056
Ge12 -0.00026 0.00001 0.00012
Ge13 -0.00006 0.00000 -0.00057
Ge14 0.00000 0.00000 -0.00056
Ge15 -0.00025 0.00001 0.00034
Ge16 0.00000 0.00002 -0.00006
Ge17 0.00014 0.00001 -0.00009
Ge18 0.00001 -0.00002 -0.00038
Ge19 0.00009 -0.00002 0.00066
Ge20 0.00016 0.00000 0.00011
Ge21 -0.00020 0.00000 0.00068
Ge22 -0.00010 -0.00002 0.00057
Ge23 -0.00023 0.00001 -0.00109
Ge24 0.00000 -0.00001 0.00019
Ge25 -0.00076 -0.00001 -0.00192
Ge26 0.00019 0.00000 0.00028
Ge27 -0.00008 0.00002 -0.00148
Ge28 0.00029 -0.00002 0.00117
Ge29 -0.00026 0.00000 -0.00023
Ge30 -0.00029 0.00002 -0.00165
Ge31 -0.00013 -0.00001 -0.00019
Ge32 0.00016 0.00001 -0.00012
Ge33 0.00010 0.00001 -0.00024
Ge34 -0.00017 0.00000 -0.00040
Ge35 0.00012 0.00000 0.00084
Ge36 -0.00005 0.00001 -0.00015
Ge37 -0.00020 0.00001 0.00014
Ge38 0.00006 -0.00002 -0.00057
Ge39 0.00010 -0.00001 0.00033
Ge40 0.00000 0.00000 0.00073

Ge8 moved by -0.00024 -0.00042 -0.01499
Mg1 0.00012 0.00001 -0.00045
Mg2 0.00006 0.00000 0.00264
Ga1 -0.00016 -0.00010 -0.08953
Ga2 0.00054 0.00000 -0.00078
Ga3 0.00053 0.00001 0.00155
Ga4 -0.00030 -0.00002 0.00006
Ge1 0.00024 0.00000 0.00047
Ge2 0.00018 -0.00002 0.00048
Ge3 0.00008 0.00001 -0.00008
Ge4 0.00001 -0.00001 -0.00931
Ge5 -0.00015 -0.00011 -0.00733
Ge6 -0.00033 0.00000 0.00127
Ge7 -0.00009 -0.00006 0.00229
Ge8 0.00285 0.00467 0.18438
Ge9 0.00015 0.00005 -0.00304
Ge10 -0.00239 -0.00445 -0.07739
Ge11 0.00028 -0.00001 -0.00039
Ge12 -0.00026 0.00000 -0.00013
Ge13 -0.00006 0.00000 -0.00055
Ge14 0.00000 0.00000 -0.00032
Ge15 -0.00025 0.00000 0.00032
Ge16 0.00000 0.00002 0.00001
Ge17 0.00014 0.00001 -0.00012
Ge18 0.00001 -0.00002 -0.00040
Ge19 0.00010 0.00000 -0.00003
Ge20 0.00016 0.00000 -0.00001
Ge21 -0.00020 0.00000 0.00061
Ge22 -0.00010 -0.00002 0.00068
Ge23 -0.00023 0.00001 -0.00113
Ge24 0.00000 -0.00001 0.00026
Ge25 -0.00076 -0.00001 -0.00215
Ge26 0.00019 0.00000 0.00025
Ge27 -0.00008 0.00002 -0.00167
Ge28 0.00029 -0.00002 0.00126
Ge29 -0.00026 0.00000 -0.00030
Ge30 -0.00029 0.00002 -0.00174
Ge31 -0.00013 -0.00001 -0.00015
Ge32 0.00016 0.00001 -0.00016
Ge33 0.00010 0.00001 -0.00022
Ge34 -0.00017 0.00000 -0.00044
Ge35 0.00012 0.00000 0.00081
Ge36 -0.00004 0.00002 -0.00023
Ge37 -0.00020 0.00001 0.00022
Ge38 0.00006 -0.00002 -0.00064
Ge39 0.00010 -0.00001 0.00037
Ge40 0.00000 0.00000 0.00079

Ge9 moved by 0.01299 -0.00750 0.00000
Mg1 0.00007 0.00003 -0.00015
Mg2 0.00006 0.00000 0.00258
Ga1 -0.00024 0.00011 0.00077
Ga2 0.00056 -0.00001 -0.00104
Ga3 0.00053 0.00001 0.00147
Ga4 -0.00030 -0.00002 -0.00004
Ge1 0.00025 -0.00001 0.00048
Ge2 0.00076 -0.00037 0.00053
Ge3 -0.00120 0.00080 -0.00050
Ge4 0.13855 -0.08281 0.00210
Ge5 -0.00026 0.00007 0.00004
Ge6 -0.00026 -0.00002 0.00114
Ge7 -0.00021 0.00009 0.00028
Ge8 -0.00104 0.00067 -0.00099
Ge9 -0.14716 0.08790 -0.00226
Ge10 -0.00076 0.00056 -0.00007
Ge11 0.00031 -0.00003 -0.00047
Ge12 -0.00030 0.00003 -0.00001
Ge13 -0.00006 0.00000 -0.00056
Ge14 -0.00048 0.00029 -0.00046
Ge15 -0.00026 0.00001 0.00033
Ge16 -0.00010 0.00008 -0.00004
Ge17 0.00029 -0.00008 -0.00011
Ge18 -0.00001 -0.00001 -0.00039
Ge19 0.00966 -0.00561 0.00070
Ge20 0.00306 -0.00168 0.00004
Ge21 -0.00021 0.00000 0.00064
Ge22 -0.00010 -0.00002 0.00063
Ge23 -0.00023 0.00001 -0.00112
Ge24 0.00000 -0.00001 0.00023
Ge25 -0.00076 -0.00001 -0.00204
Ge26 0.00019 -0.00001 0.00026
Ge27 -0.00008 0.00002 -0.00159
Ge28 0.00029 -0.00002 0.00123
Ge29 -0.00026 0.00000 -0.00027
Ge30 -0.00029 0.00002 -0.00170
Ge31 -0.00013 -0.00001 -0.00017
Ge32 0.00016 0.00001 -0.00014
Ge33 0.00011 0.00000 -0.00023
Ge34 -0.00017 0.00000 -0.00042
Ge35 0.00012 0.00000 0.00083
Ge36 -0.00004 0.00001 -0.00019
Ge37 -0.00020 0.00002 0.00018
Ge38 0.00007 -0.00003 -0.00061
Ge39 0.00010 -0.00001 0.00035
Ge40 0.00000 0.00000 0.00076

Ge9 moved by -0.01299 0.00750 0.00000
Mg1 0.00015 -0.00003 -0.00015
Mg2 0.00006 0.00000 0.00258
Ga1 0.00010 -0.00009 0.00077
Ga2 0.00053 0.00001 -0.00104
Ga3 0.00053 0.00001 0.00147
Ga4 -0.00029 -0.00002 -0.00004
Ge1 0.00023 0.00000 0.00048
Ge2 -0.00041 0.00031 0.00053
Ge3 0.00140 -0.00071 -0.00050
Ge4 -0.14098 0.07856 0.00211
Ge5 0.00006 -0.00011 0.00004
Ge6 -0.00039 0.00005 0.00114
Ge7 0.00010 -0.00009 0.00028
Ge8 0.00132 -0.00069 -0.00099
Ge9 0.14989 -0.08359 -0.00226
Ge10 0.00111 -0.00052 -0.00007
Ge11 0.00025 0.00001 -0.00047
Ge12 -0.00022 -0.00002 -0.00001
Ge13 -0.00006 0.00000 -0.00056
Ge14 0.00049 -0.00027 -0.00046
Ge15 -0.00023 -0.00001 0.00033
Ge16 0.00010 -0.00004 -0.00004
Ge17 -0.00002 0.00010 -0.00011
Ge18 0.00002 -0.00003 -0.00039
Ge19 -0.00953 0.00547 0.00069
Ge20 -0.00274 0.00167 0.00005
Ge21 -0.00019 -0.00001 0.00064
Ge22 -0.00010 -0.00002 0.00063
Ge23 -0.00023 0.00001 -0.00112
Ge24 0.00000 -0.00001 0.00023
Ge25 -0.00076 -0.00001 -0.00204
Ge26 0.00018 0.00000 0.00026
Ge27 -0.00008 0.00002 -0.00159
Ge28 0.00029 -0.00002 0.00123
Ge29 -0.00026 0.00000 -0.00027
Ge30 -0.00029 0.00002 -0.00170
Ge31 -0.00013 0.00000 -0.00017
Ge32 0.00016 0.00001 -0.00014
Ge33 0.00008 0.00002 -0.00023
Ge34 -0.00017 0.00000 -0.00042
Ge35 0.00012 0.00000 0.00083
Ge36 -0.00005 0.00002 -0.00019
Ge37 -0.00019 0.00001 0.00018
Ge38 0.00006 -0.00002 -0.00061
Ge39 0.00010 -0.00001 0.00035
Ge40 0.00000 0.00000 0.00076

Ge9 moved by 0.00024 0.00042 0.01499
Mg1 0.00011 0.00000 -0.00039
Mg2 0.00006 0.00000 0.00262
Ga1 -0.00007 0.00000 0.00076
Ga2 0.00054 0.00000 -0.00094
Ga3 0.00053 0.00001 0.00150
Ga4 -0.00030 -0.00002 0.00001
Ge1 0.00024 0.00000 0.00045
Ge2 0.00019 -0.00001 0.00031
Ge3 0.00006 -0.00003 0.00875
Ge4 0.00263 0.00455 0.07952
Ge5 -0.00010 -0.00002 -0.00003
Ge6 -0.00033 0.00001 0.00115
Ge7 -0.00006 -0.00001 0.00048
Ge8 0.00012 -0.00004 0.00165
Ge9 -0.00267 -0.00484 -0.19482
Ge10 0.00015 -0.00002 0.00989
Ge11 0.00028 -0.00001 -0.00044
Ge12 -0.00026 0.00000 -0.00006
Ge13 -0.00006 0.00000 -0.00054
Ge14 -0.00001 -0.00001 -0.00020
Ge15 -0.00025 0.00000 0.00032
Ge16 0.00000 0.00002 0.00002
Ge17 0.00014 0.00002 -0.00019
Ge18 0.00001 -0.00002 -0.00036
Ge19 0.00029 0.00031 0.09491
Ge20 0.00021 0.00009 -0.00085
Ge21 -0.00020 0.00000 0.00062
Ge22 -0.00010 -0.00002 0.00062
Ge23 -0.00023 0.00001 -0.00111
Ge24 0.00000 -0.00001 0.00022
Ge25 -0.00076 -0.00001 -0.00211
Ge26 0.00019 0.00000 0.00027
Ge27 -0.00008 0.00002 -0.00164
Ge28 0.00029 -0.00002 0.00124
Ge29 -0.00026 0.00000 -0.00027
Ge30 -0.00029 0.00002 -0.00171
Ge31 -0.00013 -0.00001 -0.00015
Ge32 0.00016 0.00001 -0.00016
Ge33 0.00010 0.00001 -0.00022
Ge34 -0.00017 0.00000 -0.00041
Ge35 0.00012 0.00000 0.00080
Ge36 -0.00004 0.00001 -0.00018
Ge37 -0.00020 0.00001 0.00018
Ge38 0.00006 -0.00002 -0.00060
Ge39 0.00010 -0.00001 0.00035
Ge40 0.00000 0.00000 0.00077

Ge9 moved by -0.00024 -0.00042 -0.01499
Mg1 0.00011 0.00000 0.00009
Mg2 0.00006 0.00000 0.00256
Ga1 -0.00007 0.00001 0.00081
Ga2 0.00054 0.00000 -0.00115
Ga3 0.00053 0.00001 0.00144
Ga4 -0.00030 -0.00002 -0.00007
Ge1 0.00024 0.00000 0.00051
Ge2 0.00017 -0.00004 0.00075
Ge3 0.00010 0.00005 -0.01002
Ge4 -0.00251 -0.00439 -0.07983
Ge5 -0.00010 -0.00001 0.00011
Ge6 -0.00033 0.00001 0.00113
Ge7 -0.00005 0.00000 0.00007
Ge8 0.00017 0.00004 -0.00351
Ge9 0.00280 0.00465 0.20145
Ge10 0.00019 0.00004 -0.00968
Ge11 0.00028 -0.00001 -0.00051
Ge12 -0.00026 0.00001 0.00004
Ge13 -0.00006 0.00000 -0.00058
Ge14 0.00001 0.00002 -0.00069
Ge15 -0.00025 0.00000 0.00034
Ge16 0.00000 0.00002 -0.00008
Ge17 0.00013 0.00001 -0.00002
Ge18 0.00001 -0.00002 -0.00043
Ge19 -0.00007 -0.00030 -0.10036
Ge20 0.00011 -0.00009 0.00091
Ge21 -0.00020 0.00000 0.00066
Ge22 -0.00010 -0.00002 0.00063
Ge23 -0.00023 0.00001 -0.00112
Ge24 0.00000 -0.00001 0.00022
Ge25 -0.00076 -0.00001 -0.00200
Ge26 0.00019 0.00000 0.00025
Ge27 -0.00008 0.00002 -0.00155
Ge28 0.00029 -0.00002 0.00122
Ge29 -0.00026 0.00000 -0.00027
Ge30 -0.00029 0.00002 -0.00170
Ge31 -0.00013 -0.00001 -0.00019
Ge32 0.00016 0.00001 -0.00011
Ge33 0.00010 0.00001 -0.00024
Ge34 -0.00017 0.00000 -0.00042
Ge35 0.00012 0.00000 0.00086
Ge36 -0.00005 0.00001 -0.00019
Ge37 -0.00020 0.00001 0.00018
Ge38 0.00006 -0.00002 -0.00061
Ge39 0.00010 -0.00001 0.00035
Ge40 0.00000 0.00000 0.00076

Ge10 moved by 0.01299 -0.00750 0.00000
Mg1 -0.00003 0.00008 -0.00014
Mg2 0.00006 0.00000 0.00258
Ga1 0.00029 -0.00019 0.00072
Ga2 0.00060 -0.00004 -0.00105
Ga3 0.00053 0.00001 0.00147
Ga4 -0.00030 -0.00002 -0.00004
Ge1 0.00024 0.00000 0.00048
Ge2 0.00029 -0.00009 0.00053
Ge3 -0.00032 0.00025 -0.00048
Ge4 0.00884 -0.00519 0.00087
Ge5 -0.00121 0.00063 0.00003
Ge6 -0.00030 0.00000 0.00114
Ge7 -0.00059 0.00031 0.00025
Ge8 0.13547 -0.08092 0.00069
Ge9 -0.00079 0.00058 -0.00046
Ge10 -0.14462 0.08642 -0.00191
Ge11 0.00034 -0.00004 -0.00047
Ge12 -0.00032 0.00004 -0.00001
Ge13 -0.00006 0.00000 -0.00056
Ge14 -0.00009 0.00006 -0.00045
Ge15 -0.00029 0.00003 0.00033
Ge16 -0.00001 0.00003 -0.00004
Ge17 0.00017 -0.00001 -0.00011
Ge18 0.00000 -0.00002 -0.00039
Ge19 0.00281 -0.00158 0.00032
Ge20 0.00071 -0.00032 0.00006
Ge21 -0.00022 0.00001 0.00064
Ge22 -0.00010 -0.00002 0.00062
Ge23 -0.00023 0.00001 -0.00112
Ge24 0.00000 -0.00001 0.00022
Ge25 -0.00076 -0.00001 -0.00204
Ge26 0.00019 0.00000 0.00026
Ge27 -0.00008 0.00002 -0.00159
Ge28 0.00029 -0.00002 0.00122
Ge29 -0.00026 0.00000 -0.00027
Ge30 -0.00029 0.00002 -0.00170
Ge31 -0.00013 -0.00001 -0.00017
Ge32 0.00016 0.00001 -0.00014
Ge33 0.00013 -0.00001 -0.00023
Ge34 -0.00017 0.00000 -0.00042
Ge35 0.00012 0.00001 0.00083
Ge36 -0.00004 0.00001 -0.00018
Ge37 -0.00021 0.00002 0.00018
Ge38 0.00008 -0.00003 -0.00061
Ge39 0.00010 -0.00001 0.00035
Ge40 0.00000 0.00000 0.00076

Ge10 moved by -0.01299 0.00750 0.00000
Mg1 0.00025 -0.00008 -0.00014
Mg2 0.00006 0.00000 0.00258
Ga1 -0.00042 0.00022 0.00072
Ga2 0.00048 0.00003 -0.00105
Ga3 0.00053 0.00001 0.00147
Ga4 -0.00030 -0.00002 -0.00004
Ge1 0.00024 0.00000 0.00048
Ge2 0.00006 0.00004 0.00053
Ge3 0.00049 -0.00022 -0.00048
Ge4 -0.00888 0.00505 0.00085
Ge5 0.00101 -0.00066 0.00003
Ge6 -0.00035 0.00003 0.00114
Ge7 0.00047 -0.00031 0.00026
Ge8 -0.13760 0.07671 0.00071
Ge9 0.00108 -0.00050 -0.00046
Ge10 0.14741 -0.08216 -0.00192
Ge11 0.00022 0.00003 -0.00047
Ge12 -0.00020 -0.00003 -0.00001
Ge13 -0.00006 0.00000 -0.00056
Ge14 0.00010 -0.00005 -0.00045
Ge15 -0.00021 -0.00002 0.00033
Ge16 0.00001 0.00001 -0.00004
Ge17 0.00010 0.00003 -0.00011
Ge18 0.00001 -0.00002 -0.00039
Ge19 -0.00261 0.00155 0.00032
Ge20 -0.00039 0.00032 0.00006
Ge21 -0.00018 -0.00001 0.00064
Ge22 -0.00010 -0.00002 0.00062
Ge23 -0.00024 0.00001 -0.00112
Ge24 0.00000 -0.00001 0.00023
Ge25 -0.00076 -0.00001 -0.00204
Ge26 0.00018 0.00000 0.00026
Ge27 -0.00008 0.00002 -0.00159
Ge28 0.00029 -0.00002 0.00122
Ge29 -0.00026 0.00000 -0.00027
Ge30 -0.00029 0.00002 -0.00170
Ge31 -0.00013 0.00000 -0.00017
Ge32 0.00016 0.00001 -0.00014
Ge33 0.00007 0.00003 -0.00023
Ge34 -0.00017 0.00001 -0.00042
Ge35 0.00012 0.00000 0.00083
Ge36 -0.00005 0.00002 -0.00018
Ge37 -0.00019 0.00001 0.00018
Ge38 0.00005 -0.00001 -0.00061
Ge39 0.00010 -0.00001 0.00035
Ge40 0.00000 0.00000 0.00076

Ge10 moved by 0.00024 0.00042 0.01499
Mg1 0.00011 0.00000 -0.00032
Mg2 0.00006 0.00000 0.00260
Ga1 -0.00007 0.00002 0.01034
Ga2 0.00054 0.00000 -0.00123
Ga3 0.00053 0.00001 0.00147
Ga4 -0.00030 -0.00002 -0.00003
Ge1 0.00024 0.00000 0.00045
Ge2 0.00018 -0.00002 0.00043
Ge3 0.00007 0.00000 -0.00016
Ge4 0.00019 0.00029 0.09468
Ge5 -0.00012 -0.00005 0.00139
Ge6 -0.00033 0.00001 0.00124
Ge7 -0.00007 -0.00002 0.00166
Ge8 0.00271 0.00446 0.07641
Ge9 0.00011 -0.00002 0.00919
Ge10 -0.00258 -0.00477 -0.19207
Ge11 0.00028 -0.00001 -0.00039
Ge12 -0.00026 0.00000 -0.00027
Ge13 -0.00006 0.00000 -0.00053
Ge14 0.00000 0.00000 -0.00038
Ge15 -0.00025 0.00000 0.00030
Ge16 0.00000 0.00002 0.00002
Ge17 0.00014 0.00001 -0.00016
Ge18 0.00001 -0.00002 -0.00036
Ge19 0.00015 0.00008 -0.00070
Ge20 0.00017 0.00002 -0.00020
Ge21 -0.00020 0.00000 0.00060
Ge22 -0.00010 -0.00002 0.00061
Ge23 -0.00023 0.00001 -0.00111
Ge24 0.00000 -0.00001 0.00023
Ge25 -0.00076 -0.00001 -0.00206
Ge26 0.00019 0.00000 0.00027
Ge27 -0.00008 0.00002 -0.00160
Ge28 0.00029 -0.00002 0.00121
Ge29 -0.00026 0.00000 -0.00027
Ge30 -0.00029 0.00002 -0.00168
Ge31 -0.00013 -0.00001 -0.00015
Ge32 0.00016 0.00001 -0.00016
Ge33 0.00010 0.00001 -0.00019
Ge34 -0.00017 0.00001 -0.00040
Ge35 0.00012 0.00000 0.00081
Ge36 -0.00004 0.00001 -0.00017
Ge37 -0.00020 0.00001 0.00017
Ge38 0.00006 -0.00002 -0.00059
Ge39 0.00010 -0.00001 0.00034
Ge40 0.00000 0.00000 0.00075

Ge10 moved by -0.00024 -0.00042 -0.01499
Mg1 0.00011 0.00000 0.00008
Mg2 0.00006 0.00000 0.00258
Ga1 -0.00008 0.00000 -0.00851
Ga2 0.00054 0.00000 -0.00088
Ga3 0.00053 0.00001 0.00147
Ga4 -0.00030 -0.00002 -0.00004
Ge1 0.00024 0.00000 0.00051
Ge2 0.00018 -0.00003 0.00062
Ge3 0.00009 0.00002 -0.00080
Ge4 -0.00015 -0.00028 -0.09973
Ge5 -0.00008 0.00002 -0.00127
Ge6 -0.00033 0.00001 0.00105
Ge7 -0.00005 0.00002 -0.00117
Ge8 -0.00231 -0.00428 -0.07949
Ge9 0.00014 0.00004 -0.01039
Ge10 0.00279 0.00457 0.19934
Ge11 0.00028 -0.00001 -0.00056
Ge12 -0.00026 0.00001 0.00026
Ge13 -0.00006 0.00000 -0.00058
Ge14 0.00000 0.00001 -0.00052
Ge15 -0.00025 0.00001 0.00036
Ge16 0.00000 0.00002 -0.00009
Ge17 0.00013 0.00001 -0.00006
Ge18 0.00001 -0.00002 -0.00042
Ge19 0.00005 -0.00010 0.00131
Ge20 0.00015 -0.00002 0.00031
Ge21 -0.00020 0.00000 0.00068
Ge22 -0.00010 -0.00002 0.00064
Ge23 -0.00023 0.00001 -0.00112
Ge24 0.00000 -0.00001 0.00022
Ge25 -0.00076 -0.00001 -0.00204
Ge26 0.00019 0.00000 0.00025
Ge27 -0.00008 0.00002 -0.00158
Ge28 0.00029 -0.00002 0.00125
Ge29 -0.00026 0.00000 -0.00027
Ge30 -0.00029 0.00002 -0.00172
Ge31 -0.00013 -0.00001 -0.00019
Ge32 0.00016 0.00001 -0.00011
Ge33 0.00010 0.00001 -0.00026
Ge34 -0.00017 0.00000 -0.00043
Ge35 0.00012 0.00000 0.00085
Ge36 -0.00004 0.00001 -0.00020
Ge37 -0.00020 0.00001 0.00019
Ge38 0.00006 -0.00002 -0.00062
Ge39 0.00010 -0.00001 0.00036
Ge40 0.00000 0.00000 0.00077

Ge11 moved by 0.01299 -0.00750 0.00000
Mg1 0.00011 0.00000 -0.00017
Mg2 0.00006 0.00000 0.00259
Ga1 -0.00016 0.00006 0.00076
Ga2 0.00208 -0.00089 -0.00105
Ga3 0.00053 0.00001 0.00147
Ga4 -0.00030 -0.00002 -0.00003
Ge1 0.00024 0.00000 0.00048
Ge2 0.00017 -0.00002 0.00053
Ge3 0.00010 0.00000 -0.00047
Ge4 -0.00003 0.00001 0.00049
Ge5 0.00037 -0.00029 0.00005
Ge6 -0.00054 0.00009 0.00110
Ge7 0.00050 -0.00032 0.00029
Ge8 0.00010 0.00003 -0.00098
Ge9 0.00016 -0.00001 -0.00041
Ge10 0.00023 -0.00003 -0.00001
Ge11 -0.14926 0.08350 -0.00231
Ge12 0.00868 -0.00507 0.00036
Ge13 -0.00006 0.00000 -0.00056
Ge14 0.00001 0.00000 -0.00045
Ge15 0.14081 -0.07863 0.00192
Ge16 0.00000 0.00002 -0.00004
Ge17 0.00013 0.00001 -0.00011
Ge18 0.00001 -0.00002 -0.00039
Ge19 0.00008 0.00000 0.00033
Ge20 0.00015 0.00001 0.00006
Ge21 -0.00098 0.00046 0.00062
Ge22 -0.00009 -0.00002 0.00062
Ge23 -0.00023 0.00001 -0.00112
Ge24 0.00000 -0.00001 0.00022
Ge25 -0.00076 -0.00001 -0.00205
Ge26 0.00019 0.00000 0.00026
Ge27 -0.00008 0.00002 -0.00159
Ge28 0.00029 -0.00002 0.00123
Ge29 -0.00026 0.00000 -0.00027
Ge30 -0.00029 0.00002 -0.00170
Ge31 -0.00013 -0.00001 -0.00017
Ge32 0.00016 0.00001 -0.00014
Ge33 -0.00119 0.00074 -0.00027
Ge34 -0.00018 0.00001 -0.00042
Ge35 0.00012 0.00000 0.00083
Ge36 -0.00019 0.00010 -0.00018
Ge37 -0.00019 0.00001 0.00018
Ge38 -0.00043 0.00026 -0.00061
Ge39 0.00010 -0.00001 0.00035
Ge40 0.00000 0.00000 0.00076

Ge11 moved by -0.01299 0.00750 0.00000
Mg1 0.00011 0.00000 -0.00017
Mg2 0.00006 0.00000 0.00259
Ga1 0.00001 -0.00004 0.00076
Ga2 -0.00099 0.00088 -0.00105
Ga3 0.00053 0.00001 0.00147
Ga4 -0.00030 -0.00002 -0.00003
Ge1 0.00024 0.00000 0.00048
Ge2 0.00018 -0.00003 0.00053
Ge3 0.00007 0.00002 -0.00047
Ge4 0.00005 -0.00003 0.00049
Ge5 -0.00057 0.00026 0.00005
Ge6 -0.00015 -0.00013 0.00110
Ge7 -0.00061 0.00032 0.00029
Ge8 0.00019 -0.00003 -0.00098
Ge9 0.00010 0.00003 -0.00041
Ge10 0.00011 0.00004 -0.00001
Ge11 0.14735 -0.08780 -0.00234
Ge12 -0.00913 0.00520 0.00036
Ge13 -0.00006 0.00000 -0.00056
Ge14 0.00000 0.00001 -0.00045
Ge15 -0.13886 0.08287 0.00194
Ge16 0.00000 0.00002 -0.00004
Ge17 0.00014 0.00001 -0.00011
Ge18 0.00001 -0.00002 -0.00039
Ge19 0.00012 -0.00002 0.00033
Ge20 0.00017 -0.00001 0.00006
Ge21 0.00059 -0.00045 0.00062
Ge22 -0.00011 -0.00001 0.00062
Ge23 -0.00024 0.00001 -0.00112
Ge24 0.00000 -0.00001 0.00023
Ge25 -0.00077 -0.00001 -0.00205
Ge26 0.00019 0.00000 0.00026
Ge27 -0.00008 0.00002 -0.00159
Ge28 0.00029 -0.00002 0.00123
Ge29 -0.00026 0.00000 -0.00027
Ge30 -0.00029 0.00002 -0.00170
Ge31 -0.00013 -0.00001 -0.00017
Ge32 0.00016 0.00001 -0.00014
Ge33 0.00138 -0.00074 -0.00027
Ge34 -0.00017 0.00000 -0.00042
Ge35 0.00012 0.00000 0.00083
Ge36 0.00010 -0.00007 -0.00018
Ge37 -0.00021 0.00002 0.00018
Ge38 0.00056 -0.00030 -0.00061
Ge39 0.00010 -0.00001 0.00035
Ge40 0.00000 0.00000 0.00076

Ge11 moved by 0.00024 0.00042 0.01499
Mg1 0.00011 0.00000 -0.00005
Mg2 0.00006 0.00000 0.00257
Ga1 -0.00007 0.00001 0.00074
Ga2 0.00057 0.00005 -0.00190
Ga3 0.00053 0.00001 0.00146
Ga4 -0.00030 -0.00002 -0.00003
Ge1 0.00024 0.00000 0.00047
Ge2 0.00018 -0.00002 0.00052
Ge3 0.00008 0.00001 -0.00044
Ge4 0.00001 -0.00001 0.00044
Ge5 -0.00009 0.00000 -0.00044
Ge6 -0.00033 0.00000 0.01068
Ge7 -0.00005 0.00002 0.00060
Ge8 0.00014 0.00000 -0.00105
Ge9 0.00013 0.00001 -0.00039
Ge10 0.00017 0.00001 0.00007
Ge11 -0.00249 -0.00485 -0.19507
Ge12 -0.00008 0.00031 0.09424
Ge13 -0.00006 0.00000 -0.00056
Ge14 0.00000 0.00000 -0.00041
Ge15 0.00236 0.00456 0.07933
Ge16 0.00000 0.00002 -0.00001
Ge17 0.00014 0.00001 -0.00011
Ge18 0.00001 -0.00002 -0.00038
Ge19 0.00010 -0.00001 0.00029
Ge20 0.00016 0.00000 0.00003
Ge21 -0.00021 -0.00003 0.00358
Ge22 -0.00010 -0.00002 0.00055
Ge23 -0.00023 0.00001 -0.00112
Ge24 0.00000 -0.00001 0.00023
Ge25 -0.00076 -0.00001 -0.00201
Ge26 0.00019 0.00000 0.00027
Ge27 -0.00008 0.00002 -0.00157
Ge28 0.00029 -0.00002 0.00121
Ge29 -0.00026 0.00000 -0.00026
Ge30 -0.00029 0.00002 -0.00171
Ge31 -0.00013 -0.00001 -0.00016
Ge32 0.00016 0.00001 -0.00015
Ge33 0.00007 -0.00003 0.00964
Ge34 -0.00017 0.00000 -0.00042
Ge35 0.00012 0.00000 0.00081
Ge36 -0.00005 0.00001 -0.00013
Ge37 -0.00020 0.00001 -0.00019
Ge38 0.00005 -0.00004 -0.00029
Ge39 0.00010 -0.00001 0.00037
Ge40 0.00000 0.00000 0.00076

Ge11 moved by -0.00024 -0.00042 -0.01499
Mg1 0.00011 0.00000 -0.00029
Mg2 0.00006 0.00000 0.00260
Ga1 -0.00007 0.00001 0.00073
Ga2 0.00052 -0.00005 -0.00018
Ga3 0.00053 0.00001 0.00147
Ga4 -0.00030 -0.00002 -0.00003
Ge1 0.00024 0.00000 0.00049
Ge2 0.00018 -0.00002 0.00055
Ge3 0.00008 0.00001 -0.00049
Ge4 0.00001 -0.00001 0.00054
Ge5 -0.00011 -0.00003 0.00054
Ge6 -0.00033 0.00001 -0.00877
Ge7 -0.00007 -0.00002 -0.00006
Ge8 0.00015 0.00000 -0.00089
Ge9 0.00013 0.00001 -0.00045
Ge10 0.00017 0.00001 -0.00010
Ge11 0.00294 0.00463 0.20156
Ge12 -0.00041 -0.00026 -0.10031
Ge13 -0.00006 0.00000 -0.00057
Ge14 0.00000 0.00000 -0.00047
Ge15 -0.00276 -0.00438 -0.08000
Ge16 0.00000 0.00002 -0.00005
Ge17 0.00014 0.00001 -0.00009
Ge18 0.00001 -0.00002 -0.00041
Ge19 0.00010 -0.00001 0.00036
Ge20 0.00016 0.00000 0.00008
Ge21 -0.00018 0.00002 -0.00226
Ge22 -0.00010 -0.00002 0.00067
Ge23 -0.00023 0.00001 -0.00110
Ge24 0.00000 -0.00001 0.00022
Ge25 -0.00076 -0.00001 -0.00209
Ge26 0.00019 0.00000 0.00026
Ge27 -0.00008 0.00002 -0.00161
Ge28 0.00029 -0.00002 0.00124
Ge29 -0.00026 0.00000 -0.00027
Ge30 -0.00029 0.00002 -0.00169
Ge31 -0.00013 -0.00001 -0.00018
Ge32 0.00016 0.00001 -0.00013
Ge33 0.00012 0.00005 -0.00979
Ge34 -0.00017 0.00001 -0.00041
Ge35 0.00012 0.00000 0.00084
Ge36 -0.00004 0.00002 -0.00022
Ge37 -0.00020 0.00001 0.00053
Ge38 0.00007 -0.00001 -0.00087
Ge39 0.00010 -0.00001 0.00033
Ge40 0.00000 0.00000 0.00077

Ge12 moved by 0.01299 -0.00750 0.00000
Mg1 -0.00002 0.00008 -0.00018
Mg2 0.00006 0.00000 0.00259
Ga1 0.00001 -0.00005 0.00077
Ga2 0.00089 -0.00020 -0.00099
Ga3 0.00053 0.00001 0.00147
Ga4 -0.00030 -0.00002 -0.00003
Ge1 0.00024 0.00000 0.00048
Ge2 0.00018 -0.00003 0.00053
Ge3 0.00006 0.00002 -0.00047
Ge4 0.00007 -0.00004 0.00049
Ge5 -0.00063 0.00029 0.00007
Ge6 0.13511 -0.08099 -0.00054
Ge7 -0.00121 0.00066 0.00029
Ge8 0.00017 -0.00001 -0.00098
Ge9 0.00009 0.00003 -0.00041
Ge10 0.00011 0.00004 -0.00002
Ge11 0.00915 -0.00520 -0.00084
Ge12 -0.14513 0.08649 0.00189
Ge13 -0.00006 0.00000 -0.00056
Ge14 -0.00001 0.00001 -0.00045
Ge15 -0.00122 0.00061 0.00037
Ge16 0.00000 0.00002 -0.00004
Ge17 0.00014 0.00001 -0.00011
Ge18 0.00001 -0.00002 -0.00039
Ge19 0.00013 -0.00003 0.00033
Ge20 0.00017 -0.00001 0.00006
Ge21 -0.00063 0.00025 0.00065
Ge22 -0.00011 -0.00001 0.00062
Ge23 -0.00024 0.00001 -0.00112
Ge24 0.00000 -0.00001 0.00022
Ge25 -0.00077 -0.00001 -0.00205
Ge26 0.00019 0.00000 0.00026
Ge27 -0.00008 0.00002 -0.00159
Ge28 0.00029 -0.00002 0.00123
Ge29 -0.00026 0.00000 -0.00027
Ge30 -0.00029 0.00002 -0.00170
Ge31 -0.00013 -0.00001 -0.00017
Ge32 0.00016 0.00001 -0.00014
Ge33 0.00284 -0.00158 -0.00021
Ge34 -0.00017 0.00000 -0.00042
Ge35 0.00012 0.00000 0.00083
Ge36 0.00009 -0.00006 -0.00018
Ge37 -0.00028 0.00006 0.00018
Ge38 0.00061 -0.00034 -0.00060
Ge39 0.00010 -0.00001 0.00035
Ge40 0.00000 0.00000 0.00076

Ge12 moved by -0.01299 0.00750 0.00000
Mg1 0.00024 -0.00008 -0.00018
Mg2 0.00006 0.00000 0.00259
Ga1 -0.00016 0.00005 0.00077
Ga2 0.00020 0.00021 -0.00098
Ga3 0.00053 0.00001 0.00147
Ga4 -0.00030 -0.00002 -0.00003
Ge1 0.00024 0.00000 0.00048
Ge2 0.00017 -0.00002 0.00053
Ge3 0.00010 0.00000 -0.00047
Ge4 -0.00005 0.00003 0.00049
Ge5 0.00043 -0.00032 0.00007
Ge6 -0.13818 0.07682 -0.00052
Ge7 0.00109 -0.00066 0.00029
Ge8 0.00012 0.00002 -0.00098
Ge9 0.00017 -0.00001 -0.00041
Ge10 0.00022 -0.00003 -0.00002
Ge11 -0.00865 0.00507 -0.00084
Ge12 0.14706 -0.08224 0.00187
Ge13 -0.00006 0.00000 -0.00056
Ge14 0.00001 0.00000 -0.00045
Ge15 0.00076 -0.00053 0.00037
Ge16 0.00000 0.00002 -0.00004
Ge17 0.00013 0.00001 -0.00011
Ge18 0.00001 -0.00002 -0.00039
Ge19 0.00007 0.00001 0.00033
Ge20 0.00015 0.00001 0.00006
Ge21 0.00023 -0.00025 0.00065
Ge22 -0.00009 -0.00002 0.00062
Ge23 -0.00023 0.00001 -0.00112
Ge24 0.00000 -0.00001 0.00022
Ge25 -0.00076 -0.00001 -0.00205
Ge26 0.00019 0.00000 0.00026
Ge27 -0.00008 0.00002 -0.00159
Ge28 0.00029 -0.00002 0.00123
Ge29 -0.00026 0.00000 -0.00027
Ge30 -0.00029 0.00002 -0.00170
Ge31 -0.00013 -0.00001 -0.00017
Ge32 0.00016 0.00001 -0.00014
Ge33 -0.00265 0.00159 -0.00021
Ge34 -0.00018 0.00001 -0.00042
Ge35 0.00012 0.00000 0.00083
Ge36 -0.00018 0.00009 -0.00018
Ge37 -0.00011 -0.00003 0.00018
Ge38 -0.00049 0.00030 -0.00060
Ge39 0.00010 -0.00001 0.00035
Ge40 0.00000 0.00000 0.00076

Ge12 moved by 0.00024 0.00042 0.01499
Mg1 0.00011 -0.00001 -0.00035
Mg2 0.00006 0.00000 0.00260
Ga1 -0.00007 0.00001 0.00048
Ga2 0.00054 0.00001 0.00817
Ga3 0.00053 0.00001 0.00148
Ga4 -0.00030 -0.00002 -0.00003
Ge1 0.00024 0.00000 0.00050
Ge2 0.00018 -0.00002 0.00055
Ge3 0.00008 0.00001 -0.00050
Ge4 0.00001 -0.00001 0.00058
Ge5 -0.00011 -0.00003 0.00144
Ge6 0.00213 0.00429 0.07985
Ge7 -0.00008 -0.00004 0.00157
Ge8 0.00014 0.00000 -0.00086
Ge9 0.00013 0.00001 -0.00046
Ge10 0.00017 0.00001 -0.00028
Ge11 0.00043 0.00026 0.09983
Ge12 -0.00287 -0.00456 -0.19923
Ge13 -0.00006 0.00000 -0.00057
Ge14 0.00000 0.00000 -0.00047
Ge15 -0.00026 -0.00002 0.01006
Ge16 0.00000 0.00002 -0.00005
Ge17 0.00014 0.00001 -0.00009
Ge18 0.00001 -0.00002 -0.00041
Ge19 0.00010 -0.00001 0.00037
Ge20 0.00016 0.00000 0.00008
Ge21 -0.00021 -0.00002 0.00097
Ge22 -0.00010 -0.00002 0.00064
Ge23 -0.00023 0.00001 -0.00113
Ge24 0.00000 -0.00001 0.00022
Ge25 -0.00076 -0.00001 -0.00209
Ge26 0.00019 0.00000 0.00025
Ge27 -0.00008 0.00002 -0.00161
Ge28 0.00029 -0.00002 0.00125
Ge29 -0.00026 0.00000 -0.00027
Ge30 -0.00029 0.00002 -0.00171
Ge31 -0.00013 -0.00001 -0.00018
Ge32 0.00016 0.00001 -0.00012
Ge33 0.00015 0.00010 -0.00113
Ge34 -0.00017 0.00001 -0.00044
Ge35 0.00012 0.00000 0.00084
Ge36 -0.00004 0.00002 -0.00024
Ge37 -0.00020 0.00001 0.00019
Ge38 0.00007 0.00000 -0.00081
Ge39 0.00010 -0.00001 0.00036
Ge40 0.00000 0.00000 0.00076

Ge12 moved by -0.00024 -0.00042 -0.01499
Mg1 0.00011 0.00000 -0.00005
Mg2 0.00006 0.00000 0.00257
Ga1 -0.00007 0.00001 0.00107
Ga2 0.00054 -0.00001 -0.01054
Ga3 0.00053 0.00001 0.00146
Ga4 -0.00030 -0.00002 -0.00004
Ge1 0.00024 0.00000 0.00046
Ge2 0.00018 -0.00002 0.00050
Ge3 0.00008 0.00001 -0.00043
Ge4 0.00001 -0.00001 0.00039
Ge5 -0.00009 0.00000 -0.00128
Ge6 -0.00288 -0.00445 -0.07642
Ge7 -0.00004 0.00003 -0.00104
Ge8 0.00014 0.00000 -0.00111
Ge9 0.00013 0.00001 -0.00036
Ge10 0.00017 0.00001 0.00025
Ge11 0.00011 -0.00031 -0.09472
Ge12 0.00248 0.00478 0.19187
Ge13 -0.00006 0.00000 -0.00054
Ge14 0.00000 0.00000 -0.00042
Ge15 -0.00023 0.00004 -0.00903
Ge16 0.00000 0.00002 -0.00001
Ge17 0.00014 0.00001 -0.00013
Ge18 0.00001 -0.00002 -0.00037
Ge19 0.00010 -0.00001 0.00028
Ge20 0.00016 0.00000 0.00003
Ge21 -0.00019 0.00001 0.00033
Ge22 -0.00010 -0.00002 0.00062
Ge23 -0.00023 0.00001 -0.00111
Ge24 0.00000 -0.00001 0.00024
Ge25 -0.00076 -0.00001 -0.00201
Ge26 0.00019 0.00000 0.00027
Ge27 -0.00008 0.00002 -0.00157
Ge28 0.00029 -0.00002 0.00120
Ge29 -0.00026 0.00000 -0.00027
Ge30 -0.00029 0.00002 -0.00169
Ge31 -0.00013 -0.00001 -0.00015
Ge32 0.00016 0.00001 -0.00015
Ge33 0.00005 -0.00008 0.00073
Ge34 -0.00017 0.00000 -0.00040
Ge35 0.00012 0.00000 0.00082
Ge36 -0.00005 0.00001 -0.00013
Ge37 -0.00020 0.00002 0.00018
Ge38 0.00005 -0.00004 -0.00040
Ge39 0.00010 -0.00001 0.00035
Ge40 0.00000 0.00000 0.00076

Ge13 moved by 0.01299 -0.00750 0.00000
Mg1 0.00011 0.00000 -0.00016
Mg2 0.00004 0.00001 0.00258
Ga1 -0.00007 0.00001 0.00076
Ga2 0.00054 0.00000 -0.00103
Ga3 0.00051 0.00002 0.00146
Ga4 0.00016 -0.00028 -0.00004
Ge1 0.14191 -0.07895 0.00209
Ge2 0.00029 -0.00009 0.00054
Ge3 0.00007 0.00001 -0.00047
Ge4 0.00001 -0.00001 0.00049
Ge5 -0.00010 -0.00002 0.00005
Ge6 -0.00033 0.00001 0.00113
Ge7 -0.00006 0.00000 0.00028
Ge8 0.00014 0.00000 -0.00098
Ge9 0.00013 0.00001 -0.00041
Ge10 0.00017 0.00001 -0.00001
Ge11 0.00028 -0.00001 -0.00047
Ge12 -0.00026 0.00001 -0.00001
Ge13 -0.15036 0.08390 -0.00239
Ge14 -0.00005 0.00003 -0.00045
Ge15 -0.00025 0.00000 0.00033
Ge16 -0.00058 0.00036 -0.00004
Ge17 -0.00079 0.00055 -0.00013
Ge18 -0.00129 0.00072 -0.00044
Ge19 0.00010 -0.00001 0.00033
Ge20 0.00015 0.00000 0.00006
Ge21 -0.00020 0.00000 0.00064
Ge22 -0.00011 -0.00002 0.00063
Ge23 -0.00023 0.00001 -0.00112
Ge24 -0.00001 0.00000 0.00022
Ge25 -0.00069 -0.00006 -0.00204
Ge26 -0.00007 0.00014 0.00026
Ge27 -0.00003 -0.00001 -0.00158
Ge28 0.00026 0.00000 0.00122
Ge29 -0.00025 0.00000 -0.00027
Ge30 -0.00026 0.00000 -0.00170
Ge31 -0.00148 0.00073 -0.00020
Ge32 0.00297 -0.00161 -0.00015
Ge33 0.00010 0.00001 -0.00023
Ge34 -0.00017 0.00000 -0.00042
Ge35 0.00975 -0.00548 0.00117
Ge36 -0.00004 0.00001 -0.00019
Ge37 -0.00020 0.00001 0.00018
Ge38 0.00006 -0.00002 -0.00061
Ge39 0.00009 -0.00001 0.00035
Ge40 0.00000 0.00000 0.00076

Ge13 moved by -0.01299 0.00750 0.00000
Mg1 0.00011 0.00000 -0.00016
Mg2 0.00007 -0.00001 0.00258
Ga1 -0.00007 0.00001 0.00076
Ga2 0.00054 0.00000 -0.00103
Ga3 0.00055 0.00000 0.00146
Ga4 -0.00075 0.00024 -0.00004
Ge1 -0.13899 0.08319 0.00205
Ge2 0.00007 0.00004 0.00054
Ge3 0.00009 0.00001 -0.00047
Ge4 0.00001 -0.00001 0.00049
Ge5 -0.00010 -0.00002 0.00005
Ge6 -0.00033 0.00001 0.00113
Ge7 -0.00006 0.00000 0.00028
Ge8 0.00015 0.00000 -0.00098
Ge9 0.00013 0.00001 -0.00041
Ge10 0.00016 0.00001 -0.00001
Ge11 0.00028 -0.00001 -0.00047
Ge12 -0.00026 0.00001 -0.00001
Ge13 0.14776 -0.08818 -0.00238
Ge14 0.00005 -0.00002 -0.00045
Ge15 -0.00025 0.00000 0.00033
Ge16 0.00059 -0.00032 -0.00004
Ge17 0.00106 -0.00052 -0.00013
Ge18 0.00129 -0.00078 -0.00044
Ge19 0.00010 -0.00001 0.00033
Ge20 0.00016 0.00000 0.00006
Ge21 -0.00020 0.00000 0.00064
Ge22 -0.00010 -0.00002 0.00063
Ge23 -0.00024 0.00002 -0.00112
Ge24 0.00002 -0.00001 0.00022
Ge25 -0.00084 0.00003 -0.00204
Ge26 0.00044 -0.00015 0.00026
Ge27 -0.00013 0.00005 -0.00158
Ge28 0.00032 -0.00003 0.00122
Ge29 -0.00027 0.00001 -0.00027
Ge30 -0.00032 0.00004 -0.00170
Ge31 0.00117 -0.00080 -0.00020
Ge32 -0.00265 0.00163 -0.00015
Ge33 0.00010 0.00001 -0.00023
Ge34 -0.00017 0.00001 -0.00042
Ge35 -0.00944 0.00561 0.00120
Ge36 -0.00005 0.00002 -0.00019
Ge37 -0.00020 0.00001 0.00018
Ge38 0.00006 -0.00002 -0.00061
Ge39 0.00011 -0.00002 0.00035
Ge40 0.00000 0.00000 0.00076

Ge13 moved by 0.00024 0.00042 0.01499
Mg1 0.00011 0.00000 -0.00018
Mg2 0.00006 0.00000 0.00270
Ga1 -0.00007 0.00001 0.00071
Ga2 0.00054 0.00000 -0.00100
Ga3 0.00053 0.00001 0.00160
Ga4 -0.00029 -0.00001 -0.00015
Ge1 0.00290 0.00457 0.07970
Ge2 0.00018 -0.00002 0.00018
Ge3 0.00008 0.00001 -0.00042
Ge4 0.00001 -0.00001 0.00046
Ge5 -0.00010 -0.00002 0.00007
Ge6 -0.00033 0.00001 0.00114
Ge7 -0.00006 0.00000 0.00030
Ge8 0.00014 0.00000 -0.00098
Ge9 0.00013 0.00001 -0.00040
Ge10 0.00017 0.00001 0.00001
Ge11 0.00028 -0.00001 -0.00047
Ge12 -0.00026 0.00001 -0.00002
Ge13 -0.00287 -0.00486 -0.19575
Ge14 0.00000 0.00000 -0.00038
Ge15 -0.00025 0.00000 0.00032
Ge16 -0.00001 0.00000 0.00031
Ge17 0.00012 -0.00002 0.00292
Ge18 -0.00002 -0.00006 0.00937
Ge19 0.00010 -0.00001 0.00026
Ge20 0.00016 0.00000 -0.00008
Ge21 -0.00020 0.00000 0.00063
Ge22 -0.00010 -0.00002 0.00062
Ge23 -0.00023 0.00001 -0.00114
Ge24 0.00000 -0.00001 0.00025
Ge25 -0.00076 -0.00001 -0.00231
Ge26 0.00018 -0.00001 0.00055
Ge27 -0.00008 0.00002 -0.00171
Ge28 0.00029 -0.00002 0.00130
Ge29 -0.00026 0.00000 -0.00031
Ge30 -0.00029 0.00002 -0.00177
Ge31 -0.00016 -0.00005 0.00917
Ge32 0.00021 0.00010 -0.00111
Ge33 0.00010 0.00001 -0.00023
Ge34 -0.00017 0.00000 -0.00042
Ge35 0.00029 0.00033 0.09572
Ge36 -0.00004 0.00002 -0.00020
Ge37 -0.00020 0.00001 0.00019
Ge38 0.00006 -0.00002 -0.00061
Ge39 0.00010 -0.00001 0.00036
Ge40 0.00000 0.00000 0.00078

Ge13 moved by -0.00024 -0.00042 -0.01499
Mg1 0.00011 0.00000 -0.00015
Mg2 0.00006 0.00000 0.00250
Ga1 -0.00007 0.00001 0.00079
Ga2 0.00054 0.00000 -0.00105
Ga3 0.00053 0.00001 0.00138
Ga4 -0.00031 -0.00003 0.00012
Ge1 -0.00233 -0.00441 -0.08019
Ge2 0.00018 -0.00003 0.00084
Ge3 0.00008 0.00001 -0.00052
Ge4 0.00001 -0.00001 0.00052
Ge5 -0.00010 -0.00002 0.00003
Ge6 -0.00033 0.00001 0.00113
Ge7 -0.00006 0.00000 0.00026
Ge8 0.00014 0.00000 -0.00096
Ge9 0.00013 0.00001 -0.00044
Ge10 0.00017 0.00001 -0.00004
Ge11 0.00028 -0.00001 -0.00048
Ge12 -0.00026 0.00001 0.00000
Ge13 0.00264 0.00467 0.20224
Ge14 0.00000 0.00001 -0.00049
Ge15 -0.00025 0.00000 0.00033
Ge16 0.00001 0.00004 -0.00030
Ge17 0.00015 0.00004 -0.00312
Ge18 0.00003 0.00002 -0.00982
Ge19 0.00010 -0.00001 0.00038
Ge20 0.00016 0.00000 0.00018
Ge21 -0.00020 0.00000 0.00065
Ge22 -0.00010 -0.00002 0.00063
Ge23 -0.00023 0.00001 -0.00110
Ge24 0.00000 0.00000 0.00021
Ge25 -0.00077 -0.00001 -0.00186
Ge26 0.00019 0.00000 -0.00003
Ge27 -0.00008 0.00002 -0.00152
Ge28 0.00029 -0.00001 0.00118
Ge29 -0.00026 0.00000 -0.00024
Ge30 -0.00029 0.00002 -0.00166
Ge31 -0.00011 0.00003 -0.00981
Ge32 0.00010 -0.00008 0.00077
Ge33 0.00010 0.00001 -0.00023
Ge34 -0.00017 0.00000 -0.00042
Ge35 -0.00003 -0.00029 -0.10020
Ge36 -0.00005 0.00001 -0.00018
Ge37 -0.00020 0.00001 0.00017
Ge38 0.00006 -0.00002 -0.00061
Ge39 0.00010 -0.00001 0.00035
Ge40 0.00000 0.00000 0.00075

Ge14 moved by 0.01299 -0.00750 0.00000
Mg1 0.00011 0.00000 -0.00016
Mg2 0.00006 0.00000 0.00258
Ga1 -0.00008 0.00002 0.00077
Ga2 0.00054 0.00000 -0.00104
Ga3 0.00053 0.00001 0.00146
Ga4 -0.00030 -0.00002 -0.00004
Ge1 0.00055 -0.00018 0.00048
Ge2 0.00947 -0.00547 0.00090
Ge3 -0.00128 0.00081 -0.00052
Ge4 0.00002 -0.00002 0.00050
Ge5 -0.00011 -0.00001 0.00004
Ge6 -0.00031 0.00000 0.00113
Ge7 -0.00007 0.00001 0.00028
Ge8 0.00012 0.00001 -0.00098
Ge9 -0.00035 0.00029 -0.00042
Ge10 0.00007 0.00006 -0.00001
Ge11 0.00028 -0.00001 -0.00047
Ge12 -0.00026 0.00001 -0.00001
Ge13 -0.00010 0.00003 -0.00056
Ge14 -0.14776 0.08818 -0.00229
Ge15 -0.00025 0.00001 0.00033
Ge16 -0.00081 0.00053 -0.00008
Ge17 0.00286 -0.00156 -0.00012
Ge18 -0.00022 0.00011 -0.00040
Ge19 -0.00069 0.00044 0.00031
Ge20 0.13938 -0.08321 0.00166
Ge21 -0.00020 0.00000 0.00064
Ge22 -0.00010 -0.00002 0.00063
Ge23 -0.00023 0.00001 -0.00112
Ge24 0.00000 0.00000 0.00022
Ge25 -0.00076 -0.00001 -0.00204
Ge26 0.00019 0.00000 0.00026
Ge27 -0.00008 0.00002 -0.00158
Ge28 0.00029 -0.00001 0.00122
Ge29 -0.00026 0.00000 -0.00027
Ge30 -0.00028 0.00002 -0.00170
Ge31 -0.00014 0.00000 -0.00017
Ge32 0.00017 0.00000 -0.00014
Ge33 0.00010 0.00001 -0.00023
Ge34 -0.00017 0.00000 -0.00042
Ge35 0.00018 -0.00003 0.00083
Ge36 -0.00004 0.00001 -0.00019
Ge37 -0.00020 0.00001 0.00018
Ge38 0.00007 -0.00002 -0.00061
Ge39 0.00010 -0.00001 0.00035
Ge40 0.00000 0.00000 0.00076

Ge14 moved by -0.01299 0.00750 0.00000
Mg1 0.00011 0.00000 -0.00016
Mg2 0.00006 0.00000 0.00258
Ga1 -0.00006 0.00000 0.00077
Ga2 0.00054 0.00000 -0.00104
Ga3 0.00053 0.00001 0.00146
Ga4 -0.00030 -0.00002 -0.00004
Ge1 -0.00008 0.00018 0.00048
Ge2 -0.00919 0.00530 0.00090
Ge3 0.00146 -0.00077 -0.00052
Ge4 0.00000 0.00000 0.00050
Ge5 -0.00009 -0.00002 0.00004
Ge6 -0.00034 0.00002 0.00114
Ge7 -0.00004 -0.00001 0.00028
Ge8 0.00017 -0.00002 -0.00098
Ge9 0.00061 -0.00027 -0.00042
Ge10 0.00026 -0.00005 -0.00001
Ge11 0.00027 -0.00001 -0.00047
Ge12 -0.00025 0.00000 -0.00001
Ge13 -0.00001 -0.00002 -0.00056
Ge14 0.15023 -0.08388 -0.00228
Ge15 -0.00025 0.00000 0.00033
Ge16 0.00085 -0.00043 -0.00008
Ge17 -0.00259 0.00158 -0.00012
Ge18 0.00023 -0.00015 -0.00040
Ge19 0.00088 -0.00047 0.00031
Ge20 -0.14151 0.07897 0.00165
Ge21 -0.00020 0.00000 0.00064
Ge22 -0.00010 -0.00002 0.00062
Ge23 -0.00024 0.00001 -0.00112
Ge24 0.00000 -0.00001 0.00022
Ge25 -0.00077 -0.00001 -0.00204
Ge26 0.00018 0.00000 0.00026
Ge27 -0.00008 0.00002 -0.00158
Ge28 0.00029 -0.00002 0.00122
Ge29 -0.00026 0.00000 -0.00027
Ge30 -0.00029 0.00002 -0.00170
Ge31 -0.00012 -0.00001 -0.00017
Ge32 0.00015 0.00001 -0.00014
Ge33 0.00009 0.00001 -0.00023
Ge34 -0.00017 0.00000 -0.00042
Ge35 0.00006 0.00004 0.00083
Ge36 -0.00005 0.00001 -0.00019
Ge37 -0.00020 0.00001 0.00018
Ge38 0.00006 -0.00002 -0.00061
Ge39 0.00010 -0.00001 0.00035
Ge40 0.00000 0.00000 0.00076

Ge14 moved by 0.00024 0.00042 0.01499
Mg1 0.00011 0.00000 -0.00016
Mg2 0.00006 0.00000 0.00265
Ga1 -0.00007 0.00001 0.00081
Ga2 0.00054 0.00000 -0.00105
Ga3 0.00053 0.00001 0.00154
Ga4 -0.00030 -0.00002 0.00003
Ge1 0.00024 0.00001 0.00032
Ge2 0.00036 0.00029 0.09651
Ge3 0.00006 -0.00003 0.00897
Ge4 0.00001 -0.00001 0.00018
Ge5 -0.00010 -0.00002 0.00001
Ge6 -0.00033 0.00001 0.00116
Ge7 -0.00006 0.00000 0.00033
Ge8 0.00014 0.00000 -0.00109
Ge9 0.00012 -0.00001 -0.00016
Ge10 0.00017 0.00001 0.00006
Ge11 0.00028 -0.00001 -0.00045
Ge12 -0.00026 0.00001 -0.00004
Ge13 -0.00006 0.00000 -0.00051
Ge14 -0.00281 -0.00486 -0.19663
Ge15 -0.00025 0.00000 0.00032
Ge16 -0.00002 -0.00001 0.00927
Ge17 0.00019 0.00010 -0.00131
Ge18 0.00000 -0.00003 -0.00005
Ge19 0.00008 -0.00004 0.00340
Ge20 0.00280 0.00458 0.07951
Ge21 -0.00020 0.00000 0.00062
Ge22 -0.00010 -0.00002 0.00061
Ge23 -0.00023 0.00001 -0.00112
Ge24 0.00000 -0.00001 0.00023
Ge25 -0.00076 -0.00001 -0.00216
Ge26 0.00019 0.00000 0.00027
Ge27 -0.00008 0.00002 -0.00168
Ge28 0.00029 -0.00002 0.00126
Ge29 -0.00026 0.00000 -0.00028
Ge30 -0.00029 0.00002 -0.00171
Ge31 -0.00013 -0.00001 -0.00011
Ge32 0.00016 0.00001 -0.00019
Ge33 0.00010 0.00001 -0.00021
Ge34 -0.00017 0.00000 -0.00041
Ge35 0.00012 0.00001 0.00077
Ge36 -0.00004 0.00001 -0.00018
Ge37 -0.00020 0.00001 0.00017
Ge38 0.00006 -0.00002 -0.00059
Ge39 0.00010 -0.00001 0.00034
Ge40 0.00000 0.00000 0.00076

Ge14 moved by -0.00024 -0.00042 -0.01499
Mg1 0.00011 0.00000 -0.00015
Mg2 0.00006 0.00000 0.00253
Ga1 -0.00007 0.00001 0.00072
Ga2 0.00054 0.00000 -0.00102
Ga3 0.00053 0.00001 0.00142
Ga4 -0.00030 -0.00002 -0.00009
Ge1 0.00023 -0.00001 0.00064
Ge2 0.00002 -0.00030 -0.10164
Ge3 0.00011 0.00006 -0.00964
Ge4 0.00001 -0.00001 0.00081
Ge5 -0.00010 -0.00002 0.00008
Ge6 -0.00033 0.00001 0.00111
Ge7 -0.00006 0.00000 0.00023
Ge8 0.00014 0.00000 -0.00087
Ge9 0.00014 0.00003 -0.00064
Ge10 0.00017 0.00001 -0.00008
Ge11 0.00028 -0.00001 -0.00049
Ge12 -0.00026 0.00001 0.00002
Ge13 -0.00006 0.00000 -0.00061
Ge14 0.00269 0.00466 0.20334
Ge15 -0.00025 0.00000 0.00034
Ge16 0.00001 0.00004 -0.00966
Ge17 0.00008 -0.00008 0.00103
Ge18 0.00001 -0.00001 -0.00073
Ge19 0.00011 0.00001 -0.00268
Ge20 -0.00238 -0.00440 -0.08078
Ge21 -0.00020 0.00000 0.00065
Ge22 -0.00010 -0.00002 0.00064
Ge23 -0.00023 0.00001 -0.00112
Ge24 0.00000 -0.00001 0.00023
Ge25 -0.00076 -0.00001 -0.00196
Ge26 0.00019 0.00000 0.00025
Ge27 -0.00008 0.00002 -0.00152
Ge28 0.00029 -0.00002 0.00120
Ge29 -0.00026 0.00000 -0.00026
Ge30 -0.00029 0.00002 -0.00170
Ge31 -0.00013 -0.00001 -0.00022
Ge32 0.00016 0.00001 -0.00009
Ge33 0.00010 0.00001 -0.00024
Ge34 -0.00017 0.00000 -0.00043
Ge35 0.00012 0.00000 0.00089
Ge36 -0.00004 0.00001 -0.00019
Ge37 -0.00020 0.00001 0.00019
Ge38 0.00006 -0.00002 -0.00063
Ge39 0.00010 -0.00001 0.00036
Ge40 0.00000 0.00000 0.00077

Ge15 moved by 0.01299 -0.00750 0.00000
Mg1 0.00006 0.00003 -0.00017
Mg2 0.00006 0.00000 0.00259
Ga1 -0.00003 -0.00002 0.00076
Ga2 0.00039 0.00008 -0.00103
Ga3 0.00053 0.00001 0.00147
Ga4 -0.00029 -0.00002 -0.00003
Ge1 0.00024 0.00000 0.00048
Ge2 0.00018 -0.00003 0.00053
Ge3 0.00007 0.00002 -0.00047
Ge4 0.00004 -0.00003 0.00049
Ge5 -0.00026 0.00007 0.00005
Ge6 -0.00146 0.00066 0.00115
Ge7 -0.00025 0.00011 0.00029
Ge8 0.00021 -0.00004 -0.00098
Ge9 0.00011 0.00002 -0.00041
Ge10 0.00012 0.00003 -0.00001
Ge11 0.13889 -0.08288 -0.00208
Ge12 -0.00124 0.00058 0.00004
Ge13 -0.00006 0.00000 -0.00056
Ge14 0.00000 0.00001 -0.00045
Ge15 -0.14759 0.08795 0.00216
Ge16 0.00000 0.00002 -0.00004
Ge17 0.00014 0.00001 -0.00011
Ge18 0.00001 -0.00002 -0.00039
Ge19 0.00011 -0.00002 0.00033
Ge20 0.00017 0.00000 0.00006
Ge21 -0.00154 0.00081 0.00067
Ge22 -0.00016 0.00002 0.00062
Ge23 -0.00022 0.00001 -0.00112
Ge24 0.00000 -0.00001 0.00023
Ge25 -0.00077 -0.00001 -0.00205
Ge26 0.00018 0.00000 0.00026
Ge27 -0.00008 0.00002 -0.00159
Ge28 0.00029 -0.00002 0.00123
Ge29 -0.00026 0.00000 -0.00027
Ge30 -0.00029 0.00002 -0.00170
Ge31 -0.00013 -0.00001 -0.00017
Ge32 0.00016 0.00001 -0.00014
Ge33 0.00969 -0.00560 -0.00057
Ge34 -0.00012 -0.00003 -0.00042
Ge35 0.00012 0.00000 0.00083
Ge36 0.00053 -0.00032 -0.00018
Ge37 -0.00062 0.00026 0.00018
Ge38 0.00298 -0.00171 -0.00059
Ge39 0.00010 -0.00001 0.00035
Ge40 0.00000 0.00000 0.00076

Ge15 moved by -0.01299 0.00750 0.00000
Mg1 0.00016 -0.00003 -0.00017
Mg2 0.00006 0.00000 0.00259
Ga1 -0.00011 0.00003 0.00076
Ga2 0.00069 -0.00009 -0.00104
Ga3 0.00053 0.00001 0.00147
Ga4 -0.00030 -0.00002 -0.00003
Ge1 0.00024 0.00000 0.00048
Ge2 0.00018 -0.00002 0.00053
Ge3 0.00009 0.00000 -0.00047
Ge4 -0.00002 0.00001 0.00049
Ge5 0.00006 -0.00011 0.00005
Ge6 0.00081 -0.00065 0.00115
Ge7 0.00014 -0.00011 0.00029
Ge8 0.00008 0.00004 -0.00098
Ge9 0.00014 0.00000 -0.00041
Ge10 0.00021 -0.00002 -0.00001
Ge11 -0.14077 0.07863 -0.00206
Ge12 0.00074 -0.00055 0.00004
Ge13 -0.00006 0.00000 -0.00056
Ge14 0.00000 0.00000 -0.00045
Ge15 0.14957 -0.08366 0.00216
Ge16 0.00000 0.00002 -0.00004
Ge17 0.00013 0.00001 -0.00011
Ge18 0.00001 -0.00002 -0.00039
Ge19 0.00008 0.00000 0.00033
Ge20 0.00015 0.00000 0.00006
Ge21 0.00118 -0.00076 0.00067
Ge22 -0.00005 -0.00005 0.00062
Ge23 -0.00024 0.00002 -0.00112
Ge24 0.00000 0.00000 0.00023
Ge25 -0.00076 -0.00001 -0.00205
Ge26 0.00019 0.00000 0.00026
Ge27 -0.00008 0.00002 -0.00159
Ge28 0.00029 -0.00001 0.00123
Ge29 -0.00026 0.00001 -0.00027
Ge30 -0.00029 0.00002 -0.00170
Ge31 -0.00013 -0.00001 -0.00017
Ge32 0.00016 0.00001 -0.00014
Ge33 -0.00956 0.00550 -0.00060
Ge34 -0.00023 0.00004 -0.00042
Ge35 0.00012 0.00000 0.00083
Ge36 -0.00062 0.00035 -0.00018
Ge37 0.00023 -0.00023 0.00018
Ge38 -0.00285 0.00166 -0.00059
Ge39 0.00010 -0.00001 0.00035
Ge40 0.00000 0.00000 0.00076

Ge15 moved by 0.00024 0.00042 0.01499
Mg1 0.00011 0.00000 -0.00038
Mg2 0.00006 0.00000 0.00259
Ga1 -0.00007 0.00001 0.00083
Ga2 0.00054 -0.00001 -0.00103
Ga3 0.00053 0.00001 0.00144
Ga4 -0.00030 -0.00002 -0.00005
Ge1 0.00024 0.00000 0.00049
Ge2 0.00018 -0.00002 0.00054
Ge3 0.00008 0.00001 -0.00048
Ge4 0.00001 -0.00001 0.00051
Ge5 -0.00010 -0.00002 0.00021
Ge6 -0.00035 -0.00003 0.00375
Ge7 -0.00006 -0.00001 0.00022
Ge8 0.00015 0.00000 -0.00097
Ge9 0.00013 0.00001 -0.00042
Ge10 0.00017 0.00001 -0.00005
Ge11 0.00279 0.00438 0.07987
Ge12 -0.00028 -0.00003 0.00941
Ge13 -0.00006 0.00000 -0.00056
Ge14 0.00000 0.00000 -0.00046
Ge15 -0.00292 -0.00465 -0.20134
Ge16 0.00000 0.00002 -0.00004
Ge17 0.00014 0.00001 -0.00010
Ge18 0.00001 -0.00002 -0.00040
Ge19 0.00010 -0.00001 0.00034
Ge20 0.00016 0.00000 0.00007
Ge21 -0.00022 -0.00004 0.01002
Ge22 -0.00010 -0.00002 0.00054
Ge23 -0.00023 0.00001 -0.00110
Ge24 0.00000 -0.00001 0.00019
Ge25 -0.00076 -0.00001 -0.00205
Ge26 0.00019 0.00000 0.00027
Ge27 -0.00008 0.00002 -0.00159
Ge28 0.00029 -0.00002 0.00123
Ge29 -0.00026 0.00000 -0.00026
Ge30 -0.00029 0.00002 -0.00167
Ge31 -0.00013 -0.00001 -0.00018
Ge32 0.00016 0.00001 -0.00013
Ge33 0.00028 0.00030 0.10058
Ge34 -0.00017 0.00001 -0.00041
Ge35 0.00012 0.00000 0.00083
Ge36 -0.00003 0.00003 -0.00034
Ge37 -0.00021 0.00000 0.00037
Ge38 0.00012 0.00007 -0.00134
Ge39 0.00010 -0.00001 0.00034
Ge40 0.00000 0.00000 0.00074

Ge15 moved by -0.00024 -0.00042 -0.01499
Mg1 0.00011 0.00000 0.00004
Mg2 0.00006 0.00000 0.00259
Ga1 -0.00007 0.00001 0.00069
Ga2 0.00055 0.00000 -0.00106
Ga3 0.00053 0.00001 0.00150
Ga4 -0.00030 -0.00002 -0.00001
Ge1 0.00024 0.00000 0.00048
Ge2 0.00018 -0.00002 0.00053
Ge3 0.00008 0.00001 -0.00045
Ge4 0.00001 -0.00001 0.00047
Ge5 -0.00010 -0.00001 -0.00010
Ge6 -0.00030 0.00005 -0.00156
Ge7 -0.00005 0.00001 0.00035
Ge8 0.00014 0.00000 -0.00098
Ge9 0.00013 0.00001 -0.00041
Ge10 0.00017 0.00001 0.00001
Ge11 -0.00233 -0.00457 -0.07947
Ge12 -0.00024 0.00004 -0.00968
Ge13 -0.00006 0.00000 -0.00057
Ge14 0.00000 0.00000 -0.00042
Ge15 0.00254 0.00486 0.19447
Ge16 0.00000 0.00002 -0.00002
Ge17 0.00014 0.00001 -0.00010
Ge18 0.00001 -0.00002 -0.00039
Ge19 0.00010 -0.00001 0.00031
Ge20 0.00016 0.00000 0.00004
Ge21 -0.00017 0.00004 -0.00842
Ge22 -0.00010 -0.00002 0.00072
Ge23 -0.00023 0.00001 -0.00113
Ge24 0.00000 -0.00001 0.00027
Ge25 -0.00076 -0.00001 -0.00205
Ge26 0.00019 0.00000 0.00026
Ge27 -0.00008 0.00002 -0.00159
Ge28 0.00029 -0.00002 0.00123
Ge29 -0.00026 0.00000 -0.00029
Ge30 -0.00029 0.00002 -0.00175
Ge31 -0.00013 -0.00001 -0.00016
Ge32 0.00016 0.00001 -0.00015
Ge33 -0.00010 -0.00031 -0.09491
Ge34 -0.00017 0.00000 -0.00044
Ge35 0.00012 0.00000 0.00082
Ge36 -0.00005 0.00000 -0.00002
Ge37 -0.00019 0.00003 -0.00001
Ge38 0.00001 -0.00011 0.00018
Ge39 0.00010 -0.00001 0.00037
Ge40 0.00000 0.00000 0.00080

Ge16 moved by 0.01299 -0.00750 0.00000
Mg1 0.00011 0.00000 -0.00016
Mg2 0.00005 0.00000 0.00258
Ga1 -0.00007 0.00001 0.00077
Ga2 0.00054 0.00000 -0.00104
Ga3 0.00054 0.00000 0.00146
Ga4 -0.00026 -0.00004 -0.00004
Ge1 0.00296 -0.00158 0.00047
Ge2 0.13829 -0.08259 0.00214
Ge3 -0.00033 0.00025 -0.00048
Ge4 0.00000 -0.00001 0.00049
Ge5 -0.00011 -0.00001 0.00004
Ge6 -0.00032 0.00001 0.00114
Ge7 -0.00006 0.00000 0.00028
Ge8 0.00013 0.00000 -0.00098
Ge9 0.00003 0.00007 -0.00041
Ge10 0.00016 0.00002 -0.00001
Ge11 0.00028 -0.00001 -0.00047
Ge12 -0.00026 0.00001 -0.00001
Ge13 -0.00064 0.00034 -0.00057
Ge14 -0.00082 0.00050 -0.00050
Ge15 -0.00025 0.00000 0.00033
Ge16 -0.14624 0.08733 -0.00188
Ge17 0.00975 -0.00556 0.00023
Ge18 -0.00189 0.00105 -0.00042
Ge19 0.00010 -0.00002 0.00034
Ge20 -0.00078 0.00053 0.00005
Ge21 -0.00020 0.00000 0.00064
Ge22 -0.00010 -0.00002 0.00062
Ge23 -0.00023 0.00001 -0.00112
Ge24 0.00000 0.00000 0.00022
Ge25 -0.00076 -0.00001 -0.00203
Ge26 0.00015 0.00002 0.00026
Ge27 -0.00007 0.00002 -0.00158
Ge28 0.00028 -0.00001 0.00122
Ge29 -0.00026 0.00000 -0.00027
Ge30 -0.00028 0.00002 -0.00170
Ge31 -0.00030 0.00009 -0.00017
Ge32 0.00031 -0.00008 -0.00014
Ge33 0.00010 0.00001 -0.00023
Ge34 -0.00017 0.00000 -0.00042
Ge35 0.00071 -0.00034 0.00083
Ge36 -0.00004 0.00001 -0.00018
Ge37 -0.00020 0.00001 0.00018
Ge38 0.00006 -0.00002 -0.00061
Ge39 0.00010 -0.00001 0.00035
Ge40 0.00000 0.00000 0.00076

Ge16 moved by -0.01299 0.00750 0.00000
Mg1 0.00011 0.00000 -0.00016
Mg2 0.00006 -0.00001 0.00258
Ga1 -0.00007 0.00001 0.00077
Ga2 0.00054 0.00000 -0.00104
Ga3 0.00052 0.00002 0.00146
Ga4 -0.00033 0.00000 -0.00004
Ge1 -0.00250 0.00157 0.00047
Ge2 -0.14037 0.07831 0.00213
Ge3 0.00050 -0.00023 -0.00048
Ge4 0.00002 -0.00002 0.00049
Ge5 -0.00009 -0.00002 0.00004
Ge6 -0.00033 0.00001 0.00114
Ge7 -0.00005 0.00000 0.00028
Ge8 0.00016 -0.00001 -0.00098
Ge9 0.00023 -0.00005 -0.00041
Ge10 0.00018 0.00000 -0.00001
Ge11 0.00028 -0.00001 -0.00047
Ge12 -0.00026 0.00000 -0.00001
Ge13 0.00053 -0.00033 -0.00057
Ge14 0.00084 -0.00046 -0.00050
Ge15 -0.00025 0.00000 0.00033
Ge16 0.14872 -0.08298 -0.00188
Ge17 -0.00950 0.00555 0.00024
Ge18 0.00188 -0.00113 -0.00042
Ge19 0.00009 -0.00001 0.00034
Ge20 0.00109 -0.00055 0.00005
Ge21 -0.00020 0.00000 0.00064
Ge22 -0.00010 -0.00002 0.00062
Ge23 -0.00024 0.00001 -0.00112
Ge24 0.00001 -0.00001 0.00022
Ge25 -0.00076 -0.00001 -0.00203
Ge26 0.00022 -0.00003 0.00026
Ge27 -0.00009 0.00003 -0.00158
Ge28 0.00030 -0.00002 0.00122
Ge29 -0.00026 0.00001 -0.00027
Ge30 -0.00029 0.00002 -0.00170
Ge31 0.00004 -0.00010 -0.00017
Ge32 0.00001 0.00009 -0.00014
Ge33 0.00010 0.00001 -0.00023
Ge34 -0.00017 0.00000 -0.00042
Ge35 -0.00048 0.00035 0.00083
Ge36 -0.00005 0.00002 -0.00018
Ge37 -0.00020 0.00001 0.00018
Ge38 0.00006 -0.00002 -0.00061
Ge39 0.00010 -0.00001 0.00035
Ge40 0.00000 0.00000 0.00076

Ge16 moved by 0.00024 0.00042 0.01499
Mg1 0.00011 0.00000 -0.00020
Mg2 0.00006 0.00000 0.00270
Ga1 -0.00007 0.00001 0.00064
Ga2 0.00054 0.00000 -0.00094
Ga3 0.00053 0.00001 0.00160
Ga4 -0.00030 -0.00002 0.00006
Ge1 0.00029 0.00009 -0.00071
Ge2 0.00281 0.00452 0.07868
Ge3 0.00007 0.00000 -0.00024
Ge4 0.00001 -0.00001 0.00041
Ge5 -0.00010 -0.00002 0.00010
Ge6 -0.00033 0.00001 0.00113
Ge7 -0.00006 0.00000 0.00032
Ge8 0.00014 0.00000 -0.00100
Ge9 0.00013 0.00001 -0.00037
Ge10 0.00017 0.00001 0.00005
Ge11 0.00028 -0.00001 -0.00046
Ge12 -0.00026 0.00001 -0.00003
Ge13 -0.00007 -0.00002 -0.00024
Ge14 -0.00001 -0.00002 0.00915
Ge15 -0.00025 0.00000 0.00032
Ge16 -0.00278 -0.00480 -0.18990
Ge17 0.00031 0.00033 0.08987
Ge18 -0.00003 -0.00008 0.00990
Ge19 0.00010 -0.00001 -0.00002
Ge20 0.00014 -0.00003 0.00313
Ge21 -0.00020 0.00000 0.00063
Ge22 -0.00010 -0.00002 0.00061
Ge23 -0.00023 0.00001 -0.00113
Ge24 0.00000 -0.00001 0.00024
Ge25 -0.00076 -0.00001 -0.00226
Ge26 0.00018 -0.00001 0.00031
Ge27 -0.00008 0.00002 -0.00173
Ge28 0.00029 -0.00002 0.00129
Ge29 -0.00026 0.00000 -0.00029
Ge30 -0.00029 0.00002 -0.00175
Ge31 -0.00014 -0.00001 -0.00007
Ge32 0.00016 0.00001 -0.00024
Ge33 0.00010 0.00001 -0.00022
Ge34 -0.00017 0.00000 -0.00042
Ge35 0.00013 0.00002 0.00058
Ge36 -0.00004 0.00001 -0.00019
Ge37 -0.00020 0.00001 0.00018
Ge38 0.00006 -0.00002 -0.00060
Ge39 0.00010 -0.00001 0.00036
Ge40 0.00000 0.00000 0.00077

Ge16 moved by -0.00024 -0.00042 -0.01499
Mg1 0.00011 0.00000 -0.00013
Mg2 0.00006 0.00000 0.00250
Ga1 -0.00007 0.00001 0.00085
Ga2 0.00054 0.00000 -0.00110
Ga3 0.00053 0.00001 0.00137
Ga4 -0.00030 -0.00002 -0.00009
Ge1 0.00018 -0.00009 0.00165
Ge2 -0.00235 -0.00439 -0.07913
Ge3 0.00009 0.00002 -0.00068
Ge4 0.00001 -0.00001 0.00057
Ge5 -0.00010 -0.00002 0.00001
Ge6 -0.00033 0.00001 0.00113
Ge7 -0.00006 0.00000 0.00024
Ge8 0.00014 0.00000 -0.00094
Ge9 0.00013 0.00001 -0.00047
Ge10 0.00017 0.00001 -0.00007
Ge11 0.00028 -0.00001 -0.00049
Ge12 -0.00026 0.00001 0.00001
Ge13 -0.00005 0.00002 -0.00086
Ge14 0.00002 0.00003 -0.00976
Ge15 -0.00025 0.00000 0.00033
Ge16 0.00266 0.00463 0.19715
Ge17 -0.00002 -0.00028 -0.09593
Ge18 0.00004 0.00004 -0.01091
Ge19 0.00010 -0.00001 0.00067
Ge20 0.00018 0.00003 -0.00299
Ge21 -0.00020 0.00000 0.00066
Ge22 -0.00010 -0.00002 0.00063
Ge23 -0.00023 0.00001 -0.00110
Ge24 0.00000 -0.00001 0.00021
Ge25 -0.00076 -0.00001 -0.00190
Ge26 0.00019 0.00000 0.00020
Ge27 -0.00008 0.00002 -0.00149
Ge28 0.00029 -0.00002 0.00118
Ge29 -0.00026 0.00000 -0.00025
Ge30 -0.00029 0.00002 -0.00167
Ge31 -0.00013 0.00000 -0.00027
Ge32 0.00015 0.00000 -0.00004
Ge33 0.00010 0.00001 -0.00024
Ge34 -0.00017 0.00000 -0.00042
Ge35 0.00011 -0.00002 0.00107
Ge36 -0.00005 0.00001 -0.00019
Ge37 -0.00020 0.00001 0.00018
Ge38 0.00006 -0.00002 -0.00062
Ge39 0.00010 -0.00001 0.00035
Ge40 0.00000 0.00000 0.00076

Ge17 moved by 0.01299 -0.00750 0.00000
Mg1 0.00011 0.00000 -0.00016
Mg2 0.00006 0.00000 0.00258
Ga1 -0.00007 0.00001 0.00077
Ga2 0.00053 0.00000 -0.00104
Ga3 0.00056 -0.00001 0.00146
Ga4 -0.00033 0.00000 -0.00005
Ge1 -0.00055 0.00048 0.00053
Ge2 -0.00170 0.00103 0.00056
Ge3 0.00067 -0.00033 -0.00047
Ge4 -0.00003 0.00002 0.00049
Ge5 -0.00009 -0.00002 0.00004
Ge6 -0.00033 0.00001 0.00114
Ge7 -0.00005 -0.00001 0.00028
Ge8 0.00014 0.00000 -0.00098
Ge9 0.00028 -0.00008 -0.00041
Ge10 0.00020 -0.00001 -0.00001
Ge11 0.00028 -0.00001 -0.00047
Ge12 -0.00026 0.00000 -0.00001
Ge13 -0.00099 0.00053 -0.00054
Ge14 0.00272 -0.00158 -0.00044
Ge15 -0.00025 0.00000 0.00033
Ge16 0.00961 -0.00556 -0.00039
Ge17 -0.14615 0.08733 0.00172
Ge18 0.13812 -0.08257 -0.00198
Ge19 -0.00006 0.00008 0.00033
Ge20 -0.00043 0.00034 0.00007
Ge21 -0.00020 0.00000 0.00064
Ge22 -0.00010 -0.00002 0.00062
Ge23 -0.00024 0.00001 -0.00112
Ge24 0.00001 -0.00001 0.00022
Ge25 -0.00081 0.00001 -0.00203
Ge26 0.00017 0.00000 0.00026
Ge27 -0.00009 0.00003 -0.00158
Ge28 0.00031 -0.00003 0.00122
Ge29 -0.00026 0.00001 -0.00027
Ge30 -0.00030 0.00003 -0.00170
Ge31 -0.00011 -0.00002 -0.00017
Ge32 0.00006 0.00007 -0.00014
Ge33 0.00010 0.00001 -0.00023
Ge34 -0.00017 0.00001 -0.00042
Ge35 -0.00032 0.00026 0.00083
Ge36 -0.00004 0.00001 -0.00019
Ge37 -0.00020 0.00001 0.00018
Ge38 0.00006 -0.00002 -0.00061
Ge39 0.00011 -0.00001 0.00035
Ge40 0.00000 0.00000 0.00076

Ge17 moved by -0.01299 0.00750 0.00000
Mg1 0.00011 0.00000 -0.00016
Mg2 0.00006 0.00000 0.00258
Ga1 -0.00007 0.00001 0.00077
Ga2 0.00055 -0.00001 -0.00104
Ga3 0.00050 0.00003 0.00146
Ga4 -0.00026 -0.00004 -0.00005
Ge1 0.00105 -0.00045 0.00053
Ge2 0.00203 -0.00112 0.00056
Ge3 -0.00051 0.00035 -0.00047
Ge4 0.00005 -0.00003 0.00049
Ge5 -0.00011 -0.00001 0.00004
Ge6 -0.00032 0.00001 0.00113
Ge7 -0.00007 0.00001 0.00028
Ge8 0.00015 -0.00001 -0.00098
Ge9 -0.00003 0.00010 -0.00041
Ge10 0.00013 0.00003 -0.00001
Ge11 0.00028 -0.00001 -0.00047
Ge12 -0.00026 0.00001 -0.00001
Ge13 0.00086 -0.00054 -0.00054
Ge14 -0.00273 0.00157 -0.00045
Ge15 -0.00025 0.00000 0.00033
Ge16 -0.00964 0.00556 -0.00037
Ge17 0.14891 -0.08300 0.00174
Ge18 -0.14055 0.07830 -0.00201
Ge19 0.00026 -0.00010 0.00033
Ge20 0.00075 -0.00034 0.00007
Ge21 -0.00020 0.00000 0.00064
Ge22 -0.00010 -0.00002 0.00062
Ge23 -0.00023 0.00001 -0.00112
Ge24 0.00000 0.00000 0.00022
Ge25 -0.00072 -0.00004 -0.00203
Ge26 0.00020 -0.00001 0.00026
Ge27 -0.00006 0.00001 -0.00158
Ge28 0.00027 0.00000 0.00122
Ge29 -0.00025 0.00000 -0.00027
Ge30 -0.00028 0.00002 -0.00170
Ge31 -0.00016 0.00001 -0.00017
Ge32 0.00026 -0.00005 -0.00014
Ge33 0.00010 0.00001 -0.00023
Ge34 -0.00017 0.00000 -0.00042
Ge35 0.00055 -0.00025 0.00083
Ge36 -0.00004 0.00001 -0.00019
Ge37 -0.00020 0.00001 0.00018
Ge38 0.00007 -0.00002 -0.00061
Ge39 0.00010 -0.00001 0.00035
Ge40 0.00000 0.00000 0.00076

Ge17 moved by 0.00024 0.00042 0.01499
Mg1 0.00011 0.00000 -0.00013
Mg2 0.00006 0.00000 0.00248
Ga1 -0.00007 0.00001 0.00082
Ga2 0.00054 0.00000 -0.00107
Ga3 0.00053 0.00001 0.00135
Ga4 -0.00030 -0.00002 -0.00010
Ge1 0.00022 -0.00003 0.00995
Ge2 0.00014 -0.00008 0.01117
Ge3 0.00009 0.00003 -0.00071
Ge4 0.00001 -0.00001 0.00056
Ge5 -0.00010 -0.00002 0.00001
Ge6 -0.00033 0.00001 0.00113
Ge7 -0.00006 0.00000 0.00025
Ge8 0.00014 0.00000 -0.00095
Ge9 0.00013 0.00001 -0.00051
Ge10 0.00017 0.00001 -0.00007
Ge11 0.00028 -0.00001 -0.00049
Ge12 -0.00026 0.00001 0.00001
Ge13 -0.00008 -0.00003 0.00246
Ge14 0.00005 0.00009 -0.00160
Ge15 -0.00025 0.00000 0.00034
Ge16 0.00016 0.00031 0.09580
Ge17 -0.00253 -0.00461 -0.19745
Ge18 0.00254 0.00435 0.07921
Ge19 0.00010 -0.00002 0.00043
Ge20 0.00015 -0.00002 0.00032
Ge21 -0.00020 0.00000 0.00065
Ge22 -0.00010 -0.00002 0.00063
Ge23 -0.00023 0.00001 -0.00110
Ge24 0.00000 0.00000 0.00021
Ge25 -0.00076 -0.00001 -0.00184
Ge26 0.00019 0.00000 0.00018
Ge27 -0.00008 0.00002 -0.00146
Ge28 0.00029 -0.00002 0.00116
Ge29 -0.00026 0.00000 -0.00024
Ge30 -0.00029 0.00002 -0.00165
Ge31 -0.00013 -0.00001 -0.00053
Ge32 0.00016 0.00001 -0.00008
Ge33 0.00010 0.00001 -0.00023
Ge34 -0.00017 0.00000 -0.00042
Ge35 0.00011 -0.00001 0.00104
Ge36 -0.00005 0.00001 -0.00018
Ge37 -0.00020 0.00001 0.00017
Ge38 0.00006 -0.00002 -0.00061
Ge39 0.00010 -0.00001 0.00035
Ge40 0.00000 0.00000 0.00075

Ge17 moved by -0.00024 -0.00042 -0.01499
Mg1 0.00011 0.00000 -0.00021
Mg2 0.00006 0.00000 0.00271
Ga1 -0.00007 0.00001 0.00064
Ga2 0.00054 0.00000 -0.00095
Ga3 0.00053 0.00001 0.00162
Ga4 -0.00030 -0.00002 0.00006
Ge1 0.00025 0.00002 -0.00930
Ge2 0.00021 0.00003 -0.00989
Ge3 0.00007 -0.00001 -0.00022
Ge4 0.00001 -0.00001 0.00042
Ge5 -0.00010 -0.00002 0.00011
Ge6 -0.00033 0.00001 0.00113
Ge7 -0.00006 0.00000 0.00032
Ge8 0.00014 0.00000 -0.00099
Ge9 0.00013 0.00001 -0.00033
Ge10 0.00017 0.00001 0.00004
Ge11 0.00028 -0.00001 -0.00046
Ge12 -0.00026 0.00001 -0.00003
Ge13 -0.00004 0.00003 -0.00356
Ge14 -0.00005 -0.00008 0.00074
Ge15 -0.00025 0.00000 0.00032
Ge16 -0.00018 -0.00030 -0.09002
Ge17 0.00292 0.00483 0.18987
Ge18 -0.00263 -0.00456 -0.07843
Ge19 0.00010 -0.00001 0.00024
Ge20 0.00017 0.00002 -0.00022
Ge21 -0.00020 0.00000 0.00062
Ge22 -0.00010 -0.00002 0.00062
Ge23 -0.00023 0.00001 -0.00113
Ge24 0.00000 -0.00001 0.00024
Ge25 -0.00076 -0.00001 -0.00229
Ge26 0.00019 0.00000 0.00033
Ge27 -0.00008 0.00002 -0.00176
Ge28 0.00029 -0.00002 0.00131
Ge29 -0.00026 0.00000 -0.00030
Ge30 -0.00029 0.00002 -0.00176
Ge31 -0.00013 -0.00001 0.00020
Ge32 0.00016 0.00001 -0.00020
Ge33 0.00010 0.00001 -0.00022
Ge34 -0.00017 0.00000 -0.00042
Ge35 0.00013 0.00002 0.00059
Ge36 -0.00004 0.00002 -0.00019
Ge37 -0.00020 0.00001 0.00019
Ge38 0.00006 -0.00002 -0.00060
Ge39 0.00010 -0.00001 0.00036
Ge40 0.00000 0.00000 0.00078

Ge18 moved by 0.01299 -0.00750 0.00000
Mg1 0.00011 0.00000 -0.00016
Mg2 0.00005 0.00000 0.00258
Ga1 -0.00007 0.00001 0.00077
Ga2 0.00055 0.00000 -0.00104
Ga3 0.00050 0.00003 0.00146
Ga4 -0.00018 -0.00008 -0.00005
Ge1 0.00957 -0.00531 0.00084
Ge2 -0.00074 0.00051 0.00052
Ge3 0.00001 0.00005 -0.00047
Ge4 0.00002 -0.00001 0.00049
Ge5 -0.00010 -0.00002 0.00004
Ge6 -0.00033 0.00001 0.00113
Ge7 -0.00006 0.00000 0.00028
Ge8 0.00015 0.00000 -0.00098
Ge9 0.00011 0.00002 -0.00041
Ge10 0.00016 0.00001 -0.00001
Ge11 0.00028 -0.00001 -0.00047
Ge12 -0.00026 0.00000 -0.00001
Ge13 -0.00137 0.00072 -0.00060
Ge14 -0.00023 0.00013 -0.00046
Ge15 -0.00025 0.00000 0.00033
Ge16 -0.00189 0.00110 -0.00010
Ge17 0.14069 -0.07832 0.00151
Ge18 -0.14866 0.08296 -0.00224
Ge19 0.00012 -0.00002 0.00034
Ge20 0.00027 -0.00007 0.00007
Ge21 -0.00020 0.00000 0.00064
Ge22 -0.00010 -0.00002 0.00062
Ge23 -0.00023 0.00001 -0.00112
Ge24 0.00000 0.00000 0.00022
Ge25 -0.00071 -0.00004 -0.00203
Ge26 0.00012 0.00003 0.00026
Ge27 -0.00005 0.00001 -0.00158
Ge28 0.00027 0.00000 0.00122
Ge29 -0.00025 0.00000 -0.00027
Ge30 -0.00027 0.00001 -0.00170
Ge31 -0.00064 0.00028 -0.00018
Ge32 0.00072 -0.00031 -0.00014
Ge33 0.00010 0.00001 -0.00023
Ge34 -0.00017 0.00000 -0.00042
Ge35 0.00305 -0.00169 0.00082
Ge36 -0.00005 0.00001 -0.00019
Ge37 -0.00020 0.00001 0.00018
Ge38 0.00006 -0.00002 -0.00061
Ge39 0.00010 -0.00001 0.00035
Ge40 0.00000 0.00000 0.00076

Ge18 moved by -0.01299 0.00750 0.00000
Mg1 0.00011 0.00000 -0.00016
Mg2 0.00006 -0.00001 0.00258
Ga1 -0.00007 0.00001 0.00077
Ga2 0.00054 0.00000 -0.00104
Ga3 0.00056 -0.00001 0.00146
Ga4 -0.00041 0.00005 -0.00005
Ge1 -0.00902 0.00543 0.00086
Ge2 0.00110 -0.00055 0.00052
Ge3 0.00015 -0.00003 -0.00047
Ge4 0.00000 0.00000 0.00049
Ge5 -0.00010 -0.00002 0.00004
Ge6 -0.00033 0.00001 0.00114
Ge7 -0.00005 0.00000 0.00028
Ge8 0.00014 0.00000 -0.00098
Ge9 0.00015 0.00000 -0.00041
Ge10 0.00017 0.00001 -0.00001
Ge11 0.00028 -0.00001 -0.00047
Ge12 -0.00026 0.00001 -0.00001
Ge13 0.00121 -0.00078 -0.00060
Ge14 0.00022 -0.00013 -0.00046
Ge15 -0.00025 0.00000 0.00033
Ge16 0.00188 -0.00108 -0.00010
Ge17 -0.13798 0.08255 0.00149
Ge18 0.14621 -0.08726 -0.00222
Ge19 0.00008 0.00000 0.00034
Ge20 0.00005 0.00007 0.00007
Ge21 -0.00020 0.00000 0.00064
Ge22 -0.00010 -0.00002 0.00062
Ge23 -0.00024 0.00001 -0.00112
Ge24 0.00001 -0.00001 0.00022
Ge25 -0.00082 0.00002 -0.00203
Ge26 0.00025 -0.00004 0.00026
Ge27 -0.00010 0.00003 -0.00158
Ge28 0.00031 -0.00003 0.00122
Ge29 -0.00026 0.00001 -0.00027
Ge30 -0.00030 0.00003 -0.00170
Ge31 0.00037 -0.00030 -0.00018
Ge32 -0.00041 0.00034 -0.00014
Ge33 0.00010 0.00001 -0.00023
Ge34 -0.00017 0.00001 -0.00042
Ge35 -0.00281 0.00170 0.00082
Ge36 -0.00004 0.00001 -0.00019
Ge37 -0.00020 0.00001 0.00018
Ge38 0.00006 -0.00002 -0.00061
Ge39 0.00011 -0.00002 0.00035
Ge40 0.00000 0.00000 0.00076

Ge18 moved by 0.00024 0.00042 0.01499
Mg1 0.00011 0.00000 -0.00022
Mg2 0.00006 0.00000 0.00271
Ga1 -0.00007 0.00001 0.00053
Ga2 0.00054 0.00000 -0.00090
Ga3 0.00053 0.00001 0.00160
Ga4 -0.00029 -0.00002 0.00002
Ge1 0.00041 0.00031 0.09644
Ge2 0.00016 -0.00006 0.00509
Ge3 0.00008 0.00001 -0.00045
Ge4 0.00001 -0.00001 0.00045
Ge5 -0.00010 -0.00002 0.00013
Ge6 -0.00033 0.00001 0.00113
Ge7 -0.00006 0.00000 0.00033
Ge8 0.00014 0.00000 -0.00096
Ge9 0.00013 0.00001 -0.00038
Ge10 0.00017 0.00001 0.00002
Ge11 0.00028 -0.00001 -0.00045
Ge12 -0.00026 0.00001 -0.00003
Ge13 -0.00009 -0.00004 0.00893
Ge14 0.00000 0.00000 -0.00007
Ge15 -0.00025 0.00000 0.00032
Ge16 -0.00003 -0.00004 0.01059
Ge17 0.00277 0.00455 0.07787
Ge18 -0.00277 -0.00483 -0.19815
Ge19 0.00010 -0.00001 0.00022
Ge20 0.00016 0.00000 -0.00027
Ge21 -0.00020 0.00000 0.00062
Ge22 -0.00010 -0.00002 0.00061
Ge23 -0.00023 0.00001 -0.00112
Ge24 0.00000 -0.00001 0.00023
Ge25 -0.00076 -0.00001 -0.00227
Ge26 0.00018 -0.00001 0.00030
Ge27 -0.00008 0.00002 -0.00173
Ge28 0.00029 -0.00002 0.00129
Ge29 -0.00026 0.00000 -0.00029
Ge30 -0.00029 0.00002 -0.00174
Ge31 -0.00014 -0.00002 0.00014
Ge32 0.00017 0.00003 -0.00039
Ge33 0.00010 0.00001 -0.00021
Ge34 -0.00017 0.00000 -0.00041
Ge35 0.00017 0.00010 -0.00002
Ge36 -0.00005 0.00001 -0.00018
Ge37 -0.00020 0.00001 0.00018
Ge38 0.00006 -0.00002 -0.00060
Ge39 0.00010 -0.00001 0.00035
Ge40 0.00000 0.00000 0.00076

Ge18 moved by -0.00024 -0.00042 -0.01499
Mg1 0.00011 0.00000 -0.00012
Mg2 0.00006 0.00000 0.00252
Ga1 -0.00007 0.00001 0.00092
Ga2 0.00054 0.00000 -0.00113
Ga3 0.00053 0.00001 0.00143
Ga4 -0.00030 -0.00002 0.00000
Ge1 0.00009 -0.00028 -0.10172
Ge2 0.00019 0.00000 -0.00419
Ge3 0.00008 0.00001 -0.00048
Ge4 0.00001 -0.00001 0.00052
Ge5 -0.00010 -0.00002 -0.00001
Ge6 -0.00033 0.00001 0.00113
Ge7 -0.00006 0.00000 0.00024
Ge8 0.00014 0.00000 -0.00098
Ge9 0.00013 0.00001 -0.00045
Ge10 0.00017 0.00001 -0.00004
Ge11 0.00028 -0.00001 -0.00049
Ge12 -0.00026 0.00001 0.00001
Ge13 -0.00004 0.00004 -0.01028
Ge14 0.00000 0.00001 -0.00076
Ge15 -0.00025 0.00000 0.00034
Ge16 0.00004 0.00008 -0.01021
Ge17 -0.00240 -0.00436 -0.07975
Ge18 0.00267 0.00459 0.20527
Ge19 0.00010 -0.00001 0.00043
Ge20 0.00016 0.00000 0.00035
Ge21 -0.00020 0.00000 0.00066
Ge22 -0.00010 -0.00002 0.00064
Ge23 -0.00023 0.00001 -0.00112
Ge24 0.00000 0.00000 0.00023
Ge25 -0.00077 -0.00001 -0.00195
Ge26 0.00019 0.00000 0.00021
Ge27 -0.00008 0.00002 -0.00156
Ge28 0.00029 -0.00002 0.00121
Ge29 -0.00026 0.00000 -0.00026
Ge30 -0.00029 0.00002 -0.00169
Ge31 -0.00012 0.00001 -0.00046
Ge32 0.00015 -0.00001 0.00010
Ge33 0.00010 0.00001 -0.00024
Ge34 -0.00017 0.00000 -0.00043
Ge35 0.00006 -0.00009 0.00162
Ge36 -0.00004 0.00002 -0.00019
Ge37 -0.00020 0.00001 0.00019
Ge38 0.00006 -0.00002 -0.00062
Ge39 0.00010 -0.00001 0.00036
Ge40 0.00000 0.00000 0.00077

Ge19 moved by 0.01299 -0.00750 0.00000
Mg1 0.00011 0.00000 -0.00016
Mg2 0.00006 0.00000 0.00258
Ga1 0.00026 -0.00018 0.00077
Ga2 0.00055 -0.00001 -0.00104
Ga3 0.00053 0.00001 0.00147
Ga4 -0.00029 -0.00002 -0.00004
Ge1 0.00023 0.00000 0.00048
Ge2 -0.00029 0.00025 0.00053
Ge3 0.14145 -0.07879 -0.00207
Ge4 -0.00127 0.00069 0.00052
Ge5 -0.00004 -0.00005 0.00004
Ge6 -0.00036 0.00003 0.00114
Ge7 0.00007 -0.00007 0.00028
Ge8 -0.00007 0.00012 -0.00097
Ge9 0.00976 -0.00547 -0.00077
Ge10 0.00288 -0.00155 0.00000
Ge11 0.00026 0.00000 -0.00047
Ge12 -0.00023 -0.00001 -0.00001
Ge13 -0.00006 0.00000 -0.00056
Ge14 -0.00078 0.00047 -0.00043
Ge15 -0.00023 0.00000 0.00033
Ge16 0.00001 0.00002 -0.00004
Ge17 -0.00003 0.00010 -0.00011
Ge18 0.00003 -0.00003 -0.00039
Ge19 -0.14989 0.08373 0.00216
Ge20 -0.00118 0.00076 0.00011
Ge21 -0.00019 -0.00001 0.00064
Ge22 -0.00010 -0.00002 0.00063
Ge23 -0.00024 0.00001 -0.00112
Ge24 0.00000 -0.00001 0.00022
Ge25 -0.00076 -0.00001 -0.00204
Ge26 0.00018 0.00000 0.00026
Ge27 -0.00008 0.00002 -0.00159
Ge28 0.00029 -0.00002 0.00122
Ge29 -0.00026 0.00000 -0.00027
Ge30 -0.00029 0.00002 -0.00170
Ge31 -0.00013 -0.00001 -0.00017
Ge32 0.00016 0.00001 -0.00014
Ge33 0.00008 0.00002 -0.00023
Ge34 -0.00017 0.00001 -0.00042
Ge35 0.00012 0.00000 0.00083
Ge36 -0.00005 0.00002 -0.00019
Ge37 -0.00019 0.00001 0.00018
Ge38 0.00006 -0.00002 -0.00061
Ge39 0.00010 -0.00001 0.00035
Ge40 0.00000 0.00000 0.00076

Ge19 moved by -0.01299 0.00750 0.00000
Mg1 0.00011 0.00000 -0.00016
Mg2 0.00006 0.00000 0.00258
Ga1 -0.00041 0.00020 0.00077
Ga2 0.00053 0.00000 -0.00104
Ga3 0.00053 0.00001 0.00147
Ga4 -0.00030 -0.00002 -0.00004
Ge1 0.00025 -0.00001 0.00048
Ge2 0.00065 -0.00030 0.00053
Ge3 -0.13885 0.08304 -0.00207
Ge4 0.00126 -0.00077 0.00052
Ge5 -0.00016 0.00002 0.00004
Ge6 -0.00029 -0.00001 0.00114
Ge7 -0.00018 0.00007 0.00028
Ge8 0.00036 -0.00013 -0.00097
Ge9 -0.00943 0.00561 -0.00078
Ge10 -0.00254 0.00158 0.00000
Ge11 0.00030 -0.00002 -0.00047
Ge12 -0.00029 0.00002 -0.00001
Ge13 -0.00006 0.00000 -0.00056
Ge14 0.00079 -0.00045 -0.00043
Ge15 -0.00026 0.00001 0.00033
Ge16 -0.00001 0.00002 -0.00004
Ge17 0.00030 -0.00008 -0.00011
Ge18 -0.00002 -0.00001 -0.00039
Ge19 0.14761 -0.08803 0.00217
Ge20 0.00148 -0.00078 0.00011
Ge21 -0.00021 0.00000 0.00064
Ge22 -0.00010 -0.00002 0.00063
Ge23 -0.00023 0.00001 -0.00112
Ge24 0.00000 0.00000 0.00022
Ge25 -0.00076 -0.00001 -0.00204
Ge26 0.00019 0.00000 0.00026
Ge27 -0.00008 0.00002 -0.00159
Ge28 0.00029 -0.00002 0.00122
Ge29 -0.00026 0.00000 -0.00027
Ge30 -0.00029 0.00002 -0.00170
Ge31 -0.00013 -0.00001 -0.00017
Ge32 0.00016 0.00001 -0.00014
Ge33 0.00011 0.00000 -0.00023
Ge34 -0.00017 0.00000 -0.00042
Ge35 0.00012 0.00000 0.00083
Ge36 -0.00004 0.00001 -0.00019
Ge37 -0.00020 0.00002 0.00018
Ge38 0.00007 -0.00003 -0.00061
Ge39 0.00010 -0.00001 0.00035
Ge40 0.00000 0.00000 0.00076

Ge19 moved by 0.00024 0.00042 0.01499
Mg1 0.00011 0.00000 -0.00011
Mg2 0.00006 0.00000 0.00256
Ga1 -0.00006 0.00002 0.00063
Ga2 0.00054 0.00000 -0.00108
Ga3 0.00053 0.00001 0.00145
Ga4 -0.00030 -0.00002 -0.00005
Ge1 0.00024 0.00000 0.00054
Ge2 0.00017 -0.00004 0.00080
Ge3 0.00261 0.00440 0.08055
Ge4 -0.00001 -0.00005 0.01021
Ge5 -0.00010 -0.00002 0.00006
Ge6 -0.00033 0.00001 0.00111
Ge7 -0.00006 0.00000 0.00012
Ge8 0.00014 -0.00001 -0.00062
Ge9 0.00030 0.00030 0.10026
Ge10 0.00022 0.00010 -0.00100
Ge11 0.00028 -0.00001 -0.00050
Ge12 -0.00026 0.00001 0.00003
Ge13 -0.00006 0.00000 -0.00062
Ge14 -0.00001 -0.00002 0.00258
Ge15 -0.00025 0.00000 0.00034
Ge16 0.00000 0.00002 -0.00037
Ge17 0.00013 0.00001 0.00000
Ge18 0.00001 -0.00002 -0.00049
Ge19 -0.00258 -0.00466 -0.20244
Ge20 0.00013 -0.00005 0.00939
Ge21 -0.00020 0.00000 0.00066
Ge22 -0.00010 -0.00002 0.00064
Ge23 -0.00023 0.00001 -0.00112
Ge24 0.00000 -0.00001 0.00023
Ge25 -0.00076 -0.00001 -0.00202
Ge26 0.00019 0.00000 0.00025
Ge27 -0.00008 0.00002 -0.00156
Ge28 0.00029 -0.00002 0.00122
Ge29 -0.00026 0.00000 -0.00027
Ge30 -0.00029 0.00002 -0.00171
Ge31 -0.00013 -0.00001 -0.00020
Ge32 0.00016 0.00001 -0.00011
Ge33 0.00010 0.00001 -0.00025
Ge34 -0.00017 0.00000 -0.00043
Ge35 0.00012 0.00000 0.00085
Ge36 -0.00005 0.00001 -0.00020
Ge37 -0.00020 0.00001 0.00019
Ge38 0.00006 -0.00002 -0.00062
Ge39 0.00010 -0.00001 0.00036
Ge40 0.00000 0.00000 0.00077

Ge19 moved by -0.00024 -0.00042 -0.01499
Mg1 0.00011 0.00000 -0.00021
Mg2 0.00006 0.00000 0.00260
Ga1 -0.00008 0.00000 0.00088
Ga2 0.00054 0.00000 -0.00097
Ga3 0.00053 0.00001 0.00147
Ga4 -0.00030 -0.00002 -0.00003
Ge1 0.00024 0.00000 0.00042
Ge2 0.00019 -0.00001 0.00024
Ge3 -0.00255 -0.00456 -0.08015
Ge4 0.00004 0.00003 -0.00888
Ge5 -0.00010 -0.00002 0.00005
Ge6 -0.00033 0.00001 0.00116
Ge7 -0.00006 -0.00001 0.00044
Ge8 0.00015 0.00000 -0.00131
Ge9 -0.00006 -0.00031 -0.09501
Ge10 0.00012 -0.00008 0.00101
Ge11 0.00028 -0.00001 -0.00045
Ge12 -0.00026 0.00000 -0.00005
Ge13 -0.00006 0.00000 -0.00050
Ge14 0.00001 0.00003 -0.00352
Ge15 -0.00025 0.00000 0.00032
Ge16 0.00000 0.00002 0.00032
Ge17 0.00014 0.00002 -0.00021
Ge18 0.00001 -0.00002 -0.00029
Ge19 0.00290 0.00485 0.19560
Ge20 0.00018 0.00004 -0.00954
Ge21 -0.00020 0.00000 0.00062
Ge22 -0.00010 -0.00002 0.00061
Ge23 -0.00023 0.00001 -0.00111
Ge24 0.00000 -0.00001 0.00022
Ge25 -0.00076 -0.00001 -0.00205
Ge26 0.00019 0.00000 0.00028
Ge27 -0.00008 0.00002 -0.00160
Ge28 0.00029 -0.00002 0.00122
Ge29 -0.00026 0.00000 -0.00026
Ge30 -0.00029 0.00002 -0.00168
Ge31 -0.00013 -0.00001 -0.00013
Ge32 0.00016 0.00001 -0.00016
Ge33 0.00010 0.00001 -0.00021
Ge34 -0.00017 0.00000 -0.00041
Ge35 0.00012 0.00000 0.00080
Ge36 -0.00004 0.00001 -0.00017
Ge37 -0.00020 0.00001 0.00017
Ge38 0.00006 -0.00002 -0.00059
Ge39 0.00010 -0.00001 0.00034
Ge40 0.00000 0.00000 0.00075

Ge20 moved by 0.01299 -0.00750 0.00000
Mg1 0.00012 0.00000 -0.00016
Mg2 0.00006 0.00000 0.00258
Ga1 0.00001 -0.00004 0.00077
Ga2 0.00054 0.00000 -0.00104
Ga3 0.00053 0.00001 0.00146
Ga4 -0.00029 -0.00002 -0.00004
Ge1 0.00019 0.00002 0.00048
Ge2 -0.00112 0.00071 0.00058
Ge3 0.00981 -0.00553 -0.00083
Ge4 -0.00046 0.00026 0.00050
Ge5 -0.00008 -0.00003 0.00004
Ge6 -0.00035 0.00002 0.00114
Ge7 -0.00002 -0.00003 0.00028
Ge8 0.00009 0.00003 -0.00098
Ge9 0.00303 -0.00166 -0.00040
Ge10 0.00072 -0.00031 -0.00001
Ge11 0.00027 0.00000 -0.00047
Ge12 -0.00025 0.00000 -0.00001
Ge13 -0.00006 0.00001 -0.00056
Ge14 0.14167 -0.07897 -0.00204
Ge15 -0.00024 0.00000 0.00033
Ge16 -0.00093 0.00056 -0.00002
Ge17 -0.00045 0.00035 -0.00010
Ge18 0.00012 -0.00009 -0.00040
Ge19 -0.00125 0.00073 0.00037
Ge20 -0.15020 0.08395 0.00189
Ge21 -0.00020 0.00000 0.00064
Ge22 -0.00010 -0.00002 0.00063
Ge23 -0.00023 0.00001 -0.00112
Ge24 0.00000 -0.00001 0.00022
Ge25 -0.00076 -0.00001 -0.00204
Ge26 0.00018 0.00000 0.00026
Ge27 -0.00008 0.00002 -0.00158
Ge28 0.00029 -0.00002 0.00122
Ge29 -0.00026 0.00000 -0.00027
Ge30 -0.00029 0.00002 -0.00170
Ge31 -0.00013 -0.00001 -0.00017
Ge32 0.00016 0.00001 -0.00014
Ge33 0.00009 0.00001 -0.00023
Ge34 -0.00017 0.00000 -0.00042
Ge35 0.00011 0.00001 0.00083
Ge36 -0.00005 0.00002 -0.00019
Ge37 -0.00020 0.00001 0.00018
Ge38 0.00006 -0.00002 -0.00061
Ge39 0.00010 -0.00001 0.00035
Ge40 0.00000 0.00000 0.00076

Ge20 moved by -0.01299 0.00750 0.00000
Mg1 0.00010 0.00000 -0.00016
Mg2 0.00006 0.00000 0.00258
Ga1 -0.00015 0.00005 0.00077
Ga2 0.00054 0.00000 -0.00104
Ga3 0.00053 0.00001 0.00146
Ga4 -0.00030 -0.00002 -0.00004
Ge1 0.00028 -0.00003 0.00048
Ge2 0.00147 -0.00078 0.00058
Ge3 -0.00958 0.00567 -0.00083
Ge4 0.00048 -0.00029 0.00050
Ge5 -0.00012 -0.00001 0.00004
Ge6 -0.00031 0.00000 0.00113
Ge7 -0.00010 0.00002 0.00028
Ge8 0.00020 -0.00003 -0.00098
Ge9 -0.00277 0.00169 -0.00040
Ge10 -0.00038 0.00033 -0.00001
Ge11 0.00029 -0.00002 -0.00047
Ge12 -0.00027 0.00001 -0.00001
Ge13 -0.00005 0.00000 -0.00056
Ge14 -0.13923 0.08321 -0.00205
Ge15 -0.00025 0.00001 0.00033
Ge16 0.00093 -0.00051 -0.00002
Ge17 0.00072 -0.00032 -0.00010
Ge18 -0.00011 0.00005 -0.00040
Ge19 0.00141 -0.00081 0.00037
Ge20 0.14804 -0.08824 0.00190
Ge21 -0.00020 0.00000 0.00064
Ge22 -0.00010 -0.00002 0.00063
Ge23 -0.00023 0.00001 -0.00112
Ge24 0.00000 0.00000 0.00022
Ge25 -0.00076 -0.00001 -0.00204
Ge26 0.00019 -0.00001 0.00026
Ge27 -0.00008 0.00002 -0.00158
Ge28 0.00029 -0.00002 0.00122
Ge29 -0.00026 0.00000 -0.00027
Ge30 -0.00029 0.00002 -0.00170
Ge31 -0.00013 -0.00001 -0.00017
Ge32 0.00015 0.00001 -0.00014
Ge33 0.00010 0.00001 -0.00023
Ge34 -0.00017 0.00000 -0.00042
Ge35 0.00012 0.00000 0.00083
Ge36 -0.00004 0.00001 -0.00019
Ge37 -0.00020 0.00002 0.00018
Ge38 0.00007 -0.00002 -0.00061
Ge39 0.00010 -0.00001 0.00035
Ge40 0.00000 0.00000 0.00076

Ge20 moved by 0.00024 0.00042 0.01499
Mg1 0.00011 0.00000 -0.00012
Mg2 0.00006 0.00000 0.00254
Ga1 -0.00007 0.00001 0.00075
Ga2 0.00054 0.00000 -0.00106
Ga3 0.00053 0.00001 0.00142
Ga4 -0.00030 -0.00002 -0.00007
Ge1 0.00024 0.00000 0.00053
Ge2 0.00015 -0.00007 0.01004
Ge3 0.00025 0.00030 0.10071
Ge4 0.00000 -0.00003 0.00073
Ge5 -0.00010 -0.00002 0.00004
Ge6 -0.00033 0.00001 0.00112
Ge7 -0.00006 0.00000 0.00022
Ge8 0.00014 0.00000 -0.00091
Ge9 0.00018 0.00010 -0.00128
Ge10 0.00018 0.00003 -0.00027
Ge11 0.00028 -0.00001 -0.00050
Ge12 -0.00026 0.00001 0.00002
Ge13 -0.00006 0.00000 -0.00069
Ge14 0.00254 0.00441 0.08041
Ge15 -0.00025 0.00000 0.00034
Ge16 -0.00002 -0.00001 0.00302
Ge17 0.00012 -0.00001 0.00016
Ge18 0.00001 -0.00001 -0.00069
Ge19 0.00008 -0.00005 0.00996
Ge20 -0.00253 -0.00466 -0.20316
Ge21 -0.00020 0.00000 0.00066
Ge22 -0.00010 -0.00002 0.00064
Ge23 -0.00023 0.00001 -0.00111
Ge24 0.00000 -0.00001 0.00022
Ge25 -0.00076 -0.00001 -0.00197
Ge26 0.00019 0.00000 0.00025
Ge27 -0.00008 0.00002 -0.00153
Ge28 0.00029 -0.00002 0.00121
Ge29 -0.00026 0.00000 -0.00026
Ge30 -0.00029 0.00002 -0.00170
Ge31 -0.00013 -0.00001 -0.00022
Ge32 0.00016 0.00001 -0.00011
Ge33 0.00010 0.00001 -0.00024
Ge34 -0.00017 0.00000 -0.00043
Ge35 0.00012 0.00000 0.00087
Ge36 -0.00005 0.00001 -0.00019
Ge37 -0.00020 0.00001 0.00018
Ge38 0.00006 -0.00002 -0.00062
Ge39 0.00010 -0.00001 0.00036
Ge40 0.00000 0.00000 0.00076

Ge20 moved by -0.00024 -0.00042 -0.01499
Mg1 0.00011 0.00000 -0.00021
Mg2 0.00006 0.00000 0.00262
Ga1 -0.00007 0.00001 0.00074
Ga2 0.00054 0.00000 -0.00098
Ga3 0.00053 0.00001 0.00151
Ga4 -0.00030 -0.00002 0.00000
Ge1 0.00024 0.00000 0.00044
Ge2 0.00020 0.00001 -0.00926
Ge3 -0.00011 -0.00032 -0.09552
Ge4 0.00002 0.00000 0.00027
Ge5 -0.00010 -0.00002 0.00007
Ge6 -0.00033 0.00001 0.00115
Ge7 -0.00006 0.00000 0.00034
Ge8 0.00015 0.00000 -0.00103
Ge9 0.00008 -0.00008 0.00048
Ge10 0.00016 -0.00001 0.00024
Ge11 0.00028 -0.00001 -0.00045
Ge12 -0.00026 0.00001 -0.00004
Ge13 -0.00006 0.00000 -0.00044
Ge14 -0.00264 -0.00458 -0.07988
Ge15 -0.00025 0.00000 0.00032
Ge16 0.00002 0.00005 -0.00310
Ge17 0.00015 0.00003 -0.00039
Ge18 0.00000 -0.00002 -0.00008
Ge19 0.00013 0.00003 -0.00899
Ge20 0.00297 0.00487 0.19570
Ge21 -0.00020 0.00000 0.00062
Ge22 -0.00010 -0.00002 0.00061
Ge23 -0.00023 0.00001 -0.00111
Ge24 0.00000 -0.00001 0.00023
Ge25 -0.00076 -0.00001 -0.00212
Ge26 0.00019 0.00000 0.00029
Ge27 -0.00008 0.00002 -0.00164
Ge28 0.00029 -0.00002 0.00124
Ge29 -0.00026 0.00000 -0.00027
Ge30 -0.00029 0.00002 -0.00171
Ge31 -0.00013 -0.00001 -0.00011
Ge32 0.00016 0.00001 -0.00017
Ge33 0.00010 0.00001 -0.00022
Ge34 -0.00017 0.00001 -0.00041
Ge35 0.00012 0.00000 0.00077
Ge36 -0.00004 0.00001 -0.00018
Ge37 -0.00020 0.00001 0.00018
Ge38 0.00006 -0.00002 -0.00059
Ge39 0.00010 -0.00001 0.00034
Ge40 0.00000 0.00000 0.00077

Ge21 moved by 0.01299 -0.00750 0.00000
Mg1 0.00010 0.00000 -0.00016
Mg2 0.00006 0.00000 0.00259
Ga1 -0.00008 0.00001 0.00076
Ga2 0.00048 0.00003 -0.00103
Ga3 0.00053 0.00001 0.00147
Ga4 -0.00029 -0.00002 -0.00003
Ge1 0.00024 0.00000 0.00048
Ge2 0.00018 -0.00003 0.00053
Ge3 0.00008 0.00001 -0.00047
Ge4 0.00002 -0.00002 0.00049
Ge5 -0.00013 0.00000 0.00005
Ge6 -0.00038 0.00004 0.00113
Ge7 -0.00008 0.00001 0.00028
Ge8 0.00017 -0.00002 -0.00098
Ge9 0.00012 0.00001 -0.00041
Ge10 0.00015 0.00002 -0.00001
Ge11 -0.00051 0.00044 -0.00045
Ge12 -0.00069 0.00025 -0.00001
Ge13 -0.00006 0.00000 -0.00056
Ge14 0.00000 0.00001 -0.00045
Ge15 -0.00160 0.00080 0.00037
Ge16 0.00000 0.00002 -0.00004
Ge17 0.00014 0.00001 -0.00011
Ge18 0.00001 -0.00002 -0.00039
Ge19 0.00011 -0.00002 0.00033
Ge20 0.00016 0.00000 0.00006
Ge21 -0.14793 0.08816 0.00246
Ge22 -0.00030 0.00010 0.00063
Ge23 -0.00018 -0.00002 -0.00112
Ge24 0.00000 0.00000 0.00023
Ge25 -0.00077 -0.00001 -0.00205
Ge26 0.00018 0.00000 0.00026
Ge27 -0.00008 0.00002 -0.00159
Ge28 0.00029 -0.00002 0.00123
Ge29 -0.00025 0.00000 -0.00027
Ge30 -0.00029 0.00002 -0.00170
Ge31 -0.00013 -0.00001 -0.00017
Ge32 0.00016 0.00001 -0.00014
Ge33 0.13929 -0.08319 -0.00182
Ge34 0.00013 -0.00017 -0.00041
Ge35 0.00012 0.00000 0.00083
Ge36 0.00264 -0.00154 -0.00016
Ge37 -0.00107 0.00055 0.00020
Ge38 0.00939 -0.00548 -0.00096
Ge39 0.00010 -0.00001 0.00035
Ge40 -0.00003 0.00001 0.00076

Ge21 moved by -0.01299 0.00750 0.00000
Mg1 0.00012 0.00000 -0.00016
Mg2 0.00006 0.00000 0.00259
Ga1 -0.00006 0.00000 0.00076
Ga2 0.00061 -0.00004 -0.00103
Ga3 0.00053 0.00001 0.00147
Ga4 -0.00030 -0.00002 -0.00003
Ge1 0.00024 0.00000 0.00048
Ge2 0.00018 -0.00002 0.00053
Ge3 0.00009 0.00001 -0.00047
Ge4 0.00000 0.00000 0.00049
Ge5 -0.00007 -0.00004 0.00005
Ge6 -0.00027 -0.00002 0.00113
Ge7 -0.00003 -0.00002 0.00028
Ge8 0.00012 0.00001 -0.00098
Ge9 0.00014 0.00000 -0.00041
Ge10 0.00018 0.00000 -0.00001
Ge11 0.00106 -0.00047 -0.00045
Ge12 0.00017 -0.00024 -0.00001
Ge13 -0.00006 0.00000 -0.00056
Ge14 0.00000 0.00000 -0.00045
Ge15 0.00112 -0.00077 0.00037
Ge16 0.00000 0.00002 -0.00004
Ge17 0.00014 0.00001 -0.00011
Ge18 0.00001 -0.00002 -0.00039
Ge19 0.00009 -0.00001 0.00033
Ge20 0.00016 0.00000 0.00006
Ge21 0.15001 -0.08389 0.00246
Ge22 0.00010 -0.00013 0.00063
Ge23 -0.00029 0.00004 -0.00112
Ge24 0.00000 -0.00001 0.00023
Ge25 -0.00076 -0.00001 -0.00205
Ge26 0.00019 0.00000 0.00026
Ge27 -0.00007 0.00002 -0.00159
Ge28 0.00029 -0.00001 0.00123
Ge29 -0.00027 0.00001 -0.00027
Ge30 -0.00029 0.00002 -0.00170
Ge31 -0.00013 -0.00001 -0.00017
Ge32 0.00016 0.00001 -0.00014
Ge33 -0.14154 0.07898 -0.00180
Ge34 -0.00047 0.00018 -0.00041
Ge35 0.00012 0.00000 0.00083
Ge36 -0.00273 0.00157 -0.00016
Ge37 0.00071 -0.00047 0.00020
Ge38 -0.00933 0.00532 -0.00098
Ge39 0.00011 -0.00002 0.00035
Ge40 0.00003 -0.00002 0.00076

Ge21 moved by 0.00024 0.00042 0.01499
Mg1 0.00011 0.00000 -0.00020
Mg2 0.00006 0.00000 0.00261
Ga1 -0.00007 0.00001 0.00072
Ga2 0.00054 0.00000 -0.00099
Ga3 0.00053 0.00001 0.00145
Ga4 -0.00030 -0.00002 -0.00005
Ge1 0.00024 0.00000 0.00050
Ge2 0.00018 -0.00002 0.00055
Ge3 0.00008 0.00001 -0.00048
Ge4 0.00001 -0.00001 0.00052
Ge5 -0.00010 -0.00002 0.00015
Ge6 -0.00033 0.00001 0.00078
Ge7 -0.00006 0.00000 0.00020
Ge8 0.00014 0.00000 -0.00094
Ge9 0.00013 0.00001 -0.00045
Ge10 0.00017 0.00001 -0.00006
Ge11 0.00027 -0.00004 0.00243
Ge12 -0.00027 -0.00001 0.00030
Ge13 -0.00006 0.00000 -0.00058
Ge14 0.00000 0.00000 -0.00044
Ge15 -0.00028 -0.00004 0.00940
Ge16 0.00000 0.00002 -0.00004
Ge17 0.00014 0.00001 -0.00008
Ge18 0.00001 -0.00002 -0.00041
Ge19 0.00010 -0.00001 0.00034
Ge20 0.00016 0.00000 0.00007
Ge21 -0.00288 -0.00467 -0.20236
Ge22 -0.00011 -0.00002 0.00099
Ge23 -0.00023 0.00002 -0.00107
Ge24 0.00000 -0.00001 0.00018
Ge25 -0.00076 -0.00001 -0.00208
Ge26 0.00019 0.00000 0.00026
Ge27 -0.00008 0.00002 -0.00161
Ge28 0.00029 -0.00002 0.00121
Ge29 -0.00026 0.00001 -0.00024
Ge30 -0.00029 0.00002 -0.00167
Ge31 -0.00013 -0.00001 -0.00018
Ge32 0.00016 0.00001 -0.00013
Ge33 0.00263 0.00442 0.08023
Ge34 -0.00017 0.00002 -0.00044
Ge35 0.00012 0.00000 0.00083
Ge36 0.00000 0.00010 -0.00128
Ge37 -0.00021 -0.00001 0.00975
Ge38 0.00024 0.00026 0.10131
Ge39 0.00010 -0.00001 0.00029
Ge40 0.00000 0.00000 0.00070

Ge21 moved by -0.00024 -0.00042 -0.01499
Mg1 0.00011 0.00000 -0.00012
Mg2 0.00006 0.00000 0.00256
Ga1 -0.00007 0.00001 0.00076
Ga2 0.00054 0.00000 -0.00103
Ga3 0.00053 0.00001 0.00150
Ga4 -0.00030 -0.00002 -0.00001
Ge1 0.00024 0.00000 0.00046
Ge2 0.00018 -0.00002 0.00051
Ge3 0.00008 0.00001 -0.00045
Ge4 0.00001 -0.00001 0.00046
Ge5 -0.00010 -0.00002 -0.00005
Ge6 -0.00033 0.00001 0.00148
Ge7 -0.00006 0.00000 0.00035
Ge8 0.00014 0.00000 -0.00101
Ge9 0.00013 0.00001 -0.00039
Ge10 0.00017 0.00001 0.00003
Ge11 0.00029 0.00001 -0.00340
Ge12 -0.00025 0.00002 -0.00034
Ge13 -0.00006 0.00000 -0.00055
Ge14 0.00000 0.00000 -0.00043
Ge15 -0.00022 0.00005 -0.00903
Ge16 0.00000 0.00002 -0.00002
Ge17 0.00014 0.00001 -0.00012
Ge18 0.00001 -0.00002 -0.00037
Ge19 0.00010 -0.00001 0.00031
Ge20 0.00016 0.00000 0.00004
Ge21 0.00260 0.00486 0.19587
Ge22 -0.00010 -0.00001 0.00024
Ge23 -0.00024 0.00001 -0.00119
Ge24 0.00000 0.00000 0.00029
Ge25 -0.00076 -0.00001 -0.00202
Ge26 0.00019 0.00000 0.00026
Ge27 -0.00008 0.00002 -0.00157
Ge28 0.00029 -0.00002 0.00125
Ge29 -0.00026 0.00000 -0.00031
Ge30 -0.00029 0.00002 -0.00176
Ge31 -0.00013 -0.00001 -0.00016
Ge32 0.00016 0.00001 -0.00014
Ge33 -0.00253 -0.00457 -0.07912
Ge34 -0.00018 0.00000 -0.00042
Ge35 0.00012 0.00000 0.00082
Ge36 -0.00009 -0.00007 0.00098
Ge37 -0.00018 0.00004 -0.00916
Ge38 -0.00013 -0.00034 -0.09629
Ge39 0.00010 -0.00001 0.00045
Ge40 0.00000 0.00000 0.00086

Ge22 moved by 0.01299 -0.00750 0.00000
Mg1 0.00011 0.00000 -0.00016
Mg2 0.00006 -0.00001 0.00259
Ga1 -0.00006 0.00000 0.00075
Ga2 0.00055 0.00000 -0.00103
Ga3 0.00052 0.00001 0.00147
Ga4 -0.00029 -0.00002 -0.00003
Ge1 0.00024 0.00000 0.00048
Ge2 0.00018 -0.00002 0.00053
Ge3 0.00008 0.00001 -0.00047
Ge4 0.00001 -0.00001 0.00049
Ge5 -0.00011 -0.00001 0.00005
Ge6 -0.00032 0.00001 0.00113
Ge7 -0.00006 0.00000 0.00028
Ge8 0.00014 0.00000 -0.00097
Ge9 0.00013 0.00001 -0.00041
Ge10 0.00017 0.00001 -0.00001
Ge11 0.00029 -0.00002 -0.00047
Ge12 -0.00027 0.00001 -0.00001
Ge13 -0.00006 0.00000 -0.00056
Ge14 0.00000 0.00000 -0.00045
Ge15 -0.00031 0.00004 0.00033
Ge16 0.00000 0.00002 -0.00004
Ge17 0.00014 0.00001 -0.00011
Ge18 0.00001 -0.00002 -0.00039
Ge19 0.00010 -0.00001 0.00033
Ge20 0.00016 0.00000 0.00006
Ge21 -0.00040 0.00011 0.00064
Ge22 -0.14904 0.08313 0.00243
Ge23 0.00273 -0.00170 -0.00110
Ge24 -0.00012 0.00006 0.00023
Ge25 -0.00073 -0.00003 -0.00205
Ge26 0.00018 0.00000 0.00026
Ge27 -0.00008 0.00002 -0.00159
Ge28 0.00027 0.00000 0.00123
Ge29 0.00036 -0.00035 -0.00027
Ge30 -0.00014 -0.00006 -0.00170
Ge31 -0.00013 -0.00001 -0.00017
Ge32 0.00016 0.00001 -0.00014
Ge33 0.00017 -0.00004 -0.00023
Ge34 0.00921 -0.00534 -0.00077
Ge35 0.00012 0.00000 0.00083
Ge36 0.14076 -0.07847 -0.00177
Ge37 -0.00204 0.00107 0.00023
Ge38 -0.00088 0.00052 -0.00058
Ge39 -0.00042 0.00028 0.00035
Ge40 -0.00139 0.00076 0.00079

Ge22 moved by -0.01299 0.00750 0.00000
Mg1 0.00011 0.00000 -0.00016
Mg2 0.00005 0.00000 0.00259
Ga1 -0.00008 0.00001 0.00075
Ga2 0.00054 0.00000 -0.00103
Ga3 0.00054 0.00001 0.00147
Ga4 -0.00030 -0.00002 -0.00003
Ge1 0.00024 0.00000 0.00048
Ge2 0.00018 -0.00002 0.00053
Ge3 0.00008 0.00001 -0.00047
Ge4 0.00001 -0.00001 0.00049
Ge5 -0.00009 -0.00002 0.00005
Ge6 -0.00033 0.00001 0.00113
Ge7 -0.00005 0.00000 0.00028
Ge8 0.00014 0.00000 -0.00098
Ge9 0.00013 0.00001 -0.00041
Ge10 0.00017 0.00001 -0.00001
Ge11 0.00027 0.00000 -0.00047
Ge12 -0.00025 0.00000 -0.00001
Ge13 -0.00006 0.00000 -0.00056
Ge14 0.00000 0.00000 -0.00045
Ge15 -0.00019 -0.00003 0.00033
Ge16 0.00000 0.00002 -0.00004
Ge17 0.00014 0.00001 -0.00011
Ge18 0.00001 -0.00002 -0.00039
Ge19 0.00010 -0.00001 0.00033
Ge20 0.00016 0.00000 0.00006
Ge21 0.00000 -0.00012 0.00064
Ge22 0.14638 -0.08741 0.00243
Ge23 -0.00320 0.00173 -0.00110
Ge24 0.00012 -0.00008 0.00023
Ge25 -0.00079 0.00000 -0.00205
Ge26 0.00019 0.00000 0.00026
Ge27 -0.00008 0.00002 -0.00159
Ge28 0.00032 -0.00003 0.00123
Ge29 -0.00088 0.00036 -0.00026
Ge30 -0.00043 0.00011 -0.00170
Ge31 -0.00013 -0.00001 -0.00017
Ge32 0.00016 0.00001 -0.00014
Ge33 0.00002 0.00005 -0.00023
Ge34 -0.00950 0.00546 -0.00078
Ge35 0.00012 0.00001 0.00083
Ge36 -0.13842 0.08270 -0.00176
Ge37 0.00164 -0.00106 0.00023
Ge38 0.00101 -0.00056 -0.00058
Ge39 0.00062 -0.00031 0.00035
Ge40 0.00136 -0.00082 0.00079

Ge22 moved by 0.00024 0.00042 0.01499
Mg1 0.00011 0.00000 -0.00032
Mg2 0.00006 0.00000 0.00262
Ga1 -0.00007 0.00001 0.00121
Ga2 0.00054 0.00000 -0.00175
Ga3 0.00053 0.00001 0.00130
Ga4 -0.00030 -0.00002 -0.00013
Ge1 0.00024 0.00000 0.00050
Ge2 0.00018 -0.00003 0.00055
Ge3 0.00008 0.00001 -0.00048
Ge4 0.00001 -0.00001 0.00051
Ge5 -0.00010 -0.00002 0.00015
Ge6 -0.00033 0.00001 0.00124
Ge7 -0.00006 0.00000 0.00053
Ge8 0.00014 0.00000 -0.00102
Ge9 0.00013 0.00001 -0.00042
Ge10 0.00017 0.00001 -0.00003
Ge11 0.00028 -0.00001 -0.00054
Ge12 -0.00026 0.00001 0.00000
Ge13 -0.00006 0.00000 -0.00058
Ge14 0.00000 0.00000 -0.00044
Ge15 -0.00025 0.00000 0.00024
Ge16 0.00000 0.00002 -0.00003
Ge17 0.00014 0.00001 -0.00009
Ge18 0.00001 -0.00002 -0.00041
Ge19 0.00010 -0.00001 0.00033
Ge20 0.00016 0.00000 0.00006
Ge21 -0.00020 -0.00001 0.00101
Ge22 -0.00276 -0.00464 -0.20250
Ge23 -0.00018 0.00011 -0.00143
Ge24 0.00000 -0.00001 -0.00019
Ge25 -0.00076 -0.00001 -0.00201
Ge26 0.00019 0.00000 0.00027
Ge27 -0.00008 0.00002 -0.00161
Ge28 0.00029 -0.00002 0.00107
Ge29 -0.00025 0.00002 -0.00005
Ge30 -0.00028 0.00003 -0.00150
Ge31 -0.00013 -0.00001 -0.00018
Ge32 0.00016 0.00001 -0.00015
Ge33 0.00010 0.00001 -0.00075
Ge34 -0.00001 0.00029 0.10159
Ge35 0.00012 0.00000 0.00082
Ge36 0.00247 0.00439 0.07746
Ge37 -0.00023 -0.00005 0.01117
Ge38 0.00005 -0.00005 0.00273
Ge39 0.00009 -0.00003 0.00032
Ge40 -0.00002 -0.00004 0.01092

Ge22 moved by -0.00024 -0.00042 -0.01499
Mg1 0.00011 0.00000 0.00003
Mg2 0.00006 0.00000 0.00254
Ga1 -0.00007 0.00001 0.00019
Ga2 0.00054 0.00000 -0.00014
Ga3 0.00053 0.00001 0.00171
Ga4 -0.00030 -0.00002 0.00011
Ge1 0.00024 0.00000 0.00046
Ge2 0.00018 -0.00002 0.00051
Ge3 0.00008 0.00001 -0.00045
Ge4 0.00001 -0.00001 0.00047
Ge5 -0.00010 -0.00002 -0.00007
Ge6 -0.00033 0.00001 0.00100
Ge7 -0.00006 0.00000 -0.00004
Ge8 0.00014 0.00000 -0.00091
Ge9 0.00013 0.00001 -0.00041
Ge10 0.00017 0.00001 0.00000
Ge11 0.00028 -0.00001 -0.00042
Ge12 -0.00026 0.00001 -0.00002
Ge13 -0.00006 0.00000 -0.00055
Ge14 0.00000 0.00000 -0.00043
Ge15 -0.00025 0.00001 0.00043
Ge16 0.00000 0.00002 -0.00002
Ge17 0.00014 0.00001 -0.00012
Ge18 0.00001 -0.00002 -0.00038
Ge19 0.00010 -0.00001 0.00031
Ge20 0.00016 0.00000 0.00004
Ge21 -0.00019 0.00000 0.00027
Ge22 0.00267 0.00481 0.19512
Ge23 -0.00029 -0.00008 -0.00088
Ge24 0.00001 0.00000 0.00075
Ge25 -0.00076 -0.00001 -0.00211
Ge26 0.00019 0.00000 0.00025
Ge27 -0.00008 0.00002 -0.00156
Ge28 0.00029 -0.00002 0.00143
Ge29 -0.00027 -0.00002 -0.00058
Ge30 -0.00029 0.00002 -0.00199
Ge31 -0.00013 -0.00001 -0.00016
Ge32 0.00016 0.00001 -0.00013
Ge33 0.00010 0.00001 0.00034
Ge34 -0.00036 -0.00031 -0.09628
Ge35 0.00012 0.00000 0.00082
Ge36 -0.00266 -0.00454 -0.07549
Ge37 -0.00016 0.00007 -0.01142
Ge38 0.00008 0.00001 -0.00355
Ge39 0.00011 0.00000 0.00052
Ge40 0.00003 0.00004 -0.00918

Ge23 moved by 0.01299 -0.00750 0.00000
Mg1 0.00011 0.00000 -0.00016
Mg2 0.00004 0.00001 0.00259
Ga1 -0.00007 0.00001 0.00075
Ga2 0.00054 0.00000 -0.00102
Ga3 0.00051 0.00002 0.00147
Ga4 -0.00030 -0.00002 -0.00003
Ge1 0.00023 0.00000 0.00048
Ge2 0.00018 -0.00002 0.00053
Ge3 0.00008 0.00001 -0.00047
Ge4 0.00001 -0.00001 0.00049
Ge5 -0.00010 -0.00002 0.00005
Ge6 -0.00032 0.00001 0.00113
Ge7 -0.00005 -0.00001 0.00028
Ge8 0.00014 0.00000 -0.00097
Ge9 0.00013 0.00001 -0.00041
Ge10 0.00017 0.00001 -0.00001
Ge11 0.00028 -0.00001 -0.00047
Ge12 -0.00026 0.00001 -0.00001
Ge13 -0.00005 0.00000 -0.00056
Ge14 0.00000 0.00000 -0.00045
Ge15 -0.00024 0.00000 0.00033
Ge16 0.00000 0.00002 -0.00004
Ge17 0.00013 0.00001 -0.00011
Ge18 0.00001 -0.00002 -0.00039
Ge19 0.00010 -0.00001 0.00033
Ge20 0.00016 0.00000 0.00006
Ge21 -0.00014 -0.00003 0.00064
Ge22 0.00286 -0.00173 0.00061
Ge23 -0.14821 0.08831 -0.00294
Ge24 -0.00074 0.00042 0.00020
Ge25 -0.00084 0.00003 -0.00205
Ge26 0.00019 0.00000 0.00026
Ge27 -0.00009 0.00003 -0.00159
Ge28 0.00028 -0.00001 0.00123
Ge29 -0.00158 0.00078 -0.00031
Ge30 -0.00077 0.00030 -0.00171
Ge31 -0.00012 -0.00001 -0.00017
Ge32 0.00015 0.00001 -0.00014
Ge33 0.00010 0.00001 -0.00023
Ge34 -0.00154 0.00083 -0.00044
Ge35 0.00011 0.00001 0.00083
Ge36 -0.00052 0.00029 -0.00019
Ge37 0.00039 -0.00032 0.00018
Ge38 0.00000 0.00001 -0.00061
Ge39 0.13934 -0.08323 0.00194
Ge40 0.00972 -0.00569 0.00111

Ge23 moved by -0.01299 0.00750 0.00000
Mg1 0.00011 0.00000 -0.00016
Mg2 0.00008 -0.00001 0.00259
Ga1 -0.00007 0.00001 0.00075
Ga2 0.00055 0.00000 -0.00102
Ga3 0.00055 0.00000 0.00147
Ga4 -0.00029 -0.00002 -0.00003
Ge1 0.00024 0.00000 0.00048
Ge2 0.00018 -0.00003 0.00053
Ge3 0.00008 0.00001 -0.00047
Ge4 0.00001 -0.00001 0.00049
Ge5 -0.00010 -0.00002 0.00005
Ge6 -0.00033 0.00001 0.00113
Ge7 -0.00006 0.00000 0.00028
Ge8 0.00015 0.00000 -0.00097
Ge9 0.00013 0.00001 -0.00041
Ge10 0.00017 0.00001 -0.00001
Ge11 0.00028 -0.00001 -0.00047
Ge12 -0.00026 0.00000 -0.00001
Ge13 -0.00007 0.00001 -0.00056
Ge14 0.00000 0.00000 -0.00045
Ge15 -0.00026 0.00001 0.00033
Ge16 0.00000 0.00002 -0.00004
Ge17 0.00014 0.00001 -0.00011
Ge18 0.00000 -0.00002 -0.00039
Ge19 0.00010 -0.00001 0.00033
Ge20 0.00016 0.00000 0.00006
Ge21 -0.00025 0.00003 0.00064
Ge22 -0.00307 0.00169 0.00061
Ge23 0.15021 -0.08400 -0.00293
Ge24 0.00075 -0.00044 0.00020
Ge25 -0.00069 -0.00006 -0.00205
Ge26 0.00018 0.00000 0.00026
Ge27 -0.00006 0.00001 -0.00159
Ge28 0.00030 -0.00002 0.00123
Ge29 0.00107 -0.00075 -0.00031
Ge30 0.00019 -0.00026 -0.00171
Ge31 -0.00014 0.00000 -0.00017
Ge32 0.00017 0.00000 -0.00014
Ge33 0.00010 0.00001 -0.00023
Ge34 0.00123 -0.00076 -0.00044
Ge35 0.00013 0.00000 0.00083
Ge36 0.00043 -0.00026 -0.00019
Ge37 -0.00078 0.00035 0.00018
Ge38 0.00012 -0.00006 -0.00061
Ge39 -0.14158 0.07898 0.00193
Ge40 -0.00978 0.00557 0.00111

Ge23 moved by 0.00024 0.00042 0.01499
Mg1 0.00011 0.00000 -0.00010
Mg2 0.00006 0.00000 0.00244
Ga1 -0.00007 0.00001 0.00051
Ga2 0.00054 0.00000 -0.00069
Ga3 0.00053 0.00001 0.00193
Ga4 -0.00030 -0.00002 0.00030
Ge1 0.00024 0.00000 0.00048
Ge2 0.00018 -0.00002 0.00054
Ge3 0.00008 0.00001 -0.00046
Ge4 0.00001 -0.00001 0.00048
Ge5 -0.00010 -0.00002 0.00002
Ge6 -0.00033 0.00001 0.00108
Ge7 -0.00006 0.00000 0.00018
Ge8 0.00014 0.00000 -0.00095
Ge9 0.00013 0.00001 -0.00041
Ge10 0.00017 0.00001 -0.00001
Ge11 0.00028 -0.00001 -0.00049
Ge12 -0.00026 0.00001 -0.00002
Ge13 -0.00006 0.00000 -0.00058
Ge14 0.00000 0.00000 -0.00045
Ge15 -0.00025 0.00000 0.00035
Ge16 0.00000 0.00002 -0.00005
Ge17 0.00014 0.00001 -0.00009
Ge18 0.00001 -0.00002 -0.00039
Ge19 0.00010 -0.00001 0.00032
Ge20 0.00016 0.00000 0.00006
Ge21 -0.00020 0.00000 0.00071
Ge22 -0.00005 0.00008 0.00037
Ge23 -0.00305 -0.00486 -0.19340
Ge24 -0.00001 -0.00003 0.00178
Ge25 -0.00077 -0.00001 -0.00220
Ge26 0.00019 0.00000 0.00019
Ge27 -0.00008 0.00002 -0.00155
Ge28 0.00029 -0.00002 0.00095
Ge29 -0.00028 -0.00003 0.01046
Ge30 -0.00030 0.00001 -0.00212
Ge31 -0.00013 -0.00001 -0.00019
Ge32 0.00016 0.00001 -0.00008
Ge33 0.00010 0.00001 -0.00033
Ge34 -0.00020 -0.00004 0.00963
Ge35 0.00012 0.00000 0.00085
Ge36 -0.00005 0.00000 -0.00037
Ge37 -0.00019 0.00003 0.00033
Ge38 0.00006 -0.00002 -0.00113
Ge39 0.00275 0.00457 0.07645
Ge40 0.00019 0.00033 0.09565

Ge23 moved by -0.00024 -0.00042 -0.01499
Mg1 0.00011 0.00000 -0.00021
Mg2 0.00006 0.00000 0.00274
Ga1 -0.00007 0.00001 0.00094
Ga2 0.00054 0.00000 -0.00129
Ga3 0.00053 0.00001 0.00109
Ga4 -0.00030 -0.00002 -0.00033
Ge1 0.00024 0.00000 0.00048
Ge2 0.00018 -0.00002 0.00052
Ge3 0.00008 0.00001 -0.00047
Ge4 0.00001 -0.00001 0.00050
Ge5 -0.00010 -0.00002 0.00007
Ge6 -0.00033 0.00001 0.00117
Ge7 -0.00006 0.00000 0.00036
Ge8 0.00014 0.00000 -0.00099
Ge9 0.00013 0.00001 -0.00042
Ge10 0.00017 0.00001 -0.00002
Ge11 0.00028 -0.00001 -0.00047
Ge12 -0.00026 0.00001 0.00000
Ge13 -0.00006 0.00000 -0.00054
Ge14 0.00000 0.00000 -0.00045
Ge15 -0.00025 0.00000 0.00032
Ge16 0.00000 0.00002 -0.00002
Ge17 0.00014 0.00001 -0.00012
Ge18 0.00001 -0.00002 -0.00039
Ge19 0.00010 -0.00001 0.00034
Ge20 0.00016 0.00000 0.00006
Ge21 -0.00020 0.00000 0.00059
Ge22 -0.00016 -0.00011 0.00093
Ge23 0.00246 0.00468 0.19960
Ge24 0.00002 0.00002 -0.00132
Ge25 -0.00076 -0.00001 -0.00193
Ge26 0.00019 0.00000 0.00033
Ge27 -0.00008 0.00002 -0.00163
Ge28 0.00029 -0.00002 0.00166
Ge29 -0.00023 0.00005 -0.01078
Ge30 -0.00028 0.00004 -0.00150
Ge31 -0.00013 -0.00001 -0.00015
Ge32 0.00016 0.00001 -0.00019
Ge33 0.00010 0.00001 -0.00015
Ge34 -0.00015 0.00005 -0.01071
Ge35 0.00012 0.00000 0.00080
Ge36 -0.00004 0.00003 -0.00010
Ge37 -0.00021 0.00000 0.00008
Ge38 0.00007 -0.00002 -0.00017
Ge39 -0.00244 -0.00442 -0.07801
Ge40 -0.00017 -0.00030 -0.10022

Ge24 moved by 0.01299 -0.00750 0.00000
Mg1 0.00011 0.00000 -0.00016
Mg2 0.00046 -0.00023 0.00260
Ga1 -0.00007 0.00001 0.00075
Ga2 0.00054 0.00000 -0.00103
Ga3 0.00028 0.00015 0.00148
Ga4 -0.00039 0.00003 -0.00003
Ge1 0.00025 -0.00001 0.00048
Ge2 0.00018 -0.00003 0.00053
Ge3 0.00008 0.00001 -0.00047
Ge4 0.00001 -0.00001 0.00049
Ge5 -0.00010 -0.00002 0.00005
Ge6 -0.00033 0.00001 0.00113
Ge7 -0.00006 0.00000 0.00028
Ge8 0.00014 0.00000 -0.00097
Ge9 0.00013 0.00001 -0.00041
Ge10 0.00017 0.00001 -0.00001
Ge11 0.00028 -0.00001 -0.00047
Ge12 -0.00026 0.00001 -0.00001
Ge13 -0.00007 0.00001 -0.00056
Ge14 0.00000 0.00001 -0.00045
Ge15 -0.00025 0.00000 0.00033
Ge16 0.00000 0.00002 -0.00004
Ge17 0.00014 0.00001 -0.00011
Ge18 0.00000 -0.00001 -0.00039
Ge19 0.00010 -0.00001 0.00033
Ge20 0.00016 0.00000 0.00006
Ge21 -0.00020 0.00000 0.00064
Ge22 -0.00022 0.00005 0.00062
Ge23 -0.00098 0.00045 -0.00109
Ge24 -0.14939 0.08341 0.00205
Ge25 0.00114 -0.00112 -0.00205
Ge26 0.00029 -0.00006 0.00026
Ge27 0.00036 -0.00023 -0.00159
Ge28 -0.00125 0.00083 0.00125
Ge29 0.14076 -0.07861 -0.00183
Ge30 0.00975 -0.00569 -0.00207
Ge31 -0.00016 0.00001 -0.00017
Ge32 0.00018 0.00000 -0.00014
Ge33 0.00010 0.00001 -0.00023
Ge34 -0.00014 -0.00001 -0.00042
Ge35 0.00014 -0.00001 0.00083
Ge36 -0.00003 0.00000 -0.00019
Ge37 -0.00024 0.00004 0.00018
Ge38 0.00007 -0.00002 -0.00061
Ge39 -0.00122 0.00074 0.00039
Ge40 -0.00048 0.00028 0.00076

Ge24 moved by -0.01299 0.00750 0.00000
Mg1 0.00011 0.00000 -0.00016
Mg2 -0.00034 0.00023 0.00260
Ga1 -0.00007 0.00001 0.00075
Ga2 0.00054 0.00000 -0.00103
Ga3 0.00077 -0.00013 0.00148
Ga4 -0.00021 -0.00007 -0.00003
Ge1 0.00022 0.00001 0.00048
Ge2 0.00018 -0.00002 0.00053
Ge3 0.00008 0.00001 -0.00047
Ge4 0.00001 -0.00001 0.00049
Ge5 -0.00010 -0.00002 0.00005
Ge6 -0.00033 0.00001 0.00113
Ge7 -0.00006 0.00000 0.00028
Ge8 0.00014 0.00000 -0.00097
Ge9 0.00013 0.00001 -0.00041
Ge10 0.00017 0.00001 -0.00001
Ge11 0.00028 -0.00001 -0.00047
Ge12 -0.00026 0.00001 -0.00001
Ge13 -0.00004 -0.00001 -0.00056
Ge14 0.00000 0.00000 -0.00045
Ge15 -0.00025 0.00000 0.00033
Ge16 0.00000 0.00002 -0.00004
Ge17 0.00013 0.00001 -0.00011
Ge18 0.00001 -0.00002 -0.00039
Ge19 0.00010 -0.00001 0.00033
Ge20 0.00016 0.00000 0.00006
Ge21 -0.00020 0.00000 0.00064
Ge22 0.00002 -0.00009 0.00062
Ge23 0.00051 -0.00042 -0.00109
Ge24 0.14693 -0.08769 0.00205
Ge25 -0.00268 0.00109 -0.00205
Ge26 0.00008 0.00006 0.00026
Ge27 -0.00052 0.00028 -0.00159
Ge28 0.00180 -0.00093 0.00125
Ge29 -0.13884 0.08284 -0.00185
Ge30 -0.01026 0.00585 -0.00205
Ge31 -0.00011 -0.00002 -0.00017
Ge32 0.00014 0.00002 -0.00014
Ge33 0.00010 0.00001 -0.00023
Ge34 -0.00021 0.00002 -0.00042
Ge35 0.00010 0.00002 0.00083
Ge36 -0.00006 0.00002 -0.00019
Ge37 -0.00015 -0.00001 0.00018
Ge38 0.00006 -0.00002 -0.00061
Ge39 0.00141 -0.00078 0.00039
Ge40 0.00048 -0.00028 0.00076

Ge24 moved by 0.00024 0.00042 0.01499
Mg1 0.00011 0.00000 -0.00021
Mg2 0.00007 0.00001 0.00280
Ga1 -0.00007 0.00001 0.00095
Ga2 0.00054 0.00000 -0.00130
Ga3 0.00052 0.00000 0.00105
Ga4 -0.00030 -0.00002 -0.00037
Ge1 0.00024 0.00000 0.00048
Ge2 0.00018 -0.00003 0.00052
Ge3 0.00008 0.00001 -0.00047
Ge4 0.00001 -0.00001 0.00049
Ge5 -0.00010 -0.00002 0.00006
Ge6 -0.00033 0.00001 0.00120
Ge7 -0.00006 0.00000 0.00036
Ge8 0.00014 0.00000 -0.00101
Ge9 0.00013 0.00001 -0.00041
Ge10 0.00017 0.00001 -0.00001
Ge11 0.00028 -0.00001 -0.00047
Ge12 -0.00026 0.00001 -0.00002
Ge13 -0.00006 0.00000 -0.00054
Ge14 0.00000 0.00000 -0.00045
Ge15 -0.00025 0.00000 0.00029
Ge16 0.00000 0.00002 -0.00002
Ge17 0.00014 0.00001 -0.00013
Ge18 0.00001 -0.00002 -0.00039
Ge19 0.00010 -0.00001 0.00033
Ge20 0.00016 0.00000 0.00006
Ge21 -0.00020 0.00000 0.00059
Ge22 -0.00011 -0.00002 0.00017
Ge23 -0.00025 -0.00001 0.00042
Ge24 -0.00267 -0.00464 -0.19620
Ge25 -0.00073 0.00005 -0.00283
Ge26 0.00019 0.00000 0.00026
Ge27 -0.00007 0.00003 -0.00200
Ge28 0.00026 -0.00006 0.01219
Ge29 0.00228 0.00439 0.07640
Ge30 -0.00013 0.00033 0.09798
Ge31 -0.00013 -0.00001 -0.00016
Ge32 0.00016 0.00001 -0.00018
Ge33 0.00010 0.00001 -0.00013
Ge34 -0.00017 0.00001 -0.00071
Ge35 0.00012 0.00001 0.00081
Ge36 -0.00004 0.00002 0.00026
Ge37 -0.00020 0.00001 -0.00007
Ge38 0.00006 -0.00002 -0.00027
Ge39 0.00008 -0.00006 0.01004
Ge40 -0.00001 -0.00002 0.00064

Ge24 moved by -0.00024 -0.00042 -0.01499
Mg1 0.00011 0.00000 -0.00011
Mg2 0.00005 -0.00002 0.00244
Ga1 -0.00007 0.00001 0.00051
Ga2 0.00054 0.00000 -0.00070
Ga3 0.00053 0.00002 0.00211
Ga4 -0.00029 -0.00002 0.00038
Ge1 0.00024 0.00000 0.00047
Ge2 0.00018 -0.00002 0.00054
Ge3 0.00008 0.00001 -0.00047
Ge4 0.00001 -0.00001 0.00049
Ge5 -0.00010 -0.00002 0.00004
Ge6 -0.00033 0.00001 0.00106
Ge7 -0.00006 0.00000 0.00019
Ge8 0.00014 0.00000 -0.00094
Ge9 0.00013 0.00001 -0.00041
Ge10 0.00017 0.00001 -0.00002
Ge11 0.00028 -0.00001 -0.00048
Ge12 -0.00026 0.00001 0.00000
Ge13 -0.00006 0.00000 -0.00058
Ge14 0.00000 0.00000 -0.00045
Ge15 -0.00025 0.00000 0.00037
Ge16 0.00000 0.00002 -0.00005
Ge17 0.00014 0.00001 -0.00009
Ge18 0.00001 -0.00002 -0.00039
Ge19 0.00010 -0.00001 0.00032
Ge20 0.00016 0.00000 0.00006
Ge21 -0.00020 0.00000 0.00069
Ge22 -0.00010 -0.00001 0.00110
Ge23 -0.00022 0.00004 -0.00270
Ge24 0.00279 0.00484 0.18802
Ge25 -0.00080 -0.00007 -0.00139
Ge26 0.00018 -0.00001 0.00026
Ge27 -0.00009 0.00001 -0.00119
Ge28 0.00032 0.00004 -0.00940
Ge29 -0.00290 -0.00455 -0.07440
Ge30 -0.00047 -0.00031 -0.09559
Ge31 -0.00013 0.00000 -0.00018
Ge32 0.00016 0.00001 -0.00008
Ge33 0.00010 0.00001 -0.00032
Ge34 -0.00017 0.00000 -0.00019
Ge35 0.00012 0.00000 0.00085
Ge36 -0.00005 0.00001 -0.00069
Ge37 -0.00020 0.00002 0.00045
Ge38 0.00006 -0.00002 -0.00097
Ge39 0.00013 0.00003 -0.00954
Ge40 0.00001 0.00001 0.00098

Ge25 moved by 0.01299 -0.00750 0.00000
Mg1 0.00011 0.00000 -0.00016
Mg2 -0.00733 0.00422 0.00258
Ga1 -0.00007 0.00001 0.00073
Ga2 0.00054 0.00000 -0.00100
Ga3 0.10799 -0.06453 0.00274
Ga4 -0.00090 0.00039 -0.00027
Ge1 0.00017 0.00004 0.00048
Ge2 0.00019 -0.00003 0.00053
Ge3 0.00008 0.00001 -0.00047
Ge4 0.00001 -0.00001 0.00049
Ge5 -0.00010 -0.00002 0.00005
Ge6 -0.00033 0.00001 0.00113
Ge7 -0.00006 0.00000 0.00028
Ge8 0.00014 0.00000 -0.00097
Ge9 0.00013 0.00001 -0.00041
Ge10 0.00017 0.00001 -0.00001
Ge11 0.00028 -0.00001 -0.00047
Ge12 -0.00026 0.00001 -0.00001
Ge13 0.00001 -0.00003 -0.00056
Ge14 0.00000 0.00000 -0.00045
Ge15 -0.00025 0.00001 0.00033
Ge16 0.00000 0.00002 -0.00004
Ge17 0.00009 0.00004 -0.00011
Ge18 0.00006 -0.00005 -0.00039
Ge19 0.00010 -0.00001 0.00033
Ge20 0.00016 0.00000 0.00006
Ge21 -0.00020 0.00000 0.00064
Ge22 -0.00007 -0.00003 0.00064
Ge23 -0.00031 0.00005 -0.00114
Ge24 0.00192 -0.00109 0.00023
Ge25 -0.10188 0.06091 -0.00355
Ge26 -0.00029 0.00030 0.00032
Ge27 -0.00268 0.00146 -0.00148
Ge28 0.00321 -0.00169 0.00157
Ge29 -0.00033 0.00002 -0.00029
Ge30 -0.00073 0.00026 -0.00167
Ge31 -0.00007 -0.00003 -0.00016
Ge32 0.00015 0.00000 -0.00018
Ge33 0.00010 0.00001 -0.00023
Ge34 -0.00019 0.00001 -0.00043
Ge35 0.00002 0.00005 0.00082
Ge36 -0.00005 0.00002 -0.00020
Ge37 -0.00019 0.00001 0.00019
Ge38 0.00007 -0.00002 -0.00062
Ge39 0.00049 -0.00023 0.00036
Ge40 0.00011 -0.00006 0.00077

Ge25 moved by -0.01299 0.00750 0.00000
Mg1 0.00011 0.00000 -0.00016
Mg2 0.00742 -0.00429 0.00259
Ga1 -0.00007 0.00001 0.00073
Ga2 0.00054 0.00000 -0.00100
Ga3 -0.10906 0.06087 0.00268
Ga4 0.00035 -0.00034 -0.00026
Ge1 0.00030 -0.00004 0.00048
Ge2 0.00017 -0.00002 0.00053
Ge3 0.00008 0.00001 -0.00047
Ge4 0.00001 -0.00001 0.00049
Ge5 -0.00010 -0.00002 0.00005
Ge6 -0.00033 0.00001 0.00113
Ge7 -0.00006 0.00000 0.00028
Ge8 0.00014 0.00000 -0.00097
Ge9 0.00013 0.00001 -0.00041
Ge10 0.00017 0.00001 -0.00001
Ge11 0.00028 -0.00001 -0.00047
Ge12 -0.00026 0.00001 -0.00001
Ge13 -0.00013 0.00004 -0.00056
Ge14 0.00000 0.00000 -0.00045
Ge15 -0.00025 0.00000 0.00033
Ge16 0.00000 0.00002 -0.00004
Ge17 0.00018 -0.00001 -0.00011
Ge18 -0.00004 0.00001 -0.00039
Ge19 0.00010 -0.00001 0.00033
Ge20 0.00016 0.00000 0.00006
Ge21 -0.00020 0.00000 0.00064
Ge22 -0.00013 0.00000 0.00064
Ge23 -0.00017 -0.00003 -0.00114
Ge24 -0.00189 0.00111 0.00022
Ge25 0.10252 -0.05719 -0.00352
Ge26 0.00068 -0.00027 0.00032
Ge27 0.00248 -0.00151 -0.00148
Ge28 -0.00262 0.00167 0.00158
Ge29 -0.00021 -0.00005 -0.00029
Ge30 0.00014 -0.00024 -0.00167
Ge31 -0.00018 0.00003 -0.00016
Ge32 0.00015 -0.00001 -0.00018
Ge33 0.00009 0.00001 -0.00023
Ge34 -0.00015 -0.00001 -0.00043
Ge35 0.00021 -0.00005 0.00082
Ge36 -0.00004 0.00001 -0.00020
Ge37 -0.00021 0.00002 0.00019
Ge38 0.00006 -0.00002 -0.00062
Ge39 -0.00028 0.00022 0.00036
Ge40 -0.00010 0.00006 0.00077

Ge25 moved by 0.00024 0.00042 0.01499
Mg1 0.00011 0.00000 -0.00033
Mg2 -0.00010 -0.00025 0.08276
Ga1 -0.00007 0.00001 -0.00004
Ga2 0.00054 0.00000 -0.00048
Ga3 0.00260 0.00355 0.05137
Ga4 -0.00031 -0.00005 -0.00050
Ge1 0.00024 0.00000 0.00055
Ge2 0.00018 -0.00002 0.00078
Ge3 0.00008 0.00001 -0.00050
Ge4 0.00001 -0.00001 0.00051
Ge5 -0.00010 -0.00002 0.00032
Ge6 -0.00033 0.00001 0.00108
Ge7 -0.00006 0.00000 0.00040
Ge8 0.00014 0.00000 -0.00086
Ge9 0.00013 0.00001 -0.00046
Ge10 0.00017 0.00001 -0.00001
Ge11 0.00028 -0.00001 -0.00043
Ge12 -0.00026 0.00000 -0.00005
Ge13 -0.00006 0.00001 -0.00076
Ge14 0.00000 0.00000 -0.00054
Ge15 -0.00025 0.00000 0.00033
Ge16 0.00000 0.00002 -0.00019
Ge17 0.00013 0.00001 0.00009
Ge18 0.00001 -0.00002 -0.00052
Ge19 0.00010 -0.00001 0.00034
Ge20 0.00016 0.00000 0.00013
Ge21 -0.00020 0.00000 0.00061
Ge22 -0.00010 -0.00002 0.00067
Ge23 -0.00024 0.00001 -0.00127
Ge24 0.00004 0.00005 -0.00050
Ge25 -0.00271 -0.00336 -0.24728
Ge26 0.00018 -0.00002 0.00024
Ge27 -0.00012 -0.00005 0.00537
Ge28 0.00035 0.00010 0.09967
Ge29 -0.00026 0.00000 -0.00044
Ge30 -0.00030 0.00001 0.00962
Ge31 -0.00013 0.00000 -0.00043
Ge32 0.00016 0.00001 0.00005
Ge33 0.00010 0.00001 -0.00021
Ge34 -0.00017 0.00000 -0.00046
Ge35 0.00012 0.00000 0.00095
Ge36 -0.00004 0.00001 -0.00023
Ge37 -0.00020 0.00001 0.00022
Ge38 0.00006 -0.00002 -0.00068
Ge39 0.00011 0.00000 0.00035
Ge40 0.00000 0.00000 0.00079

Ge25 moved by -0.00024 -0.00042 -0.01499
Mg1 0.00011 0.00000 0.00000
Mg2 0.00020 0.00023 -0.07348
Ga1 -0.00007 0.00001 0.00154
Ga2 0.00054 0.00000 -0.00156
Ga3 -0.00146 -0.00339 -0.04894
Ga4 -0.00029 -0.00001 0.00036
Ge1 0.00024 0.00000 0.00039
Ge2 0.00018 -0.00003 0.00026
Ge3 0.00008 0.00001 -0.00042
Ge4 0.00001 -0.00001 0.00046
Ge5 -0.00010 -0.00002 -0.00022
Ge6 -0.00033 0.00001 0.00120
Ge7 -0.00006 0.00000 0.00016
Ge8 0.00014 0.00000 -0.00109
Ge9 0.00013 0.00001 -0.00037
Ge10 0.00017 0.00001 -0.00001
Ge11 0.00028 -0.00001 -0.00051
Ge12 -0.00026 0.00001 0.00002
Ge13 -0.00006 0.00000 -0.00034
Ge14 0.00000 0.00000 -0.00033
Ge15 -0.00025 0.00000 0.00032
Ge16 0.00000 0.00002 0.00017
Ge17 0.00014 0.00001 -0.00032
Ge18 0.00001 -0.00002 -0.00023
Ge19 0.00010 -0.00001 0.00030
Ge20 0.00016 0.00000 -0.00003
Ge21 -0.00020 0.00000 0.00067
Ge22 -0.00010 -0.00002 0.00057
Ge23 -0.00023 0.00002 -0.00100
Ge24 -0.00003 -0.00007 0.00094
Ge25 0.00108 0.00317 0.24650
Ge26 0.00019 0.00001 0.00032
Ge27 -0.00003 0.00011 -0.00845
Ge28 0.00026 -0.00009 -0.10374
Ge29 -0.00026 0.00001 -0.00010
Ge30 -0.00028 0.00004 -0.01345
Ge31 -0.00013 -0.00001 0.00011
Ge32 0.00016 0.00001 -0.00032
Ge33 0.00010 0.00001 -0.00024
Ge34 -0.00017 0.00001 -0.00037
Ge35 0.00012 0.00001 0.00070
Ge36 -0.00005 0.00001 -0.00014
Ge37 -0.00020 0.00001 0.00013
Ge38 0.00006 -0.00002 -0.00053
Ge39 0.00010 -0.00002 0.00034
Ge40 0.00000 -0.00001 0.00074

Ge26 moved by 0.01299 -0.00750 0.00000
Mg1 0.00011 0.00000 -0.00016
Mg2 -0.00032 0.00022 0.00255
Ga1 -0.00007 0.00001 0.00076
Ga2 0.00054 0.00000 -0.00103
Ga3 0.00226 -0.00098 0.00146
Ga4 0.00361 -0.00226 0.00028
Ge1 0.00021 0.00002 0.00048
Ge2 0.00019 -0.00003 0.00053
Ge3 0.00008 0.00001 -0.00047
Ge4 0.00001 -0.00001 0.00049
Ge5 -0.00010 -0.00002 0.00005
Ge6 -0.00033 0.00001 0.00113
Ge7 -0.00006 0.00000 0.00028
Ge8 0.00014 0.00000 -0.00098
Ge9 0.00013 0.00001 -0.00041
Ge10 0.00017 0.00001 -0.00001
Ge11 0.00028 -0.00001 -0.00047
Ge12 -0.00026 0.00001 -0.00001
Ge13 -0.00031 0.00015 -0.00056
Ge14 0.00000 0.00000 -0.00045
Ge15 -0.00025 0.00000 0.00033
Ge16 -0.00004 0.00004 -0.00003
Ge17 0.00012 0.00002 -0.00011
Ge18 -0.00006 0.00002 -0.00039
Ge19 0.00010 -0.00001 0.00033
Ge20 0.00016 0.00000 0.00006
Ge21 -0.00020 0.00000 0.00064
Ge22 -0.00010 -0.00002 0.00063
Ge23 -0.00023 0.00001 -0.00112
Ge24 0.00011 -0.00006 0.00022
Ge25 -0.00125 0.00025 -0.00203
Ge26 -0.14426 0.08053 -0.00162
Ge27 0.00260 -0.00150 -0.00157
Ge28 0.00067 -0.00023 0.00121
Ge29 -0.00028 0.00002 -0.00027
Ge30 -0.00033 0.00004 -0.00170
Ge31 0.00001 -0.00010 -0.00021
Ge32 0.13808 -0.07681 0.00150
Ge33 0.00010 0.00001 -0.00023
Ge34 -0.00017 0.00000 -0.00042
Ge35 -0.00104 0.00068 0.00082
Ge36 -0.00004 0.00001 -0.00019
Ge37 -0.00020 0.00001 0.00018
Ge38 0.00006 -0.00002 -0.00061
Ge39 0.00013 -0.00003 0.00035
Ge40 0.00001 -0.00001 0.00076

Ge26 moved by -0.01299 0.00750 0.00000
Mg1 0.00011 0.00000 -0.00016
Mg2 0.00044 -0.00022 0.00255
Ga1 -0.00007 0.00001 0.00076
Ga2 0.00054 0.00000 -0.00103
Ga3 -0.00119 0.00102 0.00146
Ga4 -0.00419 0.00224 0.00035
Ge1 0.00027 -0.00002 0.00048
Ge2 0.00017 -0.00002 0.00053
Ge3 0.00008 0.00001 -0.00047
Ge4 0.00001 -0.00001 0.00049
Ge5 -0.00010 -0.00002 0.00005
Ge6 -0.00033 0.00001 0.00113
Ge7 -0.00006 0.00000 0.00028
Ge8 0.00015 0.00000 -0.00098
Ge9 0.00013 0.00001 -0.00041
Ge10 0.00017 0.00001 -0.00001
Ge11 0.00028 -0.00001 -0.00047
Ge12 -0.00026 0.00001 -0.00001
Ge13 0.00019 -0.00014 -0.00056
Ge14 0.00000 0.00000 -0.00045
Ge15 -0.00025 0.00000 0.00033
Ge16 0.00004 0.00000 -0.00003
Ge17 0.00015 0.00000 -0.00011
Ge18 0.00007 -0.00006 -0.00039
Ge19 0.00010 -0.00001 0.00033
Ge20 0.00016 0.00000 0.00006
Ge21 -0.00020 0.00000 0.00064
Ge22 -0.00010 -0.00002 0.00063
Ge23 -0.00024 0.00001 -0.00112
Ge24 -0.00010 0.00006 0.00022
Ge25 -0.00029 -0.00030 -0.00203
Ge26 0.14217 -0.08481 -0.00165
Ge27 -0.00273 0.00158 -0.00157
Ge28 -0.00008 0.00020 0.00121
Ge29 -0.00023 -0.00001 -0.00027
Ge30 -0.00025 0.00000 -0.00170
Ge31 -0.00029 0.00007 -0.00021
Ge32 -0.13534 0.08103 0.00146
Ge33 0.00010 0.00001 -0.00023
Ge34 -0.00018 0.00001 -0.00042
Ge35 0.00128 -0.00066 0.00081
Ge36 -0.00005 0.00002 -0.00019
Ge37 -0.00020 0.00001 0.00018
Ge38 0.00006 -0.00002 -0.00061
Ge39 0.00008 0.00000 0.00035
Ge40 0.00000 0.00000 0.00076

Ge26 moved by 0.00024 0.00042 0.01499
Mg1 0.00011 0.00000 -0.00019
Mg2 0.00005 -0.00001 0.00298
Ga1 -0.00007 0.00001 0.00062
Ga2 0.00054 0.00000 -0.00093
Ga3 0.00056 0.00006 0.00050
Ga4 -0.00026 0.00012 0.08861
Ge1 0.00024 0.00000 0.00012
Ge2 0.00018 -0.00002 0.00052
Ge3 0.00008 0.00001 -0.00045
Ge4 0.00001 -0.00001 0.00048
Ge5 -0.00010 -0.00002 0.00009
Ge6 -0.00033 0.00001 0.00113
Ge7 -0.00006 0.00000 0.00030
Ge8 0.00014 0.00000 -0.00096
Ge9 0.00013 0.00001 -0.00041
Ge10 0.00017 0.00001 0.00000
Ge11 0.00028 -0.00001 -0.00047
Ge12 -0.00026 0.00001 -0.00002
Ge13 -0.00006 0.00000 -0.00025
Ge14 0.00000 0.00000 -0.00043
Ge15 -0.00025 0.00000 0.00034
Ge16 0.00000 0.00002 0.00003
Ge17 0.00014 0.00001 -0.00019
Ge18 0.00000 -0.00002 -0.00034
Ge19 0.00010 -0.00001 0.00031
Ge20 0.00016 0.00000 0.00004
Ge21 -0.00020 0.00000 0.00064
Ge22 -0.00010 -0.00002 0.00064
Ge23 -0.00023 0.00001 -0.00119
Ge24 0.00001 0.00000 0.00023
Ge25 -0.00077 -0.00003 -0.00210
Ge26 -0.00250 -0.00469 -0.18356
Ge27 -0.00003 0.00011 0.00474
Ge28 0.00030 0.00000 0.00111
Ge29 -0.00026 0.00000 -0.00035
Ge30 -0.00029 0.00002 -0.00181
Ge31 -0.00013 0.00000 0.00929
Ge32 0.00275 0.00447 0.07737
Ge33 0.00010 0.00001 -0.00023
Ge34 -0.00017 0.00000 -0.00044
Ge35 0.00010 -0.00003 0.00374
Ge36 -0.00004 0.00002 -0.00023
Ge37 -0.00020 0.00001 0.00021
Ge38 0.00006 -0.00002 -0.00063
Ge39 0.00010 -0.00001 0.00037
Ge40 0.00000 0.00000 0.00080

Ge26 moved by -0.00024 -0.00042 -0.01499
Mg1 0.00011 0.00000 -0.00013
Mg2 0.00007 0.00001 0.00211
Ga1 -0.00007 0.00001 0.00091
Ga2 0.00054 0.00000 -0.00114
Ga3 0.00050 -0.00004 0.00245
Ga4 -0.00031 -0.00013 -0.09425
Ge1 0.00024 0.00000 0.00083
Ge2 0.00018 -0.00002 0.00052
Ge3 0.00008 0.00001 -0.00048
Ge4 0.00001 -0.00001 0.00050
Ge5 -0.00010 -0.00002 0.00000
Ge6 -0.00033 0.00001 0.00114
Ge7 -0.00006 0.00000 0.00026
Ge8 0.00014 0.00000 -0.00099
Ge9 0.00013 0.00001 -0.00042
Ge10 0.00017 0.00001 -0.00003
Ge11 0.00028 -0.00001 -0.00048
Ge12 -0.00026 0.00001 0.00000
Ge13 -0.00005 0.00001 -0.00083
Ge14 0.00000 0.00000 -0.00045
Ge15 -0.00025 0.00000 0.00032
Ge16 0.00000 0.00002 -0.00009
Ge17 0.00014 0.00001 -0.00004
Ge18 0.00001 -0.00002 -0.00043
Ge19 0.00010 -0.00001 0.00034
Ge20 0.00016 0.00000 0.00008
Ge21 -0.00020 0.00000 0.00064
Ge22 -0.00010 -0.00002 0.00061
Ge23 -0.00023 0.00001 -0.00105
Ge24 0.00000 -0.00001 0.00023
Ge25 -0.00076 0.00000 -0.00202
Ge26 0.00274 0.00447 0.19084
Ge27 -0.00013 -0.00007 -0.00806
Ge28 0.00028 -0.00003 0.00132
Ge29 -0.00026 0.00001 -0.00019
Ge30 -0.00029 0.00002 -0.00161
Ge31 -0.00014 -0.00001 -0.00936
Ge32 -0.00233 -0.00427 -0.07892
Ge33 0.00010 0.00001 -0.00022
Ge34 -0.00017 0.00001 -0.00040
Ge35 0.00014 0.00004 -0.00201
Ge36 -0.00005 0.00001 -0.00015
Ge37 -0.00020 0.00001 0.00015
Ge38 0.00006 -0.00002 -0.00059
Ge39 0.00010 -0.00001 0.00034
Ge40 0.00000 0.00000 0.00073

Ge27 moved by 0.01299 -0.00750 0.00000
Mg1 0.00011 0.00000 -0.00016
Mg2 0.05001 -0.02747 0.00168
Ga1 -0.00007 0.00001 0.00075
Ga2 0.00054 0.00000 -0.00102
Ga3 0.00842 -0.00457 0.00143
Ga4 0.07750 -0.04698 0.00123
Ge1 0.00021 0.00001 0.00048
Ge2 0.00018 -0.00002 0.00053
Ge3 0.00008 0.00001 -0.00047
Ge4 0.00001 -0.00001 0.00049
Ge5 -0.00010 -0.00002 0.00005
Ge6 -0.00033 0.00001 0.00113
Ge7 -0.00006 0.00000 0.00028
Ge8 0.00014 0.00000 -0.00097
Ge9 0.00013 0.00001 -0.00041
Ge10 0.00017 0.00001 -0.00002
Ge11 0.00028 -0.00001 -0.00047
Ge12 -0.00026 0.00001 -0.00001
Ge13 -0.00001 -0.00002 -0.00056
Ge14 0.00000 0.00000 -0.00045
Ge15 -0.00025 0.00001 0.00033
Ge16 0.00001 0.00001 -0.00004
Ge17 0.00012 0.00002 -0.00011
Ge18 0.00003 -0.00003 -0.00039
Ge19 0.00010 -0.00001 0.00033
Ge20 0.00016 0.00000 0.00006
Ge21 -0.00020 0.00000 0.00064
Ge22 -0.00010 -0.00002 0.00063
Ge23 -0.00025 0.00002 -0.00112
Ge24 0.00044 -0.00026 0.00023
Ge25 -0.00336 0.00149 -0.00201
Ge26 0.00285 -0.00156 0.00027
Ge27 -0.13794 0.08031 -0.00194
Ge28 0.00268 -0.00139 0.00122
Ge29 -0.00034 0.00005 -0.00028
Ge30 -0.00049 0.00014 -0.00171
Ge31 0.00004 -0.00011 -0.00016
Ge32 -0.00056 0.00044 -0.00015
Ge33 0.00010 0.00001 -0.00023
Ge34 -0.00017 0.00001 -0.00042
Ge35 0.00011 0.00001 0.00083
Ge36 -0.00004 0.00001 -0.00019
Ge37 -0.00020 0.00002 0.00018
Ge38 0.00007 -0.00002 -0.00061
Ge39 0.00021 -0.00007 0.00035
Ge40 0.00002 -0.00001 0.00077

Ge27 moved by -0.01299 0.00750 0.00000
Mg1 0.00011 0.00000 -0.00016
Mg2 -0.04870 0.02953 0.00168
Ga1 -0.00007 0.00001 0.00075
Ga2 0.00054 0.00000 -0.00102
Ga3 -0.00739 0.00455 0.00143
Ga4 -0.07986 0.04389 0.00122
Ge1 0.00026 -0.00001 0.00048
Ge2 0.00018 -0.00003 0.00053
Ge3 0.00008 0.00001 -0.00047
Ge4 0.00001 -0.00001 0.00049
Ge5 -0.00010 -0.00002 0.00005
Ge6 -0.00033 0.00001 0.00113
Ge7 -0.00006 0.00000 0.00028
Ge8 0.00015 0.00000 -0.00097
Ge9 0.00013 0.00001 -0.00041
Ge10 0.00017 0.00001 -0.00002
Ge11 0.00028 -0.00001 -0.00047
Ge12 -0.00026 0.00001 -0.00001
Ge13 -0.00011 0.00003 -0.00056
Ge14 0.00000 0.00000 -0.00045
Ge15 -0.00025 0.00000 0.00033
Ge16 -0.00001 0.00002 -0.00004
Ge17 0.00015 0.00000 -0.00011
Ge18 -0.00002 -0.00001 -0.00039
Ge19 0.00010 -0.00001 0.00033
Ge20 0.00016 0.00000 0.00006
Ge21 -0.00020 0.00000 0.00064
Ge22 -0.00010 -0.00002 0.00063
Ge23 -0.00022 0.00001 -0.00112
Ge24 -0.00044 0.00025 0.00023
Ge25 0.00184 -0.00150 -0.00201
Ge26 -0.00249 0.00153 0.00026
Ge27 0.13837 -0.07925 -0.00191
Ge28 -0.00209 0.00136 0.00122
Ge29 -0.00018 -0.00004 -0.00027
Ge30 -0.00009 -0.00009 -0.00171
Ge31 -0.00031 0.00010 -0.00016
Ge32 0.00089 -0.00040 -0.00015
Ge33 0.00010 0.00001 -0.00023
Ge34 -0.00017 0.00000 -0.00042
Ge35 0.00013 0.00000 0.00083
Ge36 -0.00005 0.00002 -0.00019
Ge37 -0.00019 0.00001 0.00018
Ge38 0.00006 -0.00002 -0.00061
Ge39 0.00000 0.00005 0.00035
Ge40 -0.00002 0.00001 0.00077

Ge27 moved by 0.00024 0.00042 0.01499
Mg1 0.00011 0.00000 -0.00031
Mg2 0.00095 0.00152 0.01768
Ga1 -0.00007 0.00001 0.00016
Ga2 0.00054 0.00000 -0.00066
Ga3 0.00067 0.00026 0.00740
Ga4 0.00121 0.00257 0.04424
Ge1 0.00024 0.00000 0.00049
Ge2 0.00018 -0.00002 0.00071
Ge3 0.00008 0.00001 -0.00050
Ge4 0.00001 -0.00001 0.00051
Ge5 -0.00010 -0.00002 0.00027
Ge6 -0.00033 0.00001 0.00109
Ge7 -0.00006 0.00000 0.00039
Ge8 0.00014 0.00000 -0.00088
Ge9 0.00013 0.00001 -0.00046
Ge10 0.00017 0.00001 -0.00002
Ge11 0.00028 -0.00001 -0.00046
Ge12 -0.00026 0.00001 -0.00003
Ge13 -0.00006 0.00000 -0.00064
Ge14 0.00000 0.00000 -0.00052
Ge15 -0.00025 0.00000 0.00033
Ge16 0.00000 0.00002 -0.00014
Ge17 0.00013 0.00001 0.00002
Ge18 0.00001 -0.00002 -0.00046
Ge19 0.00010 -0.00001 0.00035
Ge20 0.00016 0.00000 0.00010
Ge21 -0.00020 0.00000 0.00062
Ge22 -0.00010 -0.00002 0.00060
Ge23 -0.00023 0.00001 -0.00108
Ge24 0.00001 0.00001 -0.00017
Ge25 -0.00081 -0.00009 0.00467
Ge26 0.00023 0.00008 0.00679
Ge27 -0.00265 -0.00442 -0.08139
Ge28 0.00033 0.00006 -0.00059
Ge29 -0.00026 0.00000 -0.00021
Ge30 -0.00029 0.00002 -0.00129
Ge31 -0.00013 0.00000 -0.00005
Ge32 0.00014 -0.00001 0.00276
Ge33 0.00010 0.00001 -0.00022
Ge34 -0.00017 0.00000 -0.00041
Ge35 0.00012 0.00000 0.00083
Ge36 -0.00004 0.00001 -0.00018
Ge37 -0.00020 0.00001 0.00017
Ge38 0.00006 -0.00002 -0.00059
Ge39 0.00010 -0.00001 0.00029
Ge40 0.00000 0.00000 0.00074

Ge27 moved by -0.00024 -0.00042 -0.01499
Mg1 0.00011 0.00000 -0.00001
Mg2 -0.00089 -0.00163 -0.01246
Ga1 -0.00007 0.00001 0.00136
Ga2 0.00054 0.00000 -0.00140
Ga3 0.00038 -0.00025 -0.00507
Ga4 -0.00172 -0.00246 -0.04520
Ge1 0.00024 0.00000 0.00047
Ge2 0.00018 -0.00003 0.00032
Ge3 0.00008 0.00001 -0.00043
Ge4 0.00001 -0.00001 0.00046
Ge5 -0.00010 -0.00002 -0.00018
Ge6 -0.00033 0.00001 0.00117
Ge7 -0.00006 0.00000 0.00017
Ge8 0.00014 0.00000 -0.00107
Ge9 0.00013 0.00001 -0.00037
Ge10 0.00017 0.00001 0.00000
Ge11 0.00028 -0.00001 -0.00049
Ge12 -0.00026 0.00001 0.00001
Ge13 -0.00006 0.00000 -0.00046
Ge14 0.00000 0.00000 -0.00037
Ge15 -0.00025 0.00000 0.00033
Ge16 0.00000 0.00002 0.00009
Ge17 0.00014 0.00001 -0.00027
Ge18 0.00001 -0.00002 -0.00030
Ge19 0.00010 -0.00001 0.00031
Ge20 0.00016 0.00000 0.00001
Ge21 -0.00020 0.00000 0.00066
Ge22 -0.00010 -0.00002 0.00065
Ge23 -0.00023 0.00001 -0.00117
Ge24 -0.00001 -0.00002 0.00064
Ge25 -0.00072 0.00007 -0.00914
Ge26 0.00014 -0.00009 -0.00601
Ge27 0.00248 0.00442 0.07973
Ge28 0.00025 -0.00009 0.00303
Ge29 -0.00026 0.00001 -0.00034
Ge30 -0.00028 0.00003 -0.00217
Ge31 -0.00014 -0.00001 -0.00027
Ge32 0.00017 0.00003 -0.00294
Ge33 0.00010 0.00001 -0.00023
Ge34 -0.00017 0.00000 -0.00044
Ge35 0.00012 0.00001 0.00083
Ge36 -0.00004 0.00001 -0.00020
Ge37 -0.00020 0.00001 0.00019
Ge38 0.00006 -0.00002 -0.00064
Ge39 0.00010 -0.00002 0.00041
Ge40 0.00000 0.00000 0.00079

Ge28 moved by 0.01299 -0.00750 0.00000
Mg1 0.00011 0.00000 -0.00016
Mg2 0.00231 -0.00130 0.00265
Ga1 -0.00007 0.00001 0.00075
Ga2 0.00054 0.00000 -0.00103
Ga3 0.00124 -0.00041 0.00148
Ga4 -0.00084 0.00030 -0.00004
Ge1 0.00027 -0.00002 0.00048
Ge2 0.00018 -0.00003 0.00053
Ge3 0.00008 0.00001 -0.00047
Ge4 0.00001 -0.00001 0.00049
Ge5 -0.00010 -0.00002 0.00005
Ge6 -0.00033 0.00001 0.00113
Ge7 -0.00006 0.00000 0.00028
Ge8 0.00014 0.00000 -0.00097
Ge9 0.00013 0.00001 -0.00041
Ge10 0.00017 0.00001 -0.00001
Ge11 0.00028 -0.00001 -0.00047
Ge12 -0.00026 0.00000 -0.00001
Ge13 -0.00009 0.00002 -0.00056
Ge14 0.00000 0.00001 -0.00045
Ge15 -0.00025 0.00000 0.00033
Ge16 -0.00001 0.00002 -0.00004
Ge17 0.00015 0.00000 -0.00011
Ge18 -0.00001 -0.00001 -0.00039
Ge19 0.00010 -0.00001 0.00033
Ge20 0.00016 0.00000 0.00006
Ge21 -0.00020 0.00000 0.00064
Ge22 -0.00013 0.00000 0.00062
Ge23 -0.00025 0.00002 -0.00112
Ge24 -0.00153 0.00086 0.00026
Ge25 0.00218 -0.00167 -0.00252
Ge26 0.00056 -0.00022 0.00027
Ge27 0.00231 -0.00136 -0.00158
Ge28 -0.14677 0.08202 0.00312
Ge29 -0.00113 0.00051 -0.00024
Ge30 0.14168 -0.07909 -0.00328
Ge31 -0.00016 0.00001 -0.00016
Ge32 0.00020 -0.00002 -0.00014
Ge33 0.00009 0.00001 -0.00023
Ge34 -0.00017 0.00000 -0.00042
Ge35 0.00017 -0.00003 0.00083
Ge36 -0.00005 0.00002 -0.00018
Ge37 -0.00021 0.00002 0.00018
Ge38 0.00007 -0.00002 -0.00061
Ge39 -0.00040 0.00028 0.00035
Ge40 -0.00012 0.00007 0.00076

Ge28 moved by -0.01299 0.00750 0.00000
Mg1 0.00011 0.00000 -0.00016
Mg2 -0.00219 0.00130 0.00265
Ga1 -0.00007 0.00001 0.00075
Ga2 0.00054 0.00000 -0.00103
Ga3 -0.00019 0.00042 0.00148
Ga4 0.00025 -0.00034 -0.00004
Ge1 0.00021 0.00002 0.00048
Ge2 0.00018 -0.00002 0.00053
Ge3 0.00008 0.00001 -0.00047
Ge4 0.00001 -0.00001 0.00049
Ge5 -0.00010 -0.00002 0.00005
Ge6 -0.00033 0.00001 0.00113
Ge7 -0.00006 0.00000 0.00028
Ge8 0.00014 0.00000 -0.00097
Ge9 0.00013 0.00001 -0.00041
Ge10 0.00017 0.00001 -0.00001
Ge11 0.00028 -0.00001 -0.00047
Ge12 -0.00026 0.00001 -0.00001
Ge13 -0.00003 -0.00002 -0.00056
Ge14 0.00000 0.00000 -0.00045
Ge15 -0.00025 0.00001 0.00033
Ge16 0.00001 0.00001 -0.00004
Ge17 0.00012 0.00002 -0.00011
Ge18 0.00003 -0.00003 -0.00039
Ge19 0.00010 -0.00001 0.00033
Ge20 0.00016 0.00000 0.00006
Ge21 -0.00020 0.00000 0.00064
Ge22 -0.00008 -0.00003 0.00062
Ge23 -0.00022 0.00001 -0.00112
Ge24 0.00152 -0.00090 0.00026
Ge25 -0.00367 0.00170 -0.00251
Ge26 -0.00019 0.00021 0.00027
Ge27 -0.00246 0.00139 -0.00158
Ge28 0.14485 -0.08639 0.00316
Ge29 0.00061 -0.00050 -0.00024
Ge30 -0.13977 0.08344 -0.00332
Ge31 -0.00011 -0.00002 -0.00016
Ge32 0.00011 0.00003 -0.00014
Ge33 0.00010 0.00001 -0.00023
Ge34 -0.00018 0.00001 -0.00042
Ge35 0.00007 0.00003 0.00083
Ge36 -0.00004 0.00001 -0.00018
Ge37 -0.00019 0.00001 0.00018
Ge38 0.00006 -0.00002 -0.00061
Ge39 0.00060 -0.00030 0.00035
Ge40 0.00013 -0.00007 0.00076

Ge28 moved by 0.00024 0.00042 0.01499
Mg1 0.00011 0.00000 -0.00013
Mg2 0.00010 0.00007 0.00324
Ga1 -0.00007 0.00001 0.00117
Ga2 0.00054 0.00000 -0.00140
Ga3 0.00055 0.00004 0.00896
Ga4 -0.00031 -0.00004 -0.00004
Ge1 0.00024 0.00000 0.00046
Ge2 0.00018 -0.00002 0.00045
Ge3 0.00008 0.00001 -0.00046
Ge4 0.00001 -0.00001 0.00049
Ge5 -0.00010 -0.00002 -0.00002
Ge6 -0.00033 0.00001 0.00117
Ge7 -0.00006 0.00000 0.00028
Ge8 0.00014 0.00000 -0.00101
Ge9 0.00013 0.00001 -0.00041
Ge10 0.00017 0.00001 -0.00004
Ge11 0.00028 -0.00001 -0.00049
Ge12 -0.00026 0.00001 0.00002
Ge13 -0.00006 0.00000 -0.00051
Ge14 0.00000 0.00000 -0.00040
Ge15 -0.00025 0.00000 0.00032
Ge16 0.00000 0.00002 0.00003
Ge17 0.00014 0.00001 -0.00017
Ge18 0.00001 -0.00002 -0.00036
Ge19 0.00010 -0.00001 0.00032
Ge20 0.00016 0.00000 0.00004
Ge21 -0.00020 0.00000 0.00062
Ge22 -0.00010 -0.00002 0.00044
Ge23 -0.00023 0.00001 -0.00160
Ge24 -0.00002 -0.00006 0.01093
Ge25 -0.00073 0.00006 0.10265
Ge26 0.00019 0.00001 0.00015
Ge27 -0.00003 0.00010 -0.00340
Ge28 -0.00235 -0.00457 -0.19383
Ge29 -0.00027 -0.00002 0.00102
Ge30 0.00228 0.00443 0.07117
Ge31 -0.00013 -0.00001 -0.00011
Ge32 0.00016 0.00001 -0.00034
Ge33 0.00010 0.00001 -0.00021
Ge34 -0.00017 0.00000 -0.00004
Ge35 0.00012 0.00001 0.00074
Ge36 -0.00005 0.00001 0.00004
Ge37 -0.00020 0.00001 0.00013
Ge38 0.00006 -0.00002 -0.00049
Ge39 0.00009 -0.00003 0.00019
Ge40 0.00000 -0.00001 0.00042

Ge28 moved by -0.00024 -0.00042 -0.01499
Mg1 0.00011 0.00000 -0.00020
Mg2 0.00002 -0.00007 0.00205
Ga1 -0.00007 0.00001 0.00031
Ga2 0.00054 0.00000 -0.00064
Ga3 0.00052 -0.00001 -0.00556
Ga4 -0.00028 0.00000 0.00012
Ge1 0.00024 0.00000 0.00050
Ge2 0.00018 -0.00002 0.00062
Ge3 0.00008 0.00001 -0.00047
Ge4 0.00001 -0.00001 0.00048
Ge5 -0.00010 -0.00002 0.00012
Ge6 -0.00033 0.00001 0.00110
Ge7 -0.00006 0.00000 0.00028
Ge8 0.00014 0.00000 -0.00093
Ge9 0.00013 0.00001 -0.00042
Ge10 0.00017 0.00001 0.00001
Ge11 0.00028 -0.00001 -0.00046
Ge12 -0.00026 0.00001 -0.00004
Ge13 -0.00006 0.00000 -0.00062
Ge14 0.00000 0.00000 -0.00047
Ge15 -0.00025 0.00000 0.00033
Ge16 0.00000 0.00002 -0.00008
Ge17 0.00014 0.00001 -0.00004
Ge18 0.00001 -0.00002 -0.00043
Ge19 0.00010 -0.00001 0.00032
Ge20 0.00016 0.00000 0.00007
Ge21 -0.00020 0.00000 0.00066
Ge22 -0.00010 -0.00002 0.00080
Ge23 -0.00023 0.00001 -0.00089
Ge24 0.00003 0.00004 -0.01063
Ge25 -0.00082 -0.00013 -0.10075
Ge26 0.00018 -0.00002 0.00037
Ge27 -0.00012 -0.00006 0.00022
Ge28 0.00306 0.00476 0.18705
Ge29 -0.00024 0.00003 -0.00163
Ge30 -0.00295 -0.00457 -0.07183
Ge31 -0.00013 -0.00001 -0.00023
Ge32 0.00016 0.00001 0.00009
Ge33 0.00010 0.00001 -0.00025
Ge34 -0.00017 0.00000 -0.00082
Ge35 0.00012 0.00000 0.00091
Ge36 -0.00004 0.00001 -0.00042
Ge37 -0.00020 0.00001 0.00023
Ge38 0.00006 -0.00002 -0.00072
Ge39 0.00011 0.00000 0.00077
Ge40 0.00000 0.00000 0.00111

Ge29 moved by 0.01299 -0.00750 0.00000
Mg1 0.00011 0.00000 -0.00016
Mg2 -0.00001 0.00004 0.00260
Ga1 -0.00007 0.00001 0.00075
Ga2 0.00054 0.00000 -0.00103
Ga3 0.00040 0.00009 0.00147
Ga4 -0.00030 -0.00002 -0.00003
Ge1 0.00023 0.00000 0.00048
Ge2 0.00018 -0.00002 0.00053
Ge3 0.00008 0.00001 -0.00047
Ge4 0.00001 -0.00001 0.00049
Ge5 -0.00010 -0.00002 0.00005
Ge6 -0.00033 0.00001 0.00113
Ge7 -0.00006 0.00000 0.00028
Ge8 0.00014 0.00000 -0.00097
Ge9 0.00013 0.00001 -0.00041
Ge10 0.00017 0.00001 -0.00001
Ge11 0.00028 -0.00001 -0.00047
Ge12 -0.00026 0.00001 -0.00001
Ge13 -0.00005 0.00000 -0.00056
Ge14 0.00000 0.00000 -0.00045
Ge15 -0.00025 0.00000 0.00033
Ge16 0.00000 0.00002 -0.00004
Ge17 0.00013 0.00001 -0.00011
Ge18 0.00001 -0.00002 -0.00039
Ge19 0.00010 -0.00001 0.00033
Ge20 0.00016 0.00000 0.00006
Ge21 -0.00019 -0.00001 0.00064
Ge22 0.00051 -0.00037 0.00062
Ge23 -0.00155 0.00081 -0.00114
Ge24 0.13858 -0.08284 0.00183
Ge25 -0.00083 0.00002 -0.00206
Ge26 0.00016 0.00001 0.00026
Ge27 -0.00016 0.00006 -0.00159
Ge28 -0.00058 0.00048 0.00121
Ge29 -0.14760 0.08794 -0.00210
Ge30 -0.00166 0.00082 -0.00176
Ge31 -0.00012 -0.00002 -0.00017
Ge32 0.00014 0.00002 -0.00014
Ge33 0.00010 0.00001 -0.00023
Ge34 -0.00071 0.00032 -0.00042
Ge35 0.00011 0.00001 0.00083
Ge36 -0.00018 0.00009 -0.00019
Ge37 -0.00004 -0.00008 0.00018
Ge38 0.00005 -0.00001 -0.00061
Ge39 0.00975 -0.00566 0.00070
Ge40 0.00295 -0.00170 0.00075

Ge29 moved by -0.01299 0.00750 0.00000
Mg1 0.00011 0.00000 -0.00016
Mg2 0.00013 -0.00005 0.00260
Ga1 -0.00007 0.00001 0.00075
Ga2 0.00054 0.00000 -0.00103
Ga3 0.00066 -0.00006 0.00147
Ga4 -0.00029 -0.00002 -0.00003
Ge1 0.00024 0.00000 0.00048
Ge2 0.00018 -0.00002 0.00053
Ge3 0.00008 0.00001 -0.00047
Ge4 0.00001 -0.00001 0.00049
Ge5 -0.00010 -0.00002 0.00005
Ge6 -0.00033 0.00001 0.00113
Ge7 -0.00006 0.00000 0.00028
Ge8 0.00014 0.00000 -0.00097
Ge9 0.00013 0.00001 -0.00041
Ge10 0.00017 0.00001 -0.00001
Ge11 0.00028 -0.00001 -0.00047
Ge12 -0.00026 0.00001 -0.00001
Ge13 -0.00007 0.00001 -0.00056
Ge14 0.00000 0.00000 -0.00045
Ge15 -0.00025 0.00001 0.00033
Ge16 0.00000 0.00002 -0.00004
Ge17 0.00014 0.00001 -0.00011
Ge18 0.00000 -0.00002 -0.00039
Ge19 0.00010 -0.00001 0.00033
Ge20 0.00016 0.00000 0.00006
Ge21 -0.00021 0.00000 0.00064
Ge22 -0.00072 0.00034 0.00062
Ge23 0.00111 -0.00072 -0.00114
Ge24 -0.14102 0.07861 0.00181
Ge25 -0.00070 -0.00005 -0.00206
Ge26 0.00021 -0.00002 0.00026
Ge27 0.00000 -0.00003 -0.00159
Ge28 0.00116 -0.00052 0.00121
Ge29 0.14956 -0.08365 -0.00207
Ge30 0.00109 -0.00076 -0.00176
Ge31 -0.00015 0.00000 -0.00017
Ge32 0.00017 0.00000 -0.00014
Ge33 0.00010 0.00001 -0.00023
Ge34 0.00037 -0.00031 -0.00042
Ge35 0.00013 0.00000 0.00083
Ge36 0.00009 -0.00006 -0.00019
Ge37 -0.00036 0.00010 0.00018
Ge38 0.00008 -0.00003 -0.00061
Ge39 -0.00961 0.00552 0.00070
Ge40 -0.00295 0.00170 0.00075

Ge29 moved by 0.00024 0.00042 0.01499
Mg1 0.00011 0.00000 -0.00013
Mg2 0.00006 0.00000 0.00226
Ga1 -0.00007 0.00001 0.00051
Ga2 0.00054 0.00000 -0.00071
Ga3 0.00053 0.00001 0.00210
Ga4 -0.00030 -0.00002 0.00038
Ge1 0.00024 0.00000 0.00048
Ge2 0.00018 -0.00002 0.00056
Ge3 0.00008 0.00001 -0.00047
Ge4 0.00001 -0.00001 0.00048
Ge5 -0.00010 -0.00002 0.00004
Ge6 -0.00033 0.00001 0.00108
Ge7 -0.00006 0.00000 0.00020
Ge8 0.00014 0.00000 -0.00094
Ge9 0.00013 0.00001 -0.00041
Ge10 0.00017 0.00001 -0.00001
Ge11 0.00028 -0.00001 -0.00047
Ge12 -0.00026 0.00001 -0.00001
Ge13 -0.00006 0.00000 -0.00059
Ge14 0.00000 0.00000 -0.00045
Ge15 -0.00025 0.00000 0.00035
Ge16 0.00000 0.00002 -0.00005
Ge17 0.00014 0.00001 -0.00008
Ge18 0.00001 -0.00002 -0.00040
Ge19 0.00010 -0.00001 0.00032
Ge20 0.00016 0.00000 0.00006
Ge21 -0.00020 0.00000 0.00068
Ge22 -0.00009 0.00000 0.00091
Ge23 -0.00026 -0.00003 0.00933
Ge24 0.00264 0.00455 0.07435
Ge25 -0.00077 -0.00001 -0.00227
Ge26 0.00019 0.00000 0.00018
Ge27 -0.00008 0.00002 -0.00152
Ge28 0.00028 -0.00004 0.00253
Ge29 -0.00306 -0.00485 -0.19103
Ge30 -0.00031 -0.00002 0.00871
Ge31 -0.00013 -0.00001 -0.00020
Ge32 0.00016 0.00001 -0.00001
Ge33 0.00010 0.00001 -0.00029
Ge34 -0.00018 -0.00001 -0.00052
Ge35 0.00012 0.00000 0.00085
Ge36 -0.00005 0.00001 -0.00070
Ge37 -0.00019 0.00002 0.00037
Ge38 0.00006 -0.00002 -0.00096
Ge39 0.00029 0.00031 0.09507
Ge40 0.00006 0.00009 0.00043

Ge29 moved by -0.00024 -0.00042 -0.01499
Mg1 0.00011 0.00000 -0.00019
Mg2 0.00006 0.00000 0.00292
Ga1 -0.00007 0.00001 0.00095
Ga2 0.00054 0.00000 -0.00128
Ga3 0.00053 0.00001 0.00098
Ga4 -0.00030 -0.00002 -0.00039
Ge1 0.00024 0.00000 0.00047
Ge2 0.00018 -0.00002 0.00051
Ge3 0.00008 0.00001 -0.00046
Ge4 0.00001 -0.00001 0.00050
Ge5 -0.00010 -0.00002 0.00005
Ge6 -0.00033 0.00001 0.00118
Ge7 -0.00006 0.00000 0.00034
Ge8 0.00014 0.00000 -0.00100
Ge9 0.00013 0.00001 -0.00042
Ge10 0.00017 0.00001 -0.00002
Ge11 0.00028 -0.00001 -0.00048
Ge12 -0.00026 0.00001 -0.00001
Ge13 -0.00006 0.00000 -0.00053
Ge14 0.00000 0.00000 -0.00042
Ge15 -0.00025 0.00000 0.00032
Ge16 0.00000 0.00002 0.00000
Ge17 0.00014 0.00001 -0.00012
Ge18 0.00001 -0.00002 -0.00038
Ge19 0.00010 -0.00001 0.00032
Ge20 0.00016 0.00000 0.00005
Ge21 -0.00020 0.00000 0.00061
Ge22 -0.00011 -0.00004 0.00038
Ge23 -0.00021 0.00005 -0.01191
Ge24 -0.00253 -0.00439 -0.07644
Ge25 -0.00076 -0.00001 -0.00194
Ge26 0.00019 0.00000 0.00035
Ge27 -0.00008 0.00002 -0.00165
Ge28 0.00031 0.00001 -0.00010
Ge29 0.00243 0.00465 0.19921
Ge30 -0.00026 0.00007 -0.01198
Ge31 -0.00013 -0.00001 -0.00014
Ge32 0.00016 0.00001 -0.00027
Ge33 0.00010 0.00001 -0.00017
Ge34 -0.00016 0.00002 -0.00043
Ge35 0.00012 0.00000 0.00079
Ge36 -0.00004 0.00002 0.00026
Ge37 -0.00020 0.00001 0.00002
Ge38 0.00006 -0.00002 -0.00031
Ge39 -0.00006 -0.00031 -0.10032
Ge40 -0.00005 -0.00010 0.00116

Ge30 moved by 0.01299 -0.00750 0.00000
Mg1 0.00011 0.00000 -0.00016
Mg2 -0.00025 0.00017 0.00262
Ga1 -0.00007 0.00001 0.00075
Ga2 0.00054 0.00000 -0.00102
Ga3 -0.00101 0.00092 0.00148
Ga4 -0.00041 0.00005 -0.00004
Ge1 0.00022 0.00001 0.00048
Ge2 0.00018 -0.00002 0.00053
Ge3 0.00008 0.00001 -0.00047
Ge4 0.00001 -0.00001 0.00049
Ge5 -0.00010 -0.00002 0.00005
Ge6 -0.00033 0.00001 0.00113
Ge7 -0.00006 0.00000 0.00028
Ge8 0.00014 0.00000 -0.00097
Ge9 0.00013 0.00001 -0.00041
Ge10 0.00017 0.00001 -0.00001
Ge11 0.00028 -0.00001 -0.00047
Ge12 -0.00026 0.00001 -0.00001
Ge13 -0.00003 -0.00001 -0.00056
Ge14 0.00000 0.00000 -0.00045
Ge15 -0.00025 0.00000 0.00033
Ge16 0.00000 0.00002 -0.00004
Ge17 0.00013 0.00002 -0.00011
Ge18 0.00002 -0.00003 -0.00039
Ge19 0.00010 -0.00001 0.00033
Ge20 0.00016 0.00000 0.00006
Ge21 -0.00020 0.00000 0.00064
Ge22 0.00004 -0.00010 0.00063
Ge23 -0.00071 0.00029 -0.00112
Ge24 0.00997 -0.00584 0.00056
Ge25 -0.00121 0.00025 -0.00218
Ge26 0.00015 0.00002 0.00027
Ge27 -0.00028 0.00013 -0.00160
Ge28 0.13978 -0.08343 0.00286
Ge29 -0.00162 0.00083 -0.00029
Ge30 -0.14887 0.08870 -0.00353
Ge31 -0.00009 -0.00003 -0.00017
Ge32 0.00012 0.00003 -0.00014
Ge33 0.00010 0.00001 -0.00023
Ge34 -0.00031 0.00009 -0.00042
Ge35 0.00008 0.00002 0.00083
Ge36 -0.00007 0.00003 -0.00019
Ge37 -0.00015 -0.00001 0.00018
Ge38 0.00006 -0.00002 -0.00061
Ge39 0.00308 -0.00173 0.00034
Ge40 0.00063 -0.00036 0.00076

Ge30 moved by -0.01299 0.00750 0.00000
Mg1 0.00011 0.00000 -0.00016
Mg2 0.00036 -0.00018 0.00262
Ga1 -0.00007 0.00001 0.00075
Ga2 0.00055 0.00000 -0.00102
Ga3 0.00209 -0.00087 0.00148
Ga4 -0.00018 -0.00009 -0.00004
Ge1 0.00026 -0.00001 0.00048
Ge2 0.00018 -0.00003 0.00053
Ge3 0.00008 0.00001 -0.00047
Ge4 0.00001 -0.00001 0.00049
Ge5 -0.00010 -0.00002 0.00005
Ge6 -0.00033 0.00001 0.00113
Ge7 -0.00006 0.00000 0.00028
Ge8 0.00015 0.00000 -0.00097
Ge9 0.00013 0.00001 -0.00041
Ge10 0.00017 0.00001 -0.00001
Ge11 0.00028 -0.00001 -0.00047
Ge12 -0.00026 0.00001 -0.00001
Ge13 -0.00009 0.00002 -0.00056
Ge14 0.00000 0.00001 -0.00045
Ge15 -0.00025 0.00000 0.00033
Ge16 0.00000 0.00002 -0.00004
Ge17 0.00015 0.00001 -0.00011
Ge18 -0.00001 -0.00001 -0.00039
Ge19 0.00010 -0.00001 0.00033
Ge20 0.00016 0.00000 0.00006
Ge21 -0.00020 0.00000 0.00064
Ge22 -0.00025 0.00007 0.00063
Ge23 0.00025 -0.00026 -0.00112
Ge24 -0.01003 0.00571 0.00059
Ge25 -0.00031 -0.00026 -0.00218
Ge26 0.00023 -0.00003 0.00027
Ge27 0.00012 -0.00010 -0.00160
Ge28 -0.14168 0.07910 0.00283
Ge29 0.00114 -0.00076 -0.00029
Ge30 0.15078 -0.08434 -0.00352
Ge31 -0.00018 0.00002 -0.00017
Ge32 0.00020 -0.00001 -0.00014
Ge33 0.00009 0.00001 -0.00023
Ge34 -0.00003 -0.00007 -0.00042
Ge35 0.00015 -0.00002 0.00083
Ge36 -0.00002 0.00000 -0.00019
Ge37 -0.00024 0.00004 0.00018
Ge38 0.00007 -0.00003 -0.00061
Ge39 -0.00287 0.00170 0.00033
Ge40 -0.00063 0.00036 0.00076

Ge30 moved by 0.00024 0.00042 0.01499
Mg1 0.00011 0.00000 -0.00015
Mg2 0.00005 -0.00001 0.00213
Ga1 -0.00007 0.00001 0.00029
Ga2 0.00054 0.00000 -0.00054
Ga3 0.00050 -0.00004 0.00426
Ga4 -0.00030 -0.00002 0.00026
Ge1 0.00024 0.00000 0.00047
Ge2 0.00018 -0.00002 0.00058
Ge3 0.00008 0.00001 -0.00046
Ge4 0.00001 -0.00001 0.00048
Ge5 -0.00010 -0.00002 0.00008
Ge6 -0.00033 0.00001 0.00107
Ge7 -0.00006 0.00000 0.00022
Ge8 0.00014 0.00000 -0.00093
Ge9 0.00013 0.00001 -0.00042
Ge10 0.00017 0.00001 0.00001
Ge11 0.00028 -0.00001 -0.00049
Ge12 -0.00026 0.00000 -0.00002
Ge13 -0.00006 0.00000 -0.00061
Ge14 0.00000 0.00000 -0.00045
Ge15 -0.00025 0.00000 0.00037
Ge16 0.00000 0.00002 -0.00007
Ge17 0.00013 0.00001 -0.00006
Ge18 0.00001 -0.00002 -0.00041
Ge19 0.00010 -0.00001 0.00031
Ge20 0.00016 0.00000 0.00006
Ge21 -0.00020 0.00000 0.00069
Ge22 -0.00010 -0.00001 0.00089
Ge23 -0.00024 0.00000 -0.00157
Ge24 0.00018 0.00033 0.09410
Ge25 -0.00077 -0.00003 0.00945
Ge26 0.00019 0.00000 0.00016
Ge27 -0.00008 0.00001 -0.00116
Ge28 0.00296 0.00457 0.07135
Ge29 -0.00028 -0.00004 0.00988
Ge30 -0.00311 -0.00487 -0.18972
Ge31 -0.00013 0.00000 -0.00021
Ge32 0.00016 0.00001 -0.00004
Ge33 0.00010 0.00001 -0.00031
Ge34 -0.00018 0.00000 -0.00102
Ge35 0.00012 0.00000 0.00087
Ge36 -0.00005 0.00001 -0.00056
Ge37 -0.00020 0.00001 0.00035
Ge38 0.00006 -0.00002 -0.00085
Ge39 0.00016 0.00008 0.00056
Ge40 0.00001 0.00002 0.00113

Ge30 moved by -0.00024 -0.00042 -0.01499
Mg1 0.00011 0.00000 -0.00017
Mg2 0.00006 0.00001 0.00311
Ga1 -0.00007 0.00001 0.00115
Ga2 0.00054 0.00000 -0.00144
Ga3 0.00056 0.00006 -0.00106
Ga4 -0.00029 -0.00002 -0.00024
Ge1 0.00024 0.00000 0.00049
Ge2 0.00018 -0.00003 0.00048
Ge3 0.00008 0.00001 -0.00047
Ge4 0.00001 -0.00001 0.00049
Ge5 -0.00010 -0.00002 0.00002
Ge6 -0.00033 0.00001 0.00118
Ge7 -0.00006 0.00000 0.00033
Ge8 0.00014 0.00000 -0.00101
Ge9 0.00013 0.00001 -0.00041
Ge10 0.00017 0.00001 -0.00004
Ge11 0.00028 -0.00001 -0.00047
Ge12 -0.00026 0.00001 0.00000
Ge13 -0.00006 0.00000 -0.00051
Ge14 0.00000 0.00000 -0.00045
Ge15 -0.00025 0.00000 0.00030
Ge16 0.00000 0.00002 0.00000
Ge17 0.00014 0.00001 -0.00016
Ge18 0.00001 -0.00002 -0.00037
Ge19 0.00010 -0.00001 0.00034
Ge20 0.00016 0.00000 0.00005
Ge21 -0.00020 0.00000 0.00060
Ge22 -0.00011 -0.00002 0.00040
Ge23 -0.00023 0.00003 -0.00095
Ge24 -0.00016 -0.00031 -0.09948
Ge25 -0.00076 0.00000 -0.01361
Ge26 0.00019 0.00000 0.00036
Ge27 -0.00007 0.00003 -0.00204
Ge28 -0.00227 -0.00443 -0.07164
Ge29 -0.00023 0.00005 -0.01082
Ge30 0.00242 0.00471 0.19505
Ge31 -0.00013 -0.00001 -0.00012
Ge32 0.00016 0.00001 -0.00021
Ge33 0.00010 0.00001 -0.00016
Ge34 -0.00017 0.00001 0.00014
Ge35 0.00012 0.00001 0.00079
Ge36 -0.00004 0.00002 0.00013
Ge37 -0.00020 0.00001 0.00005
Ge38 0.00006 -0.00002 -0.00042
Ge39 0.00005 -0.00011 0.00032
Ge40 -0.00001 -0.00002 0.00044

Ge31 moved by 0.01299 -0.00750 0.00000
Mg1 0.00011 0.00000 -0.00016
Mg2 0.00000 0.00003 0.00257
Ga1 -0.00007 0.00001 0.00076
Ga2 0.00054 0.00000 -0.00103
Ga3 0.00068 -0.00008 0.00146
Ga4 0.00181 -0.00123 -0.00006
Ge1 -0.00054 0.00046 0.00046
Ge2 0.00020 -0.00004 0.00053
Ge3 0.00008 0.00001 -0.00047
Ge4 0.00001 -0.00001 0.00049
Ge5 -0.00010 -0.00002 0.00005
Ge6 -0.00033 0.00001 0.00113
Ge7 -0.00006 0.00000 0.00028
Ge8 0.00014 0.00000 -0.00098
Ge9 0.00013 0.00001 -0.00041
Ge10 0.00017 0.00001 -0.00001
Ge11 0.00028 -0.00001 -0.00047
Ge12 -0.00026 0.00001 -0.00001
Ge13 -0.00139 0.00076 -0.00060
Ge14 -0.00001 0.00001 -0.00045
Ge15 -0.00025 0.00000 0.00033
Ge16 -0.00017 0.00012 -0.00004
Ge17 0.00016 0.00000 -0.00010
Ge18 -0.00049 0.00027 -0.00040
Ge19 0.00010 -0.00001 0.00033
Ge20 0.00016 0.00000 0.00006
Ge21 -0.00020 0.00000 0.00064
Ge22 -0.00010 -0.00002 0.00063
Ge23 -0.00023 0.00001 -0.00112
Ge24 -0.00002 0.00001 0.00023
Ge25 -0.00071 -0.00005 -0.00204
Ge26 0.00032 -0.00012 0.00023
Ge27 0.00010 -0.00008 -0.00158
Ge28 0.00026 0.00000 0.00122
Ge29 -0.00024 -0.00001 -0.00027
Ge30 -0.00024 -0.00001 -0.00170
Ge31 -0.15013 0.08371 -0.00202
Ge32 0.00878 -0.00489 0.00023
Ge33 0.00010 0.00001 -0.00023
Ge34 -0.00017 0.00000 -0.00042
Ge35 0.14166 -0.07887 0.00244
Ge36 -0.00004 0.00001 -0.00019
Ge37 -0.00020 0.00001 0.00018
Ge38 0.00006 -0.00002 -0.00061
Ge39 0.00009 0.00000 0.00035
Ge40 0.00000 0.00000 0.00076

Ge31 moved by -0.01299 0.00750 0.00000
Mg1 0.00011 0.00000 -0.00016
Mg2 0.00012 -0.00004 0.00257
Ga1 -0.00007 0.00001 0.00076
Ga2 0.00054 0.00000 -0.00103
Ga3 0.00038 0.00010 0.00146
Ga4 -0.00240 0.00119 -0.00006
Ge1 0.00102 -0.00045 0.00046
Ge2 0.00016 -0.00001 0.00053
Ge3 0.00008 0.00001 -0.00047
Ge4 0.00001 -0.00001 0.00049
Ge5 -0.00010 -0.00002 0.00005
Ge6 -0.00033 0.00001 0.00113
Ge7 -0.00006 0.00000 0.00028
Ge8 0.00015 0.00000 -0.00098
Ge9 0.00013 0.00001 -0.00041
Ge10 0.00017 0.00001 -0.00001
Ge11 0.00028 -0.00001 -0.00047
Ge12 -0.00026 0.00001 -0.00001
Ge13 0.00126 -0.00077 -0.00060
Ge14 0.00001 0.00000 -0.00045
Ge15 -0.00025 0.00000 0.00033
Ge16 0.00017 -0.00008 -0.00004
Ge17 0.00011 0.00003 -0.00010
Ge18 0.00051 -0.00031 -0.00039
Ge19 0.00010 -0.00001 0.00033
Ge20 0.00016 0.00000 0.00006
Ge21 -0.00020 0.00000 0.00064
Ge22 -0.00010 -0.00002 0.00063
Ge23 -0.00024 0.00002 -0.00112
Ge24 0.00003 -0.00002 0.00023
Ge25 -0.00083 0.00002 -0.00204
Ge26 0.00002 0.00005 0.00023
Ge27 -0.00026 0.00012 -0.00158
Ge28 0.00032 -0.00003 0.00122
Ge29 -0.00027 0.00001 -0.00027
Ge30 -0.00033 0.00005 -0.00170
Ge31 0.14739 -0.08801 -0.00199
Ge32 -0.00839 0.00503 0.00024
Ge33 0.00010 0.00001 -0.00023
Ge34 -0.00018 0.00001 -0.00042
Ge35 -0.13898 0.08312 0.00240
Ge36 -0.00005 0.00001 -0.00019
Ge37 -0.00020 0.00001 0.00018
Ge38 0.00006 -0.00002 -0.00061
Ge39 0.00012 -0.00002 0.00035
Ge40 0.00001 0.00000 0.00076

Ge31 moved by 0.00024 0.00042 0.01499
Mg1 0.00011 0.00000 -0.00016
Mg2 0.00006 0.00000 0.00271
Ga1 -0.00007 0.00001 0.00078
Ga2 0.00054 0.00000 -0.00105
Ga3 0.00053 0.00002 0.00151
Ga4 -0.00026 0.00005 -0.00089
Ge1 0.00022 -0.00003 0.00352
Ge2 0.00018 -0.00002 0.00040
Ge3 0.00008 0.00001 -0.00043
Ge4 0.00001 -0.00001 0.00047
Ge5 -0.00010 -0.00002 0.00004
Ge6 -0.00033 0.00001 0.00115
Ge7 -0.00006 0.00000 0.00028
Ge8 0.00014 0.00000 -0.00099
Ge9 0.00013 0.00001 -0.00040
Ge10 0.00017 0.00001 0.00001
Ge11 0.00028 -0.00001 -0.00047
Ge12 -0.00026 0.00001 -0.00002
Ge13 -0.00008 -0.00004 0.00906
Ge14 0.00000 0.00000 -0.00037
Ge15 -0.00025 0.00000 0.00032
Ge16 0.00000 0.00001 0.00008
Ge17 0.00014 0.00001 -0.00047
Ge18 0.00000 -0.00004 -0.00007
Ge19 0.00010 -0.00001 0.00028
Ge20 0.00016 0.00000 0.00000
Ge21 -0.00020 0.00000 0.00063
Ge22 -0.00010 -0.00002 0.00062
Ge23 -0.00023 0.00001 -0.00114
Ge24 0.00000 -0.00001 0.00023
Ge25 -0.00076 -0.00001 -0.00234
Ge26 0.00019 0.00000 0.00943
Ge27 -0.00007 0.00003 -0.00148
Ge28 0.00029 -0.00002 0.00129
Ge29 -0.00026 0.00001 -0.00031
Ge30 -0.00029 0.00002 -0.00176
Ge31 -0.00295 -0.00486 -0.19525
Ge32 0.00032 0.00030 0.09505
Ge33 0.00010 0.00001 -0.00022
Ge34 -0.00017 0.00001 -0.00042
Ge35 0.00278 0.00458 0.07985
Ge36 -0.00005 0.00001 -0.00019
Ge37 -0.00020 0.00001 0.00018
Ge38 0.00006 -0.00002 -0.00060
Ge39 0.00010 -0.00001 0.00036
Ge40 0.00000 0.00000 0.00077

Ge31 moved by -0.00024 -0.00042 -0.01499
Mg1 0.00011 0.00000 -0.00016
Mg2 0.00006 0.00000 0.00246
Ga1 -0.00007 0.00001 0.00073
Ga2 0.00054 0.00000 -0.00101
Ga3 0.00053 0.00001 0.00144
Ga4 -0.00034 -0.00009 0.00079
Ge1 0.00025 0.00002 -0.00252
Ge2 0.00018 -0.00003 0.00064
Ge3 0.00008 0.00001 -0.00050
Ge4 0.00001 -0.00001 0.00051
Ge5 -0.00010 -0.00002 0.00006
Ge6 -0.00033 0.00001 0.00112
Ge7 -0.00006 0.00000 0.00027
Ge8 0.00014 0.00000 -0.00096
Ge9 0.00013 0.00001 -0.00044
Ge10 0.00017 0.00001 -0.00004
Ge11 0.00028 -0.00001 -0.00048
Ge12 -0.00026 0.00000 0.00000
Ge13 -0.00003 0.00005 -0.00990
Ge14 0.00000 0.00000 -0.00050
Ge15 -0.00025 0.00000 0.00034
Ge16 0.00000 0.00002 -0.00013
Ge17 0.00014 0.00001 0.00025
Ge18 0.00002 0.00000 -0.00067
Ge19 0.00010 -0.00001 0.00036
Ge20 0.00016 0.00000 0.00011
Ge21 -0.00020 0.00000 0.00065
Ge22 -0.00010 -0.00002 0.00063
Ge23 -0.00023 0.00001 -0.00110
Ge24 0.00000 0.00000 0.00022
Ge25 -0.00077 -0.00001 -0.00179
Ge26 0.00018 -0.00001 -0.00923
Ge27 -0.00008 0.00002 -0.00170
Ge28 0.00029 -0.00002 0.00117
Ge29 -0.00026 0.00000 -0.00024
Ge30 -0.00029 0.00002 -0.00166
Ge31 0.00257 0.00465 0.20243
Ge32 0.00002 -0.00025 -0.10146
Ge33 0.00010 0.00001 -0.00023
Ge34 -0.00017 0.00000 -0.00042
Ge35 -0.00244 -0.00440 -0.07955
Ge36 -0.00004 0.00002 -0.00018
Ge37 -0.00020 0.00001 0.00018
Ge38 0.00006 -0.00002 -0.00062
Ge39 0.00010 -0.00001 0.00035
Ge40 0.00000 0.00000 0.00076

Ge32 moved by 0.01299 -0.00750 0.00000
Mg1 0.00011 0.00000 -0.00016
Mg2 0.00016 -0.00006 0.00256
Ga1 -0.00007 0.00001 0.00076
Ga2 0.00054 0.00000 -0.00103
Ga3 0.00041 0.00009 0.00145
Ga4 -0.00107 0.00043 0.00002
Ge1 -0.00023 0.00028 0.00049
Ge2 0.00016 -0.00001 0.00053
Ge3 0.00008 0.00001 -0.00047
Ge4 0.00001 -0.00001 0.00049
Ge5 -0.00010 -0.00002 0.00005
Ge6 -0.00033 0.00001 0.00113
Ge7 -0.00006 0.00000 0.00028
Ge8 0.00015 0.00000 -0.00098
Ge9 0.00013 0.00001 -0.00041
Ge10 0.00017 0.00001 -0.00001
Ge11 0.00028 -0.00001 -0.00047
Ge12 -0.00026 0.00001 -0.00001
Ge13 0.00275 -0.00162 -0.00054
Ge14 0.00001 0.00000 -0.00045
Ge15 -0.00025 0.00000 0.00033
Ge16 0.00015 -0.00007 -0.00003
Ge17 0.00004 0.00007 -0.00011
Ge18 0.00057 -0.00035 -0.00039
Ge19 0.00010 -0.00001 0.00033
Ge20 0.00016 0.00000 0.00006
Ge21 -0.00020 0.00000 0.00064
Ge22 -0.00010 -0.00002 0.00063
Ge23 -0.00024 0.00002 -0.00112
Ge24 0.00003 -0.00002 0.00022
Ge25 -0.00079 -0.00001 -0.00202
Ge26 0.13569 -0.08102 -0.00136
Ge27 -0.00080 0.00045 -0.00156
Ge28 0.00034 -0.00004 0.00122
Ge29 -0.00027 0.00001 -0.00026
Ge30 -0.00033 0.00004 -0.00169
Ge31 0.00842 -0.00502 -0.00054
Ge32 -0.14437 0.08625 0.00171
Ge33 0.00010 0.00001 -0.00023
Ge34 -0.00018 0.00001 -0.00042
Ge35 -0.00085 0.00061 0.00087
Ge36 -0.00005 0.00002 -0.00019
Ge37 -0.00020 0.00001 0.00018
Ge38 0.00006 -0.00002 -0.00061
Ge39 0.00011 -0.00002 0.00035
Ge40 0.00001 0.00000 0.00076

Ge32 moved by -0.01299 0.00750 0.00000
Mg1 0.00011 0.00000 -0.00016
Mg2 -0.00005 0.00006 0.00256
Ga1 -0.00007 0.00001 0.00076
Ga2 0.00054 0.00000 -0.00103
Ga3 0.00065 -0.00005 0.00145
Ga4 0.00048 -0.00047 0.00001
Ge1 0.00071 -0.00027 0.00048
Ge2 0.00020 -0.00003 0.00053
Ge3 0.00008 0.00001 -0.00047
Ge4 0.00001 -0.00001 0.00049
Ge5 -0.00010 -0.00002 0.00005
Ge6 -0.00033 0.00001 0.00113
Ge7 -0.00006 0.00000 0.00028
Ge8 0.00014 0.00000 -0.00098
Ge9 0.00013 0.00001 -0.00041
Ge10 0.00017 0.00001 -0.00001
Ge11 0.00028 -0.00001 -0.00047
Ge12 -0.00026 0.00001 -0.00001
Ge13 -0.00287 0.00162 -0.00054
Ge14 -0.00001 0.00001 -0.00045
Ge15 -0.00025 0.00000 0.00033
Ge16 -0.00015 0.00010 -0.00003
Ge17 0.00024 -0.00005 -0.00011
Ge18 -0.00056 0.00030 -0.00039
Ge19 0.00010 -0.00001 0.00033
Ge20 0.00016 0.00000 0.00006
Ge21 -0.00020 0.00000 0.00064
Ge22 -0.00011 -0.00002 0.00063
Ge23 -0.00023 0.00001 -0.00112
Ge24 -0.00002 0.00001 0.00022
Ge25 -0.00075 -0.00003 -0.00202
Ge26 -0.13774 0.07682 -0.00140
Ge27 0.00065 -0.00039 -0.00155
Ge28 0.00025 0.00001 0.00122
Ge29 -0.00024 -0.00001 -0.00026
Ge30 -0.00025 0.00000 -0.00169
Ge31 -0.00875 0.00490 -0.00052
Ge32 0.14713 -0.08201 0.00175
Ge33 0.00010 0.00001 -0.00023
Ge34 -0.00017 0.00000 -0.00042
Ge35 0.00112 -0.00053 0.00087
Ge36 -0.00004 0.00001 -0.00019
Ge37 -0.00020 0.00001 0.00018
Ge38 0.00006 -0.00002 -0.00061
Ge39 0.00009 -0.00001 0.00035
Ge40 0.00000 0.00000 0.00076

Ge32 moved by 0.00024 0.00042 0.01499
Mg1 0.00011 0.00000 -0.00017
Mg2 0.00006 0.00000 0.00262
Ga1 -0.00007 0.00001 0.00072
Ga2 0.00054 0.00000 -0.00101
Ga3 0.00053 0.00001 0.00172
Ga4 -0.00031 -0.00005 0.00978
Ge1 0.00023 -0.00002 0.00075
Ge2 0.00018 -0.00003 0.00060
Ge3 0.00008 0.00001 -0.00049
Ge4 0.00001 -0.00001 0.00051
Ge5 -0.00010 -0.00002 0.00007
Ge6 -0.00033 0.00001 0.00112
Ge7 -0.00006 0.00000 0.00028
Ge8 0.00014 0.00000 -0.00095
Ge9 0.00013 0.00001 -0.00044
Ge10 0.00017 0.00001 -0.00004
Ge11 0.00028 -0.00001 -0.00048
Ge12 -0.00026 0.00001 0.00000
Ge13 0.00000 0.00009 -0.00146
Ge14 0.00000 0.00000 -0.00049
Ge15 -0.00025 0.00000 0.00033
Ge16 0.00000 0.00002 -0.00014
Ge17 0.00013 0.00001 -0.00005
Ge18 0.00002 0.00000 -0.00063
Ge19 0.00010 -0.00001 0.00036
Ge20 0.00016 0.00000 0.00009
Ge21 -0.00020 0.00000 0.00065
Ge22 -0.00010 -0.00002 0.00061
Ge23 -0.00023 0.00001 -0.00106
Ge24 0.00000 0.00000 0.00017
Ge25 -0.00077 -0.00001 -0.00183
Ge26 0.00268 0.00428 0.07905
Ge27 -0.00009 0.00000 0.00126
Ge28 0.00029 -0.00001 0.00099
Ge29 -0.00026 0.00000 -0.00014
Ge30 -0.00029 0.00002 -0.00161
Ge31 0.00000 0.00025 0.10115
Ge32 -0.00248 -0.00455 -0.20239
Ge33 0.00010 0.00001 -0.00023
Ge34 -0.00017 0.00000 -0.00041
Ge35 0.00010 -0.00002 0.01076
Ge36 -0.00004 0.00002 -0.00016
Ge37 -0.00020 0.00001 0.00016
Ge38 0.00006 -0.00002 -0.00060
Ge39 0.00010 -0.00001 0.00031
Ge40 0.00000 0.00000 0.00074

Ge32 moved by -0.00024 -0.00042 -0.01499
Mg1 0.00011 0.00000 -0.00015
Mg2 0.00006 -0.00001 0.00249
Ga1 -0.00007 0.00001 0.00078
Ga2 0.00054 0.00000 -0.00104
Ga3 0.00053 0.00001 0.00118
Ga4 -0.00029 0.00000 -0.01014
Ge1 0.00025 0.00002 0.00022
Ge2 0.00018 -0.00002 0.00046
Ge3 0.00008 0.00001 -0.00044
Ge4 0.00001 -0.00001 0.00047
Ge5 -0.00010 -0.00002 0.00003
Ge6 -0.00033 0.00001 0.00115
Ge7 -0.00006 0.00000 0.00028
Ge8 0.00014 0.00000 -0.00100
Ge9 0.00013 0.00001 -0.00039
Ge10 0.00017 0.00001 0.00001
Ge11 0.00028 -0.00001 -0.00046
Ge12 -0.00026 0.00001 -0.00003
Ge13 -0.00011 -0.00009 0.00041
Ge14 0.00000 0.00000 -0.00040
Ge15 -0.00025 0.00000 0.00033
Ge16 0.00000 0.00001 0.00007
Ge17 0.00014 0.00001 -0.00016
Ge18 0.00000 -0.00004 -0.00014
Ge19 0.00010 -0.00001 0.00030
Ge20 0.00016 0.00000 0.00003
Ge21 -0.00020 0.00000 0.00063
Ge22 -0.00010 -0.00002 0.00063
Ge23 -0.00023 0.00001 -0.00117
Ge24 0.00000 -0.00001 0.00028
Ge25 -0.00076 -0.00001 -0.00222
Ge26 -0.00241 -0.00446 -0.07724
Ge27 -0.00006 0.00004 -0.00445
Ge28 0.00029 -0.00002 0.00143
Ge29 -0.00026 0.00000 -0.00039
Ge30 -0.00029 0.00002 -0.00177
Ge31 -0.00029 -0.00030 -0.09536
Ge32 0.00292 0.00477 0.19464
Ge33 0.00010 0.00001 -0.00022
Ge34 -0.00017 0.00001 -0.00043
Ge35 0.00014 0.00004 -0.00875
Ge36 -0.00005 0.00001 -0.00021
Ge37 -0.00020 0.00001 0.00019
Ge38 0.00006 -0.00002 -0.00062
Ge39 0.00010 -0.00001 0.00038
Ge40 0.00000 0.00000 0.00078

Ge33 moved by 0.01299 -0.00750 0.00000
Mg1 0.00012 0.00000 -0.00016
Mg2 0.00006 0.00000 0.00259
Ga1 -0.00008 0.00001 0.00075
Ga2 0.00087 -0.00019 -0.00103
Ga3 0.00053 0.00001 0.00147
Ga4 -0.00030 -0.00002 -0.00003
Ge1 0.00024 0.00000 0.00048
Ge2 0.00018 -0.00002 0.00053
Ge3 0.00009 0.00001 -0.00047
Ge4 -0.00001 0.00000 0.00049
Ge5 0.00003 -0.00009 0.00005
Ge6 -0.00058 0.00015 0.00113
Ge7 0.00002 -0.00005 0.00028
Ge8 0.00011 0.00002 -0.00098
Ge9 0.00014 0.00000 -0.00041
Ge10 0.00020 -0.00001 -0.00001
Ge11 -0.00102 0.00070 -0.00050
Ge12 0.00249 -0.00158 -0.00003
Ge13 -0.00006 0.00000 -0.00056
Ge14 0.00000 0.00000 -0.00045
Ge15 0.00941 -0.00549 0.00070
Ge16 0.00000 0.00002 -0.00004
Ge17 0.00013 0.00001 -0.00011
Ge18 0.00001 -0.00002 -0.00039
Ge19 0.00009 0.00000 0.00033
Ge20 0.00015 0.00000 0.00006
Ge21 0.14144 -0.07897 0.00222
Ge22 -0.00003 -0.00006 0.00063
Ge23 -0.00024 0.00001 -0.00112
Ge24 0.00000 0.00000 0.00023
Ge25 -0.00076 -0.00001 -0.00205
Ge26 0.00019 -0.00001 0.00026
Ge27 -0.00008 0.00002 -0.00159
Ge28 0.00029 -0.00001 0.00123
Ge29 -0.00026 0.00000 -0.00027
Ge30 -0.00028 0.00002 -0.00170
Ge31 -0.00013 -0.00001 -0.00017
Ge32 0.00016 0.00001 -0.00014
Ge33 -0.15018 0.08394 -0.00205
Ge34 -0.00020 0.00002 -0.00042
Ge35 0.00012 0.00000 0.00083
Ge36 -0.00060 0.00034 -0.00018
Ge37 -0.00109 0.00053 0.00015
Ge38 -0.00124 0.00072 -0.00065
Ge39 0.00010 -0.00001 0.00035
Ge40 -0.00001 0.00001 0.00076

Ge33 moved by -0.01299 0.00750 0.00000
Mg1 0.00010 0.00000 -0.00016
Mg2 0.00006 0.00000 0.00259
Ga1 -0.00006 0.00000 0.00075
Ga2 0.00022 0.00019 -0.00103
Ga3 0.00053 0.00001 0.00147
Ga4 -0.00029 -0.00002 -0.00003
Ge1 0.00024 0.00000 0.00048
Ge2 0.00018 -0.00003 0.00053
Ge3 0.00007 0.00002 -0.00047
Ge4 0.00003 -0.00002 0.00049
Ge5 -0.00023 0.00006 0.00005
Ge6 -0.00007 -0.00014 0.00113
Ge7 -0.00014 0.00005 0.00028
Ge8 0.00018 -0.00002 -0.00098
Ge9 0.00011 0.00002 -0.00041
Ge10 0.00014 0.00003 -0.00001
Ge11 0.00155 -0.00078 -0.00050
Ge12 -0.00300 0.00159 -0.00002
Ge13 -0.00006 0.00000 -0.00056
Ge14 0.00000 0.00001 -0.00045
Ge15 -0.00984 0.00561 0.00067
Ge16 0.00000 0.00002 -0.00004
Ge17 0.00014 0.00001 -0.00011
Ge18 0.00001 -0.00002 -0.00039
Ge19 0.00011 -0.00002 0.00033
Ge20 0.00016 0.00000 0.00006
Ge21 -0.13939 0.08320 0.00224
Ge22 -0.00018 0.00003 0.00063
Ge23 -0.00023 0.00001 -0.00112
Ge24 0.00000 -0.00001 0.00023
Ge25 -0.00077 -0.00001 -0.00205
Ge26 0.00018 0.00000 0.00026
Ge27 -0.00008 0.00002 -0.00159
Ge28 0.00029 -0.00002 0.00123
Ge29 -0.00026 0.00001 -0.00027
Ge30 -0.00029 0.00002 -0.00170
Ge31 -0.00013 -0.00001 -0.00017
Ge32 0.00016 0.00001 -0.00014
Ge33 0.14790 -0.08820 -0.00205
Ge34 -0.00014 -0.00001 -0.00042
Ge35 0.00012 0.00000 0.00083
Ge36 0.00052 -0.00030 -0.00018
Ge37 0.00069 -0.00050 0.00015
Ge38 0.00136 -0.00078 -0.00065
Ge39 0.00011 -0.00002 0.00035
Ge40 0.00002 -0.00001 0.00076

Ge33 moved by 0.00024 0.00042 0.01499
Mg1 0.00011 0.00000 -0.00007
Mg2 0.00006 0.00000 0.00257
Ga1 -0.00007 0.00001 0.00056
Ga2 0.00055 0.00001 -0.00092
Ga3 0.00053 0.00001 0.00152
Ga4 -0.00030 -0.00002 0.00000
Ge1 0.00024 0.00000 0.00047
Ge2 0.00018 -0.00002 0.00051
Ge3 0.00008 0.00001 -0.00045
Ge4 0.00001 -0.00001 0.00046
Ge5 -0.00010 -0.00001 -0.00012
Ge6 -0.00033 0.00000 0.00139
Ge7 -0.00006 0.00000 0.00019
Ge8 0.00014 0.00000 -0.00098
Ge9 0.00013 0.00001 -0.00040
Ge10 0.00017 0.00001 0.00002
Ge11 0.00025 -0.00005 0.00910
Ge12 -0.00021 0.00009 -0.00096
Ge13 -0.00006 0.00000 -0.00056
Ge14 0.00000 0.00000 -0.00043
Ge15 -0.00005 0.00033 0.09501
Ge16 0.00000 0.00002 -0.00003
Ge17 0.00014 0.00001 -0.00011
Ge18 0.00001 -0.00002 -0.00038
Ge19 0.00010 -0.00001 0.00031
Ge20 0.00016 0.00000 0.00005
Ge21 0.00243 0.00457 0.07953
Ge22 -0.00010 -0.00002 0.00004
Ge23 -0.00023 0.00001 -0.00122
Ge24 0.00000 -0.00001 0.00033
Ge25 -0.00076 -0.00001 -0.00204
Ge26 0.00019 0.00000 0.00025
Ge27 -0.00008 0.00002 -0.00158
Ge28 0.00029 -0.00002 0.00126
Ge29 -0.00026 0.00000 -0.00034
Ge30 -0.00029 0.00002 -0.00178
Ge31 -0.00013 -0.00001 -0.00016
Ge32 0.00016 0.00001 -0.00014
Ge33 -0.00270 -0.00486 -0.19520
Ge34 -0.00017 0.00000 -0.00053
Ge35 0.00012 0.00000 0.00083
Ge36 -0.00006 0.00000 0.00026
Ge37 -0.00021 -0.00002 0.00284
Ge38 0.00004 -0.00006 0.00974
Ge39 0.00010 -0.00001 0.00043
Ge40 0.00000 0.00000 0.00075

Ge33 moved by -0.00024 -0.00042 -0.01499
Mg1 0.00011 0.00000 -0.00023
Mg2 0.00006 0.00000 0.00260
Ga1 -0.00007 0.00001 0.00086
Ga2 0.00054 -0.00001 -0.00103
Ga3 0.00053 0.00001 0.00143
Ga4 -0.00030 -0.00002 -0.00006
Ge1 0.00024 0.00000 0.00049
Ge2 0.00018 -0.00002 0.00055
Ge3 0.00008 0.00001 -0.00048
Ge4 0.00001 -0.00001 0.00051
Ge5 -0.00010 -0.00002 0.00021
Ge6 -0.00032 0.00002 0.00086
Ge7 -0.00006 0.00000 0.00033
Ge8 0.00015 0.00000 -0.00095
Ge9 0.00013 0.00001 -0.00044
Ge10 0.00017 0.00001 -0.00005
Ge11 0.00030 0.00003 -0.01034
Ge12 -0.00031 -0.00008 0.00090
Ge13 -0.00006 0.00000 -0.00057
Ge14 0.00000 0.00000 -0.00044
Ge15 -0.00043 -0.00029 -0.10047
Ge16 0.00000 0.00002 -0.00003
Ge17 0.00014 0.00001 -0.00009
Ge18 0.00001 -0.00002 -0.00041
Ge19 0.00010 -0.00001 0.00033
Ge20 0.00016 0.00000 0.00006
Ge21 -0.00273 -0.00441 -0.07982
Ge22 -0.00010 -0.00002 0.00113
Ge23 -0.00023 0.00001 -0.00103
Ge24 0.00000 -0.00001 0.00013
Ge25 -0.00076 -0.00001 -0.00207
Ge26 0.00019 0.00000 0.00027
Ge27 -0.00008 0.00002 -0.00160
Ge28 0.00029 -0.00002 0.00120
Ge29 -0.00026 0.00000 -0.00021
Ge30 -0.00029 0.00002 -0.00164
Ge31 -0.00013 -0.00001 -0.00018
Ge32 0.00016 0.00001 -0.00014
Ge33 0.00279 0.00468 0.20249
Ge34 -0.00017 0.00001 -0.00033
Ge35 0.00012 0.00000 0.00082
Ge36 -0.00003 0.00003 -0.00056
Ge37 -0.00018 0.00004 -0.00256
Ge38 0.00009 0.00002 -0.01055
Ge39 0.00010 -0.00001 0.00029
Ge40 0.00000 0.00000 0.00080

Ge34 moved by 0.01299 -0.00750 0.00000
Mg1 0.00011 0.00000 -0.00016
Mg2 0.00005 0.00000 0.00259
Ga1 -0.00008 0.00001 0.00075
Ga2 0.00054 0.00000 -0.00103
Ga3 0.00053 0.00001 0.00147
Ga4 -0.00030 -0.00002 -0.00003
Ge1 0.00024 0.00000 0.00048
Ge2 0.00018 -0.00002 0.00053
Ge3 0.00008 0.00001 -0.00047
Ge4 0.00001 -0.00001 0.00049
Ge5 -0.00010 -0.00002 0.00005
Ge6 -0.00032 0.00001 0.00113
Ge7 -0.00005 -0.00001 0.00028
Ge8 0.00014 0.00000 -0.00097
Ge9 0.00013 0.00001 -0.00041
Ge10 0.00017 0.00001 -0.00001
Ge11 0.00027 -0.00001 -0.00047
Ge12 -0.00025 0.00000 -0.00001
Ge13 -0.00006 0.00000 -0.00056
Ge14 0.00000 0.00000 -0.00045
Ge15 -0.00020 -0.00003 0.00033
Ge16 0.00000 0.00002 -0.00004
Ge17 0.00014 0.00001 -0.00011
Ge18 0.00001 -0.00002 -0.00039
Ge19 0.00010 -0.00001 0.00033
Ge20 0.00016 0.00000 0.00006
Ge21 0.00010 -0.00018 0.00064
Ge22 0.00922 -0.00548 0.00098
Ge23 -0.00161 0.00082 -0.00116
Ge24 0.00004 -0.00002 0.00023
Ge25 -0.00079 0.00000 -0.00205
Ge26 0.00019 -0.00001 0.00026
Ge27 -0.00008 0.00002 -0.00159
Ge28 0.00030 -0.00002 0.00123
Ge29 -0.00080 0.00031 -0.00027
Ge30 -0.00043 0.00010 -0.00170
Ge31 -0.00013 -0.00001 -0.00017
Ge32 0.00015 0.00001 -0.00014
Ge33 0.00007 0.00003 -0.00023
Ge34 -0.14823 0.08835 -0.00224
Ge35 0.00012 0.00001 0.00083
Ge36 -0.00084 0.00051 -0.00021
Ge37 0.00250 -0.00154 0.00016
Ge38 -0.00014 0.00010 -0.00061
Ge39 -0.00060 0.00039 0.00032
Ge40 0.13947 -0.08335 0.00235

Ge34 moved by -0.01299 0.00750 0.00000
Mg1 0.00011 0.00000 -0.00016
Mg2 0.00006 -0.00001 0.00259
Ga1 -0.00007 0.00001 0.00075
Ga2 0.00055 0.00000 -0.00103
Ga3 0.00053 0.00001 0.00147
Ga4 -0.00029 -0.00002 -0.00003
Ge1 0.00024 0.00000 0.00048
Ge2 0.00018 -0.00002 0.00053
Ge3 0.00008 0.00001 -0.00047
Ge4 0.00001 -0.00001 0.00049
Ge5 -0.00011 -0.00001 0.00005
Ge6 -0.00033 0.00001 0.00113
Ge7 -0.00006 0.00000 0.00028
Ge8 0.00015 0.00000 -0.00097
Ge9 0.00013 0.00001 -0.00041
Ge10 0.00017 0.00001 -0.00001
Ge11 0.00029 -0.00001 -0.00047
Ge12 -0.00027 0.00001 -0.00001
Ge13 -0.00006 0.00000 -0.00056
Ge14 0.00000 0.00000 -0.00045
Ge15 -0.00030 0.00003 0.00033
Ge16 0.00000 0.00002 -0.00004
Ge17 0.00014 0.00001 -0.00011
Ge18 0.00001 -0.00002 -0.00039
Ge19 0.00010 -0.00001 0.00033
Ge20 0.00016 0.00000 0.00006
Ge21 -0.00050 0.00017 0.00064
Ge22 -0.00949 0.00533 0.00098
Ge23 0.00115 -0.00078 -0.00116
Ge24 -0.00003 0.00001 0.00023
Ge25 -0.00074 -0.00003 -0.00205
Ge26 0.00018 0.00000 0.00026
Ge27 -0.00008 0.00002 -0.00159
Ge28 0.00029 -0.00001 0.00123
Ge29 0.00028 -0.00031 -0.00027
Ge30 -0.00015 -0.00006 -0.00170
Ge31 -0.00014 0.00000 -0.00017
Ge32 0.00016 0.00001 -0.00014
Ge33 0.00013 -0.00001 -0.00023
Ge34 0.15036 -0.08405 -0.00223
Ge35 0.00012 0.00000 0.00083
Ge36 0.00078 -0.00043 -0.00021
Ge37 -0.00290 0.00157 0.00016
Ge38 0.00027 -0.00014 -0.00061
Ge39 0.00080 -0.00042 0.00032
Ge40 -0.14191 0.07911 0.00234

Ge34 moved by 0.00024 0.00042 0.01499
Mg1 0.00011 0.00000 -0.00008
Mg2 0.00006 0.00000 0.00256
Ga1 -0.00007 0.00001 0.00046
Ga2 0.00054 0.00000 -0.00057
Ga3 0.00053 0.00001 0.00174
Ga4 -0.00030 -0.00002 0.00013
Ge1 0.00024 0.00000 0.00047
Ge2 0.00018 -0.00002 0.00053
Ge3 0.00008 0.00001 -0.00045
Ge4 0.00001 -0.00001 0.00047
Ge5 -0.00010 -0.00002 -0.00001
Ge6 -0.00033 0.00001 0.00106
Ge7 -0.00006 0.00000 0.00013
Ge8 0.00014 0.00000 -0.00094
Ge9 0.00013 0.00001 -0.00042
Ge10 0.00017 0.00001 0.00000
Ge11 0.00028 -0.00001 -0.00048
Ge12 -0.00026 0.00001 -0.00003
Ge13 -0.00006 0.00000 -0.00057
Ge14 0.00000 0.00000 -0.00042
Ge15 -0.00025 0.00001 0.00035
Ge16 0.00000 0.00002 -0.00002
Ge17 0.00014 0.00001 -0.00009
Ge18 0.00001 -0.00002 -0.00039
Ge19 0.00010 -0.00001 0.00030
Ge20 0.00016 0.00000 0.00004
Ge21 -0.00019 0.00001 0.00064
Ge22 0.00008 0.00030 0.09646
Ge23 -0.00026 -0.00003 0.00922
Ge24 0.00000 0.00000 0.00002
Ge25 -0.00077 -0.00001 -0.00211
Ge26 0.00019 0.00000 0.00024
Ge27 -0.00008 0.00002 -0.00157
Ge28 0.00029 -0.00002 0.00166
Ge29 -0.00027 -0.00001 -0.00037
Ge30 -0.00029 0.00002 -0.00233
Ge31 -0.00013 -0.00001 -0.00017
Ge32 0.00016 0.00001 -0.00013
Ge33 0.00010 0.00001 -0.00035
Ge34 -0.00299 -0.00487 -0.19479
Ge35 0.00012 0.00000 0.00083
Ge36 -0.00006 -0.00001 0.00998
Ge37 -0.00015 0.00010 -0.00088
Ge38 0.00006 -0.00003 -0.00028
Ge39 0.00009 -0.00004 0.00256
Ge40 0.00265 0.00458 0.07760

Ge34 moved by -0.00024 -0.00042 -0.01499
Mg1 0.00011 0.00000 -0.00022
Mg2 0.00006 0.00000 0.00261
Ga1 -0.00007 0.00001 0.00096
Ga2 0.00054 0.00000 -0.00136
Ga3 0.00053 0.00001 0.00126
Ga4 -0.00030 -0.00002 -0.00016
Ge1 0.00024 0.00000 0.00049
Ge2 0.00018 -0.00002 0.00053
Ge3 0.00008 0.00001 -0.00048
Ge4 0.00001 -0.00001 0.00050
Ge5 -0.00010 -0.00002 0.00010
Ge6 -0.00033 0.00001 0.00118
Ge7 -0.00006 0.00000 0.00039
Ge8 0.00014 0.00000 -0.00099
Ge9 0.00013 0.00001 -0.00042
Ge10 0.00017 0.00001 -0.00003
Ge11 0.00028 -0.00001 -0.00048
Ge12 -0.00026 0.00001 0.00001
Ge13 -0.00006 0.00000 -0.00056
Ge14 0.00000 0.00000 -0.00046
Ge15 -0.00025 0.00000 0.00032
Ge16 0.00000 0.00002 -0.00004
Ge17 0.00014 0.00001 -0.00011
Ge18 0.00001 -0.00002 -0.00040
Ge19 0.00010 -0.00001 0.00034
Ge20 0.00016 0.00000 0.00007
Ge21 -0.00020 -0.00001 0.00066
Ge22 -0.00027 -0.00030 -0.10140
Ge23 -0.00021 0.00006 -0.01112
Ge24 0.00000 -0.00001 0.00053
Ge25 -0.00076 -0.00001 -0.00202
Ge26 0.00019 0.00000 0.00028
Ge27 -0.00008 0.00002 -0.00161
Ge28 0.00029 -0.00002 0.00087
Ge29 -0.00025 0.00002 -0.00027
Ge30 -0.00028 0.00003 -0.00116
Ge31 -0.00013 -0.00001 -0.00017
Ge32 0.00016 0.00001 -0.00015
Ge33 0.00010 0.00001 -0.00014
Ge34 0.00252 0.00468 0.20235
Ge35 0.00012 0.00000 0.00082
Ge36 -0.00003 0.00004 -0.01058
Ge37 -0.00025 -0.00007 0.00124
Ge38 0.00007 -0.00002 -0.00100
Ge39 0.00011 0.00001 -0.00197
Ge40 -0.00254 -0.00441 -0.07823

Ge35 moved by 0.01299 -0.00750 0.00000
Mg1 0.00011 0.00000 -0.00016
Mg2 0.00007 -0.00001 0.00257
Ga1 -0.00007 0.00001 0.00076
Ga2 0.00054 0.00000 -0.00103
Ga3 0.00058 -0.00001 0.00146
Ga4 -0.00077 0.00025 -0.00004
Ge1 -0.00107 0.00080 0.00051
Ge2 0.00011 0.00002 0.00053
Ge3 0.00009 0.00000 -0.00047
Ge4 0.00001 -0.00001 0.00049
Ge5 -0.00010 -0.00002 0.00005
Ge6 -0.00033 0.00001 0.00113
Ge7 -0.00006 0.00000 0.00028
Ge8 0.00015 0.00000 -0.00098
Ge9 0.00013 0.00001 -0.00041
Ge10 0.00016 0.00001 -0.00001
Ge11 0.00028 -0.00001 -0.00047
Ge12 -0.00026 0.00001 -0.00001
Ge13 0.00950 -0.00560 -0.00093
Ge14 0.00006 -0.00003 -0.00045
Ge15 -0.00025 0.00000 0.00033
Ge16 0.00060 -0.00033 -0.00003
Ge17 -0.00030 0.00027 -0.00010
Ge18 0.00294 -0.00172 -0.00038
Ge19 0.00010 -0.00001 0.00033
Ge20 0.00015 0.00000 0.00006
Ge21 -0.00020 0.00000 0.00064
Ge22 -0.00010 -0.00002 0.00063
Ge23 -0.00024 0.00002 -0.00112
Ge24 0.00003 -0.00002 0.00022
Ge25 -0.00087 0.00004 -0.00203
Ge26 -0.00098 0.00066 0.00028
Ge27 -0.00009 0.00002 -0.00158
Ge28 0.00034 -0.00004 0.00122
Ge29 -0.00027 0.00001 -0.00027
Ge30 -0.00032 0.00004 -0.00170
Ge31 0.13896 -0.08312 -0.00175
Ge32 -0.00082 0.00059 -0.00009
Ge33 0.00010 0.00001 -0.00023
Ge34 -0.00017 0.00001 -0.00042
Ge35 -0.14770 0.08819 0.00266
Ge36 -0.00005 0.00002 -0.00019
Ge37 -0.00020 0.00001 0.00018
Ge38 0.00006 -0.00002 -0.00061
Ge39 0.00011 -0.00002 0.00035
Ge40 0.00000 0.00000 0.00076

Ge35 moved by -0.01299 0.00750 0.00000
Mg1 0.00011 0.00000 -0.00016
Mg2 0.00004 0.00001 0.00257
Ga1 -0.00007 0.00001 0.00076
Ga2 0.00054 0.00000 -0.00103
Ga3 0.00048 0.00004 0.00146
Ga4 0.00017 -0.00029 -0.00004
Ge1 0.00158 -0.00073 0.00051
Ge2 0.00025 -0.00007 0.00053
Ge3 0.00007 0.00002 -0.00047
Ge4 0.00001 -0.00001 0.00049
Ge5 -0.00010 -0.00002 0.00005
Ge6 -0.00033 0.00001 0.00113
Ge7 -0.00006 0.00000 0.00028
Ge8 0.00014 0.00000 -0.00098
Ge9 0.00013 0.00001 -0.00041
Ge10 0.00017 0.00001 -0.00001
Ge11 0.00028 -0.00001 -0.00047
Ge12 -0.00026 0.00001 -0.00001
Ge13 -0.00969 0.00549 -0.00090
Ge14 -0.00006 0.00004 -0.00045
Ge15 -0.00025 0.00000 0.00033
Ge16 -0.00060 0.00036 -0.00003
Ge17 0.00057 -0.00024 -0.00010
Ge18 -0.00293 0.00167 -0.00038
Ge19 0.00010 -0.00001 0.00033
Ge20 0.00016 0.00000 0.00006
Ge21 -0.00020 0.00000 0.00064
Ge22 -0.00010 -0.00002 0.00063
Ge23 -0.00023 0.00001 -0.00112
Ge24 -0.00002 0.00001 0.00022
Ge25 -0.00067 -0.00007 -0.00203
Ge26 0.00134 -0.00068 0.00028
Ge27 -0.00007 0.00002 -0.00158
Ge28 0.00024 0.00002 0.00122
Ge29 -0.00024 0.00000 -0.00027
Ge30 -0.00025 0.00000 -0.00170
Ge31 -0.14167 0.07887 -0.00179
Ge32 0.00114 -0.00055 -0.00009
Ge33 0.00010 0.00001 -0.00023
Ge34 -0.00017 0.00000 -0.00042
Ge35 0.15042 -0.08389 0.00267
Ge36 -0.00004 0.00001 -0.00019
Ge37 -0.00020 0.00001 0.00018
Ge38 0.00006 -0.00002 -0.00061
Ge39 0.00009 -0.00001 0.00035
Ge40 0.00000 0.00000 0.00076

Ge35 moved by 0.00024 0.00042 0.01499
Mg1 0.00011 0.00000 -0.00016
Mg2 0.00006 0.00000 0.00236
Ga1 -0.00007 0.00001 0.00076
Ga2 0.00054 0.00000 -0.00103
Ga3 0.00053 0.00001 0.00142
Ga4 -0.00030 -0.00004 -0.00001
Ge1 0.00021 -0.00004 0.01012
Ge2 0.00018 -0.00003 0.00054
Ge3 0.00008 0.00001 -0.00051
Ge4 0.00001 -0.00001 0.00051
Ge5 -0.00010 -0.00002 0.00005
Ge6 -0.00033 0.00001 0.00113
Ge7 -0.00006 0.00000 0.00027
Ge8 0.00014 0.00000 -0.00096
Ge9 0.00013 0.00001 -0.00044
Ge10 0.00017 0.00001 -0.00004
Ge11 0.00028 -0.00001 -0.00048
Ge12 -0.00026 0.00001 0.00000
Ge13 0.00009 0.00029 0.10048
Ge14 0.00000 0.00001 -0.00051
Ge15 -0.00025 0.00000 0.00033
Ge16 0.00001 0.00004 -0.00028
Ge17 0.00013 0.00000 0.00012
Ge18 0.00006 0.00008 -0.00118
Ge19 0.00010 -0.00001 0.00036
Ge20 0.00016 0.00000 0.00010
Ge21 -0.00020 0.00000 0.00065
Ge22 -0.00010 -0.00002 0.00063
Ge23 -0.00023 0.00001 -0.00109
Ge24 0.00000 0.00000 0.00020
Ge25 -0.00077 -0.00002 -0.00191
Ge26 0.00017 -0.00004 0.00311
Ge27 -0.00008 0.00002 -0.00158
Ge28 0.00029 -0.00001 0.00114
Ge29 -0.00026 0.00000 -0.00024
Ge30 -0.00029 0.00002 -0.00166
Ge31 0.00243 0.00440 0.08022
Ge32 0.00014 -0.00002 0.00948
Ge33 0.00010 0.00001 -0.00023
Ge34 -0.00017 0.00000 -0.00041
Ge35 -0.00258 -0.00466 -0.20175
Ge36 -0.00005 0.00001 -0.00017
Ge37 -0.00020 0.00001 0.00017
Ge38 0.00006 -0.00002 -0.00061
Ge39 0.00010 -0.00001 0.00034
Ge40 0.00000 0.00000 0.00075

Ge35 moved by -0.00024 -0.00042 -0.01499
Mg1 0.00011 0.00000 -0.00017
Mg2 0.00006 0.00000 0.00279
Ga1 -0.00007 0.00001 0.00074
Ga2 0.00054 0.00000 -0.00102
Ga3 0.00053 0.00001 0.00150
Ga4 -0.00029 -0.00001 -0.00009
Ge1 0.00026 0.00004 -0.00884
Ge2 0.00018 -0.00002 0.00052
Ge3 0.00008 0.00001 -0.00043
Ge4 0.00001 -0.00001 0.00047
Ge5 -0.00010 -0.00002 0.00006
Ge6 -0.00033 0.00001 0.00114
Ge7 -0.00006 0.00000 0.00030
Ge8 0.00014 0.00000 -0.00099
Ge9 0.00013 0.00001 -0.00039
Ge10 0.00017 0.00001 0.00001
Ge11 0.00028 -0.00001 -0.00047
Ge12 -0.00026 0.00001 -0.00002
Ge13 -0.00023 -0.00032 -0.09546
Ge14 0.00000 0.00000 -0.00039
Ge15 -0.00025 0.00000 0.00033
Ge16 -0.00001 0.00000 0.00021
Ge17 0.00014 0.00002 -0.00034
Ge18 -0.00005 -0.00011 0.00046
Ge19 0.00010 -0.00001 0.00030
Ge20 0.00016 0.00000 0.00002
Ge21 -0.00020 0.00000 0.00063
Ge22 -0.00010 -0.00002 0.00062
Ge23 -0.00023 0.00001 -0.00114
Ge24 0.00000 -0.00001 0.00024
Ge25 -0.00076 -0.00001 -0.00216
Ge26 0.00021 0.00003 -0.00264
Ge27 -0.00008 0.00002 -0.00158
Ge28 0.00029 -0.00002 0.00130
Ge29 -0.00026 0.00001 -0.00030
Ge30 -0.00029 0.00002 -0.00174
Ge31 -0.00279 -0.00458 -0.07919
Ge32 0.00018 0.00004 -0.01002
Ge33 0.00010 0.00001 -0.00022
Ge34 -0.00017 0.00000 -0.00042
Ge35 0.00293 0.00487 0.19586
Ge36 -0.00004 0.00001 -0.00020
Ge37 -0.00020 0.00001 0.00019
Ge38 0.00006 -0.00002 -0.00061
Ge39 0.00010 -0.00001 0.00036
Ge40 0.00000 0.00000 0.00078

Ge36 moved by 0.01299 -0.00750 0.00000
Mg1 0.00012 -0.00001 -0.00016
Mg2 0.00006 0.00000 0.00259
Ga1 -0.00009 0.00002 0.00075
Ga2 0.00055 0.00000 -0.00102
Ga3 0.00053 0.00001 0.00147
Ga4 -0.00030 -0.00002 -0.00003
Ge1 0.00024 0.00000 0.00048
Ge2 0.00018 -0.00002 0.00053
Ge3 0.00008 0.00001 -0.00047
Ge4 0.00001 -0.00001 0.00049
Ge5 -0.00007 -0.00003 0.00005
Ge6 -0.00035 0.00003 0.00113
Ge7 -0.00003 -0.00002 0.00028
Ge8 0.00014 0.00000 -0.00097
Ge9 0.00013 0.00001 -0.00041
Ge10 0.00017 0.00001 -0.00001
Ge11 0.00014 0.00007 -0.00047
Ge12 -0.00013 -0.00007 -0.00001
Ge13 -0.00006 0.00000 -0.00056
Ge14 0.00000 0.00000 -0.00045
Ge15 0.00032 -0.00033 0.00033
Ge16 0.00000 0.00002 -0.00004
Ge17 0.00014 0.00001 -0.00011
Ge18 0.00001 -0.00002 -0.00039
Ge19 0.00010 -0.00001 0.00033
Ge20 0.00016 0.00000 0.00006
Ge21 0.00249 -0.00156 0.00063
Ge22 0.13827 -0.08271 0.00220
Ge23 -0.00071 0.00029 -0.00112
Ge24 0.00002 -0.00001 0.00023
Ge25 -0.00077 -0.00001 -0.00205
Ge26 0.00019 -0.00001 0.00026
Ge27 -0.00007 0.00002 -0.00159
Ge28 0.00028 -0.00001 0.00123
Ge29 -0.00039 0.00008 -0.00027
Ge30 -0.00031 0.00004 -0.00170
Ge31 -0.00013 -0.00001 -0.00017
Ge32 0.00016 0.00001 -0.00014
Ge33 -0.00046 0.00033 -0.00023
Ge34 -0.00098 0.00049 -0.00046
Ge35 0.00012 0.00000 0.00083
Ge36 -0.14662 0.08750 -0.00200
Ge37 0.00935 -0.00552 0.00051
Ge38 -0.00172 0.00098 -0.00062
Ge39 0.00014 -0.00003 0.00035
Ge40 -0.00086 0.00049 0.00073

Ge36 moved by -0.01299 0.00750 0.00000
Mg1 0.00010 0.00001 -0.00016
Mg2 0.00006 0.00000 0.00259
Ga1 -0.00005 0.00000 0.00075
Ga2 0.00054 0.00000 -0.00102
Ga3 0.00053 0.00001 0.00147
Ga4 -0.00029 -0.00002 -0.00003
Ge1 0.00024 0.00000 0.00048
Ge2 0.00018 -0.00003 0.00053
Ge3 0.00008 0.00001 -0.00047
Ge4 0.00001 -0.00001 0.00049
Ge5 -0.00013 0.00000 0.00005
Ge6 -0.00030 0.00000 0.00113
Ge7 -0.00008 0.00001 0.00028
Ge8 0.00015 -0.00001 -0.00097
Ge9 0.00013 0.00001 -0.00041
Ge10 0.00016 0.00001 -0.00001
Ge11 0.00042 -0.00009 -0.00047
Ge12 -0.00039 0.00008 -0.00001
Ge13 -0.00006 0.00000 -0.00056
Ge14 0.00000 0.00000 -0.00045
Ge15 -0.00082 0.00033 0.00033
Ge16 0.00000 0.00002 -0.00004
Ge17 0.00014 0.00001 -0.00011
Ge18 0.00001 -0.00002 -0.00039
Ge19 0.00010 -0.00001 0.00033
Ge20 0.00016 0.00000 0.00006
Ge21 -0.00289 0.00154 0.00063
Ge22 -0.14091 0.07846 0.00221
Ge23 0.00024 -0.00026 -0.00112
Ge24 -0.00001 0.00000 0.00023
Ge25 -0.00076 -0.00002 -0.00205
Ge26 0.00018 0.00000 0.00026
Ge27 -0.00008 0.00003 -0.00159
Ge28 0.00030 -0.00002 0.00123
Ge29 -0.00013 -0.00007 -0.00027
Ge30 -0.00026 0.00001 -0.00170
Ge31 -0.00013 -0.00001 -0.00017
Ge32 0.00016 0.00001 -0.00014
Ge33 0.00066 -0.00031 -0.00023
Ge34 0.00065 -0.00045 -0.00046
Ge35 0.00012 0.00000 0.00083
Ge36 0.14901 -0.08317 -0.00199
Ge37 -0.00977 0.00552 0.00049
Ge38 0.00182 -0.00107 -0.00062
Ge39 0.00006 0.00001 0.00035
Ge40 0.00085 -0.00050 0.00073

Ge36 moved by 0.00024 0.00042 0.01499
Mg1 0.00011 0.00000 0.00001
Mg2 0.00006 0.00000 0.00253
Ga1 -0.00007 0.00001 0.00031
Ga2 0.00054 0.00000 -0.00036
Ga3 0.00053 0.00001 0.00171
Ga4 -0.00030 -0.00002 0.00013
Ge1 0.00024 0.00000 0.00048
Ge2 0.00018 -0.00002 0.00052
Ge3 0.00008 0.00001 -0.00046
Ge4 0.00001 -0.00001 0.00048
Ge5 -0.00010 -0.00002 -0.00007
Ge6 -0.00033 0.00001 0.00107
Ge7 -0.00006 0.00000 0.00002
Ge8 0.00014 0.00000 -0.00093
Ge9 0.00013 0.00001 -0.00041
Ge10 0.00017 0.00001 0.00000
Ge11 0.00028 -0.00002 -0.00044
Ge12 -0.00026 0.00001 -0.00007
Ge13 -0.00006 0.00000 -0.00057
Ge14 0.00000 0.00000 -0.00044
Ge15 -0.00024 0.00002 0.00017
Ge16 0.00000 0.00002 -0.00004
Ge17 0.00014 0.00001 -0.00011
Ge18 0.00001 -0.00002 -0.00038
Ge19 0.00010 -0.00001 0.00032
Ge20 0.00016 0.00000 0.00005
Ge21 -0.00015 0.00008 -0.00049
Ge22 0.00252 0.00453 0.07600
Ge23 -0.00024 0.00000 -0.00130
Ge24 0.00000 0.00000 0.00075
Ge25 -0.00076 -0.00001 -0.00210
Ge26 0.00019 0.00000 0.00022
Ge27 -0.00008 0.00002 -0.00158
Ge28 0.00029 -0.00002 0.00148
Ge29 -0.00026 0.00000 -0.00079
Ge30 -0.00029 0.00002 -0.00208
Ge31 -0.00013 -0.00001 -0.00017
Ge32 0.00016 0.00001 -0.00011
Ge33 0.00009 -0.00001 0.00018
Ge34 -0.00019 -0.00002 0.01002
Ge35 0.00012 0.00000 0.00084
Ge36 -0.00283 -0.00481 -0.18803
Ge37 -0.00001 0.00033 0.08939
Ge38 0.00003 -0.00008 0.01113
Ge39 0.00010 -0.00001 0.00019
Ge40 -0.00001 -0.00003 0.00292

Ge36 moved by -0.00024 -0.00042 -0.01499
Mg1 0.00011 0.00000 -0.00030
Mg2 0.00006 0.00000 0.00264
Ga1 -0.00007 0.00001 0.00108
Ga2 0.00054 0.00000 -0.00152
Ga3 0.00053 0.00001 0.00128
Ga4 -0.00030 -0.00002 -0.00017
Ge1 0.00024 0.00000 0.00049
Ge2 0.00018 -0.00002 0.00054
Ge3 0.00008 0.00001 -0.00047
Ge4 0.00001 -0.00001 0.00050
Ge5 -0.00010 -0.00002 0.00015
Ge6 -0.00033 0.00001 0.00117
Ge7 -0.00006 0.00000 0.00048
Ge8 0.00014 0.00000 -0.00100
Ge9 0.00013 0.00001 -0.00043
Ge10 0.00017 0.00001 -0.00003
Ge11 0.00028 -0.00001 -0.00053
Ge12 -0.00026 0.00000 0.00005
Ge13 -0.00006 0.00000 -0.00056
Ge14 0.00000 0.00000 -0.00044
Ge15 -0.00026 -0.00001 0.00049
Ge16 0.00000 0.00002 -0.00002
Ge17 0.00014 0.00001 -0.00010
Ge18 0.00001 -0.00002 -0.00040
Ge19 0.00010 -0.00001 0.00033
Ge20 0.00016 0.00000 0.00006
Ge21 -0.00025 -0.00009 0.00177
Ge22 -0.00262 -0.00439 -0.07696
Ge23 -0.00023 0.00003 -0.00102
Ge24 0.00000 -0.00001 -0.00020
Ge25 -0.00076 -0.00001 -0.00202
Ge26 0.00019 0.00000 0.00030
Ge27 -0.00008 0.00002 -0.00160
Ge28 0.00029 -0.00002 0.00101
Ge29 -0.00025 0.00001 0.00017
Ge30 -0.00029 0.00002 -0.00139
Ge31 -0.00013 -0.00001 -0.00016
Ge32 0.00016 0.00001 -0.00017
Ge33 0.00011 0.00003 -0.00063
Ge34 -0.00016 0.00003 -0.01054
Ge35 0.00012 0.00000 0.00081
Ge36 0.00262 0.00464 0.19562
Ge37 -0.00037 -0.00028 -0.09496
Ge38 0.00010 0.00003 -0.01242
Ge39 0.00010 -0.00001 0.00058
Ge40 0.00002 0.00002 -0.00149

Ge37 moved by 0.01299 -0.00750 0.00000
Mg1 0.00010 0.00001 -0.00016
Mg2 0.00006 0.00000 0.00259
Ga1 -0.00006 0.00000 0.00075
Ga2 0.00055 -0.00001 -0.00103
Ga3 0.00053 0.00001 0.00147
Ga4 -0.00029 -0.00002 -0.00003
Ge1 0.00024 0.00000 0.00048
Ge2 0.00018 -0.00002 0.00053
Ge3 0.00008 0.00001 -0.00047
Ge4 0.00002 -0.00001 0.00049
Ge5 -0.00012 -0.00001 0.00005
Ge6 -0.00035 0.00002 0.00113
Ge7 -0.00011 0.00003 0.00028
Ge8 0.00017 -0.00001 -0.00097
Ge9 0.00013 0.00001 -0.00041
Ge10 0.00016 0.00001 -0.00001
Ge11 0.00029 -0.00002 -0.00048
Ge12 -0.00034 0.00006 -0.00001
Ge13 -0.00006 0.00000 -0.00056
Ge14 0.00000 0.00000 -0.00045
Ge15 -0.00067 0.00025 0.00033
Ge16 0.00000 0.00002 -0.00004
Ge17 0.00014 0.00001 -0.00011
Ge18 0.00001 -0.00002 -0.00039
Ge19 0.00010 -0.00001 0.00033
Ge20 0.00016 0.00000 0.00006
Ge21 -0.00108 0.00052 0.00068
Ge22 -0.00196 0.00102 0.00063
Ge23 0.00035 -0.00033 -0.00112
Ge24 -0.00004 0.00002 0.00023
Ge25 -0.00076 -0.00002 -0.00205
Ge26 0.00019 -0.00001 0.00026
Ge27 -0.00008 0.00002 -0.00159
Ge28 0.00028 -0.00001 0.00123
Ge29 -0.00010 -0.00009 -0.00027
Ge30 -0.00024 0.00000 -0.00170
Ge31 -0.00013 -0.00001 -0.00017
Ge32 0.00016 0.00001 -0.00014
Ge33 -0.00080 0.00052 -0.00020
Ge34 0.00252 -0.00156 -0.00041
Ge35 0.00012 0.00000 0.00083
Ge36 0.00950 -0.00552 -0.00050
Ge37 -0.14658 0.08740 0.00199
Ge38 0.13834 -0.08268 -0.00219
Ge39 -0.00005 0.00008 0.00035
Ge40 -0.00056 0.00032 0.00076

Ge37 moved by -0.01299 0.00750 0.00000
Mg1 0.00012 -0.00001 -0.00016
Mg2 0.00006 0.00000 0.00259
Ga1 -0.00009 0.00002 0.00075
Ga2 0.00053 0.00000 -0.00103
Ga3 0.00053 0.00001 0.00147
Ga4 -0.00030 -0.00002 -0.00003
Ge1 0.00024 0.00000 0.00048
Ge2 0.00018 -0.00002 0.00053
Ge3 0.00008 0.00001 -0.00047
Ge4 0.00000 -0.00001 0.00049
Ge5 -0.00009 -0.00003 0.00005
Ge6 -0.00031 0.00000 0.00113
Ge7 -0.00001 -0.00003 0.00028
Ge8 0.00012 0.00001 -0.00098
Ge9 0.00013 0.00001 -0.00041
Ge10 0.00018 0.00000 -0.00001
Ge11 0.00027 0.00000 -0.00048
Ge12 -0.00017 -0.00004 -0.00001
Ge13 -0.00006 0.00000 -0.00056
Ge14 0.00000 0.00000 -0.00045
Ge15 0.00018 -0.00024 0.00033
Ge16 0.00000 0.00002 -0.00004
Ge17 0.00013 0.00001 -0.00011
Ge18 0.00001 -0.00002 -0.00039
Ge19 0.00009 -0.00001 0.00033
Ge20 0.00016 0.00000 0.00006
Ge21 0.00069 -0.00050 0.00068
Ge22 0.00173 -0.00111 0.00063
Ge23 -0.00082 0.00035 -0.00111
Ge24 0.00005 -0.00003 0.00023
Ge25 -0.00077 -0.00001 -0.00205
Ge26 0.00018 0.00000 0.00026
Ge27 -0.00007 0.00002 -0.00159
Ge28 0.00030 -0.00002 0.00123
Ge29 -0.00042 0.00010 -0.00027
Ge30 -0.00033 0.00005 -0.00170
Ge31 -0.00013 -0.00001 -0.00017
Ge32 0.00016 0.00001 -0.00014
Ge33 0.00098 -0.00051 -0.00020
Ge34 -0.00288 0.00156 -0.00040
Ge35 0.00012 0.00000 0.00083
Ge36 -0.00961 0.00552 -0.00052
Ge37 0.14866 -0.08308 0.00199
Ge38 -0.14065 0.07842 -0.00217
Ge39 0.00026 -0.00010 0.00035
Ge40 0.00056 -0.00032 0.00076

Ge37 moved by 0.00024 0.00042 0.01499
Mg1 0.00011 0.00000 -0.00027
Mg2 0.00006 0.00000 0.00261
Ga1 -0.00007 0.00001 0.00106
Ga2 0.00054 0.00000 -0.00147
Ga3 0.00053 0.00001 0.00133
Ga4 -0.00030 -0.00002 -0.00012
Ge1 0.00024 0.00000 0.00049
Ge2 0.00018 -0.00002 0.00054
Ge3 0.00008 0.00001 -0.00047
Ge4 0.00001 -0.00001 0.00050
Ge5 -0.00010 -0.00002 0.00014
Ge6 -0.00033 0.00001 0.00113
Ge7 -0.00006 0.00000 0.00044
Ge8 0.00014 0.00000 -0.00100
Ge9 0.00013 0.00001 -0.00042
Ge10 0.00017 0.00001 -0.00003
Ge11 0.00028 -0.00001 -0.00083
Ge12 -0.00026 0.00000 0.00000
Ge13 -0.00006 0.00000 -0.00056
Ge14 0.00000 0.00000 -0.00044
Ge15 -0.00026 -0.00001 0.00051
Ge16 0.00000 0.00002 -0.00002
Ge17 0.00014 0.00001 -0.00010
Ge18 0.00001 -0.00002 -0.00040
Ge19 0.00010 -0.00001 0.00032
Ge20 0.00016 0.00000 0.00005
Ge21 -0.00022 -0.00003 0.00992
Ge22 -0.00014 -0.00008 0.01194
Ge23 -0.00022 0.00003 -0.00102
Ge24 0.00000 -0.00001 -0.00001
Ge25 -0.00076 -0.00001 -0.00202
Ge26 0.00019 0.00000 0.00029
Ge27 -0.00008 0.00002 -0.00159
Ge28 0.00029 -0.00002 0.00119
Ge29 -0.00025 0.00001 -0.00012
Ge30 -0.00029 0.00002 -0.00158
Ge31 -0.00013 -0.00001 -0.00017
Ge32 0.00016 0.00001 -0.00015
Ge33 0.00008 -0.00002 0.00252
Ge34 -0.00012 0.00009 -0.00150
Ge35 0.00012 0.00000 0.00081
Ge36 0.00013 0.00031 0.09496
Ge37 -0.00286 -0.00461 -0.19548
Ge38 0.00258 0.00436 0.07768
Ge39 0.00010 -0.00002 0.00016
Ge40 -0.00001 -0.00002 0.00117

Ge37 moved by -0.00024 -0.00042 -0.01499
Mg1 0.00011 0.00000 -0.00002
Mg2 0.00006 0.00000 0.00255
Ga1 -0.00007 0.00001 0.00035
Ga2 0.00054 0.00000 -0.00044
Ga3 0.00053 0.00001 0.00165
Ga4 -0.00030 -0.00002 0.00009
Ge1 0.00024 0.00000 0.00048
Ge2 0.00018 -0.00002 0.00052
Ge3 0.00008 0.00001 -0.00046
Ge4 0.00001 -0.00001 0.00048
Ge5 -0.00010 -0.00002 -0.00006
Ge6 -0.00033 0.00001 0.00111
Ge7 -0.00006 0.00000 0.00007
Ge8 0.00014 0.00000 -0.00093
Ge9 0.00013 0.00001 -0.00042
Ge10 0.00017 0.00001 0.00000
Ge11 0.00028 -0.00001 -0.00011
Ge12 -0.00026 0.00001 -0.00002
Ge13 -0.00006 0.00000 -0.00057
Ge14 0.00000 0.00000 -0.00044
Ge15 -0.00024 0.00002 0.00014
Ge16 0.00000 0.00002 -0.00004
Ge17 0.00014 0.00001 -0.00010
Ge18 0.00001 -0.00002 -0.00039
Ge19 0.00010 -0.00001 0.00032
Ge20 0.00016 0.00000 0.00006
Ge21 -0.00018 0.00002 -0.00899
Ge22 -0.00007 0.00004 -0.01066
Ge23 -0.00025 -0.00001 -0.00128
Ge24 0.00000 0.00000 0.00053
Ge25 -0.00076 -0.00001 -0.00210
Ge26 0.00019 0.00000 0.00023
Ge27 -0.00008 0.00002 -0.00159
Ge28 0.00029 -0.00002 0.00129
Ge29 -0.00026 0.00000 -0.00047
Ge30 -0.00029 0.00002 -0.00188
Ge31 -0.00013 -0.00001 -0.00017
Ge32 0.00016 0.00001 -0.00012
Ge33 0.00011 0.00004 -0.00289
Ge34 -0.00022 -0.00008 0.00062
Ge35 0.00012 0.00000 0.00084
Ge36 -0.00023 -0.00030 -0.08938
Ge37 0.00258 0.00483 0.18801
Ge38 -0.00255 -0.00457 -0.07682
Ge39 0.00010 -0.00001 0.00062
Ge40 0.00001 0.00002 0.00039

Ge38 moved by 0.01299 -0.00750 0.00000
Mg1 0.00012 -0.00001 -0.00016
Mg2 0.00006 0.00000 0.00259
Ga1 -0.00008 0.00001 0.00075
Ga2 0.00061 -0.00004 -0.00103
Ga3 0.00052 0.00001 0.00147
Ga4 -0.00030 -0.00002 -0.00003
Ge1 0.00024 0.00000 0.00048
Ge2 0.00018 -0.00002 0.00053
Ge3 0.00008 0.00001 -0.00047
Ge4 0.00000 0.00000 0.00049
Ge5 -0.00006 -0.00004 0.00005
Ge6 -0.00039 0.00004 0.00113
Ge7 -0.00001 -0.00003 0.00028
Ge8 0.00012 0.00001 -0.00098
Ge9 0.00013 0.00001 -0.00041
Ge10 0.00018 0.00000 -0.00001
Ge11 -0.00021 0.00027 -0.00048
Ge12 0.00029 -0.00031 -0.00001
Ge13 -0.00006 0.00000 -0.00056
Ge14 0.00000 0.00000 -0.00045
Ge15 0.00267 -0.00168 0.00031
Ge16 0.00000 0.00002 -0.00004
Ge17 0.00013 0.00001 -0.00011
Ge18 0.00001 -0.00002 -0.00039
Ge19 0.00009 -0.00001 0.00033
Ge20 0.00016 0.00000 0.00006
Ge21 0.00920 -0.00535 0.00100
Ge22 -0.00104 0.00053 0.00060
Ge23 -0.00030 0.00005 -0.00112
Ge24 0.00001 -0.00001 0.00023
Ge25 -0.00076 -0.00001 -0.00205
Ge26 0.00019 0.00000 0.00026
Ge27 -0.00008 0.00002 -0.00159
Ge28 0.00029 -0.00002 0.00123
Ge29 -0.00027 0.00001 -0.00027
Ge30 -0.00029 0.00003 -0.00170
Ge31 -0.00013 -0.00001 -0.00017
Ge32 0.00016 0.00001 -0.00014
Ge33 -0.00122 0.00073 -0.00025
Ge34 -0.00038 0.00012 -0.00042
Ge35 0.00012 0.00000 0.00083
Ge36 -0.00182 0.00103 -0.00023
Ge37 0.14051 -0.07843 0.00176
Ge38 -0.14885 0.08314 -0.00242
Ge39 0.00012 -0.00002 0.00035
Ge40 0.00007 -0.00004 0.00077

Ge38 moved by -0.01299 0.00750 0.00000
Mg1 0.00010 0.00000 -0.00016
Mg2 0.00006 0.00000 0.00259
Ga1 -0.00006 0.00000 0.00075
Ga2 0.00048 0.00004 -0.00103
Ga3 0.00053 0.00001 0.00147
Ga4 -0.00029 -0.00002 -0.00003
Ge1 0.00024 0.00000 0.00048
Ge2 0.00018 -0.00002 0.00053
Ge3 0.00008 0.00001 -0.00047
Ge4 0.00002 -0.00002 0.00049
Ge5 -0.00014 0.00000 0.00005
Ge6 -0.00027 -0.00003 0.00113
Ge7 -0.00010 0.00002 0.00028
Ge8 0.00017 -0.00002 -0.00098
Ge9 0.00012 0.00001 -0.00041
Ge10 0.00015 0.00002 -0.00001
Ge11 0.00077 -0.00030 -0.00048
Ge12 -0.00081 0.00032 -0.00001
Ge13 -0.00006 0.00000 -0.00056
Ge14 0.00000 0.00001 -0.00045
Ge15 -0.00316 0.00169 0.00031
Ge16 0.00000 0.00002 -0.00004
Ge17 0.00014 0.00001 -0.00011
Ge18 0.00001 -0.00002 -0.00039
Ge19 0.00011 -0.00001 0.00033
Ge20 0.00016 0.00000 0.00006
Ge21 -0.00953 0.00546 0.00099
Ge22 0.00084 -0.00056 0.00060
Ge23 -0.00017 -0.00002 -0.00112
Ge24 0.00000 0.00000 0.00022
Ge25 -0.00077 -0.00001 -0.00205
Ge26 0.00019 0.00000 0.00026
Ge27 -0.00008 0.00002 -0.00159
Ge28 0.00029 -0.00001 0.00123
Ge29 -0.00024 -0.00001 -0.00027
Ge30 -0.00028 0.00002 -0.00170
Ge31 -0.00013 -0.00001 -0.00017
Ge32 0.00016 0.00001 -0.00014
Ge33 0.00138 -0.00077 -0.00025
Ge34 0.00003 -0.00012 -0.00042
Ge35 0.00012 0.00000 0.00083
Ge36 0.00172 -0.00101 -0.00023
Ge37 -0.13848 0.08267 0.00177
Ge38 0.14653 -0.08743 -0.00242
Ge39 0.00008 0.00000 0.00035
Ge40 -0.00007 0.00004 0.00077

Ge38 moved by 0.00024 0.00042 0.01499
Mg1 0.00011 0.00000 0.00003
Mg2 0.00006 0.00000 0.00251
Ga1 -0.00007 0.00001 0.00029
Ga2 0.00054 0.00000 -0.00034
Ga3 0.00053 0.00001 0.00170
Ga4 -0.00030 -0.00002 0.00012
Ge1 0.00024 0.00000 0.00046
Ge2 0.00018 -0.00002 0.00051
Ge3 0.00008 0.00001 -0.00045
Ge4 0.00001 -0.00001 0.00047
Ge5 -0.00010 -0.00002 -0.00008
Ge6 -0.00033 0.00001 0.00104
Ge7 -0.00006 0.00000 0.00000
Ge8 0.00014 0.00000 -0.00093
Ge9 0.00013 0.00001 -0.00041
Ge10 0.00017 0.00001 0.00000
Ge11 0.00027 -0.00003 -0.00019
Ge12 -0.00025 0.00002 -0.00021
Ge13 -0.00006 0.00000 -0.00056
Ge14 0.00000 0.00000 -0.00043
Ge15 -0.00020 0.00010 -0.00044
Ge16 0.00000 0.00002 -0.00002
Ge17 0.00014 0.00001 -0.00012
Ge18 0.00001 -0.00002 -0.00038
Ge19 0.00010 -0.00001 0.00031
Ge20 0.00016 0.00000 0.00004
Ge21 -0.00001 0.00031 0.09634
Ge22 -0.00012 -0.00005 0.00356
Ge23 -0.00024 0.00001 -0.00164
Ge24 0.00000 0.00000 0.00061
Ge25 -0.00076 -0.00001 -0.00213
Ge26 0.00019 0.00000 0.00024
Ge27 -0.00008 0.00002 -0.00157
Ge28 0.00029 -0.00002 0.00136
Ge29 -0.00026 0.00000 -0.00062
Ge30 -0.00029 0.00002 -0.00194
Ge31 -0.00013 -0.00001 -0.00016
Ge32 0.00016 0.00001 -0.00013
Ge33 0.00007 -0.00003 0.00982
Ge34 -0.00018 0.00000 -0.00009
Ge35 0.00012 0.00000 0.00083
Ge36 -0.00008 -0.00004 0.01188
Ge37 0.00241 0.00456 0.07632
Ge38 -0.00271 -0.00484 -0.19648
Ge39 0.00010 -0.00001 0.00073
Ge40 0.00000 0.00000 0.00014

Ge38 moved by -0.00024 -0.00042 -0.01499
Mg1 0.00011 0.00000 -0.00030
Mg2 0.00006 0.00000 0.00265
Ga1 -0.00007 0.00001 0.00106
Ga2 0.00054 0.00000 -0.00147
Ga3 0.00053 0.00001 0.00129
Ga4 -0.00030 -0.00002 -0.00016
Ge1 0.00024 0.00000 0.00050
Ge2 0.00018 -0.00003 0.00055
Ge3 0.00008 0.00001 -0.00048
Ge4 0.00001 -0.00001 0.00051
Ge5 -0.00010 -0.00002 0.00015
Ge6 -0.00033 0.00001 0.00119
Ge7 -0.00006 0.00000 0.00047
Ge8 0.00014 0.00000 -0.00100
Ge9 0.00013 0.00001 -0.00043
Ge10 0.00017 0.00001 -0.00004
Ge11 0.00029 0.00000 -0.00077
Ge12 -0.00027 -0.00001 0.00020
Ge13 -0.00006 0.00000 -0.00057
Ge14 0.00000 0.00000 -0.00044
Ge15 -0.00030 -0.00009 0.00106
Ge16 0.00000 0.00002 -0.00003
Ge17 0.00014 0.00001 -0.00009
Ge18 0.00001 -0.00002 -0.00041
Ge19 0.00010 -0.00001 0.00033
Ge20 0.00016 0.00000 0.00007
Ge21 -0.00037 -0.00028 -0.10127
Ge22 -0.00009 0.00001 -0.00271
Ge23 -0.00023 0.00002 -0.00067
Ge24 0.00000 -0.00001 -0.00010
Ge25 -0.00076 -0.00001 -0.00199
Ge26 0.00019 0.00000 0.00029
Ge27 -0.00008 0.00002 -0.00161
Ge28 0.00029 -0.00002 0.00112
Ge29 -0.00026 0.00001 0.00003
Ge30 -0.00029 0.00002 -0.00151
Ge31 -0.00013 -0.00001 -0.00018
Ge32 0.00016 0.00001 -0.00015
Ge33 0.00012 0.00005 -0.01047
Ge34 -0.00017 0.00001 -0.00080
Ge35 0.00012 0.00000 0.00082
Ge36 -0.00001 0.00007 -0.01166
Ge37 -0.00271 -0.00437 -0.07816
Ge38 0.00273 0.00460 0.20375
Ge39 0.00010 -0.00001 0.00006
Ge40 0.00000 0.00000 0.00139

Ge39 moved by 0.01299 -0.00750 0.00000
Mg1 0.00011 0.00000 -0.00016
Mg2 0.00015 -0.00006 0.00259
Ga1 -0.00007 0.00001 0.00075
Ga2 0.00055 0.00000 -0.00103
Ga3 0.00045 0.00005 0.00147
Ga4 -0.00032 -0.00001 -0.00003
Ge1 0.00024 0.00000 0.00048
Ge2 0.00018 -0.00003 0.00053
Ge3 0.00008 0.00001 -0.00047
Ge4 0.00001 -0.00001 0.00049
Ge5 -0.00010 -0.00002 0.00005
Ge6 -0.00033 0.00001 0.00113
Ge7 -0.00006 0.00000 0.00028
Ge8 0.00015 0.00000 -0.00097
Ge9 0.00013 0.00001 -0.00041
Ge10 0.00017 0.00001 -0.00002
Ge11 0.00028 -0.00001 -0.00047
Ge12 -0.00026 0.00000 -0.00001
Ge13 -0.00007 0.00001 -0.00056
Ge14 0.00000 0.00000 -0.00045
Ge15 -0.00025 0.00000 0.00033
Ge16 0.00000 0.00002 -0.00004
Ge17 0.00014 0.00001 -0.00011
Ge18 0.00000 -0.00002 -0.00039
Ge19 0.00010 -0.00001 0.00033
Ge20 0.00016 0.00000 0.00006
Ge21 -0.00020 0.00000 0.00064
Ge22 -0.00062 0.00028 0.00063
Ge23 0.14145 -0.07898 -0.00268
Ge24 -0.00133 0.00073 0.00025
Ge25 -0.00038 -0.00024 -0.00205
Ge26 0.00021 -0.00002 0.00026
Ge27 0.00003 -0.00004 -0.00159
Ge28 -0.00021 0.00027 0.00123
Ge29 0.00946 -0.00553 -0.00062
Ge30 0.00269 -0.00169 -0.00169
Ge31 -0.00015 0.00000 -0.00017
Ge32 0.00017 0.00000 -0.00014
Ge33 0.00009 0.00001 -0.00023
Ge34 -0.00087 0.00041 -0.00039
Ge35 0.00013 0.00000 0.00083
Ge36 -0.00001 -0.00001 -0.00019
Ge37 -0.00035 0.00010 0.00018
Ge38 0.00008 -0.00003 -0.00061
Ge39 -0.15020 0.08392 0.00215
Ge40 -0.00143 0.00082 0.00080

Ge39 moved by -0.01299 0.00750 0.00000
Mg1 0.00011 0.00000 -0.00016
Mg2 -0.00003 0.00005 0.00259
Ga1 -0.00007 0.00001 0.00075
Ga2 0.00054 0.00000 -0.00103
Ga3 0.00060 -0.00003 0.00147
Ga4 -0.00027 -0.00003 -0.00003
Ge1 0.00023 0.00000 0.00048
Ge2 0.00018 -0.00002 0.00053
Ge3 0.00008 0.00001 -0.00047
Ge4 0.00001 -0.00001 0.00049
Ge5 -0.00010 -0.00002 0.00005
Ge6 -0.00032 0.00001 0.00113
Ge7 -0.00006 0.00000 0.00028
Ge8 0.00014 0.00000 -0.00097
Ge9 0.00013 0.00001 -0.00041
Ge10 0.00017 0.00001 -0.00002
Ge11 0.00028 -0.00001 -0.00047
Ge12 -0.00026 0.00001 -0.00001
Ge13 -0.00005 0.00000 -0.00056
Ge14 0.00000 0.00000 -0.00045
Ge15 -0.00025 0.00000 0.00033
Ge16 0.00000 0.00002 -0.00004
Ge17 0.00013 0.00001 -0.00011
Ge18 0.00001 -0.00002 -0.00039
Ge19 0.00010 -0.00001 0.00033
Ge20 0.00016 0.00000 0.00006
Ge21 -0.00019 -0.00001 0.00064
Ge22 0.00042 -0.00031 0.00063
Ge23 -0.13948 0.08323 -0.00269
Ge24 0.00130 -0.00079 0.00025
Ge25 -0.00115 0.00021 -0.00205
Ge26 0.00016 0.00001 0.00026
Ge27 -0.00018 0.00008 -0.00159
Ge28 0.00079 -0.00031 0.00123
Ge29 -0.00991 0.00565 -0.00062
Ge30 -0.00326 0.00174 -0.00169
Ge31 -0.00012 -0.00001 -0.00017
Ge32 0.00015 0.00002 -0.00014
Ge33 0.00010 0.00001 -0.00023
Ge34 0.00053 -0.00040 -0.00039
Ge35 0.00011 0.00001 0.00083
Ge36 -0.00008 0.00004 -0.00019
Ge37 -0.00004 -0.00007 0.00018
Ge38 0.00005 -0.00001 -0.00061
Ge39 0.14794 -0.08823 0.00217
Ge40 0.00143 -0.00083 0.00080

Ge39 moved by 0.00024 0.00042 0.01499
Mg1 0.00011 0.00000 -0.00020
Mg2 0.00006 0.00000 0.00256
Ga1 -0.00007 0.00001 0.00095
Ga2 0.00054 0.00000 -0.00130
Ga3 0.00053 0.00001 0.00105
Ga4 -0.00030 -0.00002 -0.00021
Ge1 0.00024 0.00000 0.00048
Ge2 0.00018 -0.00002 0.00052
Ge3 0.00008 0.00001 -0.00048
Ge4 0.00001 -0.00001 0.00050
Ge5 -0.00010 -0.00002 0.00007
Ge6 -0.00033 0.00001 0.00117
Ge7 -0.00006 0.00000 0.00036
Ge8 0.00014 0.00000 -0.00100
Ge9 0.00013 0.00001 -0.00042
Ge10 0.00017 0.00001 -0.00003
Ge11 0.00028 -0.00001 -0.00046
Ge12 -0.00026 0.00001 0.00000
Ge13 -0.00006 0.00000 -0.00055
Ge14 0.00000 0.00000 -0.00045
Ge15 -0.00025 0.00000 0.00031
Ge16 0.00000 0.00002 -0.00003
Ge17 0.00014 0.00001 -0.00012
Ge18 0.00001 -0.00002 -0.00039
Ge19 0.00010 -0.00001 0.00034
Ge20 0.00016 0.00000 0.00007
Ge21 -0.00020 0.00000 0.00057
Ge22 -0.00011 -0.00003 0.00056
Ge23 0.00231 0.00442 0.07723
Ge24 -0.00002 -0.00004 0.01016
Ge25 -0.00076 0.00000 -0.00206
Ge26 0.00019 0.00000 0.00027
Ge27 -0.00007 0.00002 -0.00165
Ge28 0.00028 -0.00003 0.00103
Ge29 -0.00009 0.00030 0.10044
Ge30 -0.00023 0.00012 -0.00166
Ge31 -0.00013 -0.00001 -0.00016
Ge32 0.00016 0.00001 -0.00017
Ge33 0.00010 0.00001 -0.00016
Ge34 -0.00019 -0.00002 0.00190
Ge35 0.00012 0.00000 0.00082
Ge36 -0.00004 0.00002 -0.00041
Ge37 -0.00020 0.00001 -0.00003
Ge38 0.00006 -0.00002 -0.00031
Ge39 -0.00259 -0.00468 -0.19934
Ge40 -0.00003 -0.00005 0.01023

Ge39 moved by -0.00024 -0.00042 -0.01499
Mg1 0.00011 0.00000 -0.00011
Mg2 0.00006 -0.00001 0.00261
Ga1 -0.00007 0.00001 0.00053
Ga2 0.00054 0.00000 -0.00071
Ga3 0.00053 0.00001 0.00198
Ga4 -0.00030 -0.00002 0.00018
Ge1 0.00024 0.00000 0.00047
Ge2 0.00018 -0.00002 0.00053
Ge3 0.00008 0.00001 -0.00046
Ge4 0.00001 -0.00001 0.00047
Ge5 -0.00010 -0.00002 0.00002
Ge6 -0.00033 0.00001 0.00109
Ge7 -0.00006 0.00000 0.00019
Ge8 0.00014 0.00000 -0.00095
Ge9 0.00013 0.00001 -0.00041
Ge10 0.00017 0.00001 0.00000
Ge11 0.00028 -0.00001 -0.00049
Ge12 -0.00026 0.00001 -0.00002
Ge13 -0.00006 0.00000 -0.00056
Ge14 0.00000 0.00000 -0.00044
Ge15 -0.00025 0.00000 0.00035
Ge16 0.00000 0.00002 -0.00004
Ge17 0.00014 0.00001 -0.00010
Ge18 0.00001 -0.00002 -0.00039
Ge19 0.00010 -0.00001 0.00032
Ge20 0.00016 0.00000 0.00005
Ge21 -0.00020 0.00000 0.00073
Ge22 -0.00009 0.00000 0.00076
Ge23 -0.00288 -0.00457 -0.07722
Ge24 0.00003 0.00004 -0.00944
Ge25 -0.00077 -0.00003 -0.00207
Ge26 0.00019 0.00000 0.00024
Ge27 -0.00008 0.00002 -0.00153
Ge28 0.00030 0.00000 0.00161
Ge29 -0.00044 -0.00032 -0.09495
Ge30 -0.00034 -0.00007 -0.00192
Ge31 -0.00013 -0.00001 -0.00017
Ge32 0.00016 0.00001 -0.00010
Ge33 0.00010 0.00001 -0.00030
Ge34 -0.00016 0.00003 -0.00263
Ge35 0.00012 0.00000 0.00084
Ge36 -0.00005 0.00001 -0.00001
Ge37 -0.00019 0.00002 0.00043
Ge38 0.00006 -0.00002 -0.00098
Ge39 0.00291 0.00486 0.19165
Ge40 0.00003 0.00004 -0.00906

Ge40 moved by 0.01299 -0.00750 0.00000
Mg1 0.00011 0.00000 -0.00016
Mg2 0.00008 -0.00002 0.00259
Ga1 -0.00007 0.00001 0.00075
Ga2 0.00055 0.00000 -0.00103
Ga3 0.00050 0.00002 0.00147
Ga4 -0.00029 -0.00002 -0.00003
Ge1 0.00024 0.00000 0.00048
Ge2 0.00018 -0.00002 0.00053
Ge3 0.00008 0.00001 -0.00047
Ge4 0.00001 -0.00001 0.00049
Ge5 -0.00010 -0.00002 0.00005
Ge6 -0.00033 0.00001 0.00113
Ge7 -0.00006 0.00000 0.00028
Ge8 0.00015 0.00000 -0.00097
Ge9 0.00013 0.00001 -0.00041
Ge10 0.00017 0.00001 -0.00001
Ge11 0.00028 -0.00001 -0.00047
Ge12 -0.00026 0.00000 -0.00001
Ge13 -0.00006 0.00000 -0.00056
Ge14 0.00000 0.00000 -0.00045
Ge15 -0.00025 0.00000 0.00033
Ge16 0.00000 0.00002 -0.00004
Ge17 0.00014 0.00001 -0.00011
Ge18 0.00001 -0.00002 -0.00039
Ge19 0.00010 -0.00001 0.00033
Ge20 0.00016 0.00000 0.00006
Ge21 -0.00023 0.00001 0.00064
Ge22 -0.00148 0.00077 0.00066
Ge23 0.00955 -0.00556 -0.00147
Ge24 -0.00048 0.00027 0.00023
Ge25 -0.00066 -0.00007 -0.00205
Ge26 0.00019 -0.00001 0.00026
Ge27 -0.00006 0.00001 -0.00159
Ge28 0.00017 0.00005 0.00123
Ge29 0.00269 -0.00170 -0.00025
Ge30 0.00034 -0.00034 -0.00170
Ge31 -0.00014 0.00000 -0.00017
Ge32 0.00016 0.00001 -0.00014
Ge33 0.00008 0.00002 -0.00023
Ge34 0.14174 -0.07911 -0.00198
Ge35 0.00012 0.00000 0.00083
Ge36 -0.00090 0.00051 -0.00016
Ge37 -0.00075 0.00034 0.00018
Ge38 0.00013 -0.00007 -0.00061
Ge39 -0.00135 0.00079 0.00037
Ge40 -0.15058 0.08408 0.00257

Ge40 moved by -0.01299 0.00750 0.00000
Mg1 0.00011 0.00000 -0.00016
Mg2 0.00004 0.00001 0.00259
Ga1 -0.00007 0.00001 0.00075
Ga2 0.00054 0.00000 -0.00103
Ga3 0.00055 0.00000 0.00147
Ga4 -0.00030 -0.00002 -0.00003
Ge1 0.00023 0.00000 0.00048
Ge2 0.00018 -0.00002 0.00053
Ge3 0.00008 0.00001 -0.00047
Ge4 0.00001 -0.00001 0.00049
Ge5 -0.00010 -0.00002 0.00005
Ge6 -0.00032 0.00001 0.00113
Ge7 -0.00006 0.00000 0.00028
Ge8 0.00014 0.00000 -0.00097
Ge9 0.00013 0.00001 -0.00041
Ge10 0.00017 0.00001 -0.00001
Ge11 0.00028 -0.00001 -0.00047
Ge12 -0.00026 0.00001 -0.00001
Ge13 -0.00006 0.00000 -0.00056
Ge14 0.00000 0.00000 -0.00045
Ge15 -0.00025 0.00000 0.00033
Ge16 0.00000 0.00002 -0.00004
Ge17 0.00013 0.00001 -0.00011
Ge18 0.00001 -0.00002 -0.00039
Ge19 0.00010 -0.00001 0.00033
Ge20 0.00016 0.00000 0.00006
Ge21 -0.00017 -0.00002 0.00064
Ge22 0.00126 -0.00082 0.00066
Ge23 -0.00995 0.00570 -0.00147
Ge24 0.00048 -0.00028 0.00023
Ge25 -0.00087 0.00005 -0.00205
Ge26 0.00018 0.00000 0.00026
Ge27 -0.00010 0.00003 -0.00159
Ge28 0.00041 -0.00009 0.00123
Ge29 -0.00320 0.00171 -0.00025
Ge30 -0.00091 0.00038 -0.00170
Ge31 -0.00013 -0.00001 -0.00017
Ge32 0.00015 0.00001 -0.00014
Ge33 0.00011 0.00000 -0.00023
Ge34 -0.13964 0.08335 -0.00199
Ge35 0.00011 0.00001 0.00083
Ge36 0.00081 -0.00048 -0.00016
Ge37 0.00036 -0.00030 0.00018
Ge38 -0.00001 0.00002 -0.00061
Ge39 0.00152 -0.00087 0.00037
Ge40 0.14811 -0.08837 0.00257

Ge40 moved by 0.00024 0.00042 0.01499
Mg1 0.00011 0.00000 -0.00025
Mg2 0.00006 0.00000 0.00263
Ga1 -0.00007 0.00001 0.00100
Ga2 0.00054 0.00000 -0.00140
Ga3 0.00053 0.00001 0.00126
Ga4 -0.00030 -0.00002 -0.00019
Ge1 0.00024 0.00000 0.00048
Ge2 0.00018 -0.00002 0.00053
Ge3 0.00008 0.00001 -0.00047
Ge4 0.00001 -0.00001 0.00049
Ge5 -0.00010 -0.00002 0.00010
Ge6 -0.00033 0.00001 0.00120
Ge7 -0.00006 0.00000 0.00041
Ge8 0.00014 0.00000 -0.00100
Ge9 0.00013 0.00001 -0.00041
Ge10 0.00017 0.00001 -0.00002
Ge11 0.00028 -0.00001 -0.00048
Ge12 -0.00026 0.00001 -0.00001
Ge13 -0.00006 0.00000 -0.00055
Ge14 0.00000 0.00000 -0.00045
Ge15 -0.00025 0.00000 0.00031
Ge16 0.00000 0.00002 -0.00003
Ge17 0.00014 0.00001 -0.00012
Ge18 0.00001 -0.00002 -0.00039
Ge19 0.00010 -0.00001 0.00034
Ge20 0.00016 0.00000 0.00006
Ge21 -0.00020 0.00000 0.00057
Ge22 -0.00013 -0.00006 0.01049
Ge23 -0.00007 0.00031 0.09987
Ge24 -0.00001 -0.00002 0.00012
Ge25 -0.00076 -0.00001 -0.00204
Ge26 0.00019 0.00000 0.00029
Ge27 -0.00008 0.00002 -0.00162
Ge28 0.00029 -0.00002 0.00091
Ge29 -0.00020 0.00010 -0.00067
Ge30 -0.00027 0.00004 -0.00140
Ge31 -0.00013 -0.00001 -0.00016
Ge32 0.00016 0.00001 -0.00015
Ge33 0.00010 0.00001 -0.00026
Ge34 0.00237 0.00442 0.07858
Ge35 0.00012 0.00000 0.00081
Ge36 -0.00006 -0.00001 0.00207
Ge37 -0.00021 0.00000 0.00058
Ge38 0.00007 -0.00002 -0.00123
Ge39 0.00008 -0.00006 0.01011
Ge40 -0.00269 -0.00468 -0.19988

Ge40 moved by -0.00024 -0.00042 -0.01499
Mg1 0.00011 0.00000 -0.00006
Mg2 0.00006 0.00000 0.00254
Ga1 -0.00007 0.00001 0.00044
Ga2 0.00054 0.00000 -0.00057
Ga3 0.00053 0.00001 0.00175
Ga4 -0.00030 -0.00002 0.00017
Ge1 0.00024 0.00000 0.00048
Ge2 0.00018 -0.00002 0.00054
Ge3 0.00008 0.00001 -0.00046
Ge4 0.00001 -0.00001 0.00048
Ge5 -0.00010 -0.00002 -0.00001
Ge6 -0.00033 0.00001 0.00106
Ge7 -0.00006 0.00000 0.00012
Ge8 0.00014 0.00000 -0.00094
Ge9 0.00013 0.00001 -0.00042
Ge10 0.00017 0.00001 -0.00001
Ge11 0.00028 -0.00001 -0.00047
Ge12 -0.00026 0.00001 -0.00001
Ge13 -0.00006 0.00000 -0.00058
Ge14 0.00000 0.00000 -0.00042
Ge15 -0.00025 0.00000 0.00036
Ge16 0.00000 0.00002 -0.00003
Ge17 0.00014 0.00001 -0.00008
Ge18 0.00001 -0.00002 -0.00040
Ge19 0.00010 -0.00001 0.00031
Ge20 0.00016 0.00000 0.00005
Ge21 -0.00020 0.00000 0.00073
Ge22 -0.00008 0.00002 -0.00961
Ge23 -0.00042 -0.00031 -0.09600
Ge24 0.00001 0.00001 0.00048
Ge25 -0.00077 -0.00002 -0.00210
Ge26 0.00019 0.00000 0.00022
Ge27 -0.00008 0.00002 -0.00156
Ge28 0.00029 -0.00001 0.00162
Ge29 -0.00031 -0.00009 0.00005
Ge30 -0.00030 0.00000 -0.00210
Ge31 -0.00013 -0.00001 -0.00018
Ge32 0.00016 0.00001 -0.00012
Ge33 0.00010 0.00001 -0.00022
Ge34 -0.00282 -0.00458 -0.07726
Ge35 0.00012 0.00000 0.00084
Ge36 -0.00003 0.00004 -0.00234
Ge37 -0.00019 0.00003 -0.00021
Ge38 0.00006 -0.00002 0.00002
Ge39 0.00013 0.00004 -0.00918
Ge40 0.00281 0.00488 0.19308
```

### The stretched cell

Its vectors, as rows in Å, are:

```
 3.5034  -2.0227   0.0001
 3.5034   2.0227   0.0001
 1.1665   2.0227  73.0097
```

It returned this stress in GPa, positive in tension:

```
 0.8201  -0.0001   0.0000
-0.0001   0.8199   0.0000
 0.0000   0.0000   0.8176
```

So its pressure is -0.8205 GPa from the relaxed cell's 0.0013, at a volume +1.20% from it. The largest force left on an atom is 2.0 meV/Å. Its displaced cells returned these forces in eV/Å, with the shifts in Å:

```
at rest
Mg1 0.00011 0.00000 -0.00012
Mg2 0.00009 0.00000 0.00201
Ga1 -0.00006 -0.00001 0.00120
Ga2 0.00055 -0.00002 -0.00140
Ga3 0.00050 0.00001 0.00009
Ga4 -0.00042 -0.00002 -0.00088
Ge1 0.00030 0.00000 0.00022
Ge2 0.00011 -0.00004 0.00057
Ge3 0.00014 0.00002 -0.00019
Ge4 -0.00005 -0.00001 0.00021
Ge5 -0.00012 -0.00001 -0.00023
Ge6 -0.00036 0.00001 0.00123
Ge7 -0.00007 0.00001 0.00052
Ge8 0.00011 -0.00001 -0.00114
Ge9 0.00019 0.00001 -0.00016
Ge10 0.00021 0.00002 0.00032
Ge11 0.00022 -0.00001 -0.00012
Ge12 -0.00022 0.00001 -0.00038
Ge13 -0.00013 0.00000 -0.00041
Ge14 0.00006 0.00000 -0.00025
Ge15 -0.00019 0.00000 0.00009
Ge16 0.00006 0.00003 -0.00005
Ge17 0.00021 0.00002 -0.00006
Ge18 -0.00006 -0.00003 -0.00043
Ge19 0.00003 -0.00002 0.00007
Ge20 0.00009 0.00000 -0.00010
Ge21 -0.00014 0.00000 0.00035
Ge22 -0.00019 -0.00003 0.00036
Ge23 -0.00013 0.00002 -0.00054
Ge24 -0.00012 -0.00001 -0.00008
Ge25 -0.00077 -0.00002 -0.00053
Ge26 0.00015 -0.00001 0.00060
Ge27 0.00003 0.00003 -0.00062
Ge28 0.00011 -0.00002 0.00016
Ge29 -0.00016 0.00001 -0.00004
Ge30 -0.00007 0.00002 -0.00013
Ge31 -0.00020 -0.00001 0.00009
Ge32 0.00022 0.00001 -0.00068
Ge33 0.00003 0.00001 -0.00006
Ge34 -0.00008 0.00000 0.00007
Ge35 0.00019 0.00001 0.00058
Ge36 0.00005 0.00002 0.00000
Ge37 -0.00016 0.00002 0.00001
Ge38 0.00001 -0.00003 -0.00036
Ge39 0.00000 -0.00002 -0.00020
Ge40 -0.00010 0.00000 0.00037

Mg1 moved by 0.01299 -0.00750 0.00000
Mg1 -0.06021 0.03347 -0.00010
Mg2 0.00009 0.00000 0.00201
Ga1 0.00177 -0.00122 0.00116
Ga2 0.00240 -0.00124 -0.00137
Ga3 0.00050 0.00001 0.00009
Ga4 -0.00042 -0.00002 -0.00088
Ge1 0.00030 0.00000 0.00022
Ge2 0.00012 -0.00004 0.00057
Ge3 0.00013 0.00002 -0.00019
Ge4 -0.00004 -0.00001 0.00021
Ge5 0.02875 -0.01585 -0.00083
Ge6 -0.00063 0.00018 0.00122
Ge7 0.02865 -0.01576 0.00110
Ge8 -0.00014 0.00016 -0.00113
Ge9 0.00013 0.00004 -0.00016
Ge10 0.00003 0.00011 0.00032
Ge11 0.00023 -0.00001 -0.00012
Ge12 -0.00039 0.00010 -0.00038
Ge13 -0.00012 0.00000 -0.00041
Ge14 0.00006 0.00001 -0.00025
Ge15 -0.00025 0.00004 0.00009
Ge16 0.00006 0.00003 -0.00005
Ge17 0.00021 0.00001 -0.00006
Ge18 -0.00006 -0.00003 -0.00042
Ge19 0.00005 -0.00003 0.00007
Ge20 0.00010 0.00000 -0.00010
Ge21 -0.00015 0.00000 0.00035
Ge22 -0.00020 -0.00003 0.00036
Ge23 -0.00012 0.00002 -0.00054
Ge24 -0.00012 -0.00001 -0.00008
Ge25 -0.00077 -0.00002 -0.00053
Ge26 0.00016 -0.00001 0.00060
Ge27 0.00003 0.00003 -0.00062
Ge28 0.00011 -0.00002 0.00016
Ge29 -0.00016 0.00001 -0.00004
Ge30 -0.00007 0.00002 -0.00012
Ge31 -0.00020 -0.00001 0.00009
Ge32 0.00022 0.00001 -0.00068
Ge33 0.00005 0.00000 -0.00006
Ge34 -0.00008 0.00000 0.00007
Ge35 0.00019 0.00001 0.00058
Ge36 0.00006 0.00002 0.00000
Ge37 -0.00017 0.00002 0.00001
Ge38 0.00002 -0.00003 -0.00036
Ge39 0.00000 -0.00002 -0.00020
Ge40 -0.00010 0.00000 0.00037

Mg1 moved by -0.01299 0.00750 0.00000
Mg1 0.05925 -0.03550 -0.00013
Mg2 0.00009 0.00000 0.00201
Ga1 -0.00202 0.00097 0.00117
Ga2 -0.00142 0.00097 -0.00137
Ga3 0.00050 0.00001 0.00009
Ga4 -0.00042 -0.00002 -0.00088
Ge1 0.00030 0.00000 0.00022
Ge2 0.00011 -0.00003 0.00057
Ge3 0.00016 0.00001 -0.00019
Ge4 -0.00006 0.00000 0.00021
Ge5 -0.02828 0.01707 -0.00082
Ge6 -0.00007 -0.00014 0.00122
Ge7 -0.02807 0.01701 0.00112
Ge8 0.00038 -0.00015 -0.00113
Ge9 0.00025 -0.00003 -0.00016
Ge10 0.00037 -0.00009 0.00032
Ge11 0.00021 0.00000 -0.00012
Ge12 -0.00006 -0.00009 -0.00038
Ge13 -0.00013 0.00000 -0.00041
Ge14 0.00007 0.00000 -0.00025
Ge15 -0.00012 -0.00003 0.00009
Ge16 0.00007 0.00002 -0.00005
Ge17 0.00020 0.00002 -0.00006
Ge18 -0.00006 -0.00003 -0.00042
Ge19 0.00002 -0.00001 0.00007
Ge20 0.00008 0.00001 -0.00010
Ge21 -0.00013 -0.00001 0.00035
Ge22 -0.00019 -0.00003 0.00036
Ge23 -0.00013 0.00002 -0.00054
Ge24 -0.00012 -0.00001 -0.00008
Ge25 -0.00077 -0.00002 -0.00053
Ge26 0.00015 -0.00001 0.00060
Ge27 0.00002 0.00003 -0.00062
Ge28 0.00011 -0.00002 0.00016
Ge29 -0.00016 0.00001 -0.00004
Ge30 -0.00007 0.00002 -0.00012
Ge31 -0.00020 -0.00001 0.00009
Ge32 0.00022 0.00001 -0.00068
Ge33 0.00002 0.00002 -0.00006
Ge34 -0.00008 0.00001 0.00007
Ge35 0.00019 0.00001 0.00058
Ge36 0.00004 0.00003 0.00000
Ge37 -0.00015 0.00001 0.00001
Ge38 0.00000 -0.00002 -0.00036
Ge39 0.00000 -0.00002 -0.00020
Ge40 -0.00010 0.00000 0.00037

Mg1 moved by 0.00024 0.00042 0.01499
Mg1 -0.00097 -0.00191 -0.06931
Mg2 0.00009 0.00000 0.00209
Ga1 -0.00003 0.00005 0.02564
Ga2 0.00059 0.00005 0.02358
Ga3 0.00050 0.00001 0.00015
Ga4 -0.00042 -0.00002 -0.00081
Ge1 0.00030 0.00000 0.00026
Ge2 0.00012 -0.00003 0.00065
Ge3 0.00014 0.00002 -0.00026
Ge4 -0.00005 -0.00001 0.00040
Ge5 0.00038 0.00087 0.00973
Ge6 -0.00037 0.00000 0.00163
Ge7 0.00047 0.00095 0.01022
Ge8 0.00010 -0.00002 -0.00066
Ge9 0.00019 0.00001 -0.00045
Ge10 0.00020 0.00001 -0.00011
Ge11 0.00022 -0.00001 0.00003
Ge12 -0.00023 0.00000 -0.00066
Ge13 -0.00013 0.00000 -0.00044
Ge14 0.00006 0.00000 -0.00029
Ge15 -0.00019 0.00000 -0.00016
Ge16 0.00006 0.00003 -0.00013
Ge17 0.00021 0.00002 0.00002
Ge18 -0.00006 -0.00003 -0.00051
Ge19 0.00003 -0.00002 0.00016
Ge20 0.00009 0.00000 -0.00002
Ge21 -0.00014 0.00000 0.00028
Ge22 -0.00019 -0.00003 0.00019
Ge23 -0.00013 0.00002 -0.00049
Ge24 -0.00012 -0.00001 -0.00013
Ge25 -0.00077 -0.00002 -0.00065
Ge26 0.00015 -0.00001 0.00058
Ge27 0.00003 0.00003 -0.00073
Ge28 0.00011 -0.00002 0.00018
Ge29 -0.00016 0.00001 -0.00001
Ge30 -0.00007 0.00002 -0.00011
Ge31 -0.00020 -0.00001 0.00009
Ge32 0.00022 0.00001 -0.00068
Ge33 0.00003 0.00001 0.00006
Ge34 -0.00008 0.00000 0.00014
Ge35 0.00019 0.00001 0.00060
Ge36 0.00005 0.00002 0.00017
Ge37 -0.00016 0.00002 -0.00014
Ge38 0.00001 -0.00003 -0.00018
Ge39 0.00000 -0.00002 -0.00023
Ge40 -0.00010 0.00000 0.00029

Mg1 moved by -0.00024 -0.00042 -0.01499
Mg1 0.00119 0.00192 0.06908
Mg2 0.00009 0.00000 0.00194
Ga1 -0.00009 -0.00007 -0.02372
Ga2 0.00052 -0.00007 -0.02592
Ga3 0.00050 0.00001 0.00004
Ga4 -0.00042 -0.00002 -0.00095
Ge1 0.00030 0.00000 0.00018
Ge2 0.00011 -0.00004 0.00049
Ge3 0.00015 0.00002 -0.00012
Ge4 -0.00005 -0.00001 0.00003
Ge5 -0.00066 -0.00095 -0.01001
Ge6 -0.00035 0.00002 0.00077
Ge7 -0.00056 -0.00086 -0.00937
Ge8 0.00012 0.00000 -0.00157
Ge9 0.00019 0.00001 0.00012
Ge10 0.00021 0.00002 0.00065
Ge11 0.00022 -0.00001 -0.00029
Ge12 -0.00022 0.00001 -0.00001
Ge13 -0.00013 0.00000 -0.00037
Ge14 0.00006 0.00000 -0.00022
Ge15 -0.00018 0.00001 0.00034
Ge16 0.00006 0.00003 0.00003
Ge17 0.00021 0.00002 -0.00014
Ge18 -0.00006 -0.00003 -0.00034
Ge19 0.00003 -0.00002 -0.00001
Ge20 0.00009 0.00000 -0.00018
Ge21 -0.00014 0.00000 0.00042
Ge22 -0.00019 -0.00003 0.00054
Ge23 -0.00013 0.00002 -0.00058
Ge24 -0.00012 -0.00001 -0.00004
Ge25 -0.00077 -0.00002 -0.00042
Ge26 0.00015 -0.00001 0.00063
Ge27 0.00003 0.00003 -0.00052
Ge28 0.00011 -0.00002 0.00015
Ge29 -0.00016 0.00001 -0.00007
Ge30 -0.00007 0.00002 -0.00014
Ge31 -0.00020 -0.00001 0.00010
Ge32 0.00022 0.00001 -0.00067
Ge33 0.00003 0.00001 -0.00019
Ge34 -0.00008 0.00000 0.00001
Ge35 0.00019 0.00001 0.00057
Ge36 0.00005 0.00002 -0.00017
Ge37 -0.00016 0.00002 0.00016
Ge38 0.00001 -0.00003 -0.00054
Ge39 0.00000 -0.00002 -0.00016
Ge40 -0.00010 0.00000 0.00046

Mg2 moved by 0.01299 -0.00750 0.00000
Mg1 0.00011 0.00000 -0.00012
Mg2 -0.05895 0.03548 0.00118
Ga1 -0.00006 -0.00001 0.00120
Ga2 0.00055 -0.00002 -0.00140
Ga3 0.01481 -0.00853 -0.00016
Ga4 0.00433 -0.00257 -0.00082
Ge1 0.00031 0.00000 0.00022
Ge2 0.00012 -0.00004 0.00057
Ge3 0.00014 0.00002 -0.00019
Ge4 -0.00005 -0.00001 0.00021
Ge5 -0.00012 -0.00001 -0.00023
Ge6 -0.00036 0.00001 0.00123
Ge7 -0.00007 0.00001 0.00052
Ge8 0.00011 -0.00001 -0.00114
Ge9 0.00019 0.00001 -0.00016
Ge10 0.00021 0.00002 0.00032
Ge11 0.00022 -0.00001 -0.00012
Ge12 -0.00022 0.00001 -0.00038
Ge13 -0.00014 0.00001 -0.00041
Ge14 0.00006 0.00000 -0.00025
Ge15 -0.00019 0.00000 0.00009
Ge16 0.00006 0.00003 -0.00005
Ge17 0.00021 0.00001 -0.00006
Ge18 -0.00007 -0.00002 -0.00043
Ge19 0.00003 -0.00002 0.00007
Ge20 0.00009 0.00000 -0.00010
Ge21 -0.00014 0.00000 0.00035
Ge22 -0.00019 -0.00003 0.00036
Ge23 -0.00015 0.00003 -0.00054
Ge24 0.00028 -0.00024 -0.00008
Ge25 -0.00795 0.00414 -0.00035
Ge26 -0.00030 0.00025 0.00059
Ge27 0.04526 -0.02739 0.00024
Ge28 0.00234 -0.00131 0.00015
Ge29 -0.00023 0.00005 -0.00004
Ge30 -0.00039 0.00021 -0.00013
Ge31 -0.00027 0.00003 0.00009
Ge32 0.00034 -0.00006 -0.00068
Ge33 0.00003 0.00001 -0.00006
Ge34 -0.00009 0.00001 0.00007
Ge35 0.00021 -0.00001 0.00058
Ge36 0.00005 0.00002 0.00000
Ge37 -0.00016 0.00002 0.00001
Ge38 0.00001 -0.00003 -0.00036
Ge39 0.00009 -0.00007 -0.00020
Ge40 -0.00008 -0.00001 0.00037

Mg2 moved by -0.01299 0.00750 0.00000
Mg1 0.00011 0.00000 -0.00012
Mg2 0.06034 -0.03339 0.00121
Ga1 -0.00006 -0.00001 0.00120
Ga2 0.00055 -0.00002 -0.00140
Ga3 -0.01406 0.00811 -0.00019
Ga4 -0.00501 0.00281 -0.00083
Ge1 0.00030 0.00000 0.00022
Ge2 0.00011 -0.00003 0.00057
Ge3 0.00014 0.00002 -0.00019
Ge4 -0.00005 -0.00001 0.00021
Ge5 -0.00012 -0.00001 -0.00023
Ge6 -0.00036 0.00001 0.00123
Ge7 -0.00007 0.00001 0.00052
Ge8 0.00011 -0.00001 -0.00114
Ge9 0.00019 0.00001 -0.00016
Ge10 0.00021 0.00002 0.00032
Ge11 0.00022 -0.00001 -0.00012
Ge12 -0.00022 0.00001 -0.00038
Ge13 -0.00011 -0.00001 -0.00041
Ge14 0.00006 0.00000 -0.00025
Ge15 -0.00018 0.00000 0.00009
Ge16 0.00007 0.00002 -0.00005
Ge17 0.00020 0.00002 -0.00006
Ge18 -0.00006 -0.00003 -0.00043
Ge19 0.00003 -0.00002 0.00007
Ge20 0.00009 0.00000 -0.00010
Ge21 -0.00014 0.00000 0.00035
Ge22 -0.00020 -0.00002 0.00036
Ge23 -0.00010 0.00000 -0.00054
Ge24 -0.00053 0.00023 -0.00008
Ge25 0.00642 -0.00415 -0.00032
Ge26 0.00060 -0.00027 0.00059
Ge27 -0.04633 0.02550 0.00023
Ge28 -0.00212 0.00127 0.00015
Ge29 -0.00008 -0.00004 -0.00004
Ge30 0.00026 -0.00016 -0.00013
Ge31 -0.00013 -0.00005 0.00009
Ge32 0.00010 0.00008 -0.00068
Ge33 0.00003 0.00001 -0.00006
Ge34 -0.00008 0.00000 0.00007
Ge35 0.00017 0.00002 0.00058
Ge36 0.00005 0.00002 0.00000
Ge37 -0.00016 0.00002 0.00001
Ge38 0.00001 -0.00003 -0.00036
Ge39 -0.00010 0.00004 -0.00020
Ge40 -0.00013 0.00001 0.00037

Mg2 moved by 0.00024 0.00042 0.01499
Mg1 0.00011 0.00000 -0.00005
Mg2 -0.00105 -0.00196 -0.11158
Ga1 -0.00006 -0.00001 0.00142
Ga2 0.00055 -0.00002 -0.00148
Ga3 0.00077 0.00045 -0.00218
Ga4 -0.00033 0.00014 0.03133
Ge1 0.00030 0.00000 0.00007
Ge2 0.00011 -0.00004 0.00032
Ge3 0.00014 0.00002 -0.00014
Ge4 -0.00005 -0.00001 0.00018
Ge5 -0.00012 0.00000 -0.00036
Ge6 -0.00036 0.00001 0.00124
Ge7 -0.00007 0.00001 0.00046
Ge8 0.00011 -0.00001 -0.00119
Ge9 0.00019 0.00001 -0.00012
Ge10 0.00021 0.00002 0.00034
Ge11 0.00022 -0.00001 -0.00014
Ge12 -0.00022 0.00001 -0.00038
Ge13 -0.00013 0.00000 -0.00019
Ge14 0.00006 0.00000 -0.00016
Ge15 -0.00019 0.00000 0.00009
Ge16 0.00006 0.00003 0.00016
Ge17 0.00021 0.00002 -0.00031
Ge18 -0.00006 -0.00003 -0.00021
Ge19 0.00003 -0.00002 0.00004
Ge20 0.00009 0.00000 -0.00020
Ge21 -0.00014 0.00000 0.00038
Ge22 -0.00019 -0.00003 0.00043
Ge23 -0.00013 0.00001 -0.00069
Ge24 -0.00011 0.00001 0.00014
Ge25 -0.00091 -0.00024 0.06988
Ge26 0.00015 -0.00002 0.00114
Ge27 0.00090 0.00154 0.01277
Ge28 0.00016 0.00006 0.00087
Ge29 -0.00016 0.00000 -0.00040
Ge30 -0.00007 0.00001 -0.00094
Ge31 -0.00020 -0.00001 0.00025
Ge32 0.00022 0.00002 -0.00075
Ge33 0.00003 0.00001 -0.00008
Ge34 -0.00008 0.00000 0.00002
Ge35 0.00019 0.00001 0.00029
Ge36 0.00005 0.00002 -0.00008
Ge37 -0.00016 0.00002 0.00006
Ge38 0.00001 -0.00003 -0.00046
Ge39 0.00000 -0.00001 -0.00022
Ge40 -0.00010 0.00000 0.00045

Mg2 moved by -0.00024 -0.00042 -0.01499
Mg1 0.00011 0.00000 -0.00019
Mg2 0.00117 0.00186 0.11933
Ga1 -0.00006 0.00000 0.00097
Ga2 0.00056 -0.00001 -0.00131
Ga3 0.00021 -0.00047 0.00238
Ga4 -0.00051 -0.00016 -0.03265
Ge1 0.00030 0.00000 0.00037
Ge2 0.00012 -0.00003 0.00082
Ge3 0.00014 0.00002 -0.00023
Ge4 -0.00005 -0.00001 0.00023
Ge5 -0.00012 -0.00001 -0.00010
Ge6 -0.00036 0.00001 0.00122
Ge7 -0.00007 0.00001 0.00058
Ge8 0.00011 -0.00001 -0.00109
Ge9 0.00019 0.00001 -0.00019
Ge10 0.00020 0.00002 0.00030
Ge11 0.00022 -0.00001 -0.00010
Ge12 -0.00022 0.00000 -0.00039
Ge13 -0.00012 0.00000 -0.00062
Ge14 0.00006 0.00000 -0.00035
Ge15 -0.00019 0.00000 0.00008
Ge16 0.00006 0.00003 -0.00025
Ge17 0.00021 0.00002 0.00018
Ge18 -0.00006 -0.00003 -0.00064
Ge19 0.00003 -0.00002 0.00011
Ge20 0.00009 0.00000 0.00000
Ge21 -0.00014 0.00000 0.00032
Ge22 -0.00019 -0.00003 0.00030
Ge23 -0.00012 0.00002 -0.00040
Ge24 -0.00013 -0.00002 -0.00026
Ge25 -0.00062 0.00022 -0.07469
Ge26 0.00016 0.00001 0.00004
Ge27 -0.00079 -0.00139 -0.01432
Ge28 0.00007 -0.00009 -0.00061
Ge29 -0.00015 0.00001 0.00032
Ge30 -0.00006 0.00003 0.00061
Ge31 -0.00020 -0.00001 -0.00007
Ge32 0.00022 0.00001 -0.00053
Ge33 0.00003 0.00001 -0.00004
Ge34 -0.00008 0.00000 0.00013
Ge35 0.00019 0.00001 0.00088
Ge36 0.00005 0.00002 0.00008
Ge37 -0.00016 0.00002 -0.00004
Ge38 0.00001 -0.00003 -0.00026
Ge39 0.00000 -0.00002 -0.00019
Ge40 -0.00010 0.00000 0.00031

Ga1 moved by 0.01299 -0.00750 0.00000
Mg1 0.00207 -0.00098 -0.00002
Mg2 0.00009 0.00000 0.00201
Ga1 -0.08802 0.05285 -0.00056
Ga2 0.00317 -0.00159 -0.00139
Ga3 0.00050 0.00001 0.00009
Ga4 -0.00042 -0.00002 -0.00089
Ge1 0.00030 0.00000 0.00022
Ge2 0.00012 -0.00004 0.00057
Ge3 0.00010 0.00004 -0.00019
Ge4 0.00135 -0.00083 0.00021
Ge5 0.08255 -0.04998 0.00136
Ge6 -0.00058 0.00017 0.00122
Ge7 -0.00456 0.00268 0.00025
Ge8 0.00332 -0.00188 -0.00077
Ge9 0.00009 0.00007 -0.00016
Ge10 0.00069 -0.00024 0.00024
Ge11 0.00011 0.00006 -0.00013
Ge12 -0.00001 -0.00013 -0.00034
Ge13 -0.00013 0.00000 -0.00040
Ge14 0.00006 0.00001 -0.00025
Ge15 -0.00012 -0.00004 0.00009
Ge16 0.00007 0.00003 -0.00004
Ge17 0.00021 0.00001 -0.00007
Ge18 -0.00006 -0.00003 -0.00042
Ge19 0.00032 -0.00019 0.00007
Ge20 0.00016 -0.00004 -0.00011
Ge21 -0.00014 0.00000 0.00035
Ge22 -0.00018 -0.00003 0.00035
Ge23 -0.00013 0.00002 -0.00053
Ge24 -0.00012 -0.00001 -0.00009
Ge25 -0.00077 -0.00001 -0.00052
Ge26 0.00015 0.00000 0.00061
Ge27 0.00002 0.00003 -0.00061
Ge28 0.00012 -0.00002 0.00016
Ge29 -0.00016 0.00001 -0.00003
Ge30 -0.00007 0.00002 -0.00012
Ge31 -0.00020 -0.00001 0.00010
Ge32 0.00022 0.00001 -0.00068
Ge33 0.00001 0.00002 -0.00006
Ge34 -0.00009 0.00001 0.00008
Ge35 0.00019 0.00001 0.00058
Ge36 0.00002 0.00004 0.00001
Ge37 -0.00014 0.00001 0.00000
Ge38 0.00000 -0.00002 -0.00035
Ge39 0.00000 -0.00002 -0.00020
Ge40 -0.00010 0.00000 0.00037

Ga1 moved by -0.01299 0.00750 0.00000
Mg1 -0.00172 0.00121 -0.00002
Mg2 0.00009 0.00000 0.00201
Ga1 0.08971 -0.04974 -0.00053
Ga2 -0.00212 0.00146 -0.00138
Ga3 0.00050 0.00001 0.00009
Ga4 -0.00042 -0.00002 -0.00089
Ge1 0.00030 0.00000 0.00022
Ge2 0.00011 -0.00003 0.00057
Ge3 0.00019 -0.00001 -0.00019
Ge4 -0.00146 0.00080 0.00021
Ge5 -0.08474 0.04659 0.00138
Ge6 -0.00010 -0.00011 0.00122
Ge7 0.00449 -0.00254 0.00025
Ge8 -0.00311 0.00184 -0.00082
Ge9 0.00029 -0.00005 -0.00016
Ge10 -0.00027 0.00030 0.00025
Ge11 0.00033 -0.00007 -0.00013
Ge12 -0.00045 0.00012 -0.00034
Ge13 -0.00012 0.00000 -0.00040
Ge14 0.00007 0.00000 -0.00025
Ge15 -0.00026 0.00004 0.00009
Ge16 0.00006 0.00003 -0.00004
Ge17 0.00020 0.00002 -0.00007
Ge18 -0.00006 -0.00003 -0.00042
Ge19 -0.00026 0.00014 0.00007
Ge20 0.00003 0.00004 -0.00011
Ge21 -0.00014 0.00000 0.00035
Ge22 -0.00021 -0.00002 0.00035
Ge23 -0.00012 0.00001 -0.00053
Ge24 -0.00012 0.00000 -0.00009
Ge25 -0.00077 -0.00002 -0.00052
Ge26 0.00016 -0.00001 0.00061
Ge27 0.00003 0.00003 -0.00061
Ge28 0.00011 -0.00002 0.00016
Ge29 -0.00015 0.00000 -0.00003
Ge30 -0.00006 0.00002 -0.00012
Ge31 -0.00020 -0.00001 0.00010
Ge32 0.00022 0.00001 -0.00068
Ge33 0.00005 0.00000 -0.00006
Ge34 -0.00008 0.00000 0.00008
Ge35 0.00019 0.00001 0.00058
Ge36 0.00007 0.00001 0.00001
Ge37 -0.00017 0.00002 0.00000
Ge38 0.00002 -0.00003 -0.00035
Ge39 0.00000 -0.00002 -0.00020
Ge40 -0.00010 0.00000 0.00037

Ga1 moved by 0.00024 0.00042 0.01499
Mg1 0.00014 0.00007 0.02481
Mg2 0.00009 0.00000 0.00224
Ga1 -0.00177 -0.00294 -0.15911
Ga2 0.00060 0.00007 0.00016
Ga3 0.00050 0.00001 0.00050
Ga4 -0.00042 -0.00002 -0.00047
Ge1 0.00030 0.00000 0.00038
Ge2 0.00012 -0.00003 0.00084
Ge3 0.00014 0.00001 -0.00023
Ge4 -0.00003 0.00004 -0.00072
Ge5 0.00146 0.00275 0.03520
Ge6 -0.00036 0.00000 0.00100
Ge7 -0.00015 -0.00013 0.00868
Ge8 0.00020 0.00011 0.08199
Ge9 0.00019 0.00000 -0.00018
Ge10 0.00021 0.00003 0.00894
Ge11 0.00022 -0.00001 -0.00010
Ge12 -0.00022 0.00001 -0.00067
Ge13 -0.00013 0.00000 -0.00055
Ge14 0.00006 0.00000 -0.00035
Ge15 -0.00018 0.00001 0.00015
Ge16 0.00006 0.00003 -0.00035
Ge17 0.00021 0.00002 0.00022
Ge18 -0.00006 -0.00003 -0.00081
Ge19 0.00004 -0.00001 0.00003
Ge20 0.00009 0.00000 0.00005
Ge21 -0.00014 0.00000 0.00039
Ge22 -0.00019 -0.00003 0.00082
Ge23 -0.00013 0.00002 -0.00061
Ge24 -0.00012 -0.00001 0.00008
Ge25 -0.00077 -0.00002 -0.00103
Ge26 0.00015 -0.00001 0.00044
Ge27 0.00003 0.00003 -0.00104
Ge28 0.00011 -0.00002 0.00032
Ge29 -0.00016 0.00001 -0.00020
Ge30 -0.00007 0.00002 -0.00028
Ge31 -0.00020 -0.00001 0.00010
Ge32 0.00022 0.00001 -0.00068
Ge33 0.00003 0.00001 -0.00028
Ge34 -0.00008 0.00000 -0.00014
Ge35 0.00019 0.00001 0.00063
Ge36 0.00005 0.00002 -0.00033
Ge37 -0.00016 0.00002 0.00037
Ge38 0.00001 -0.00003 -0.00073
Ge39 0.00000 -0.00002 -0.00010
Ge40 -0.00010 0.00000 0.00060

Ga1 moved by -0.00024 -0.00042 -0.01499
Mg1 0.00008 -0.00005 -0.02455
Mg2 0.00009 0.00000 0.00179
Ga1 0.00154 0.00274 0.16729
Ga2 0.00050 -0.00011 -0.00296
Ga3 0.00050 0.00001 -0.00033
Ga4 -0.00042 -0.00002 -0.00132
Ge1 0.00030 0.00000 0.00005
Ge2 0.00011 -0.00004 0.00028
Ge3 0.00015 0.00002 -0.00014
Ge4 -0.00008 -0.00005 0.00109
Ge5 -0.00161 -0.00260 -0.03630
Ge6 -0.00035 0.00002 0.00151
Ge7 0.00002 0.00016 -0.00771
Ge8 0.00004 -0.00009 -0.08958
Ge9 0.00019 0.00001 -0.00014
Ge10 0.00020 0.00000 -0.00860
Ge11 0.00022 0.00000 -0.00013
Ge12 -0.00023 0.00000 -0.00006
Ge13 -0.00012 0.00000 -0.00024
Ge14 0.00006 0.00000 -0.00015
Ge15 -0.00019 0.00000 0.00001
Ge16 0.00006 0.00003 0.00028
Ge17 0.00021 0.00002 -0.00037
Ge18 -0.00006 -0.00003 -0.00001
Ge19 0.00003 -0.00003 0.00010
Ge20 0.00009 0.00000 -0.00027
Ge21 -0.00014 0.00000 0.00028
Ge22 -0.00019 -0.00003 -0.00011
Ge23 -0.00013 0.00002 -0.00046
Ge24 -0.00012 -0.00001 -0.00027
Ge25 -0.00077 -0.00002 0.00000
Ge26 0.00015 -0.00001 0.00078
Ge27 0.00003 0.00003 -0.00019
Ge28 0.00011 -0.00002 0.00000
Ge29 -0.00016 0.00001 0.00015
Ge30 -0.00007 0.00002 0.00003
Ge31 -0.00020 -0.00001 0.00010
Ge32 0.00022 0.00001 -0.00069
Ge33 0.00003 0.00001 0.00019
Ge34 -0.00008 0.00000 0.00030
Ge35 0.00019 0.00001 0.00052
Ge36 0.00005 0.00002 0.00036
Ge37 -0.00016 0.00002 -0.00038
Ge38 0.00001 -0.00003 0.00004
Ge39 0.00000 -0.00002 -0.00030
Ge40 -0.00010 0.00000 0.00013

Ga2 moved by 0.01299 -0.00750 0.00000
Mg1 0.00208 -0.00099 -0.00021
Mg2 0.00009 0.00000 0.00201
Ga1 0.00255 -0.00158 0.00118
Ga2 -0.08759 0.05296 0.00030
Ga3 0.00050 0.00001 0.00009
Ga4 -0.00042 -0.00002 -0.00089
Ge1 0.00030 0.00000 0.00022
Ge2 0.00010 -0.00003 0.00057
Ge3 0.00014 0.00002 -0.00019
Ge4 -0.00015 0.00005 0.00022
Ge5 -0.00459 0.00265 0.00003
Ge6 0.00288 -0.00187 0.00094
Ge7 0.08275 -0.05005 -0.00109
Ge8 -0.00011 0.00015 -0.00112
Ge9 0.00025 -0.00003 -0.00016
Ge10 0.00041 -0.00012 0.00027
Ge11 0.00162 -0.00082 -0.00012
Ge12 0.00024 -0.00025 -0.00031
Ge13 -0.00013 0.00000 -0.00040
Ge14 0.00007 0.00000 -0.00025
Ge15 -0.00028 0.00006 0.00009
Ge16 0.00007 0.00002 -0.00004
Ge17 0.00020 0.00002 -0.00007
Ge18 -0.00006 -0.00003 -0.00042
Ge19 0.00002 -0.00001 0.00007
Ge20 0.00008 0.00001 -0.00010
Ge21 -0.00018 0.00002 0.00035
Ge22 -0.00019 -0.00003 0.00035
Ge23 -0.00013 0.00002 -0.00053
Ge24 -0.00012 -0.00001 -0.00009
Ge25 -0.00077 -0.00001 -0.00053
Ge26 0.00015 0.00000 0.00061
Ge27 0.00002 0.00003 -0.00061
Ge28 0.00012 -0.00002 0.00016
Ge29 -0.00016 0.00001 -0.00003
Ge30 -0.00007 0.00002 -0.00012
Ge31 -0.00020 -0.00001 0.00010
Ge32 0.00022 0.00001 -0.00068
Ge33 0.00031 -0.00016 -0.00006
Ge34 -0.00009 0.00001 0.00008
Ge35 0.00019 0.00001 0.00058
Ge36 0.00005 0.00002 0.00001
Ge37 -0.00014 0.00001 0.00000
Ge38 0.00006 -0.00006 -0.00035
Ge39 0.00000 -0.00002 -0.00020
Ge40 -0.00010 0.00000 0.00037

Ga2 moved by -0.01299 0.00750 0.00000
Mg1 -0.00174 0.00121 -0.00021
Mg2 0.00009 0.00000 0.00201
Ga1 -0.00273 0.00147 0.00118
Ga2 0.09051 -0.04986 0.00038
Ga3 0.00050 0.00001 0.00009
Ga4 -0.00042 -0.00002 -0.00089
Ge1 0.00030 0.00000 0.00022
Ge2 0.00013 -0.00004 0.00057
Ge3 0.00015 0.00001 -0.00019
Ge4 0.00005 -0.00006 0.00022
Ge5 0.00442 -0.00254 0.00002
Ge6 -0.00360 0.00186 0.00085
Ge7 -0.08483 0.04670 -0.00109
Ge8 0.00036 -0.00012 -0.00112
Ge9 0.00013 0.00004 -0.00016
Ge10 -0.00001 0.00012 0.00027
Ge11 -0.00119 0.00080 -0.00012
Ge12 -0.00067 0.00029 -0.00031
Ge13 -0.00012 0.00000 -0.00040
Ge14 0.00006 0.00001 -0.00025
Ge15 -0.00009 -0.00005 0.00009
Ge16 0.00006 0.00003 -0.00004
Ge17 0.00022 0.00001 -0.00007
Ge18 -0.00007 -0.00003 -0.00042
Ge19 0.00004 -0.00002 0.00007
Ge20 0.00010 0.00000 -0.00011
Ge21 -0.00010 -0.00003 0.00035
Ge22 -0.00020 -0.00003 0.00035
Ge23 -0.00012 0.00001 -0.00053
Ge24 -0.00012 0.00000 -0.00009
Ge25 -0.00077 -0.00002 -0.00052
Ge26 0.00016 -0.00001 0.00061
Ge27 0.00003 0.00003 -0.00061
Ge28 0.00011 -0.00002 0.00016
Ge29 -0.00015 0.00000 -0.00003
Ge30 -0.00006 0.00002 -0.00012
Ge31 -0.00020 -0.00001 0.00010
Ge32 0.00022 0.00001 -0.00068
Ge33 -0.00025 0.00017 -0.00006
Ge34 -0.00008 0.00000 0.00008
Ge35 0.00019 0.00001 0.00058
Ge36 0.00004 0.00003 0.00001
Ge37 -0.00017 0.00002 0.00000
Ge38 -0.00004 0.00000 -0.00035
Ge39 0.00000 -0.00002 -0.00020
Ge40 -0.00011 0.00000 0.00037

Ga2 moved by 0.00024 0.00042 0.01499
Mg1 0.00014 0.00006 0.02439
Mg2 0.00009 0.00000 0.00193
Ga1 -0.00001 0.00008 0.00275
Ga2 -0.00108 -0.00277 -0.16729
Ga3 0.00050 0.00001 -0.00024
Ga4 -0.00042 -0.00002 -0.00119
Ge1 0.00030 0.00000 0.00012
Ge2 0.00011 -0.00004 0.00039
Ge3 0.00015 0.00002 -0.00012
Ge4 -0.00005 -0.00001 0.00016
Ge5 -0.00020 -0.00015 0.00774
Ge6 -0.00026 0.00009 0.08973
Ge7 0.00144 0.00262 0.03659
Ge8 0.00010 -0.00002 -0.00142
Ge9 0.00019 0.00001 -0.00004
Ge10 0.00021 0.00002 0.00010
Ge11 0.00024 0.00004 -0.00099
Ge12 -0.00022 0.00002 0.00847
Ge13 -0.00012 0.00000 -0.00030
Ge14 0.00006 0.00000 -0.00017
Ge15 -0.00019 0.00000 0.00009
Ge16 0.00006 0.00003 0.00016
Ge17 0.00021 0.00002 -0.00026
Ge18 -0.00006 -0.00003 -0.00019
Ge19 0.00003 -0.00002 -0.00005
Ge20 0.00009 0.00000 -0.00025
Ge21 -0.00014 0.00000 0.00023
Ge22 -0.00019 -0.00003 -0.00049
Ge23 -0.00013 0.00002 -0.00038
Ge24 -0.00012 -0.00001 -0.00036
Ge25 -0.00077 -0.00002 -0.00020
Ge26 0.00015 -0.00001 0.00073
Ge27 0.00003 0.00003 -0.00039
Ge28 0.00011 -0.00002 0.00003
Ge29 -0.00016 0.00001 0.00023
Ge30 -0.00007 0.00002 0.00007
Ge31 -0.00020 -0.00001 0.00009
Ge32 0.00022 0.00001 -0.00070
Ge33 0.00004 0.00002 0.00016
Ge34 -0.00008 0.00000 0.00045
Ge35 0.00019 0.00001 0.00054
Ge36 0.00005 0.00002 0.00060
Ge37 -0.00016 0.00002 -0.00062
Ge38 0.00001 -0.00002 0.00030
Ge39 0.00000 -0.00002 -0.00038
Ge40 -0.00010 0.00000 -0.00002

Ga2 moved by -0.00024 -0.00042 -0.01499
Mg1 0.00007 -0.00006 -0.02510
Mg2 0.00009 0.00000 0.00210
Ga1 -0.00011 -0.00009 -0.00037
Ga2 0.00229 0.00293 0.15870
Ga3 0.00050 0.00001 0.00042
Ga4 -0.00042 -0.00002 -0.00059
Ge1 0.00030 0.00000 0.00031
Ge2 0.00012 -0.00003 0.00073
Ge3 0.00014 0.00002 -0.00024
Ge4 -0.00005 -0.00001 0.00025
Ge5 -0.00004 0.00013 -0.00815
Ge6 -0.00047 -0.00011 -0.08195
Ge7 -0.00166 -0.00274 -0.03494
Ge8 0.00012 0.00000 -0.00088
Ge9 0.00019 0.00001 -0.00027
Ge10 0.00020 0.00001 0.00050
Ge11 0.00019 -0.00005 0.00081
Ge12 -0.00023 -0.00001 -0.00894
Ge13 -0.00013 0.00000 -0.00049
Ge14 0.00006 0.00000 -0.00032
Ge15 -0.00018 0.00001 0.00007
Ge16 0.00006 0.00003 -0.00024
Ge17 0.00021 0.00002 0.00011
Ge18 -0.00006 -0.00003 -0.00064
Ge19 0.00003 -0.00002 0.00019
Ge20 0.00009 0.00000 0.00003
Ge21 -0.00014 0.00000 0.00043
Ge22 -0.00019 -0.00003 0.00118
Ge23 -0.00013 0.00002 -0.00069
Ge24 -0.00012 -0.00001 0.00018
Ge25 -0.00077 -0.00002 -0.00084
Ge26 0.00015 -0.00001 0.00049
Ge27 0.00003 0.00003 -0.00084
Ge28 0.00011 -0.00002 0.00029
Ge29 -0.00016 0.00001 -0.00028
Ge30 -0.00007 0.00002 -0.00032
Ge31 -0.00020 -0.00001 0.00011
Ge32 0.00022 0.00001 -0.00067
Ge33 0.00003 0.00000 -0.00021
Ge34 -0.00008 0.00000 -0.00030
Ge35 0.00019 0.00001 0.00061
Ge36 0.00005 0.00002 -0.00056
Ge37 -0.00016 0.00002 0.00058
Ge38 0.00001 -0.00003 -0.00096
Ge39 0.00000 -0.00002 -0.00002
Ge40 -0.00010 0.00000 0.00076

Ga3 moved by 0.01299 -0.00750 0.00000
Mg1 0.00011 0.00000 -0.00012
Mg2 0.01460 -0.00812 0.00254
Ga1 -0.00006 -0.00001 0.00121
Ga2 0.00056 -0.00002 -0.00141
Ga3 -0.12508 0.07019 0.00118
Ga4 -0.00154 0.00071 -0.00099
Ge1 0.00036 -0.00003 0.00022
Ge2 0.00010 -0.00003 0.00057
Ge3 0.00014 0.00002 -0.00019
Ge4 -0.00005 -0.00001 0.00021
Ge5 -0.00012 0.00000 -0.00024
Ge6 -0.00036 0.00001 0.00123
Ge7 -0.00007 0.00001 0.00052
Ge8 0.00011 -0.00001 -0.00114
Ge9 0.00019 0.00001 -0.00016
Ge10 0.00020 0.00002 0.00032
Ge11 0.00022 -0.00001 -0.00012
Ge12 -0.00022 0.00001 -0.00038
Ge13 -0.00016 0.00003 -0.00040
Ge14 0.00006 0.00000 -0.00025
Ge15 -0.00018 0.00000 0.00009
Ge16 0.00007 0.00002 -0.00005
Ge17 0.00024 0.00000 -0.00006
Ge18 -0.00010 -0.00001 -0.00042
Ge19 0.00003 -0.00002 0.00007
Ge20 0.00009 0.00000 -0.00010
Ge21 -0.00014 -0.00001 0.00035
Ge22 -0.00020 -0.00002 0.00036
Ge23 -0.00014 0.00002 -0.00052
Ge24 -0.00036 0.00016 -0.00013
Ge25 0.10308 -0.05791 -0.00200
Ge26 0.00178 -0.00092 0.00064
Ge27 0.00799 -0.00466 -0.00064
Ge28 0.00083 -0.00035 0.00005
Ge29 -0.00030 0.00007 0.00000
Ge30 -0.00165 0.00085 -0.00006
Ge31 -0.00009 -0.00007 0.00010
Ge32 0.00015 0.00003 -0.00069
Ge33 0.00003 0.00001 -0.00006
Ge34 -0.00008 0.00000 0.00009
Ge35 0.00026 -0.00004 0.00058
Ge36 0.00005 0.00002 0.00001
Ge37 -0.00015 0.00001 0.00000
Ge38 0.00001 -0.00002 -0.00035
Ge39 -0.00008 0.00003 -0.00022
Ge40 -0.00013 0.00002 0.00036

Ga3 moved by -0.01299 0.00750 0.00000
Mg1 0.00011 0.00000 -0.00012
Mg2 -0.01421 0.00849 0.00252
Ga1 -0.00006 0.00000 0.00121
Ga2 0.00055 -0.00001 -0.00141
Ga3 0.12404 -0.07370 0.00127
Ga4 0.00078 -0.00062 -0.00099
Ge1 0.00024 0.00003 0.00022
Ge2 0.00013 -0.00004 0.00056
Ge3 0.00015 0.00002 -0.00019
Ge4 -0.00005 -0.00001 0.00021
Ge5 -0.00012 -0.00001 -0.00024
Ge6 -0.00036 0.00001 0.00123
Ge7 -0.00007 0.00001 0.00052
Ge8 0.00011 -0.00001 -0.00114
Ge9 0.00019 0.00001 -0.00016
Ge10 0.00021 0.00002 0.00032
Ge11 0.00022 -0.00001 -0.00012
Ge12 -0.00022 0.00001 -0.00038
Ge13 -0.00009 -0.00002 -0.00040
Ge14 0.00006 0.00000 -0.00025
Ge15 -0.00019 0.00000 0.00009
Ge16 0.00005 0.00003 -0.00005
Ge17 0.00017 0.00004 -0.00006
Ge18 -0.00003 -0.00005 -0.00042
Ge19 0.00003 -0.00002 0.00007
Ge20 0.00010 0.00000 -0.00010
Ge21 -0.00014 0.00000 0.00035
Ge22 -0.00018 -0.00003 0.00035
Ge23 -0.00011 0.00000 -0.00052
Ge24 0.00014 -0.00013 -0.00013
Ge25 -0.10279 0.06104 -0.00206
Ge26 -0.00145 0.00095 0.00064
Ge27 -0.00802 0.00457 -0.00064
Ge28 -0.00053 0.00044 0.00004
Ge29 -0.00003 -0.00009 0.00001
Ge30 0.00144 -0.00094 -0.00006
Ge31 -0.00031 0.00006 0.00010
Ge32 0.00027 -0.00004 -0.00070
Ge33 0.00004 0.00001 -0.00006
Ge34 -0.00009 0.00001 0.00009
Ge35 0.00012 0.00004 0.00058
Ge36 0.00005 0.00002 0.00001
Ge37 -0.00016 0.00002 0.00000
Ge38 0.00002 -0.00003 -0.00035
Ge39 0.00008 -0.00006 -0.00022
Ge40 -0.00007 -0.00001 0.00036

Ga3 moved by 0.00024 0.00042 0.01499
Mg1 0.00011 0.00000 -0.00007
Mg2 0.00037 0.00047 0.00007
Ga1 -0.00006 -0.00001 0.00161
Ga2 0.00055 -0.00002 -0.00173
Ga3 -0.00181 -0.00391 -0.06129
Ga4 -0.00044 -0.00006 0.00196
Ge1 0.00030 0.00000 0.00010
Ge2 0.00011 -0.00004 0.00025
Ge3 0.00015 0.00002 -0.00014
Ge4 -0.00005 -0.00001 0.00019
Ge5 -0.00012 0.00000 -0.00038
Ge6 -0.00036 0.00001 0.00130
Ge7 -0.00007 0.00001 0.00053
Ge8 0.00011 -0.00001 -0.00122
Ge9 0.00019 0.00001 -0.00012
Ge10 0.00021 0.00002 0.00034
Ge11 0.00022 -0.00001 -0.00013
Ge12 -0.00022 0.00001 -0.00038
Ge13 -0.00013 0.00000 -0.00013
Ge14 0.00006 0.00000 -0.00014
Ge15 -0.00019 0.00000 0.00006
Ge16 0.00006 0.00003 0.00021
Ge17 0.00021 0.00002 -0.00037
Ge18 -0.00006 -0.00003 -0.00017
Ge19 0.00003 -0.00002 0.00004
Ge20 0.00009 0.00000 -0.00022
Ge21 -0.00014 0.00000 0.00032
Ge22 -0.00019 -0.00003 0.00016
Ge23 -0.00013 0.00002 -0.00023
Ge24 -0.00013 -0.00001 -0.00067
Ge25 0.00112 0.00320 0.04702
Ge26 0.00018 0.00005 -0.00018
Ge27 0.00018 0.00029 0.00386
Ge28 0.00013 0.00000 0.00695
Ge29 -0.00016 0.00000 0.00061
Ge30 -0.00010 -0.00003 0.00211
Ge31 -0.00020 -0.00001 0.00015
Ge32 0.00022 0.00001 -0.00045
Ge33 0.00003 0.00001 -0.00001
Ge34 -0.00008 0.00000 0.00034
Ge35 0.00019 0.00001 0.00048
Ge36 0.00005 0.00002 0.00019
Ge37 -0.00016 0.00002 -0.00016
Ge38 0.00001 -0.00003 -0.00017
Ge39 0.00000 -0.00002 -0.00061
Ge40 -0.00010 0.00000 0.00011

Ga3 moved by -0.00024 -0.00042 -0.01499
Mg1 0.00011 0.00000 -0.00017
Mg2 -0.00019 -0.00045 0.00463
Ga1 -0.00006 0.00000 0.00078
Ga2 0.00056 -0.00001 -0.00107
Ga3 0.00289 0.00406 0.06009
Ga4 -0.00040 0.00002 -0.00351
Ge1 0.00030 0.00000 0.00034
Ge2 0.00012 -0.00003 0.00089
Ge3 0.00014 0.00002 -0.00023
Ge4 -0.00005 -0.00001 0.00023
Ge5 -0.00012 -0.00001 -0.00009
Ge6 -0.00036 0.00001 0.00116
Ge7 -0.00007 0.00001 0.00051
Ge8 0.00011 -0.00001 -0.00107
Ge9 0.00019 0.00001 -0.00019
Ge10 0.00020 0.00001 0.00030
Ge11 0.00022 -0.00001 -0.00011
Ge12 -0.00022 0.00000 -0.00038
Ge13 -0.00012 0.00001 -0.00066
Ge14 0.00006 0.00000 -0.00037
Ge15 -0.00019 0.00000 0.00011
Ge16 0.00006 0.00003 -0.00030
Ge17 0.00020 0.00001 0.00024
Ge18 -0.00006 -0.00002 -0.00067
Ge19 0.00003 -0.00002 0.00010
Ge20 0.00009 0.00000 0.00002
Ge21 -0.00014 0.00000 0.00038
Ge22 -0.00019 -0.00003 0.00055
Ge23 -0.00012 0.00002 -0.00086
Ge24 -0.00012 0.00000 0.00050
Ge25 -0.00275 -0.00339 -0.04764
Ge26 0.00013 -0.00006 0.00142
Ge27 -0.00012 -0.00022 -0.00468
Ge28 0.00010 -0.00004 -0.00698
Ge29 -0.00015 0.00001 -0.00064
Ge30 -0.00004 0.00007 -0.00247
Ge31 -0.00020 -0.00001 0.00004
Ge32 0.00022 0.00001 -0.00086
Ge33 0.00003 0.00001 -0.00011
Ge34 -0.00008 0.00000 -0.00018
Ge35 0.00019 0.00000 0.00067
Ge36 0.00005 0.00002 -0.00018
Ge37 -0.00016 0.00001 0.00016
Ge38 0.00001 -0.00003 -0.00054
Ge39 0.00000 -0.00002 0.00019
Ge40 -0.00010 0.00000 0.00063

Ga4 moved by 0.01299 -0.00750 0.00000
Mg1 0.00011 0.00000 -0.00012
Mg2 0.00469 -0.00282 0.00190
Ga1 -0.00006 -0.00001 0.00120
Ga2 0.00056 -0.00002 -0.00140
Ga3 -0.00072 0.00070 0.00006
Ga4 -0.08106 0.04487 0.00078
Ge1 0.00019 0.00007 0.00022
Ge2 0.00011 -0.00003 0.00057
Ge3 0.00014 0.00002 -0.00019
Ge4 -0.00005 -0.00001 0.00021
Ge5 -0.00012 0.00000 -0.00023
Ge6 -0.00036 0.00001 0.00123
Ge7 -0.00007 0.00001 0.00052
Ge8 0.00011 -0.00001 -0.00114
Ge9 0.00019 0.00001 -0.00016
Ge10 0.00020 0.00002 0.00032
Ge11 0.00022 -0.00001 -0.00012
Ge12 -0.00022 0.00001 -0.00038
Ge13 0.00032 -0.00025 -0.00040
Ge14 0.00006 0.00000 -0.00025
Ge15 -0.00018 0.00000 0.00009
Ge16 0.00010 0.00000 -0.00005
Ge17 0.00017 0.00004 -0.00006
Ge18 0.00005 -0.00009 -0.00042
Ge19 0.00003 -0.00002 0.00007
Ge20 0.00010 0.00000 -0.00010
Ge21 -0.00014 0.00000 0.00035
Ge22 -0.00019 -0.00003 0.00036
Ge23 -0.00013 0.00002 -0.00054
Ge24 -0.00023 0.00006 -0.00009
Ge25 -0.00107 0.00015 -0.00048
Ge26 0.00456 -0.00257 0.00026
Ge27 0.07285 -0.04018 -0.00186
Ge28 -0.00049 0.00033 0.00014
Ge29 -0.00015 0.00000 -0.00003
Ge30 -0.00015 0.00007 -0.00012
Ge31 0.00185 -0.00119 0.00011
Ge32 -0.00065 0.00055 -0.00065
Ge33 0.00003 0.00001 -0.00006
Ge34 -0.00009 0.00001 0.00008
Ge35 -0.00028 0.00028 0.00058
Ge36 0.00004 0.00003 0.00000
Ge37 -0.00015 0.00001 0.00001
Ge38 0.00001 -0.00003 -0.00036
Ge39 -0.00003 0.00000 -0.00020
Ge40 -0.00010 0.00000 0.00037

Ga4 moved by -0.01299 0.00750 0.00000
Mg1 0.00011 0.00000 -0.00012
Mg2 -0.00465 0.00257 0.00189
Ga1 -0.00006 0.00000 0.00120
Ga2 0.00055 -0.00001 -0.00140
Ga3 0.00171 -0.00069 0.00006
Ga4 0.07877 -0.04742 0.00074
Ge1 0.00042 -0.00007 0.00022
Ge2 0.00012 -0.00004 0.00057
Ge3 0.00015 0.00002 -0.00019
Ge4 -0.00005 -0.00001 0.00021
Ge5 -0.00012 -0.00001 -0.00023
Ge6 -0.00036 0.00001 0.00123
Ge7 -0.00007 0.00001 0.00052
Ge8 0.00011 -0.00001 -0.00114
Ge9 0.00019 0.00001 -0.00016
Ge10 0.00021 0.00001 0.00032
Ge11 0.00022 -0.00001 -0.00012
Ge12 -0.00022 0.00000 -0.00038
Ge13 -0.00057 0.00026 -0.00040
Ge14 0.00006 0.00000 -0.00025
Ge15 -0.00019 0.00000 0.00009
Ge16 0.00002 0.00005 -0.00005
Ge17 0.00024 0.00000 -0.00006
Ge18 -0.00018 0.00004 -0.00042
Ge19 0.00003 -0.00002 0.00007
Ge20 0.00009 0.00000 -0.00010
Ge21 -0.00014 0.00000 0.00035
Ge22 -0.00020 -0.00002 0.00036
Ge23 -0.00012 0.00002 -0.00054
Ge24 -0.00001 -0.00007 -0.00009
Ge25 -0.00047 -0.00020 -0.00048
Ge26 -0.00427 0.00253 0.00033
Ge27 -0.07120 0.04300 -0.00188
Ge28 0.00072 -0.00037 0.00014
Ge29 -0.00017 0.00001 -0.00003
Ge30 0.00002 -0.00003 -0.00012
Ge31 -0.00225 0.00117 0.00010
Ge32 0.00111 -0.00048 -0.00065
Ge33 0.00003 0.00001 -0.00006
Ge34 -0.00008 0.00000 0.00008
Ge35 0.00067 -0.00027 0.00058
Ge36 0.00006 0.00002 0.00000
Ge37 -0.00016 0.00002 0.00001
Ge38 0.00001 -0.00003 -0.00036
Ge39 0.00003 -0.00003 -0.00020
Ge40 -0.00010 0.00000 0.00037

Ga4 moved by 0.00024 0.00042 0.01499
Mg1 0.00011 0.00000 -0.00005
Mg2 0.00017 0.00014 0.03371
Ga1 -0.00006 0.00000 0.00164
Ga2 0.00055 -0.00002 -0.00172
Ga3 0.00048 -0.00003 0.00278
Ga4 -0.00181 -0.00248 -0.17328
Ge1 0.00030 0.00000 0.00012
Ge2 0.00011 -0.00004 0.00021
Ge3 0.00014 0.00002 -0.00015
Ge4 -0.00005 -0.00001 0.00018
Ge5 -0.00012 -0.00001 -0.00040
Ge6 -0.00036 0.00001 0.00129
Ge7 -0.00007 0.00001 0.00050
Ge8 0.00011 -0.00001 -0.00122
Ge9 0.00019 0.00001 -0.00012
Ge10 0.00020 0.00002 0.00033
Ge11 0.00022 -0.00001 -0.00013
Ge12 -0.00022 0.00001 -0.00038
Ge13 -0.00012 0.00002 -0.00040
Ge14 0.00006 0.00000 -0.00012
Ge15 -0.00019 0.00000 0.00007
Ge16 0.00006 0.00003 0.00018
Ge17 0.00020 0.00002 -0.00034
Ge18 -0.00006 -0.00002 -0.00022
Ge19 0.00003 -0.00002 0.00003
Ge20 0.00009 0.00000 -0.00022
Ge21 -0.00014 0.00000 0.00033
Ge22 -0.00019 -0.00003 0.00025
Ge23 -0.00013 0.00002 -0.00031
Ge24 -0.00012 -0.00001 -0.00050
Ge25 -0.00078 -0.00002 -0.00116
Ge26 0.00018 0.00012 0.08726
Ge27 0.00132 0.00226 0.04289
Ge28 0.00010 -0.00004 0.00014
Ge29 -0.00016 0.00001 0.00039
Ge30 -0.00007 0.00002 0.00000
Ge31 -0.00016 0.00006 -0.00071
Ge32 0.00021 -0.00001 0.00863
Ge33 0.00003 0.00001 -0.00003
Ge34 -0.00008 0.00000 0.00025
Ge35 0.00018 -0.00001 0.00059
Ge36 0.00005 0.00002 0.00013
Ge37 -0.00016 0.00002 -0.00009
Ge38 0.00001 -0.00003 -0.00023
Ge39 0.00000 -0.00002 -0.00034
Ge40 -0.00010 0.00000 0.00018

Ga4 moved by -0.00024 -0.00042 -0.01499
Mg1 0.00011 0.00000 -0.00019
Mg2 -0.00001 -0.00016 -0.03027
Ga1 -0.00006 -0.00001 0.00078
Ga2 0.00055 -0.00002 -0.00111
Ga3 0.00052 0.00004 -0.00267
Ga4 0.00108 0.00263 0.16616
Ge1 0.00031 0.00000 0.00030
Ge2 0.00012 -0.00004 0.00090
Ge3 0.00014 0.00002 -0.00022
Ge4 -0.00005 -0.00001 0.00023
Ge5 -0.00012 -0.00001 -0.00008
Ge6 -0.00036 0.00001 0.00118
Ge7 -0.00007 0.00001 0.00054
Ge8 0.00011 -0.00001 -0.00107
Ge9 0.00019 0.00001 -0.00019
Ge10 0.00021 0.00002 0.00031
Ge11 0.00022 -0.00001 -0.00011
Ge12 -0.00022 0.00001 -0.00039
Ge13 -0.00013 -0.00001 -0.00037
Ge14 0.00006 0.00000 -0.00038
Ge15 -0.00019 0.00000 0.00010
Ge16 0.00006 0.00003 -0.00026
Ge17 0.00021 0.00002 0.00018
Ge18 -0.00006 -0.00003 -0.00060
Ge19 0.00003 -0.00002 0.00010
Ge20 0.00009 0.00000 0.00001
Ge21 -0.00014 0.00000 0.00037
Ge22 -0.00019 -0.00003 0.00046
Ge23 -0.00013 0.00002 -0.00076
Ge24 -0.00012 0.00000 0.00031
Ge25 -0.00076 0.00000 0.00013
Ge26 0.00010 -0.00016 -0.08086
Ge27 -0.00135 -0.00234 -0.04357
Ge28 0.00012 0.00000 0.00009
Ge29 -0.00016 0.00001 -0.00044
Ge30 -0.00007 0.00003 -0.00024
Ge31 -0.00024 -0.00007 0.00097
Ge32 0.00023 0.00004 -0.00973
Ge33 0.00003 0.00001 -0.00009
Ge34 -0.00008 0.00000 -0.00009
Ge35 0.00020 0.00002 0.00056
Ge36 0.00005 0.00002 -0.00012
Ge37 -0.00016 0.00002 0.00010
Ge38 0.00001 -0.00003 -0.00048
Ge39 0.00000 -0.00002 -0.00007
Ge40 -0.00010 0.00000 0.00056

Ge1 moved by 0.01299 -0.00750 0.00000
Mg1 0.00011 0.00000 -0.00012
Mg2 0.00009 -0.00001 0.00200
Ga1 -0.00006 -0.00001 0.00121
Ga2 0.00055 -0.00001 -0.00141
Ga3 0.00056 -0.00003 0.00008
Ga4 -0.00054 0.00005 -0.00090
Ge1 -0.13969 0.08345 0.00193
Ge2 -0.00017 0.00013 0.00058
Ge3 0.00021 -0.00002 -0.00019
Ge4 -0.00005 -0.00001 0.00021
Ge5 -0.00012 0.00000 -0.00024
Ge6 -0.00036 0.00001 0.00123
Ge7 -0.00006 0.00001 0.00052
Ge8 0.00011 -0.00001 -0.00115
Ge9 0.00020 0.00000 -0.00016
Ge10 0.00020 0.00002 0.00032
Ge11 0.00022 -0.00001 -0.00012
Ge12 -0.00023 0.00001 -0.00038
Ge13 0.13106 -0.07833 -0.00189
Ge14 0.00039 -0.00019 -0.00026
Ge15 -0.00019 0.00000 0.00009
Ge16 0.00278 -0.00154 -0.00004
Ge17 -0.00065 0.00056 -0.00002
Ge18 0.00963 -0.00571 -0.00078
Ge19 0.00001 0.00000 0.00007
Ge20 0.00003 0.00004 -0.00010
Ge21 -0.00014 0.00000 0.00035
Ge22 -0.00019 -0.00003 0.00036
Ge23 -0.00013 0.00002 -0.00054
Ge24 -0.00011 -0.00001 -0.00009
Ge25 -0.00085 0.00003 -0.00051
Ge26 0.00011 0.00002 0.00060
Ge27 0.00000 0.00004 -0.00060
Ge28 0.00015 -0.00003 0.00015
Ge29 -0.00016 0.00001 -0.00003
Ge30 -0.00009 0.00003 -0.00012
Ge31 -0.00096 0.00042 0.00011
Ge32 -0.00024 0.00028 -0.00067
Ge33 0.00003 0.00001 -0.00006
Ge34 -0.00008 0.00000 0.00008
Ge35 -0.00119 0.00082 0.00063
Ge36 0.00005 0.00002 0.00000
Ge37 -0.00016 0.00002 0.00001
Ge38 0.00001 -0.00003 -0.00036
Ge39 0.00000 -0.00002 -0.00020
Ge40 -0.00010 0.00000 0.00037

Ge1 moved by -0.01299 0.00750 0.00000
Mg1 0.00011 0.00000 -0.00012
Mg2 0.00008 0.00000 0.00200
Ga1 -0.00006 0.00000 0.00121
Ga2 0.00055 -0.00002 -0.00141
Ga3 0.00044 0.00004 0.00008
Ga4 -0.00030 -0.00009 -0.00090
Ge1 0.14258 -0.07948 0.00196
Ge2 0.00040 -0.00020 0.00058
Ge3 0.00008 0.00005 -0.00019
Ge4 -0.00005 -0.00001 0.00021
Ge5 -0.00012 -0.00001 -0.00024
Ge6 -0.00036 0.00001 0.00123
Ge7 -0.00007 0.00001 0.00052
Ge8 0.00011 -0.00001 -0.00114
Ge9 0.00018 0.00001 -0.00016
Ge10 0.00021 0.00001 0.00032
Ge11 0.00022 -0.00001 -0.00012
Ge12 -0.00022 0.00000 -0.00038
Ge13 -0.13357 0.07442 -0.00193
Ge14 -0.00027 0.00019 -0.00026
Ge15 -0.00018 0.00000 0.00009
Ge16 -0.00265 0.00159 -0.00004
Ge17 0.00110 -0.00046 -0.00002
Ge18 -0.00983 0.00553 -0.00077
Ge19 0.00005 -0.00003 0.00007
Ge20 0.00016 -0.00004 -0.00009
Ge21 -0.00014 0.00000 0.00035
Ge22 -0.00019 -0.00003 0.00036
Ge23 -0.00012 0.00002 -0.00054
Ge24 -0.00013 0.00000 -0.00009
Ge25 -0.00069 -0.00006 -0.00051
Ge26 0.00020 -0.00003 0.00060
Ge27 0.00005 0.00001 -0.00060
Ge28 0.00008 0.00000 0.00015
Ge29 -0.00015 0.00000 -0.00003
Ge30 -0.00005 0.00001 -0.00012
Ge31 0.00055 -0.00045 0.00011
Ge32 0.00068 -0.00025 -0.00067
Ge33 0.00003 0.00001 -0.00006
Ge34 -0.00008 0.00000 0.00008
Ge35 0.00159 -0.00079 0.00063
Ge36 0.00005 0.00002 0.00000
Ge37 -0.00016 0.00002 0.00001
Ge38 0.00001 -0.00003 -0.00036
Ge39 -0.00001 -0.00001 -0.00020
Ge40 -0.00010 0.00000 0.00037

Ge1 moved by 0.00024 0.00042 0.01499
Mg1 0.00011 0.00000 -0.00009
Mg2 0.00009 0.00000 0.00187
Ga1 -0.00006 -0.00001 0.00135
Ga2 0.00055 -0.00002 -0.00149
Ga3 0.00050 0.00001 -0.00002
Ga4 -0.00042 -0.00002 -0.00096
Ge1 -0.00226 -0.00442 -0.19303
Ge2 0.00011 -0.00005 0.00111
Ge3 0.00015 0.00002 -0.00028
Ge4 -0.00005 -0.00001 0.00024
Ge5 -0.00012 -0.00001 -0.00029
Ge6 -0.00036 0.00001 0.00122
Ge7 -0.00007 0.00001 0.00048
Ge8 0.00011 -0.00001 -0.00114
Ge9 0.00019 0.00001 -0.00020
Ge10 0.00021 0.00002 0.00028
Ge11 0.00022 -0.00001 -0.00014
Ge12 -0.00022 0.00000 -0.00035
Ge13 0.00229 0.00415 0.07888
Ge14 0.00007 0.00001 -0.00045
Ge15 -0.00019 0.00000 0.00010
Ge16 0.00011 0.00012 -0.00137
Ge17 0.00019 -0.00001 0.00918
Ge18 0.00010 0.00027 0.09396
Ge19 0.00003 -0.00002 0.00015
Ge20 0.00009 0.00000 -0.00001
Ge21 -0.00014 0.00000 0.00037
Ge22 -0.00019 -0.00003 0.00038
Ge23 -0.00013 0.00002 -0.00054
Ge24 -0.00012 -0.00001 -0.00007
Ge25 -0.00077 -0.00002 -0.00031
Ge26 0.00015 -0.00001 0.00019
Ge27 0.00003 0.00003 -0.00049
Ge28 0.00011 -0.00002 0.00008
Ge29 -0.00016 0.00001 -0.00003
Ge30 -0.00007 0.00002 -0.00009
Ge31 -0.00022 -0.00003 0.00275
Ge32 0.00021 0.00000 -0.00033
Ge33 0.00003 0.00001 -0.00008
Ge34 -0.00008 0.00000 0.00006
Ge35 0.00017 -0.00004 0.00927
Ge36 0.00005 0.00002 -0.00001
Ge37 -0.00016 0.00002 0.00001
Ge38 0.00001 -0.00003 -0.00038
Ge39 0.00000 -0.00002 -0.00020
Ge40 -0.00010 0.00000 0.00037

Ge1 moved by -0.00024 -0.00042 -0.01499
Mg1 0.00011 0.00000 -0.00017
Mg2 0.00008 0.00000 0.00218
Ga1 -0.00006 0.00000 0.00101
Ga2 0.00055 -0.00001 -0.00130
Ga3 0.00050 0.00001 0.00024
Ga4 -0.00042 -0.00002 -0.00078
Ge1 0.00297 0.00460 0.18621
Ge2 0.00012 -0.00003 0.00001
Ge3 0.00014 0.00001 -0.00011
Ge4 -0.00005 -0.00001 0.00018
Ge5 -0.00012 -0.00001 -0.00016
Ge6 -0.00036 0.00001 0.00124
Ge7 -0.00007 0.00001 0.00056
Ge8 0.00011 -0.00001 -0.00114
Ge9 0.00019 0.00001 -0.00012
Ge10 0.00020 0.00002 0.00036
Ge11 0.00022 -0.00001 -0.00010
Ge12 -0.00022 0.00001 -0.00041
Ge13 -0.00263 -0.00430 -0.07823
Ge14 0.00006 -0.00001 -0.00007
Ge15 -0.00019 0.00000 0.00007
Ge16 0.00001 -0.00006 0.00133
Ge17 0.00022 0.00005 -0.00907
Ge18 -0.00024 -0.00035 -0.08899
Ge19 0.00003 -0.00002 0.00000
Ge20 0.00009 0.00000 -0.00017
Ge21 -0.00014 0.00000 0.00033
Ge22 -0.00019 -0.00003 0.00034
Ge23 -0.00013 0.00002 -0.00054
Ge24 -0.00012 -0.00001 -0.00010
Ge25 -0.00077 -0.00001 -0.00079
Ge26 0.00016 0.00000 0.00103
Ge27 0.00003 0.00003 -0.00078
Ge28 0.00011 -0.00002 0.00026
Ge29 -0.00016 0.00001 -0.00004
Ge30 -0.00007 0.00002 -0.00017
Ge31 -0.00019 0.00002 -0.00254
Ge32 0.00023 0.00003 -0.00107
Ge33 0.00003 0.00001 -0.00004
Ge34 -0.00008 0.00000 0.00009
Ge35 0.00022 0.00005 -0.00840
Ge36 0.00005 0.00002 0.00001
Ge37 -0.00016 0.00002 0.00000
Ge38 0.00001 -0.00003 -0.00034
Ge39 0.00000 -0.00002 -0.00020
Ge40 -0.00010 0.00000 0.00037

Ge2 moved by 0.01299 -0.00750 0.00000
Mg1 0.00012 0.00000 -0.00011
Mg2 0.00009 -0.00001 0.00199
Ga1 -0.00005 -0.00001 0.00124
Ga2 0.00054 -0.00001 -0.00143
Ga3 0.00049 0.00002 0.00007
Ga4 -0.00042 -0.00002 -0.00091
Ge1 0.00001 0.00016 0.00024
Ge2 -0.14064 0.07860 0.00232
Ge3 0.00292 -0.00157 -0.00019
Ge4 -0.00013 0.00003 0.00021
Ge5 -0.00010 -0.00002 -0.00025
Ge6 -0.00037 0.00001 0.00124
Ge7 -0.00004 0.00000 0.00052
Ge8 0.00012 -0.00002 -0.00115
Ge9 0.00073 -0.00030 -0.00016
Ge10 0.00030 -0.00004 0.00032
Ge11 0.00022 -0.00001 -0.00012
Ge12 -0.00022 0.00000 -0.00038
Ge13 0.00004 -0.00009 -0.00043
Ge14 0.00983 -0.00554 -0.00063
Ge15 -0.00018 0.00000 0.00009
Ge16 0.13242 -0.07379 -0.00160
Ge17 -0.00188 0.00121 0.00003
Ge18 -0.00079 0.00041 -0.00043
Ge19 -0.00038 0.00021 0.00009
Ge20 -0.00122 0.00071 -0.00003
Ge21 -0.00014 0.00000 0.00035
Ge22 -0.00019 -0.00003 0.00036
Ge23 -0.00013 0.00002 -0.00053
Ge24 -0.00012 -0.00001 -0.00009
Ge25 -0.00076 -0.00002 -0.00049
Ge26 0.00017 -0.00001 0.00061
Ge27 0.00002 0.00003 -0.00059
Ge28 0.00011 -0.00002 0.00015
Ge29 -0.00016 0.00001 -0.00003
Ge30 -0.00007 0.00002 -0.00012
Ge31 -0.00016 -0.00003 0.00009
Ge32 0.00020 0.00002 -0.00068
Ge33 0.00003 0.00001 -0.00006
Ge34 -0.00008 0.00000 0.00008
Ge35 0.00010 0.00006 0.00059
Ge36 0.00005 0.00002 0.00000
Ge37 -0.00016 0.00002 0.00001
Ge38 0.00001 -0.00003 -0.00036
Ge39 0.00000 -0.00002 -0.00020
Ge40 -0.00010 0.00000 0.00037

Ge2 moved by -0.01299 0.00750 0.00000
Mg1 0.00010 0.00001 -0.00011
Mg2 0.00008 0.00000 0.00199
Ga1 -0.00007 0.00000 0.00124
Ga2 0.00057 -0.00002 -0.00143
Ga3 0.00051 0.00000 0.00007
Ga4 -0.00042 -0.00002 -0.00091
Ge1 0.00059 -0.00017 0.00024
Ge2 0.13859 -0.08262 0.00233
Ge3 -0.00262 0.00162 -0.00019
Ge4 0.00002 -0.00005 0.00021
Ge5 -0.00014 0.00001 -0.00025
Ge6 -0.00035 0.00000 0.00124
Ge7 -0.00009 0.00002 0.00052
Ge8 0.00010 0.00000 -0.00115
Ge9 -0.00034 0.00032 -0.00016
Ge10 0.00011 0.00007 0.00032
Ge11 0.00022 -0.00001 -0.00012
Ge12 -0.00023 0.00001 -0.00038
Ge13 -0.00029 0.00010 -0.00043
Ge14 -0.00962 0.00568 -0.00062
Ge15 -0.00019 0.00000 0.00009
Ge16 -0.13004 0.07775 -0.00162
Ge17 0.00228 -0.00120 0.00003
Ge18 0.00068 -0.00044 -0.00043
Ge19 0.00043 -0.00026 0.00009
Ge20 0.00137 -0.00078 -0.00003
Ge21 -0.00014 0.00000 0.00035
Ge22 -0.00019 -0.00003 0.00036
Ge23 -0.00012 0.00002 -0.00053
Ge24 -0.00012 -0.00001 -0.00009
Ge25 -0.00078 -0.00001 -0.00049
Ge26 0.00014 0.00000 0.00061
Ge27 0.00003 0.00003 -0.00059
Ge28 0.00011 -0.00002 0.00015
Ge29 -0.00016 0.00001 -0.00003
Ge30 -0.00007 0.00002 -0.00012
Ge31 -0.00024 0.00002 0.00009
Ge32 0.00024 0.00000 -0.00068
Ge33 0.00003 0.00001 -0.00006
Ge34 -0.00008 0.00000 0.00008
Ge35 0.00028 -0.00005 0.00059
Ge36 0.00005 0.00002 0.00000
Ge37 -0.00016 0.00002 0.00001
Ge38 0.00001 -0.00003 -0.00036
Ge39 0.00000 -0.00002 -0.00020
Ge40 -0.00010 0.00000 0.00037

Ge2 moved by 0.00024 0.00042 0.01499
Mg1 0.00011 0.00000 -0.00005
Mg2 0.00009 0.00000 0.00178
Ga1 -0.00006 -0.00001 0.00144
Ga2 0.00055 -0.00002 -0.00155
Ga3 0.00050 0.00001 -0.00021
Ga4 -0.00042 -0.00002 -0.00121
Ge1 0.00030 -0.00001 0.00074
Ge2 -0.00240 -0.00440 -0.19407
Ge3 0.00020 0.00011 -0.00110
Ge4 -0.00005 -0.00001 0.00029
Ge5 -0.00012 -0.00001 -0.00034
Ge6 -0.00036 0.00001 0.00123
Ge7 -0.00007 0.00001 0.00045
Ge8 0.00011 -0.00001 -0.00111
Ge9 0.00020 0.00003 -0.00041
Ge10 0.00021 0.00002 0.00021
Ge11 0.00022 -0.00001 -0.00015
Ge12 -0.00022 0.00001 -0.00035
Ge13 -0.00012 0.00001 -0.00095
Ge14 0.00023 0.00030 0.09410
Ge15 -0.00019 0.00000 0.00010
Ge16 0.00244 0.00414 0.07806
Ge17 0.00016 -0.00006 0.00991
Ge18 -0.00007 -0.00005 0.00338
Ge19 0.00002 -0.00003 0.00047
Ge20 0.00007 -0.00003 0.00918
Ge21 -0.00014 0.00000 0.00038
Ge22 -0.00019 -0.00003 0.00038
Ge23 -0.00013 0.00002 -0.00053
Ge24 -0.00012 -0.00001 -0.00011
Ge25 -0.00077 -0.00002 -0.00007
Ge26 0.00015 -0.00001 0.00065
Ge27 0.00003 0.00003 -0.00025
Ge28 0.00011 -0.00002 0.00002
Ge29 -0.00016 0.00001 0.00001
Ge30 -0.00007 0.00002 -0.00005
Ge31 -0.00020 -0.00001 -0.00010
Ge32 0.00022 0.00001 -0.00059
Ge33 0.00003 0.00001 -0.00008
Ge34 -0.00008 0.00000 0.00007
Ge35 0.00019 0.00000 0.00063
Ge36 0.00005 0.00002 -0.00001
Ge37 -0.00016 0.00002 0.00001
Ge38 0.00001 -0.00003 -0.00037
Ge39 0.00000 -0.00002 -0.00020
Ge40 -0.00010 0.00000 0.00037

Ge2 moved by -0.00024 -0.00042 -0.01499
Mg1 0.00011 0.00000 -0.00022
Mg2 0.00009 0.00000 0.00230
Ga1 -0.00006 -0.00001 0.00085
Ga2 0.00055 -0.00001 -0.00119
Ga3 0.00050 0.00001 0.00045
Ga4 -0.00042 -0.00002 -0.00050
Ge1 0.00031 0.00001 -0.00035
Ge2 0.00275 0.00453 0.18767
Ge3 0.00009 -0.00007 0.00075
Ge4 -0.00005 -0.00001 0.00015
Ge5 -0.00012 -0.00001 -0.00008
Ge6 -0.00036 0.00001 0.00123
Ge7 -0.00007 0.00001 0.00060
Ge8 0.00011 -0.00001 -0.00115
Ge9 0.00018 -0.00001 0.00008
Ge10 0.00020 0.00001 0.00041
Ge11 0.00022 -0.00001 -0.00009
Ge12 -0.00022 0.00000 -0.00042
Ge13 -0.00013 0.00000 0.00021
Ge14 -0.00012 -0.00032 -0.08883
Ge15 -0.00019 0.00000 0.00007
Ge16 -0.00241 -0.00425 -0.07646
Ge17 0.00024 0.00008 -0.01055
Ge18 -0.00005 0.00000 -0.00393
Ge19 0.00004 0.00000 -0.00031
Ge20 0.00012 0.00005 -0.00914
Ge21 -0.00014 0.00000 0.00032
Ge22 -0.00019 -0.00003 0.00034
Ge23 -0.00013 0.00002 -0.00053
Ge24 -0.00012 -0.00001 -0.00006
Ge25 -0.00077 -0.00002 -0.00108
Ge26 0.00015 -0.00001 0.00055
Ge27 0.00003 0.00003 -0.00105
Ge28 0.00011 -0.00002 0.00032
Ge29 -0.00016 0.00001 -0.00009
Ge30 -0.00007 0.00002 -0.00021
Ge31 -0.00020 -0.00001 0.00029
Ge32 0.00022 0.00001 -0.00077
Ge33 0.00003 0.00001 -0.00004
Ge34 -0.00008 0.00000 0.00008
Ge35 0.00019 0.00001 0.00054
Ge36 0.00005 0.00002 0.00002
Ge37 -0.00016 0.00002 0.00000
Ge38 0.00001 -0.00003 -0.00033
Ge39 0.00000 -0.00002 -0.00020
Ge40 -0.00010 0.00000 0.00037

Ge3 moved by 0.01299 -0.00750 0.00000
Mg1 0.00010 0.00001 -0.00011
Mg2 0.00008 0.00000 0.00201
Ga1 -0.00010 0.00002 0.00123
Ga2 0.00055 -0.00001 -0.00142
Ga3 0.00050 0.00001 0.00008
Ga4 -0.00042 -0.00002 -0.00089
Ge1 0.00037 -0.00004 0.00022
Ge2 0.00288 -0.00164 0.00057
Ge3 -0.13962 0.08335 -0.00191
Ge4 -0.00087 0.00045 0.00020
Ge5 -0.00016 0.00002 -0.00025
Ge6 -0.00032 -0.00001 0.00123
Ge7 -0.00011 0.00004 0.00052
Ge8 0.00000 0.00005 -0.00114
Ge9 -0.00115 0.00080 -0.00021
Ge10 -0.00017 0.00023 0.00031
Ge11 0.00024 -0.00002 -0.00012
Ge12 -0.00024 0.00002 -0.00038
Ge13 -0.00014 0.00002 -0.00041
Ge14 -0.00132 0.00085 -0.00030
Ge15 -0.00020 0.00001 0.00009
Ge16 -0.00030 0.00025 -0.00007
Ge17 0.00082 -0.00034 -0.00006
Ge18 -0.00017 0.00004 -0.00043
Ge19 0.13090 -0.07818 0.00158
Ge20 0.01016 -0.00590 0.00025
Ge21 -0.00015 0.00000 0.00035
Ge22 -0.00019 -0.00003 0.00036
Ge23 -0.00013 0.00002 -0.00054
Ge24 -0.00012 -0.00001 -0.00009
Ge25 -0.00077 -0.00002 -0.00052
Ge26 0.00016 -0.00001 0.00061
Ge27 0.00003 0.00003 -0.00061
Ge28 0.00011 -0.00002 0.00016
Ge29 -0.00016 0.00001 -0.00004
Ge30 -0.00007 0.00002 -0.00012
Ge31 -0.00021 -0.00001 0.00010
Ge32 0.00022 0.00001 -0.00068
Ge33 0.00004 0.00001 -0.00006
Ge34 -0.00008 0.00000 0.00008
Ge35 0.00020 0.00000 0.00058
Ge36 0.00005 0.00002 0.00000
Ge37 -0.00016 0.00002 0.00001
Ge38 0.00002 -0.00003 -0.00036
Ge39 0.00000 -0.00002 -0.00020
Ge40 -0.00010 0.00000 0.00037

Ge3 moved by -0.01299 0.00750 0.00000
Mg1 0.00012 0.00000 -0.00011
Mg2 0.00009 0.00000 0.00201
Ga1 -0.00002 -0.00003 0.00123
Ga2 0.00056 -0.00002 -0.00142
Ga3 0.00050 0.00001 0.00008
Ga4 -0.00042 -0.00002 -0.00089
Ge1 0.00023 0.00004 0.00022
Ge2 -0.00266 0.00156 0.00057
Ge3 0.14220 -0.07935 -0.00191
Ge4 0.00075 -0.00048 0.00020
Ge5 -0.00008 -0.00003 -0.00025
Ge6 -0.00039 0.00003 0.00123
Ge7 -0.00002 -0.00001 0.00052
Ge8 0.00022 -0.00007 -0.00114
Ge9 0.00155 -0.00076 -0.00021
Ge10 0.00058 -0.00020 0.00031
Ge11 0.00020 0.00000 -0.00012
Ge12 -0.00021 -0.00001 -0.00038
Ge13 -0.00011 0.00000 -0.00041
Ge14 0.00149 -0.00077 -0.00030
Ge15 -0.00017 0.00000 0.00009
Ge16 0.00043 -0.00018 -0.00007
Ge17 -0.00041 0.00037 -0.00006
Ge18 0.00005 -0.00009 -0.00043
Ge19 -0.13310 0.07423 0.00158
Ge20 -0.01005 0.00577 0.00024
Ge21 -0.00014 -0.00001 0.00035
Ge22 -0.00019 -0.00003 0.00036
Ge23 -0.00013 0.00002 -0.00054
Ge24 -0.00012 -0.00001 -0.00009
Ge25 -0.00077 -0.00002 -0.00052
Ge26 0.00015 0.00000 0.00061
Ge27 0.00002 0.00003 -0.00061
Ge28 0.00011 -0.00002 0.00016
Ge29 -0.00016 0.00001 -0.00004
Ge30 -0.00007 0.00002 -0.00012
Ge31 -0.00020 -0.00001 0.00010
Ge32 0.00022 0.00001 -0.00068
Ge33 0.00002 0.00002 -0.00006
Ge34 -0.00008 0.00000 0.00008
Ge35 0.00018 0.00001 0.00058
Ge36 0.00005 0.00002 0.00000
Ge37 -0.00015 0.00001 0.00001
Ge38 0.00001 -0.00002 -0.00036
Ge39 0.00000 -0.00002 -0.00020
Ge40 -0.00010 0.00000 0.00037

Ge3 moved by 0.00024 0.00042 0.01499
Mg1 0.00011 0.00000 -0.00019
Mg2 0.00009 0.00000 0.00206
Ga1 -0.00006 -0.00001 0.00117
Ga2 0.00055 -0.00002 -0.00135
Ga3 0.00050 0.00001 0.00015
Ga4 -0.00042 -0.00002 -0.00084
Ge1 0.00030 0.00000 0.00014
Ge2 0.00017 0.00005 -0.00037
Ge3 -0.00250 -0.00458 -0.18576
Ge4 -0.00007 -0.00003 0.00293
Ge5 -0.00012 -0.00001 -0.00030
Ge6 -0.00036 0.00001 0.00126
Ge7 -0.00007 0.00001 0.00066
Ge8 0.00011 -0.00001 -0.00159
Ge9 0.00017 -0.00003 0.00869
Ge10 0.00020 0.00000 0.00074
Ge11 0.00022 -0.00001 -0.00009
Ge12 -0.00022 0.00000 -0.00044
Ge13 -0.00013 0.00000 -0.00033
Ge14 0.00003 -0.00004 0.00827
Ge15 -0.00019 0.00000 0.00007
Ge16 0.00006 0.00001 0.00028
Ge17 0.00022 0.00004 -0.00036
Ge18 -0.00006 -0.00003 -0.00040
Ge19 0.00251 0.00428 0.07862
Ge20 0.00029 0.00034 0.08774
Ge21 -0.00014 0.00000 0.00032
Ge22 -0.00019 -0.00003 0.00034
Ge23 -0.00013 0.00002 -0.00053
Ge24 -0.00012 -0.00001 -0.00009
Ge25 -0.00077 -0.00002 -0.00061
Ge26 0.00015 -0.00001 0.00062
Ge27 0.00003 0.00003 -0.00068
Ge28 0.00011 -0.00002 0.00018
Ge29 -0.00016 0.00001 -0.00003
Ge30 -0.00007 0.00002 -0.00014
Ge31 -0.00020 -0.00001 0.00013
Ge32 0.00022 0.00001 -0.00072
Ge33 0.00003 0.00001 -0.00003
Ge34 -0.00008 0.00000 0.00009
Ge35 0.00019 0.00001 0.00053
Ge36 0.00005 0.00002 0.00002
Ge37 -0.00016 0.00002 0.00000
Ge38 0.00001 -0.00003 -0.00034
Ge39 0.00000 -0.00002 -0.00021
Ge40 -0.00010 0.00000 0.00036

Ge3 moved by -0.00024 -0.00042 -0.01499
Mg1 0.00011 0.00000 -0.00005
Mg2 0.00009 0.00000 0.00197
Ga1 -0.00006 0.00000 0.00127
Ga2 0.00055 -0.00001 -0.00148
Ga3 0.00050 0.00001 0.00005
Ga4 -0.00042 -0.00002 -0.00092
Ge1 0.00030 0.00000 0.00031
Ge2 0.00006 -0.00012 0.00148
Ge3 0.00268 0.00442 0.19235
Ge4 -0.00004 0.00002 -0.00244
Ge5 -0.00012 0.00000 -0.00018
Ge6 -0.00036 0.00001 0.00121
Ge7 -0.00007 0.00001 0.00038
Ge8 0.00011 -0.00001 -0.00070
Ge9 0.00022 0.00005 -0.00877
Ge10 0.00021 0.00003 -0.00008
Ge11 0.00022 -0.00001 -0.00016
Ge12 -0.00022 0.00001 -0.00032
Ge13 -0.00012 0.00001 -0.00049
Ge14 0.00009 0.00004 -0.00911
Ge15 -0.00018 0.00000 0.00010
Ge16 0.00007 0.00004 -0.00040
Ge17 0.00019 0.00000 0.00024
Ge18 -0.00006 -0.00002 -0.00047
Ge19 -0.00235 -0.00415 -0.07971
Ge20 -0.00008 -0.00030 -0.09362
Ge21 -0.00014 0.00000 0.00038
Ge22 -0.00019 -0.00003 0.00038
Ge23 -0.00013 0.00002 -0.00054
Ge24 -0.00012 -0.00001 -0.00007
Ge25 -0.00077 -0.00001 -0.00046
Ge26 0.00015 -0.00001 0.00058
Ge27 0.00003 0.00003 -0.00056
Ge28 0.00011 -0.00002 0.00014
Ge29 -0.00016 0.00001 -0.00004
Ge30 -0.00007 0.00002 -0.00012
Ge31 -0.00020 -0.00001 0.00005
Ge32 0.00022 0.00001 -0.00063
Ge33 0.00003 0.00001 -0.00008
Ge34 -0.00008 0.00000 0.00006
Ge35 0.00019 0.00001 0.00064
Ge36 0.00005 0.00002 -0.00001
Ge37 -0.00016 0.00002 0.00002
Ge38 0.00001 -0.00003 -0.00038
Ge39 0.00000 -0.00002 -0.00019
Ge40 -0.00010 0.00000 0.00038

Ge4 moved by 0.01299 -0.00750 0.00000
Mg1 0.00012 0.00000 -0.00011
Mg2 0.00008 0.00000 0.00201
Ga1 0.00134 -0.00082 0.00124
Ga2 0.00045 0.00004 -0.00142
Ga3 0.00050 0.00001 0.00009
Ga4 -0.00042 -0.00002 -0.00089
Ge1 0.00030 0.00000 0.00022
Ge2 0.00004 0.00000 0.00057
Ge3 -0.00066 0.00049 -0.00017
Ge4 -0.14146 0.07899 0.00195
Ge5 0.00047 -0.00034 -0.00025
Ge6 -0.00042 0.00005 0.00124
Ge7 0.00043 -0.00027 0.00052
Ge8 -0.00012 0.00009 -0.00110
Ge9 0.13291 -0.07400 -0.00168
Ge10 0.00950 -0.00528 -0.00003
Ge11 0.00017 0.00002 -0.00012
Ge12 -0.00016 -0.00003 -0.00038
Ge13 -0.00012 0.00000 -0.00040
Ge14 0.00004 0.00002 -0.00026
Ge15 -0.00015 -0.00002 0.00009
Ge16 0.00002 0.00005 -0.00005
Ge17 0.00015 0.00005 -0.00006
Ge18 -0.00004 -0.00004 -0.00042
Ge19 -0.00129 0.00073 0.00012
Ge20 -0.00035 0.00025 -0.00010
Ge21 -0.00012 -0.00001 0.00035
Ge22 -0.00019 -0.00003 0.00036
Ge23 -0.00013 0.00002 -0.00054
Ge24 -0.00012 -0.00001 -0.00008
Ge25 -0.00077 -0.00002 -0.00052
Ge26 0.00015 0.00000 0.00061
Ge27 0.00003 0.00003 -0.00061
Ge28 0.00011 -0.00002 0.00016
Ge29 -0.00016 0.00001 -0.00004
Ge30 -0.00007 0.00002 -0.00012
Ge31 -0.00020 -0.00001 0.00010
Ge32 0.00022 0.00001 -0.00068
Ge33 0.00000 0.00003 -0.00006
Ge34 -0.00008 0.00000 0.00008
Ge35 0.00019 0.00000 0.00058
Ge36 0.00005 0.00002 0.00000
Ge37 -0.00015 0.00001 0.00001
Ge38 0.00000 -0.00002 -0.00036
Ge39 0.00000 -0.00002 -0.00020
Ge40 -0.00010 0.00000 0.00037

Ge4 moved by -0.01299 0.00750 0.00000
Mg1 0.00010 0.00001 -0.00011
Mg2 0.00009 0.00000 0.00201
Ga1 -0.00146 0.00081 0.00124
Ga2 0.00065 -0.00007 -0.00142
Ga3 0.00050 0.00001 0.00009
Ga4 -0.00042 -0.00002 -0.00089
Ge1 0.00031 0.00000 0.00022
Ge2 0.00019 -0.00008 0.00057
Ge3 0.00096 -0.00044 -0.00017
Ge4 0.13908 -0.08296 0.00195
Ge5 -0.00071 0.00033 -0.00025
Ge6 -0.00029 -0.00003 0.00124
Ge7 -0.00056 0.00030 0.00052
Ge8 0.00031 -0.00017 -0.00110
Ge9 -0.13027 0.07793 -0.00167
Ge10 -0.00902 0.00543 -0.00004
Ge11 0.00027 -0.00004 -0.00012
Ge12 -0.00029 0.00004 -0.00038
Ge13 -0.00013 0.00001 -0.00040
Ge14 0.00008 -0.00001 -0.00026
Ge15 -0.00022 0.00002 0.00009
Ge16 0.00010 0.00001 -0.00005
Ge17 0.00026 -0.00002 -0.00006
Ge18 -0.00008 -0.00001 -0.00042
Ge19 0.00134 -0.00079 0.00012
Ge20 0.00053 -0.00025 -0.00010
Ge21 -0.00016 0.00001 0.00035
Ge22 -0.00019 -0.00003 0.00036
Ge23 -0.00013 0.00002 -0.00054
Ge24 -0.00012 -0.00001 -0.00008
Ge25 -0.00077 -0.00002 -0.00052
Ge26 0.00016 -0.00001 0.00061
Ge27 0.00002 0.00003 -0.00061
Ge28 0.00011 -0.00002 0.00016
Ge29 -0.00016 0.00001 -0.00004
Ge30 -0.00007 0.00002 -0.00012
Ge31 -0.00020 -0.00001 0.00010
Ge32 0.00022 0.00001 -0.00068
Ge33 0.00006 -0.00001 -0.00006
Ge34 -0.00008 0.00000 0.00008
Ge35 0.00019 0.00001 0.00058
Ge36 0.00005 0.00002 0.00000
Ge37 -0.00016 0.00002 0.00001
Ge38 0.00003 -0.00003 -0.00036
Ge39 0.00000 -0.00002 -0.00020
Ge40 -0.00010 0.00000 0.00037

Ge4 moved by 0.00024 0.00042 0.01499
Mg1 0.00011 0.00000 0.00008
Mg2 0.00009 0.00000 0.00198
Ga1 -0.00004 0.00004 0.00032
Ga2 0.00055 -0.00002 -0.00145
Ga3 0.00050 0.00001 0.00006
Ga4 -0.00042 -0.00002 -0.00091
Ge1 0.00030 0.00000 0.00025
Ge2 0.00011 -0.00004 0.00064
Ge3 0.00013 -0.00001 0.00246
Ge4 -0.00257 -0.00439 -0.19094
Ge5 -0.00011 0.00001 0.00013
Ge6 -0.00036 0.00001 0.00115
Ge7 -0.00006 0.00003 -0.00010
Ge8 0.00011 -0.00001 0.00805
Ge9 0.00256 0.00413 0.07896
Ge10 0.00037 0.00029 0.09284
Ge11 0.00022 -0.00001 -0.00019
Ge12 -0.00022 0.00001 -0.00025
Ge13 -0.00012 0.00000 -0.00043
Ge14 0.00006 0.00000 -0.00065
Ge15 -0.00018 0.00000 0.00012
Ge16 0.00006 0.00003 -0.00016
Ge17 0.00020 0.00001 0.00002
Ge18 -0.00006 -0.00003 -0.00046
Ge19 0.00001 -0.00006 0.00881
Ge20 0.00008 -0.00001 0.00019
Ge21 -0.00014 0.00000 0.00039
Ge22 -0.00019 -0.00003 0.00039
Ge23 -0.00013 0.00002 -0.00055
Ge24 -0.00012 -0.00001 -0.00008
Ge25 -0.00077 -0.00002 -0.00049
Ge26 0.00015 -0.00001 0.00060
Ge27 0.00003 0.00003 -0.00057
Ge28 0.00011 -0.00002 0.00016
Ge29 -0.00016 0.00001 -0.00005
Ge30 -0.00007 0.00002 -0.00013
Ge31 -0.00020 -0.00001 0.00007
Ge32 0.00022 0.00001 -0.00065
Ge33 0.00003 0.00001 -0.00010
Ge34 -0.00008 0.00000 0.00005
Ge35 0.00019 0.00001 0.00061
Ge36 0.00005 0.00002 -0.00002
Ge37 -0.00016 0.00002 0.00002
Ge38 0.00001 -0.00003 -0.00038
Ge39 0.00000 -0.00002 -0.00018
Ge40 -0.00010 0.00000 0.00039

Ge4 moved by -0.00024 -0.00042 -0.01499
Mg1 0.00011 0.00000 -0.00029
Mg2 0.00009 0.00000 0.00203
Ga1 -0.00008 -0.00005 0.00213
Ga2 0.00056 -0.00001 -0.00136
Ga3 0.00050 0.00001 0.00011
Ga4 -0.00042 -0.00002 -0.00087
Ge1 0.00030 0.00000 0.00019
Ge2 0.00012 -0.00003 0.00049
Ge3 0.00016 0.00004 -0.00292
Ge4 0.00258 0.00457 0.18458
Ge5 -0.00013 -0.00002 -0.00059
Ge6 -0.00035 0.00001 0.00132
Ge7 -0.00007 0.00000 0.00111
Ge8 0.00012 0.00000 -0.00997
Ge9 -0.00227 -0.00428 -0.07817
Ge10 0.00002 -0.00030 -0.08662
Ge11 0.00022 -0.00001 -0.00006
Ge12 -0.00023 0.00000 -0.00051
Ge13 -0.00013 0.00000 -0.00037
Ge14 0.00006 0.00000 0.00014
Ge15 -0.00019 0.00000 0.00005
Ge16 0.00006 0.00003 0.00008
Ge17 0.00021 0.00002 -0.00015
Ge18 -0.00006 -0.00003 -0.00037
Ge19 0.00006 0.00002 -0.00890
Ge20 0.00010 0.00002 -0.00043
Ge21 -0.00014 0.00000 0.00031
Ge22 -0.00019 -0.00003 0.00034
Ge23 -0.00013 0.00002 -0.00052
Ge24 -0.00012 -0.00001 -0.00009
Ge25 -0.00077 -0.00002 -0.00055
Ge26 0.00015 -0.00001 0.00062
Ge27 0.00003 0.00003 -0.00064
Ge28 0.00011 -0.00002 0.00015
Ge29 -0.00016 0.00001 -0.00002
Ge30 -0.00007 0.00002 -0.00011
Ge31 -0.00020 -0.00001 0.00013
Ge32 0.00022 0.00001 -0.00071
Ge33 0.00003 0.00001 -0.00002
Ge34 -0.00008 0.00000 0.00010
Ge35 0.00019 0.00001 0.00055
Ge36 0.00005 0.00002 0.00002
Ge37 -0.00016 0.00002 -0.00001
Ge38 0.00001 -0.00003 -0.00033
Ge39 0.00000 -0.00002 -0.00022
Ge40 -0.00010 0.00000 0.00036

Ge5 moved by 0.01299 -0.00750 0.00000
Mg1 0.02828 -0.01705 0.00052
Mg2 0.00009 0.00000 0.00201
Ga1 0.08458 -0.04658 -0.00007
Ga2 -0.00396 0.00255 -0.00141
Ga3 0.00050 0.00001 0.00009
Ga4 -0.00042 -0.00002 -0.00088
Ge1 0.00030 0.00000 0.00022
Ge2 0.00014 -0.00005 0.00057
Ge3 0.00011 0.00004 -0.00019
Ge4 0.00053 -0.00036 0.00021
Ge5 -0.11923 0.06723 0.00064
Ge6 0.00167 -0.00112 0.00123
Ge7 0.00661 -0.00376 0.00031
Ge8 0.00328 -0.00187 -0.00117
Ge9 -0.00003 0.00014 -0.00016
Ge10 -0.00108 0.00077 0.00029
Ge11 0.00070 -0.00028 -0.00012
Ge12 -0.00088 0.00037 -0.00036
Ge13 -0.00012 0.00000 -0.00040
Ge14 0.00004 0.00002 -0.00025
Ge15 -0.00037 0.00011 0.00009
Ge16 0.00005 0.00004 -0.00005
Ge17 0.00021 0.00001 -0.00006
Ge18 -0.00006 -0.00003 -0.00042
Ge19 0.00012 -0.00007 0.00007
Ge20 0.00012 -0.00002 -0.00010
Ge21 -0.00018 0.00002 0.00035
Ge22 -0.00021 -0.00002 0.00036
Ge23 -0.00012 0.00002 -0.00054
Ge24 -0.00012 0.00000 -0.00009
Ge25 -0.00077 -0.00002 -0.00053
Ge26 0.00016 -0.00001 0.00060
Ge27 0.00003 0.00003 -0.00062
Ge28 0.00011 -0.00002 0.00016
Ge29 -0.00015 0.00000 -0.00004
Ge30 -0.00006 0.00002 -0.00012
Ge31 -0.00020 -0.00001 0.00010
Ge32 0.00022 0.00001 -0.00068
Ge33 0.00017 -0.00007 -0.00006
Ge34 -0.00008 0.00000 0.00008
Ge35 0.00019 0.00001 0.00058
Ge36 0.00008 0.00000 0.00001
Ge37 -0.00017 0.00002 0.00000
Ge38 0.00005 -0.00005 -0.00035
Ge39 0.00000 -0.00002 -0.00020
Ge40 -0.00010 0.00000 0.00037

Ge5 moved by -0.01299 0.00750 0.00000
Mg1 -0.02875 0.01586 0.00053
Mg2 0.00008 0.00000 0.00201
Ga1 -0.08272 0.05000 -0.00006
Ga2 0.00504 -0.00264 -0.00141
Ga3 0.00050 0.00001 0.00009
Ga4 -0.00042 -0.00002 -0.00088
Ge1 0.00031 0.00000 0.00022
Ge2 0.00009 -0.00002 0.00057
Ge3 0.00018 0.00000 -0.00019
Ge4 -0.00064 0.00032 0.00021
Ge5 0.11767 -0.06953 0.00062
Ge6 -0.00235 0.00120 0.00123
Ge7 -0.00668 0.00391 0.00030
Ge8 -0.00309 0.00181 -0.00116
Ge9 0.00042 -0.00012 -0.00016
Ge10 0.00150 -0.00073 0.00030
Ge11 -0.00026 0.00027 -0.00012
Ge12 0.00042 -0.00038 -0.00036
Ge13 -0.00013 0.00001 -0.00040
Ge14 0.00008 -0.00001 -0.00025
Ge15 0.00000 -0.00010 0.00009
Ge16 0.00008 0.00002 -0.00005
Ge17 0.00020 0.00002 -0.00006
Ge18 -0.00007 -0.00003 -0.00042
Ge19 -0.00006 0.00003 0.00007
Ge20 0.00006 0.00002 -0.00010
Ge21 -0.00010 -0.00003 0.00035
Ge22 -0.00018 -0.00003 0.00036
Ge23 -0.00013 0.00002 -0.00054
Ge24 -0.00012 -0.00001 -0.00009
Ge25 -0.00077 -0.00001 -0.00053
Ge26 0.00015 0.00000 0.00060
Ge27 0.00002 0.00003 -0.00062
Ge28 0.00012 -0.00002 0.00016
Ge29 -0.00016 0.00001 -0.00004
Ge30 -0.00007 0.00002 -0.00012
Ge31 -0.00020 -0.00001 0.00010
Ge32 0.00022 0.00001 -0.00068
Ge33 -0.00011 0.00009 -0.00006
Ge34 -0.00009 0.00001 0.00008
Ge35 0.00019 0.00001 0.00058
Ge36 0.00002 0.00004 0.00001
Ge37 -0.00014 0.00001 0.00000
Ge38 -0.00002 -0.00001 -0.00035
Ge39 0.00000 -0.00002 -0.00020
Ge40 -0.00010 0.00000 0.00037

Ge5 moved by 0.00024 0.00042 0.01499
Mg1 0.00065 0.00095 0.00993
Mg2 0.00009 0.00000 0.00188
Ga1 0.00142 0.00258 0.03724
Ga2 0.00047 -0.00017 0.00680
Ga3 0.00050 0.00001 -0.00006
Ga4 -0.00042 -0.00002 -0.00105
Ge1 0.00030 0.00000 0.00015
Ge2 0.00011 -0.00003 0.00044
Ge3 0.00014 0.00002 -0.00025
Ge4 -0.00004 0.00001 0.00058
Ge5 -0.00226 -0.00374 -0.07812
Ge6 -0.00032 0.00007 -0.00084
Ge7 0.00006 0.00024 0.01721
Ge8 0.00017 0.00009 0.00546
Ge9 0.00019 0.00000 -0.00022
Ge10 0.00018 -0.00003 0.00124
Ge11 0.00023 0.00001 -0.00070
Ge12 -0.00024 -0.00002 0.00134
Ge13 -0.00012 0.00000 -0.00034
Ge14 0.00006 0.00000 -0.00023
Ge15 -0.00019 0.00000 0.00030
Ge16 0.00006 0.00003 0.00010
Ge17 0.00021 0.00002 -0.00021
Ge18 -0.00006 -0.00003 -0.00026
Ge19 0.00003 -0.00001 0.00003
Ge20 0.00009 0.00000 -0.00020
Ge21 -0.00014 0.00000 0.00049
Ge22 -0.00019 -0.00003 0.00044
Ge23 -0.00013 0.00002 -0.00057
Ge24 -0.00012 -0.00001 -0.00008
Ge25 -0.00077 -0.00002 -0.00030
Ge26 0.00015 -0.00001 0.00066
Ge27 0.00002 0.00003 -0.00041
Ge28 0.00011 -0.00002 0.00011
Ge29 -0.00016 0.00001 -0.00004
Ge30 -0.00007 0.00002 -0.00010
Ge31 -0.00020 -0.00001 0.00010
Ge32 0.00022 0.00001 -0.00067
Ge33 0.00003 0.00001 -0.00025
Ge34 -0.00008 0.00000 0.00003
Ge35 0.00019 0.00001 0.00056
Ge36 0.00005 0.00002 -0.00009
Ge37 -0.00016 0.00002 0.00011
Ge38 0.00001 -0.00002 -0.00045
Ge39 0.00000 -0.00002 -0.00017
Ge40 -0.00010 0.00000 0.00042

Ge5 moved by -0.00024 -0.00042 -0.01499
Mg1 -0.00039 -0.00087 -0.00981
Mg2 0.00009 0.00000 0.00214
Ga1 -0.00164 -0.00276 -0.03428
Ga2 0.00063 0.00012 -0.00910
Ga3 0.00050 0.00001 0.00023
Ga4 -0.00042 -0.00002 -0.00073
Ge1 0.00030 0.00000 0.00028
Ge2 0.00011 -0.00004 0.00068
Ge3 0.00015 0.00002 -0.00012
Ge4 -0.00006 -0.00003 -0.00015
Ge5 0.00208 0.00383 0.07568
Ge6 -0.00039 -0.00005 0.00328
Ge7 -0.00018 -0.00019 -0.01528
Ge8 0.00005 -0.00011 -0.00803
Ge9 0.00019 0.00001 -0.00009
Ge10 0.00023 0.00005 -0.00075
Ge11 0.00021 -0.00002 0.00044
Ge12 -0.00021 0.00002 -0.00200
Ge13 -0.00013 0.00000 -0.00047
Ge14 0.00006 0.00000 -0.00027
Ge15 -0.00018 0.00001 -0.00012
Ge16 0.00006 0.00003 -0.00018
Ge17 0.00021 0.00002 0.00008
Ge18 -0.00006 -0.00003 -0.00058
Ge19 0.00003 -0.00002 0.00010
Ge20 0.00009 0.00000 -0.00001
Ge21 -0.00014 0.00000 0.00022
Ge22 -0.00019 -0.00003 0.00028
Ge23 -0.00013 0.00002 -0.00051
Ge24 -0.00012 -0.00001 -0.00009
Ge25 -0.00077 -0.00002 -0.00075
Ge26 0.00015 -0.00001 0.00055
Ge27 0.00003 0.00003 -0.00081
Ge28 0.00011 -0.00002 0.00021
Ge29 -0.00016 0.00001 -0.00003
Ge30 -0.00007 0.00002 -0.00015
Ge31 -0.00020 -0.00001 0.00010
Ge32 0.00022 0.00001 -0.00069
Ge33 0.00003 0.00001 0.00013
Ge34 -0.00008 0.00000 0.00012
Ge35 0.00019 0.00001 0.00060
Ge36 0.00005 0.00002 0.00010
Ge37 -0.00016 0.00002 -0.00009
Ge38 0.00001 -0.00003 -0.00026
Ge39 0.00000 -0.00002 -0.00022
Ge40 -0.00010 0.00000 0.00033

Ge6 moved by 0.01299 -0.00750 0.00000
Mg1 -0.00017 0.00016 -0.00018
Mg2 0.00009 0.00000 0.00201
Ga1 -0.00031 0.00013 0.00121
Ga2 0.00381 -0.00185 -0.00104
Ga3 0.00050 0.00001 0.00009
Ga4 -0.00042 -0.00002 -0.00088
Ge1 0.00030 0.00000 0.00022
Ge2 0.00011 -0.00003 0.00057
Ge3 0.00018 0.00000 -0.00019
Ge4 -0.00012 0.00003 0.00021
Ge5 0.00189 -0.00117 -0.00021
Ge6 -0.13629 0.07589 -0.00062
Ge7 0.00316 -0.00184 0.00053
Ge8 0.00037 -0.00015 -0.00115
Ge9 0.00026 -0.00003 -0.00015
Ge10 0.00024 -0.00001 0.00032
Ge11 -0.00004 0.00013 -0.00017
Ge12 0.12929 -0.07220 0.00118
Ge13 -0.00013 0.00000 -0.00040
Ge14 0.00007 0.00000 -0.00025
Ge15 -0.00132 0.00066 0.00008
Ge16 0.00007 0.00002 -0.00005
Ge17 0.00020 0.00002 -0.00006
Ge18 -0.00006 -0.00003 -0.00042
Ge19 -0.00001 0.00001 0.00007
Ge20 0.00007 0.00001 -0.00010
Ge21 -0.00022 0.00004 0.00035
Ge22 -0.00019 -0.00003 0.00036
Ge23 -0.00012 0.00001 -0.00053
Ge24 -0.00012 -0.00001 -0.00009
Ge25 -0.00077 -0.00002 -0.00053
Ge26 0.00015 -0.00001 0.00060
Ge27 0.00002 0.00003 -0.00062
Ge28 0.00011 -0.00002 0.00016
Ge29 -0.00016 0.00001 -0.00004
Ge30 -0.00007 0.00002 -0.00012
Ge31 -0.00020 -0.00001 0.00010
Ge32 0.00022 0.00001 -0.00068
Ge33 -0.00020 0.00014 -0.00006
Ge34 -0.00008 0.00000 0.00008
Ge35 0.00019 0.00001 0.00058
Ge36 0.00002 0.00004 0.00001
Ge37 -0.00019 0.00004 0.00000
Ge38 -0.00003 0.00000 -0.00035
Ge39 0.00000 -0.00002 -0.00020
Ge40 -0.00010 0.00000 0.00037

Ge6 moved by -0.01299 0.00750 0.00000
Mg1 0.00039 -0.00016 -0.00017
Mg2 0.00008 0.00000 0.00201
Ga1 0.00018 -0.00016 0.00121
Ga2 -0.00267 0.00187 -0.00113
Ga3 0.00050 0.00001 0.00009
Ga4 -0.00042 -0.00002 -0.00088
Ge1 0.00030 0.00000 0.00022
Ge2 0.00012 -0.00004 0.00057
Ge3 0.00011 0.00003 -0.00019
Ge4 0.00002 -0.00005 0.00021
Ge5 -0.00213 0.00115 -0.00021
Ge6 0.13332 -0.07979 -0.00057
Ge7 -0.00328 0.00188 0.00053
Ge8 -0.00014 0.00014 -0.00115
Ge9 0.00012 0.00005 -0.00015
Ge10 0.00017 0.00003 0.00032
Ge11 0.00047 -0.00016 -0.00017
Ge12 -0.12750 0.07609 0.00120
Ge13 -0.00012 0.00000 -0.00040
Ge14 0.00005 0.00001 -0.00025
Ge15 0.00095 -0.00065 0.00008
Ge16 0.00006 0.00003 -0.00005
Ge17 0.00021 0.00001 -0.00006
Ge18 -0.00006 -0.00003 -0.00042
Ge19 0.00008 -0.00004 0.00007
Ge20 0.00011 -0.00001 -0.00010
Ge21 -0.00006 -0.00005 0.00035
Ge22 -0.00020 -0.00002 0.00036
Ge23 -0.00013 0.00002 -0.00053
Ge24 -0.00012 -0.00001 -0.00009
Ge25 -0.00077 -0.00002 -0.00053
Ge26 0.00016 -0.00001 0.00060
Ge27 0.00003 0.00003 -0.00062
Ge28 0.00011 -0.00002 0.00016
Ge29 -0.00016 0.00001 -0.00004
Ge30 -0.00007 0.00002 -0.00012
Ge31 -0.00020 -0.00001 0.00010
Ge32 0.00022 0.00001 -0.00068
Ge33 0.00026 -0.00012 -0.00006
Ge34 -0.00009 0.00001 0.00008
Ge35 0.00019 0.00001 0.00058
Ge36 0.00007 0.00001 0.00001
Ge37 -0.00012 0.00000 0.00000
Ge38 0.00006 -0.00005 -0.00035
Ge39 0.00000 -0.00002 -0.00020
Ge40 -0.00010 0.00000 0.00037

Ge6 moved by 0.00024 0.00042 0.01499
Mg1 0.00010 -0.00001 0.00025
Mg2 0.00009 0.00000 0.00203
Ga1 -0.00006 -0.00001 0.00091
Ga2 0.00067 0.00010 0.08181
Ga3 0.00050 0.00001 0.00017
Ga4 -0.00042 -0.00002 -0.00082
Ge1 0.00030 0.00000 0.00021
Ge2 0.00011 -0.00004 0.00057
Ge3 0.00015 0.00002 -0.00016
Ge4 -0.00005 -0.00001 0.00012
Ge5 -0.00009 0.00006 -0.00225
Ge6 -0.00292 -0.00440 -0.17433
Ge7 -0.00001 0.00011 0.00715
Ge8 0.00012 0.00000 -0.00124
Ge9 0.00019 0.00001 -0.00014
Ge10 0.00021 0.00002 0.00043
Ge11 0.00021 -0.00002 0.00902
Ge12 0.00218 0.00420 0.07581
Ge13 -0.00013 0.00000 -0.00040
Ge14 0.00006 0.00000 -0.00023
Ge15 -0.00021 -0.00003 0.00249
Ge16 0.00006 0.00003 -0.00006
Ge17 0.00021 0.00002 -0.00006
Ge18 -0.00006 -0.00003 -0.00043
Ge19 0.00003 -0.00002 0.00004
Ge20 0.00009 0.00000 -0.00012
Ge21 -0.00014 -0.00001 -0.00009
Ge22 -0.00019 -0.00003 0.00050
Ge23 -0.00013 0.00002 -0.00057
Ge24 -0.00012 -0.00001 -0.00006
Ge25 -0.00077 -0.00002 -0.00058
Ge26 0.00015 -0.00001 0.00060
Ge27 0.00003 0.00003 -0.00065
Ge28 0.00011 -0.00002 0.00021
Ge29 -0.00016 0.00001 -0.00004
Ge30 -0.00007 0.00002 -0.00021
Ge31 -0.00020 -0.00001 0.00012
Ge32 0.00022 0.00001 -0.00070
Ge33 0.00003 0.00000 0.00032
Ge34 -0.00008 0.00000 0.00003
Ge35 0.00019 0.00001 0.00057
Ge36 0.00005 0.00002 -0.00004
Ge37 -0.00016 0.00002 0.00002
Ge38 0.00001 -0.00003 -0.00046
Ge39 0.00000 -0.00002 -0.00017
Ge40 -0.00010 0.00000 0.00043

Ge6 moved by -0.00024 -0.00042 -0.01499
Mg1 0.00011 0.00001 -0.00061
Mg2 0.00009 0.00000 0.00200
Ga1 -0.00006 0.00000 0.00143
Ga2 0.00045 -0.00010 -0.08988
Ga3 0.00050 0.00001 0.00002
Ga4 -0.00042 -0.00002 -0.00094
Ge1 0.00030 0.00000 0.00023
Ge2 0.00012 -0.00003 0.00057
Ge3 0.00014 0.00002 -0.00022
Ge4 -0.00005 -0.00001 0.00030
Ge5 -0.00016 -0.00007 0.00187
Ge6 0.00210 0.00422 0.18307
Ge7 -0.00012 -0.00009 -0.00630
Ge8 0.00011 -0.00002 -0.00104
Ge9 0.00019 0.00001 -0.00017
Ge10 0.00020 0.00001 0.00019
Ge11 0.00022 0.00000 -0.00904
Ge12 -0.00253 -0.00402 -0.07762
Ge13 -0.00012 0.00000 -0.00041
Ge14 0.00006 0.00000 -0.00028
Ge15 -0.00016 0.00004 -0.00224
Ge16 0.00006 0.00003 -0.00004
Ge17 0.00021 0.00002 -0.00007
Ge18 -0.00006 -0.00003 -0.00042
Ge19 0.00003 -0.00002 0.00010
Ge20 0.00009 0.00000 -0.00009
Ge21 -0.00014 0.00000 0.00078
Ge22 -0.00019 -0.00003 0.00019
Ge23 -0.00013 0.00002 -0.00050
Ge24 -0.00012 -0.00001 -0.00012
Ge25 -0.00077 -0.00002 -0.00049
Ge26 0.00015 -0.00001 0.00061
Ge27 0.00003 0.00003 -0.00059
Ge28 0.00011 -0.00002 0.00011
Ge29 -0.00016 0.00001 -0.00002
Ge30 -0.00007 0.00002 -0.00004
Ge31 -0.00020 -0.00001 0.00008
Ge32 0.00022 0.00001 -0.00066
Ge33 0.00004 0.00002 -0.00039
Ge34 -0.00008 0.00000 0.00014
Ge35 0.00019 0.00001 0.00059
Ge36 0.00005 0.00002 0.00007
Ge37 -0.00016 0.00002 -0.00004
Ge38 0.00001 -0.00002 -0.00023
Ge39 0.00000 -0.00002 -0.00023
Ge40 -0.00010 0.00000 0.00030

Ge7 moved by 0.01299 -0.00750 0.00000
Mg1 0.02812 -0.01698 -0.00076
Mg2 0.00009 0.00000 0.00201
Ga1 -0.00460 0.00258 0.00120
Ga2 0.08534 -0.04667 -0.00013
Ga3 0.00050 0.00001 0.00009
Ga4 -0.00042 -0.00002 -0.00089
Ge1 0.00030 0.00000 0.00022
Ge2 0.00014 -0.00005 0.00057
Ge3 0.00010 0.00004 -0.00019
Ge4 0.00044 -0.00029 0.00021
Ge5 0.00656 -0.00378 -0.00002
Ge6 0.00285 -0.00187 0.00125
Ge7 -0.11918 0.06725 -0.00035
Ge8 0.00215 -0.00114 -0.00114
Ge9 0.00000 0.00012 -0.00016
Ge10 -0.00046 0.00039 0.00030
Ge11 0.00083 -0.00037 -0.00013
Ge12 -0.00154 0.00077 -0.00036
Ge13 -0.00013 0.00000 -0.00040
Ge14 0.00004 0.00002 -0.00025
Ge15 -0.00043 0.00015 0.00009
Ge16 0.00006 0.00003 -0.00005
Ge17 0.00022 0.00001 -0.00006
Ge18 -0.00007 -0.00002 -0.00042
Ge19 0.00018 -0.00010 0.00007
Ge20 0.00014 -0.00003 -0.00010
Ge21 -0.00019 0.00002 0.00035
Ge22 -0.00020 -0.00003 0.00036
Ge23 -0.00012 0.00001 -0.00054
Ge24 -0.00012 -0.00001 -0.00009
Ge25 -0.00077 -0.00002 -0.00053
Ge26 0.00015 -0.00001 0.00060
Ge27 0.00003 0.00003 -0.00062
Ge28 0.00011 -0.00002 0.00016
Ge29 -0.00016 0.00001 -0.00004
Ge30 -0.00006 0.00002 -0.00012
Ge31 -0.00020 -0.00001 0.00010
Ge32 0.00022 0.00001 -0.00068
Ge33 0.00013 -0.00005 -0.00006
Ge34 -0.00008 0.00000 0.00008
Ge35 0.00019 0.00001 0.00058
Ge36 0.00007 0.00001 0.00001
Ge37 -0.00021 0.00005 0.00000
Ge38 0.00007 -0.00006 -0.00035
Ge39 0.00000 -0.00002 -0.00020
Ge40 -0.00010 0.00000 0.00037

Ge7 moved by -0.01299 0.00750 0.00000
Mg1 -0.02859 0.01579 -0.00075
Mg2 0.00008 0.00000 0.00201
Ga1 0.00445 -0.00264 0.00120
Ga2 -0.08225 0.05008 -0.00014
Ga3 0.00050 0.00001 0.00009
Ga4 -0.00042 -0.00002 -0.00089
Ge1 0.00030 0.00000 0.00022
Ge2 0.00009 -0.00002 0.00057
Ge3 0.00019 -0.00001 -0.00019
Ge4 -0.00054 0.00028 0.00021
Ge5 -0.00673 0.00389 -0.00002
Ge6 -0.00359 0.00185 0.00126
Ge7 0.11772 -0.06953 -0.00035
Ge8 -0.00189 0.00118 -0.00114
Ge9 0.00038 -0.00010 -0.00016
Ge10 0.00086 -0.00037 0.00030
Ge11 -0.00040 0.00034 -0.00013
Ge12 0.00110 -0.00075 -0.00036
Ge13 -0.00013 0.00000 -0.00040
Ge14 0.00009 -0.00001 -0.00025
Ge15 0.00007 -0.00014 0.00009
Ge16 0.00007 0.00002 -0.00005
Ge17 0.00019 0.00002 -0.00006
Ge18 -0.00006 -0.00003 -0.00042
Ge19 -0.00011 0.00006 0.00007
Ge20 0.00004 0.00003 -0.00010
Ge21 -0.00010 -0.00003 0.00035
Ge22 -0.00019 -0.00003 0.00036
Ge23 -0.00013 0.00002 -0.00054
Ge24 -0.00012 -0.00001 -0.00009
Ge25 -0.00077 -0.00002 -0.00053
Ge26 0.00015 -0.00001 0.00060
Ge27 0.00002 0.00003 -0.00062
Ge28 0.00012 -0.00002 0.00016
Ge29 -0.00016 0.00001 -0.00004
Ge30 -0.00007 0.00002 -0.00012
Ge31 -0.00020 -0.00001 0.00010
Ge32 0.00022 0.00001 -0.00068
Ge33 -0.00007 0.00007 -0.00006
Ge34 -0.00009 0.00001 0.00008
Ge35 0.00019 0.00001 0.00058
Ge36 0.00002 0.00004 0.00001
Ge37 -0.00010 -0.00001 0.00000
Ge38 -0.00004 0.00000 -0.00035
Ge39 0.00000 -0.00002 -0.00020
Ge40 -0.00010 0.00000 0.00037

Ge7 moved by 0.00024 0.00042 0.01499
Mg1 0.00060 0.00087 0.00950
Mg2 0.00009 0.00000 0.00195
Ga1 -0.00013 -0.00014 0.00913
Ga2 0.00215 0.00275 0.03409
Ga3 0.00050 0.00001 0.00010
Ga4 -0.00042 -0.00002 -0.00090
Ge1 0.00030 0.00000 0.00018
Ge2 0.00012 -0.00003 0.00049
Ge3 0.00014 0.00002 -0.00005
Ge4 -0.00004 0.00001 -0.00039
Ge5 0.00000 0.00020 0.01557
Ge6 -0.00030 0.00011 0.00809
Ge7 -0.00227 -0.00382 -0.07552
Ge8 0.00015 0.00005 -0.00329
Ge9 0.00019 0.00000 0.00009
Ge10 0.00019 0.00000 0.00198
Ge11 0.00023 0.00001 0.00023
Ge12 -0.00025 -0.00004 0.00066
Ge13 -0.00013 0.00000 -0.00038
Ge14 0.00006 0.00000 -0.00018
Ge15 -0.00019 0.00000 0.00002
Ge16 0.00006 0.00003 0.00001
Ge17 0.00021 0.00002 -0.00012
Ge18 -0.00006 -0.00003 -0.00036
Ge19 0.00003 -0.00001 -0.00011
Ge20 0.00009 0.00000 -0.00018
Ge21 -0.00014 0.00000 0.00030
Ge22 -0.00019 -0.00003 0.00070
Ge23 -0.00012 0.00002 -0.00061
Ge24 -0.00012 -0.00001 0.00000
Ge25 -0.00077 -0.00001 -0.00047
Ge26 0.00015 0.00000 0.00062
Ge27 0.00003 0.00003 -0.00055
Ge28 0.00011 -0.00002 0.00017
Ge29 -0.00016 0.00001 -0.00011
Ge30 -0.00007 0.00002 -0.00018
Ge31 -0.00020 -0.00001 0.00011
Ge32 0.00022 0.00001 -0.00068
Ge33 0.00003 0.00001 -0.00019
Ge34 -0.00008 0.00000 -0.00006
Ge35 0.00019 0.00001 0.00056
Ge36 0.00005 0.00002 -0.00027
Ge37 -0.00016 0.00001 0.00026
Ge38 0.00001 -0.00002 -0.00066
Ge39 0.00000 -0.00002 -0.00013
Ge40 -0.00010 0.00000 0.00053

Ge7 moved by -0.00024 -0.00042 -0.01499
Mg1 -0.00043 -0.00094 -0.01009
Mg2 0.00009 0.00000 0.00207
Ga1 0.00003 0.00015 -0.00726
Ga2 -0.00094 -0.00261 -0.03745
Ga3 0.00050 0.00001 0.00009
Ga4 -0.00042 -0.00002 -0.00086
Ge1 0.00030 0.00000 0.00026
Ge2 0.00011 -0.00004 0.00065
Ge3 0.00015 0.00002 -0.00033
Ge4 -0.00006 -0.00002 0.00082
Ge5 -0.00025 -0.00023 -0.01692
Ge6 -0.00042 -0.00010 -0.00535
Ge7 0.00208 0.00376 0.07851
Ge8 0.00007 -0.00008 0.00104
Ge9 0.00020 0.00001 -0.00042
Ge10 0.00022 0.00004 -0.00145
Ge11 0.00021 -0.00003 -0.00048
Ge12 -0.00020 0.00005 -0.00128
Ge13 -0.00013 0.00000 -0.00043
Ge14 0.00006 0.00000 -0.00033
Ge15 -0.00018 0.00001 0.00015
Ge16 0.00006 0.00003 -0.00011
Ge17 0.00021 0.00002 -0.00001
Ge18 -0.00006 -0.00003 -0.00049
Ge19 0.00003 -0.00002 0.00026
Ge20 0.00009 0.00000 -0.00003
Ge21 -0.00014 0.00000 0.00039
Ge22 -0.00019 -0.00003 0.00000
Ge23 -0.00013 0.00002 -0.00046
Ge24 -0.00012 -0.00001 -0.00017
Ge25 -0.00077 -0.00002 -0.00060
Ge26 0.00015 -0.00001 0.00059
Ge27 0.00002 0.00003 -0.00069
Ge28 0.00011 -0.00002 0.00015
Ge29 -0.00016 0.00001 0.00004
Ge30 -0.00007 0.00002 -0.00006
Ge31 -0.00020 -0.00001 0.00008
Ge32 0.00022 0.00001 -0.00067
Ge33 0.00003 0.00001 0.00009
Ge34 -0.00008 0.00000 0.00021
Ge35 0.00019 0.00001 0.00060
Ge36 0.00005 0.00002 0.00030
Ge37 -0.00016 0.00002 -0.00027
Ge38 0.00001 -0.00003 -0.00003
Ge39 0.00000 -0.00002 -0.00027
Ge40 -0.00010 0.00000 0.00021

Ge8 moved by 0.01299 -0.00750 0.00000
Mg1 -0.00015 0.00015 -0.00007
Mg2 0.00009 0.00000 0.00201
Ga1 0.00317 -0.00184 0.00090
Ga2 0.00031 0.00011 -0.00142
Ga3 0.00050 0.00001 0.00009
Ga4 -0.00042 -0.00002 -0.00089
Ge1 0.00030 0.00000 0.00022
Ge2 0.00012 -0.00004 0.00057
Ge3 0.00004 0.00008 -0.00019
Ge4 -0.00027 0.00011 0.00026
Ge5 0.00307 -0.00183 -0.00025
Ge6 -0.00010 -0.00013 0.00124
Ge7 0.00195 -0.00115 0.00049
Ge8 -0.13569 0.07577 0.00068
Ge9 -0.00099 0.00070 -0.00016
Ge10 0.12961 -0.07210 -0.00127
Ge11 0.00015 0.00003 -0.00012
Ge12 -0.00019 -0.00002 -0.00038
Ge13 -0.00013 0.00001 -0.00040
Ge14 0.00002 0.00003 -0.00025
Ge15 -0.00011 -0.00004 0.00008
Ge16 0.00004 0.00004 -0.00005
Ge17 0.00020 0.00002 -0.00007
Ge18 -0.00006 -0.00003 -0.00042
Ge19 -0.00016 0.00009 0.00008
Ge20 0.00006 0.00002 -0.00010
Ge21 -0.00011 -0.00002 0.00035
Ge22 -0.00019 -0.00003 0.00036
Ge23 -0.00013 0.00002 -0.00054
Ge24 -0.00012 -0.00001 -0.00008
Ge25 -0.00077 -0.00002 -0.00053
Ge26 0.00015 -0.00001 0.00060
Ge27 0.00002 0.00003 -0.00061
Ge28 0.00011 -0.00002 0.00016
Ge29 -0.00016 0.00001 -0.00004
Ge30 -0.00007 0.00002 -0.00012
Ge31 -0.00020 -0.00001 0.00010
Ge32 0.00022 0.00001 -0.00068
Ge33 -0.00001 0.00004 -0.00006
Ge34 -0.00008 0.00000 0.00008
Ge35 0.00020 0.00000 0.00058
Ge36 0.00004 0.00003 0.00000
Ge37 -0.00013 0.00000 0.00001
Ge38 -0.00002 -0.00001 -0.00036
Ge39 0.00000 -0.00002 -0.00020
Ge40 -0.00010 0.00000 0.00037

Ge8 moved by -0.01299 0.00750 0.00000
Mg1 0.00037 -0.00015 -0.00006
Mg2 0.00009 0.00000 0.00201
Ga1 -0.00326 0.00188 0.00086
Ga2 0.00079 -0.00016 -0.00142
Ga3 0.00050 0.00001 0.00009
Ga4 -0.00042 -0.00002 -0.00089
Ge1 0.00030 0.00000 0.00022
Ge2 0.00010 -0.00003 0.00057
Ge3 0.00025 -0.00004 -0.00019
Ge4 0.00016 -0.00014 0.00026
Ge5 -0.00330 0.00184 -0.00025
Ge6 -0.00061 0.00016 0.00124
Ge7 -0.00209 0.00117 0.00049
Ge8 0.13366 -0.07971 0.00071
Ge9 0.00138 -0.00067 -0.00015
Ge10 -0.12696 0.07601 -0.00125
Ge11 0.00029 -0.00005 -0.00012
Ge12 -0.00026 0.00002 -0.00038
Ge13 -0.00012 0.00000 -0.00040
Ge14 0.00010 -0.00002 -0.00025
Ge15 -0.00026 0.00005 0.00008
Ge16 0.00009 0.00001 -0.00004
Ge17 0.00022 0.00001 -0.00007
Ge18 -0.00007 -0.00002 -0.00042
Ge19 0.00022 -0.00013 0.00008
Ge20 0.00013 -0.00002 -0.00010
Ge21 -0.00017 0.00001 0.00035
Ge22 -0.00019 -0.00003 0.00036
Ge23 -0.00012 0.00002 -0.00054
Ge24 -0.00012 -0.00001 -0.00008
Ge25 -0.00077 -0.00001 -0.00053
Ge26 0.00016 -0.00001 0.00060
Ge27 0.00003 0.00003 -0.00061
Ge28 0.00011 -0.00002 0.00016
Ge29 -0.00016 0.00001 -0.00004
Ge30 -0.00007 0.00002 -0.00012
Ge31 -0.00020 -0.00001 0.00010
Ge32 0.00022 0.00001 -0.00068
Ge33 0.00008 -0.00002 -0.00006
Ge34 -0.00008 0.00000 0.00008
Ge35 0.00019 0.00001 0.00058
Ge36 0.00006 0.00002 0.00000
Ge37 -0.00018 0.00003 0.00001
Ge38 0.00004 -0.00004 -0.00036
Ge39 0.00000 -0.00002 -0.00020
Ge40 -0.00010 0.00000 0.00037

Ge8 moved by 0.00024 0.00042 0.01499
Mg1 0.00010 0.00000 0.00041
Mg2 0.00009 0.00000 0.00195
Ga1 0.00002 0.00008 0.08964
Ga2 0.00055 -0.00002 -0.00166
Ga3 0.00050 0.00001 0.00001
Ga4 -0.00042 -0.00002 -0.00097
Ge1 0.00030 0.00000 0.00022
Ge2 0.00011 -0.00003 0.00058
Ge3 0.00014 0.00001 -0.00063
Ge4 -0.00006 -0.00002 0.00911
Ge5 -0.00006 0.00010 0.00660
Ge6 -0.00035 0.00002 0.00113
Ge7 -0.00003 0.00008 -0.00169
Ge8 -0.00232 -0.00421 -0.18264
Ge9 0.00017 -0.00003 0.00210
Ge10 0.00251 0.00403 0.07742
Ge11 0.00022 -0.00001 -0.00022
Ge12 -0.00022 0.00001 -0.00022
Ge13 -0.00013 0.00000 -0.00041
Ge14 0.00006 0.00000 -0.00036
Ge15 -0.00018 0.00001 0.00010
Ge16 0.00006 0.00003 -0.00004
Ge17 0.00021 0.00002 -0.00007
Ge18 -0.00006 -0.00003 -0.00037
Ge19 0.00003 -0.00002 0.00047
Ge20 0.00009 0.00000 -0.00005
Ge21 -0.00014 0.00000 0.00039
Ge22 -0.00019 -0.00003 0.00031
Ge23 -0.00013 0.00002 -0.00054
Ge24 -0.00012 -0.00001 -0.00008
Ge25 -0.00077 -0.00002 -0.00043
Ge26 0.00015 -0.00001 0.00062
Ge27 0.00003 0.00003 -0.00053
Ge28 0.00011 -0.00002 0.00010
Ge29 -0.00016 0.00001 -0.00003
Ge30 -0.00007 0.00002 -0.00008
Ge31 -0.00020 -0.00001 0.00007
Ge32 0.00022 0.00001 -0.00065
Ge33 0.00003 0.00001 -0.00007
Ge34 -0.00008 0.00000 0.00009
Ge35 0.00019 0.00001 0.00060
Ge36 0.00005 0.00002 0.00003
Ge37 -0.00016 0.00002 -0.00004
Ge38 0.00001 -0.00003 -0.00032
Ge39 0.00000 -0.00002 -0.00021
Ge40 -0.00010 0.00000 0.00036

Ge8 moved by -0.00024 -0.00042 -0.01499
Mg1 0.00011 0.00001 -0.00051
Mg2 0.00009 0.00000 0.00206
Ga1 -0.00015 -0.00012 -0.08193
Ga2 0.00056 -0.00001 -0.00112
Ga3 0.00050 0.00001 0.00016
Ga4 -0.00042 -0.00002 -0.00081
Ge1 0.00030 0.00000 0.00021
Ge2 0.00011 -0.00004 0.00054
Ge3 0.00015 0.00002 0.00026
Ge4 -0.00005 0.00000 -0.00890
Ge5 -0.00017 -0.00010 -0.00690
Ge6 -0.00036 0.00000 0.00134
Ge7 -0.00010 -0.00005 0.00264
Ge8 0.00266 0.00440 0.17411
Ge9 0.00021 0.00005 -0.00250
Ge10 -0.00220 -0.00417 -0.07577
Ge11 0.00022 -0.00001 -0.00002
Ge12 -0.00023 0.00000 -0.00052
Ge13 -0.00013 0.00000 -0.00039
Ge14 0.00006 0.00000 -0.00013
Ge15 -0.00019 0.00000 0.00007
Ge16 0.00006 0.00003 -0.00004
Ge17 0.00021 0.00002 -0.00007
Ge18 -0.00006 -0.00003 -0.00046
Ge19 0.00004 -0.00001 -0.00035
Ge20 0.00009 0.00000 -0.00017
Ge21 -0.00014 0.00000 0.00031
Ge22 -0.00019 -0.00003 0.00042
Ge23 -0.00013 0.00002 -0.00053
Ge24 -0.00012 -0.00001 -0.00010
Ge25 -0.00077 -0.00002 -0.00060
Ge26 0.00015 -0.00001 0.00060
Ge27 0.00003 0.00003 -0.00069
Ge28 0.00011 -0.00002 0.00021
Ge29 -0.00016 0.00001 -0.00003
Ge30 -0.00007 0.00002 -0.00017
Ge31 -0.00020 -0.00001 0.00013
Ge32 0.00022 0.00001 -0.00071
Ge33 0.00003 0.00001 -0.00005
Ge34 -0.00008 0.00000 0.00007
Ge35 0.00019 0.00001 0.00055
Ge36 0.00005 0.00002 -0.00003
Ge37 -0.00016 0.00002 0.00005
Ge38 0.00001 -0.00003 -0.00039
Ge39 0.00000 -0.00002 -0.00019
Ge40 -0.00010 0.00000 0.00039

Ge9 moved by 0.01299 -0.00750 0.00000
Mg1 0.00005 0.00004 -0.00011
Mg2 0.00009 0.00000 0.00201
Ga1 -0.00016 0.00005 0.00122
Ga2 0.00061 -0.00005 -0.00142
Ga3 0.00050 0.00001 0.00009
Ga4 -0.00042 -0.00002 -0.00089
Ge1 0.00031 -0.00001 0.00022
Ge2 0.00065 -0.00035 0.00057
Ge3 -0.00119 0.00083 -0.00023
Ge4 0.13041 -0.07793 0.00172
Ge5 -0.00034 0.00012 -0.00025
Ge6 -0.00028 -0.00003 0.00123
Ge7 -0.00026 0.00012 0.00052
Ge8 -0.00108 0.00067 -0.00115
Ge9 -0.13925 0.08315 -0.00188
Ge10 -0.00075 0.00058 0.00026
Ge11 0.00025 -0.00003 -0.00012
Ge12 -0.00027 0.00003 -0.00038
Ge13 -0.00013 0.00001 -0.00040
Ge14 -0.00039 0.00027 -0.00026
Ge15 -0.00020 0.00001 0.00009
Ge16 -0.00001 0.00007 -0.00005
Ge17 0.00037 -0.00008 -0.00006
Ge18 -0.00009 -0.00001 -0.00042
Ge19 0.01002 -0.00587 0.00042
Ge20 0.00287 -0.00161 -0.00011
Ge21 -0.00015 0.00000 0.00035
Ge22 -0.00019 -0.00003 0.00036
Ge23 -0.00013 0.00002 -0.00054
Ge24 -0.00012 -0.00001 -0.00009
Ge25 -0.00077 -0.00002 -0.00052
Ge26 0.00016 -0.00001 0.00061
Ge27 0.00003 0.00003 -0.00061
Ge28 0.00011 -0.00002 0.00016
Ge29 -0.00016 0.00001 -0.00004
Ge30 -0.00007 0.00002 -0.00012
Ge31 -0.00020 -0.00001 0.00010
Ge32 0.00022 0.00001 -0.00068
Ge33 0.00005 0.00000 -0.00006
Ge34 -0.00008 0.00000 0.00008
Ge35 0.00019 0.00001 0.00058
Ge36 0.00005 0.00002 0.00000
Ge37 -0.00016 0.00002 0.00001
Ge38 0.00002 -0.00003 -0.00036
Ge39 0.00000 -0.00002 -0.00020
Ge40 -0.00010 0.00000 0.00037

Ge9 moved by -0.01299 0.00750 0.00000
Mg1 0.00017 -0.00003 -0.00011
Mg2 0.00008 0.00000 0.00201
Ga1 0.00004 -0.00007 0.00122
Ga2 0.00049 0.00002 -0.00142
Ga3 0.00050 0.00001 0.00009
Ga4 -0.00042 -0.00002 -0.00089
Ge1 0.00029 0.00001 0.00022
Ge2 -0.00042 0.00027 0.00057
Ge3 0.00151 -0.00073 -0.00023
Ge4 -0.13277 0.07400 0.00173
Ge5 0.00010 -0.00013 -0.00025
Ge6 -0.00043 0.00005 0.00123
Ge7 0.00012 -0.00010 0.00052
Ge8 0.00129 -0.00070 -0.00115
Ge9 0.14192 -0.07917 -0.00189
Ge10 0.00117 -0.00053 0.00026
Ge11 0.00019 0.00001 -0.00012
Ge12 -0.00018 -0.00002 -0.00038
Ge13 -0.00012 0.00000 -0.00040
Ge14 0.00052 -0.00025 -0.00026
Ge15 -0.00017 -0.00001 0.00009
Ge16 0.00013 -0.00001 -0.00005
Ge17 0.00004 0.00011 -0.00006
Ge18 -0.00003 -0.00004 -0.00042
Ge19 -0.01003 0.00571 0.00041
Ge20 -0.00269 0.00160 -0.00011
Ge21 -0.00013 -0.00001 0.00035
Ge22 -0.00019 -0.00003 0.00036
Ge23 -0.00013 0.00002 -0.00054
Ge24 -0.00012 -0.00001 -0.00009
Ge25 -0.00077 -0.00002 -0.00052
Ge26 0.00015 0.00000 0.00061
Ge27 0.00003 0.00003 -0.00061
Ge28 0.00011 -0.00002 0.00016
Ge29 -0.00016 0.00001 -0.00004
Ge30 -0.00007 0.00002 -0.00012
Ge31 -0.00020 -0.00001 0.00010
Ge32 0.00022 0.00001 -0.00068
Ge33 0.00002 0.00002 -0.00006
Ge34 -0.00008 0.00000 0.00008
Ge35 0.00019 0.00000 0.00058
Ge36 0.00005 0.00002 0.00000
Ge37 -0.00015 0.00001 0.00001
Ge38 0.00001 -0.00002 -0.00036
Ge39 0.00000 -0.00002 -0.00020
Ge40 -0.00010 0.00000 0.00037

Ge9 moved by 0.00024 0.00042 0.01499
Mg1 0.00011 0.00000 -0.00039
Mg2 0.00009 0.00000 0.00205
Ga1 -0.00006 -0.00001 0.00121
Ga2 0.00056 -0.00001 -0.00131
Ga3 0.00050 0.00001 0.00013
Ga4 -0.00042 -0.00002 -0.00085
Ge1 0.00030 0.00000 0.00018
Ge2 0.00012 -0.00002 0.00032
Ge3 0.00012 -0.00003 0.00838
Ge4 0.00241 0.00428 0.07820
Ge5 -0.00012 -0.00001 -0.00031
Ge6 -0.00035 0.00001 0.00125
Ge7 -0.00007 0.00001 0.00077
Ge8 0.00009 -0.00005 0.00120
Ge9 -0.00245 -0.00458 -0.18474
Ge10 0.00019 -0.00001 0.00958
Ge11 0.00022 -0.00001 -0.00008
Ge12 -0.00022 0.00000 -0.00046
Ge13 -0.00013 0.00000 -0.00038
Ge14 0.00005 -0.00001 0.00005
Ge15 -0.00019 0.00000 0.00007
Ge16 0.00006 0.00002 0.00001
Ge17 0.00021 0.00002 -0.00017
Ge18 -0.00006 -0.00003 -0.00039
Ge19 0.00023 0.00032 0.08745
Ge20 0.00014 0.00009 -0.00108
Ge21 -0.00014 0.00000 0.00032
Ge22 -0.00019 -0.00003 0.00035
Ge23 -0.00013 0.00002 -0.00052
Ge24 -0.00012 -0.00001 -0.00009
Ge25 -0.00077 -0.00002 -0.00058
Ge26 0.00015 -0.00001 0.00061
Ge27 0.00003 0.00003 -0.00067
Ge28 0.00011 -0.00002 0.00016
Ge29 -0.00016 0.00001 -0.00003
Ge30 -0.00007 0.00002 -0.00012
Ge31 -0.00020 -0.00001 0.00013
Ge32 0.00022 0.00001 -0.00071
Ge33 0.00003 0.00001 -0.00004
Ge34 -0.00008 0.00000 0.00009
Ge35 0.00019 0.00001 0.00055
Ge36 0.00005 0.00002 0.00001
Ge37 -0.00016 0.00002 0.00000
Ge38 0.00001 -0.00003 -0.00034
Ge39 0.00000 -0.00002 -0.00021
Ge40 -0.00010 0.00000 0.00036

Ge9 moved by -0.00024 -0.00042 -0.01499
Mg1 0.00011 0.00001 0.00017
Mg2 0.00009 0.00000 0.00198
Ga1 -0.00006 0.00000 0.00125
Ga2 0.00055 -0.00002 -0.00154
Ga3 0.00050 0.00001 0.00006
Ga4 -0.00042 -0.00002 -0.00092
Ge1 0.00030 0.00000 0.00026
Ge2 0.00010 -0.00005 0.00082
Ge3 0.00017 0.00006 -0.00909
Ge4 -0.00242 -0.00413 -0.07892
Ge5 -0.00012 0.00000 -0.00017
Ge6 -0.00036 0.00001 0.00122
Ge7 -0.00006 0.00002 0.00025
Ge8 0.00013 0.00003 -0.00340
Ge9 0.00272 0.00440 0.19131
Ge10 0.00022 0.00005 -0.00873
Ge11 0.00022 -0.00001 -0.00017
Ge12 -0.00022 0.00001 -0.00031
Ge13 -0.00012 0.00000 -0.00044
Ge14 0.00007 0.00002 -0.00057
Ge15 -0.00018 0.00000 0.00010
Ge16 0.00006 0.00003 -0.00012
Ge17 0.00020 0.00001 0.00005
Ge18 -0.00006 -0.00003 -0.00047
Ge19 -0.00015 -0.00032 -0.09297
Ge20 0.00004 -0.00009 0.00083
Ge21 -0.00014 0.00000 0.00038
Ge22 -0.00019 -0.00003 0.00037
Ge23 -0.00013 0.00002 -0.00055
Ge24 -0.00012 -0.00001 -0.00007
Ge25 -0.00077 -0.00002 -0.00049
Ge26 0.00015 -0.00001 0.00059
Ge27 0.00003 0.00003 -0.00057
Ge28 0.00011 -0.00002 0.00016
Ge29 -0.00016 0.00001 -0.00004
Ge30 -0.00007 0.00002 -0.00013
Ge31 -0.00020 -0.00001 0.00006
Ge32 0.00022 0.00001 -0.00064
Ge33 0.00003 0.00001 -0.00008
Ge34 -0.00008 0.00000 0.00006
Ge35 0.00019 0.00001 0.00062
Ge36 0.00005 0.00002 -0.00001
Ge37 -0.00016 0.00002 0.00001
Ge38 0.00001 -0.00003 -0.00037
Ge39 0.00000 -0.00002 -0.00019
Ge40 -0.00010 0.00000 0.00038

Ge10 moved by 0.01299 -0.00750 0.00000
Mg1 -0.00006 0.00010 -0.00009
Mg2 0.00009 0.00000 0.00201
Ga1 0.00043 -0.00027 0.00116
Ga2 0.00076 -0.00014 -0.00143
Ga3 0.00050 0.00001 0.00009
Ga4 -0.00042 -0.00002 -0.00089
Ge1 0.00030 0.00000 0.00022
Ge2 0.00021 -0.00009 0.00057
Ge3 -0.00023 0.00024 -0.00020
Ge4 0.00918 -0.00542 0.00056
Ge5 -0.00141 0.00074 -0.00025
Ge6 -0.00032 -0.00001 0.00124
Ge7 -0.00073 0.00039 0.00049
Ge8 0.12728 -0.07600 0.00043
Ge9 -0.00075 0.00060 -0.00020
Ge10 -0.13663 0.08162 -0.00146
Ge11 0.00029 -0.00005 -0.00012
Ge12 -0.00028 0.00003 -0.00038
Ge13 -0.00012 0.00000 -0.00040
Ge14 -0.00001 0.00005 -0.00025
Ge15 -0.00023 0.00003 0.00008
Ge16 0.00007 0.00003 -0.00004
Ge17 0.00024 -0.00001 -0.00007
Ge18 -0.00007 -0.00002 -0.00042
Ge19 0.00262 -0.00152 0.00006
Ge20 0.00061 -0.00030 -0.00011
Ge21 -0.00016 0.00001 0.00035
Ge22 -0.00019 -0.00003 0.00036
Ge23 -0.00012 0.00002 -0.00054
Ge24 -0.00012 -0.00001 -0.00008
Ge25 -0.00077 -0.00002 -0.00053
Ge26 0.00016 -0.00001 0.00060
Ge27 0.00003 0.00003 -0.00061
Ge28 0.00011 -0.00002 0.00016
Ge29 -0.00016 0.00001 -0.00004
Ge30 -0.00007 0.00002 -0.00012
Ge31 -0.00020 -0.00001 0.00010
Ge32 0.00022 0.00001 -0.00068
Ge33 0.00007 -0.00001 -0.00006
Ge34 -0.00008 0.00000 0.00008
Ge35 0.00019 0.00001 0.00058
Ge36 0.00005 0.00002 0.00000
Ge37 -0.00017 0.00002 0.00001
Ge38 0.00003 -0.00004 -0.00036
Ge39 0.00000 -0.00002 -0.00020
Ge40 -0.00010 0.00000 0.00037

Ge10 moved by -0.01299 0.00750 0.00000
Mg1 0.00028 -0.00010 -0.00009
Mg2 0.00009 0.00000 0.00201
Ga1 -0.00054 0.00028 0.00117
Ga2 0.00034 0.00010 -0.00143
Ga3 0.00050 0.00001 0.00009
Ga4 -0.00042 -0.00002 -0.00089
Ge1 0.00031 0.00000 0.00022
Ge2 0.00002 0.00002 0.00057
Ge3 0.00052 -0.00020 -0.00020
Ge4 -0.00935 0.00528 0.00055
Ge5 0.00117 -0.00075 -0.00025
Ge6 -0.00039 0.00003 0.00124
Ge7 0.00059 -0.00037 0.00049
Ge8 -0.12929 0.07211 0.00045
Ge9 0.00117 -0.00052 -0.00020
Ge10 0.13931 -0.07767 -0.00148
Ge11 0.00015 0.00003 -0.00012
Ge12 -0.00017 -0.00003 -0.00038
Ge13 -0.00013 0.00001 -0.00040
Ge14 0.00014 -0.00004 -0.00025
Ge15 -0.00014 -0.00002 0.00008
Ge16 0.00006 0.00003 -0.00005
Ge17 0.00017 0.00004 -0.00007
Ge18 -0.00006 -0.00003 -0.00042
Ge19 -0.00257 0.00148 0.00006
Ge20 -0.00042 0.00030 -0.00011
Ge21 -0.00012 -0.00001 0.00035
Ge22 -0.00019 -0.00003 0.00036
Ge23 -0.00013 0.00002 -0.00054
Ge24 -0.00012 -0.00001 -0.00008
Ge25 -0.00077 -0.00002 -0.00053
Ge26 0.00015 0.00000 0.00060
Ge27 0.00002 0.00003 -0.00061
Ge28 0.00011 -0.00002 0.00016
Ge29 -0.00016 0.00001 -0.00004
Ge30 -0.00007 0.00002 -0.00012
Ge31 -0.00021 -0.00001 0.00010
Ge32 0.00022 0.00001 -0.00068
Ge33 0.00000 0.00003 -0.00006
Ge34 -0.00008 0.00000 0.00008
Ge35 0.00020 0.00000 0.00058
Ge36 0.00004 0.00002 0.00000
Ge37 -0.00015 0.00001 0.00001
Ge38 0.00000 -0.00002 -0.00036
Ge39 0.00000 -0.00002 -0.00020
Ge40 -0.00010 0.00000 0.00037

Ge10 moved by 0.00024 0.00042 0.01499
Mg1 0.00010 0.00000 -0.00046
Mg2 0.00009 0.00000 0.00204
Ga1 -0.00005 0.00001 0.01011
Ga2 0.00056 -0.00001 -0.00162
Ga3 0.00050 0.00001 0.00011
Ga4 -0.00042 -0.00002 -0.00087
Ge1 0.00030 0.00000 0.00018
Ge2 0.00012 -0.00003 0.00047
Ge3 0.00014 0.00000 0.00021
Ge4 0.00013 0.00030 0.08715
Ge5 -0.00015 -0.00005 0.00077
Ge6 -0.00036 0.00001 0.00136
Ge7 -0.00008 -0.00001 0.00221
Ge8 0.00252 0.00418 0.07496
Ge9 0.00017 -0.00003 0.00881
Ge10 -0.00239 -0.00449 -0.18159
Ge11 0.00022 -0.00001 0.00000
Ge12 -0.00022 0.00000 -0.00074
Ge13 -0.00013 0.00000 -0.00037
Ge14 0.00006 0.00000 -0.00016
Ge15 -0.00019 0.00000 0.00003
Ge16 0.00006 0.00003 0.00002
Ge17 0.00021 0.00002 -0.00012
Ge18 -0.00006 -0.00003 -0.00040
Ge19 0.00008 0.00006 -0.00105
Ge20 0.00010 0.00002 -0.00038
Ge21 -0.00014 0.00000 0.00028
Ge22 -0.00019 -0.00003 0.00035
Ge23 -0.00013 0.00002 -0.00053
Ge24 -0.00012 -0.00001 -0.00011
Ge25 -0.00077 -0.00002 -0.00055
Ge26 0.00015 -0.00001 0.00063
Ge27 0.00003 0.00003 -0.00063
Ge28 0.00011 -0.00002 0.00019
Ge29 -0.00016 0.00001 0.00000
Ge30 -0.00007 0.00002 -0.00016
Ge31 -0.00020 -0.00001 0.00013
Ge32 0.00022 0.00001 -0.00072
Ge33 0.00003 0.00001 0.00000
Ge34 -0.00008 0.00000 0.00010
Ge35 0.00019 0.00001 0.00054
Ge36 0.00005 0.00002 0.00002
Ge37 -0.00016 0.00002 -0.00001
Ge38 0.00001 -0.00003 -0.00034
Ge39 0.00000 -0.00002 -0.00021
Ge40 -0.00010 0.00000 0.00035

Ge10 moved by -0.00024 -0.00042 -0.01499
Mg1 0.00011 0.00001 0.00031
Mg2 0.00009 0.00000 0.00199
Ga1 -0.00007 -0.00002 -0.00743
Ga2 0.00055 -0.00002 -0.00123
Ga3 0.00050 0.00001 0.00008
Ga4 -0.00042 -0.00002 -0.00089
Ge1 0.00030 0.00000 0.00026
Ge2 0.00011 -0.00004 0.00067
Ge3 0.00015 0.00003 -0.00061
Ge4 -0.00022 -0.00029 -0.09232
Ge5 -0.00009 0.00004 -0.00122
Ge6 -0.00036 0.00001 0.00112
Ge7 -0.00005 0.00003 -0.00124
Ge8 -0.00219 -0.00402 -0.07823
Ge9 0.00021 0.00004 -0.00950
Ge10 0.00268 0.00432 0.18897
Ge11 0.00022 -0.00001 -0.00024
Ge12 -0.00022 0.00001 -0.00002
Ge13 -0.00012 0.00000 -0.00044
Ge14 0.00006 0.00001 -0.00035
Ge15 -0.00018 0.00001 0.00013
Ge16 0.00006 0.00003 -0.00011
Ge17 0.00021 0.00002 0.00000
Ge18 -0.00006 -0.00003 -0.00045
Ge19 -0.00002 -0.00010 0.00114
Ge20 0.00008 -0.00001 0.00017
Ge21 -0.00014 0.00000 0.00041
Ge22 -0.00019 -0.00003 0.00037
Ge23 -0.00013 0.00002 -0.00054
Ge24 -0.00012 -0.00001 -0.00006
Ge25 -0.00077 -0.00002 -0.00052
Ge26 0.00015 -0.00001 0.00058
Ge27 0.00003 0.00003 -0.00060
Ge28 0.00011 -0.00002 0.00014
Ge29 -0.00016 0.00001 -0.00007
Ge30 -0.00007 0.00002 -0.00010
Ge31 -0.00020 -0.00001 0.00006
Ge32 0.00022 0.00001 -0.00064
Ge33 0.00003 0.00001 -0.00011
Ge34 -0.00008 0.00000 0.00005
Ge35 0.00019 0.00001 0.00062
Ge36 0.00005 0.00002 -0.00001
Ge37 -0.00016 0.00002 0.00002
Ge38 0.00001 -0.00003 -0.00037
Ge39 0.00000 -0.00002 -0.00019
Ge40 -0.00010 0.00000 0.00039

Ge11 moved by 0.01299 -0.00750 0.00000
Mg1 0.00012 0.00000 -0.00013
Mg2 0.00009 0.00000 0.00201
Ga1 -0.00017 0.00006 0.00121
Ga2 0.00196 -0.00082 -0.00143
Ga3 0.00050 0.00001 0.00009
Ga4 -0.00042 -0.00002 -0.00088
Ge1 0.00030 0.00000 0.00022
Ge2 0.00011 -0.00003 0.00057
Ge3 0.00016 0.00001 -0.00019
Ge4 -0.00010 0.00002 0.00021
Ge5 0.00036 -0.00028 -0.00023
Ge6 -0.00063 0.00012 0.00119
Ge7 0.00055 -0.00034 0.00053
Ge8 0.00004 0.00003 -0.00115
Ge9 0.00022 -0.00001 -0.00016
Ge10 0.00027 -0.00003 0.00032
Ge11 -0.14128 0.07907 -0.00184
Ge12 0.00912 -0.00530 -0.00003
Ge13 -0.00013 0.00000 -0.00040
Ge14 0.00007 0.00000 -0.00025
Ge15 0.13262 -0.07409 0.00158
Ge16 0.00006 0.00003 -0.00005
Ge17 0.00021 0.00002 -0.00006
Ge18 -0.00006 -0.00003 -0.00042
Ge19 0.00000 0.00000 0.00007
Ge20 0.00008 0.00001 -0.00010
Ge21 -0.00089 0.00044 0.00033
Ge22 -0.00018 -0.00003 0.00036
Ge23 -0.00012 0.00001 -0.00053
Ge24 -0.00012 -0.00001 -0.00009
Ge25 -0.00077 -0.00002 -0.00053
Ge26 0.00015 -0.00001 0.00060
Ge27 0.00003 0.00003 -0.00062
Ge28 0.00011 -0.00002 0.00016
Ge29 -0.00015 0.00001 -0.00004
Ge30 -0.00007 0.00002 -0.00012
Ge31 -0.00020 -0.00001 0.00010
Ge32 0.00022 0.00001 -0.00068
Ge33 -0.00134 0.00079 -0.00010
Ge34 -0.00009 0.00001 0.00008
Ge35 0.00019 0.00001 0.00058
Ge36 -0.00009 0.00010 0.00001
Ge37 -0.00016 0.00002 0.00001
Ge38 -0.00046 0.00025 -0.00035
Ge39 0.00000 -0.00002 -0.00020
Ge40 -0.00011 0.00000 0.00037

Ge11 moved by -0.01299 0.00750 0.00000
Mg1 0.00010 0.00001 -0.00013
Mg2 0.00008 0.00000 0.00201
Ga1 0.00005 -0.00007 0.00121
Ga2 -0.00085 0.00079 -0.00143
Ga3 0.00050 0.00001 0.00009
Ga4 -0.00042 -0.00002 -0.00088
Ge1 0.00030 0.00000 0.00022
Ge2 0.00012 -0.00004 0.00057
Ge3 0.00013 0.00003 -0.00019
Ge4 0.00000 -0.00004 0.00021
Ge5 -0.00060 0.00028 -0.00023
Ge6 -0.00012 -0.00017 0.00119
Ge7 -0.00068 0.00037 0.00053
Ge8 0.00018 -0.00005 -0.00114
Ge9 0.00016 0.00003 -0.00016
Ge10 0.00013 0.00005 0.00032
Ge11 0.13944 -0.08305 -0.00186
Ge12 -0.00950 0.00543 -0.00004
Ge13 -0.00012 0.00000 -0.00040
Ge14 0.00006 0.00001 -0.00025
Ge15 -0.13074 0.07800 0.00160
Ge16 0.00006 0.00003 -0.00005
Ge17 0.00021 0.00002 -0.00006
Ge18 -0.00006 -0.00003 -0.00042
Ge19 0.00006 -0.00003 0.00007
Ge20 0.00010 0.00000 -0.00010
Ge21 0.00061 -0.00043 0.00033
Ge22 -0.00020 -0.00002 0.00036
Ge23 -0.00013 0.00002 -0.00053
Ge24 -0.00012 -0.00001 -0.00009
Ge25 -0.00077 -0.00001 -0.00053
Ge26 0.00015 -0.00001 0.00060
Ge27 0.00003 0.00003 -0.00062
Ge28 0.00011 -0.00002 0.00016
Ge29 -0.00016 0.00001 -0.00004
Ge30 -0.00007 0.00002 -0.00012
Ge31 -0.00020 -0.00001 0.00010
Ge32 0.00022 0.00001 -0.00068
Ge33 0.00139 -0.00079 -0.00010
Ge34 -0.00008 0.00000 0.00008
Ge35 0.00019 0.00001 0.00058
Ge36 0.00019 -0.00006 0.00001
Ge37 -0.00016 0.00002 0.00001
Ge38 0.00049 -0.00030 -0.00036
Ge39 0.00000 -0.00002 -0.00020
Ge40 -0.00010 0.00000 0.00037

Ge11 moved by 0.00024 0.00042 0.01499
Mg1 0.00011 0.00000 0.00004
Mg2 0.00009 0.00000 0.00199
Ga1 -0.00006 -0.00001 0.00119
Ga2 0.00058 0.00003 -0.00230
Ga3 0.00050 0.00001 0.00008
Ga4 -0.00042 -0.00002 -0.00089
Ge1 0.00030 0.00000 0.00020
Ge2 0.00012 -0.00003 0.00054
Ge3 0.00014 0.00002 -0.00015
Ge4 -0.00005 -0.00001 0.00014
Ge5 -0.00011 0.00001 -0.00080
Ge6 -0.00036 0.00000 0.01009
Ge7 -0.00006 0.00003 0.00085
Ge8 0.00011 -0.00001 -0.00124
Ge9 0.00019 0.00001 -0.00011
Ge10 0.00021 0.00002 0.00043
Ge11 -0.00241 -0.00459 -0.18461
Ge12 -0.00004 0.00032 0.08663
Ge13 -0.00013 0.00000 -0.00039
Ge14 0.00006 0.00000 -0.00022
Ge15 0.00227 0.00429 0.07800
Ge16 0.00006 0.00003 -0.00002
Ge17 0.00021 0.00002 -0.00009
Ge18 -0.00006 -0.00003 -0.00040
Ge19 0.00003 -0.00002 0.00003
Ge20 0.00009 0.00000 -0.00014
Ge21 -0.00016 -0.00003 0.00294
Ge22 -0.00019 -0.00003 0.00031
Ge23 -0.00013 0.00002 -0.00052
Ge24 -0.00012 -0.00001 -0.00010
Ge25 -0.00077 -0.00002 -0.00048
Ge26 0.00015 -0.00001 0.00061
Ge27 0.00003 0.00003 -0.00059
Ge28 0.00011 -0.00002 0.00014
Ge29 -0.00016 0.00001 -0.00002
Ge30 -0.00007 0.00002 -0.00013
Ge31 -0.00020 -0.00001 0.00012
Ge32 0.00022 0.00001 -0.00069
Ge33 0.00001 -0.00003 0.00914
Ge34 -0.00008 0.00000 0.00007
Ge35 0.00019 0.00001 0.00057
Ge36 0.00005 0.00002 0.00004
Ge37 -0.00016 0.00002 -0.00046
Ge38 0.00000 -0.00004 0.00002
Ge39 0.00000 -0.00002 -0.00019
Ge40 -0.00010 0.00000 0.00037

Ge11 moved by -0.00024 -0.00042 -0.01499
Mg1 0.00011 0.00000 -0.00029
Mg2 0.00009 0.00000 0.00203
Ga1 -0.00006 0.00000 0.00116
Ga2 0.00053 -0.00006 -0.00050
Ga3 0.00050 0.00001 0.00011
Ga4 -0.00042 -0.00002 -0.00087
Ge1 0.00030 0.00000 0.00024
Ge2 0.00011 -0.00004 0.00060
Ge3 0.00014 0.00002 -0.00022
Ge4 -0.00005 -0.00001 0.00027
Ge5 -0.00013 -0.00002 0.00035
Ge6 -0.00035 0.00001 -0.00798
Ge7 -0.00008 -0.00001 0.00015
Ge8 0.00011 -0.00001 -0.00104
Ge9 0.00019 0.00001 -0.00020
Ge10 0.00020 0.00001 0.00020
Ge11 0.00273 0.00439 0.19127
Ge12 -0.00039 -0.00028 -0.09300
Ge13 -0.00012 0.00000 -0.00042
Ge14 0.00006 0.00000 -0.00028
Ge15 -0.00255 -0.00413 -0.07903
Ge16 0.00006 0.00003 -0.00008
Ge17 0.00021 0.00002 -0.00003
Ge18 -0.00006 -0.00003 -0.00045
Ge19 0.00003 -0.00002 0.00011
Ge20 0.00009 0.00000 -0.00007
Ge21 -0.00013 0.00002 -0.00223
Ge22 -0.00019 -0.00003 0.00040
Ge23 -0.00013 0.00002 -0.00054
Ge24 -0.00012 -0.00001 -0.00007
Ge25 -0.00077 -0.00002 -0.00059
Ge26 0.00015 0.00000 0.00060
Ge27 0.00003 0.00003 -0.00065
Ge28 0.00011 -0.00002 0.00018
Ge29 -0.00016 0.00001 -0.00005
Ge30 -0.00007 0.00002 -0.00012
Ge31 -0.00020 -0.00001 0.00008
Ge32 0.00022 0.00001 -0.00066
Ge33 0.00006 0.00006 -0.00895
Ge34 -0.00008 0.00000 0.00009
Ge35 0.00019 0.00001 0.00060
Ge36 0.00005 0.00003 -0.00002
Ge37 -0.00016 0.00002 0.00043
Ge38 0.00002 -0.00001 -0.00068
Ge39 0.00000 -0.00002 -0.00021
Ge40 -0.00010 0.00000 0.00037

Ge12 moved by 0.01299 -0.00750 0.00000
Mg1 -0.00006 0.00010 -0.00014
Mg2 0.00008 0.00000 0.00201
Ga1 0.00016 -0.00014 0.00122
Ga2 0.00102 -0.00028 -0.00137
Ga3 0.00050 0.00001 0.00009
Ga4 -0.00042 -0.00002 -0.00088
Ge1 0.00030 0.00000 0.00022
Ge2 0.00012 -0.00004 0.00057
Ge3 0.00013 0.00003 -0.00019
Ge4 0.00002 -0.00005 0.00021
Ge5 -0.00077 0.00037 -0.00021
Ge6 0.12692 -0.07607 -0.00035
Ge7 -0.00139 0.00077 0.00053
Ge8 0.00015 -0.00003 -0.00115
Ge9 0.00015 0.00003 -0.00016
Ge10 0.00015 0.00004 0.00032
Ge11 0.00949 -0.00543 -0.00046
Ge12 -0.13715 0.08169 0.00140
Ge13 -0.00012 0.00000 -0.00040
Ge14 0.00006 0.00001 -0.00025
Ge15 -0.00119 0.00062 0.00013
Ge16 0.00006 0.00003 -0.00005
Ge17 0.00021 0.00002 -0.00006
Ge18 -0.00006 -0.00003 -0.00042
Ge19 0.00007 -0.00004 0.00007
Ge20 0.00011 -0.00001 -0.00010
Ge21 -0.00055 0.00024 0.00036
Ge22 -0.00020 -0.00002 0.00036
Ge23 -0.00013 0.00002 -0.00053
Ge24 -0.00012 -0.00001 -0.00009
Ge25 -0.00077 -0.00001 -0.00053
Ge26 0.00015 -0.00001 0.00060
Ge27 0.00003 0.00003 -0.00062
Ge28 0.00011 -0.00002 0.00016
Ge29 -0.00016 0.00001 -0.00004
Ge30 -0.00007 0.00002 -0.00012
Ge31 -0.00020 -0.00001 0.00010
Ge32 0.00022 0.00001 -0.00068
Ge33 0.00267 -0.00152 -0.00004
Ge34 -0.00008 0.00000 0.00008
Ge35 0.00019 0.00001 0.00058
Ge36 0.00017 -0.00005 0.00001
Ge37 -0.00023 0.00006 0.00000
Ge38 0.00053 -0.00033 -0.00035
Ge39 0.00000 -0.00002 -0.00020
Ge40 -0.00010 0.00000 0.00037

Ge12 moved by -0.01299 0.00750 0.00000
Mg1 0.00027 -0.00009 -0.00015
Mg2 0.00009 0.00000 0.00201
Ga1 -0.00028 0.00012 0.00122
Ga2 0.00010 0.00026 -0.00136
Ga3 0.00050 0.00001 0.00009
Ga4 -0.00042 -0.00002 -0.00088
Ge1 0.00030 0.00000 0.00022
Ge2 0.00011 -0.00003 0.00057
Ge3 0.00016 0.00001 -0.00019
Ge4 -0.00012 0.00003 0.00021
Ge5 0.00053 -0.00038 -0.00021
Ge6 -0.12987 0.07222 -0.00033
Ge7 0.00125 -0.00075 0.00053
Ge8 0.00008 0.00002 -0.00115
Ge9 0.00023 -0.00002 -0.00015
Ge10 0.00026 -0.00002 0.00032
Ge11 -0.00912 0.00530 -0.00047
Ge12 0.13896 -0.07776 0.00138
Ge13 -0.00013 0.00000 -0.00040
Ge14 0.00007 0.00000 -0.00025
Ge15 0.00085 -0.00055 0.00013
Ge16 0.00006 0.00003 -0.00005
Ge17 0.00021 0.00002 -0.00006
Ge18 -0.00006 -0.00003 -0.00042
Ge19 0.00000 0.00000 0.00007
Ge20 0.00008 0.00001 -0.00010
Ge21 0.00027 -0.00024 0.00036
Ge22 -0.00018 -0.00003 0.00036
Ge23 -0.00012 0.00001 -0.00053
Ge24 -0.00012 -0.00001 -0.00009
Ge25 -0.00077 -0.00002 -0.00053
Ge26 0.00015 -0.00001 0.00060
Ge27 0.00002 0.00003 -0.00062
Ge28 0.00011 -0.00002 0.00016
Ge29 -0.00016 0.00001 -0.00004
Ge30 -0.00007 0.00002 -0.00012
Ge31 -0.00020 -0.00001 0.00010
Ge32 0.00022 0.00001 -0.00068
Ge33 -0.00261 0.00153 -0.00004
Ge34 -0.00009 0.00001 0.00008
Ge35 0.00019 0.00001 0.00058
Ge36 -0.00008 0.00009 0.00001
Ge37 -0.00008 -0.00003 0.00000
Ge38 -0.00051 0.00027 -0.00035
Ge39 0.00000 -0.00002 -0.00020
Ge40 -0.00011 0.00000 0.00037

Ge12 moved by 0.00024 0.00042 0.01499
Mg1 0.00010 0.00000 -0.00049
Mg2 0.00009 0.00000 0.00202
Ga1 -0.00006 0.00000 0.00091
Ga2 0.00056 0.00000 0.00716
Ga3 0.00050 0.00001 0.00009
Ga4 -0.00042 -0.00002 -0.00088
Ge1 0.00030 0.00000 0.00025
Ge2 0.00011 -0.00004 0.00061
Ge3 0.00014 0.00002 -0.00024
Ge4 -0.00005 -0.00001 0.00033
Ge5 -0.00013 -0.00003 0.00147
Ge6 0.00195 0.00403 0.07847
Ge7 -0.00009 -0.00003 0.00147
Ge8 0.00011 -0.00001 -0.00100
Ge9 0.00019 0.00001 -0.00023
Ge10 0.00020 0.00001 -0.00004
Ge11 0.00038 0.00027 0.09250
Ge12 -0.00270 -0.00431 -0.18891
Ge13 -0.00012 0.00000 -0.00043
Ge14 0.00006 0.00000 -0.00030
Ge15 -0.00020 -0.00003 0.00921
Ge16 0.00006 0.00003 -0.00008
Ge17 0.00021 0.00002 -0.00003
Ge18 -0.00006 -0.00003 -0.00046
Ge19 0.00003 -0.00002 0.00013
Ge20 0.00009 0.00000 -0.00006
Ge21 -0.00015 -0.00002 0.00078
Ge22 -0.00019 -0.00003 0.00037
Ge23 -0.00013 0.00002 -0.00055
Ge24 -0.00012 -0.00001 -0.00004
Ge25 -0.00077 -0.00002 -0.00057
Ge26 0.00015 -0.00001 0.00059
Ge27 0.00003 0.00003 -0.00063
Ge28 0.00011 -0.00002 0.00014
Ge29 -0.00016 0.00001 -0.00009
Ge30 -0.00007 0.00002 -0.00008
Ge31 -0.00020 -0.00001 0.00007
Ge32 0.00022 0.00001 -0.00065
Ge33 0.00008 0.00010 -0.00107
Ge34 -0.00008 0.00000 0.00004
Ge35 0.00019 0.00001 0.00061
Ge36 0.00005 0.00003 -0.00007
Ge37 -0.00016 0.00001 0.00002
Ge38 0.00002 -0.00001 -0.00056
Ge39 0.00000 -0.00002 -0.00020
Ge40 -0.00010 0.00000 0.00039

Ge12 moved by -0.00024 -0.00042 -0.01499
Mg1 0.00011 0.00001 0.00017
Mg2 0.00009 0.00000 0.00201
Ga1 -0.00006 -0.00001 0.00152
Ga2 0.00055 -0.00003 -0.01024
Ga3 0.00050 0.00001 0.00010
Ga4 -0.00042 -0.00002 -0.00089
Ge1 0.00030 0.00000 0.00019
Ge2 0.00012 -0.00003 0.00053
Ge3 0.00014 0.00002 -0.00012
Ge4 -0.00005 -0.00001 0.00007
Ge5 -0.00011 0.00001 -0.00188
Ge6 -0.00276 -0.00418 -0.07497
Ge7 -0.00004 0.00005 -0.00046
Ge8 0.00011 -0.00001 -0.00130
Ge9 0.00019 0.00001 -0.00008
Ge10 0.00021 0.00002 0.00068
Ge11 0.00004 -0.00032 -0.08713
Ge12 0.00236 0.00452 0.18136
Ge13 -0.00013 0.00000 -0.00038
Ge14 0.00006 0.00000 -0.00020
Ge15 -0.00016 0.00004 -0.00869
Ge16 0.00006 0.00003 -0.00001
Ge17 0.00021 0.00002 -0.00010
Ge18 -0.00006 -0.00003 -0.00039
Ge19 0.00003 -0.00002 0.00000
Ge20 0.00009 0.00000 -0.00015
Ge21 -0.00013 0.00001 -0.00006
Ge22 -0.00019 -0.00003 0.00036
Ge23 -0.00013 0.00002 -0.00053
Ge24 -0.00012 -0.00001 -0.00013
Ge25 -0.00077 -0.00002 -0.00049
Ge26 0.00015 -0.00001 0.00062
Ge27 0.00003 0.00003 -0.00060
Ge28 0.00011 -0.00002 0.00019
Ge29 -0.00016 0.00001 0.00002
Ge30 -0.00007 0.00002 -0.00018
Ge31 -0.00020 -0.00001 0.00012
Ge32 0.00022 0.00001 -0.00071
Ge33 -0.00002 -0.00007 0.00100
Ge34 -0.00008 0.00000 0.00011
Ge35 0.00019 0.00001 0.00055
Ge36 0.00005 0.00002 0.00007
Ge37 -0.00016 0.00002 0.00000
Ge38 0.00000 -0.00004 -0.00015
Ge39 0.00000 -0.00002 -0.00020
Ge40 -0.00010 0.00000 0.00036

Ge13 moved by 0.01299 -0.00750 0.00000
Mg1 0.00011 0.00000 -0.00012
Mg2 0.00007 0.00001 0.00200
Ga1 -0.00006 0.00000 0.00121
Ga2 0.00055 -0.00001 -0.00141
Ga3 0.00046 0.00003 0.00008
Ga4 0.00002 -0.00028 -0.00090
Ge1 0.13375 -0.07442 0.00174
Ge2 0.00028 -0.00013 0.00058
Ge3 0.00013 0.00003 -0.00019
Ge4 -0.00005 -0.00001 0.00021
Ge5 -0.00012 -0.00001 -0.00024
Ge6 -0.00036 0.00001 0.00123
Ge7 -0.00007 0.00001 0.00052
Ge8 0.00011 -0.00001 -0.00115
Ge9 0.00019 0.00001 -0.00016
Ge10 0.00021 0.00001 0.00032
Ge11 0.00022 -0.00001 -0.00012
Ge12 -0.00022 0.00000 -0.00038
Ge13 -0.14243 0.07950 -0.00213
Ge14 -0.00001 0.00004 -0.00026
Ge15 -0.00019 0.00000 0.00009
Ge16 -0.00058 0.00040 -0.00006
Ge17 -0.00071 0.00056 -0.00007
Ge18 -0.00140 0.00073 -0.00048
Ge19 0.00004 -0.00002 0.00007
Ge20 0.00011 -0.00001 -0.00010
Ge21 -0.00014 0.00000 0.00035
Ge22 -0.00019 -0.00003 0.00036
Ge23 -0.00012 0.00001 -0.00054
Ge24 -0.00014 0.00000 -0.00009
Ge25 -0.00068 -0.00007 -0.00051
Ge26 -0.00011 0.00014 0.00060
Ge27 0.00008 0.00000 -0.00060
Ge28 0.00008 0.00000 0.00015
Ge29 -0.00014 0.00000 -0.00004
Ge30 -0.00004 0.00001 -0.00012
Ge31 -0.00162 0.00077 0.00006
Ge32 0.00294 -0.00155 -0.00069
Ge33 0.00003 0.00001 -0.00006
Ge34 -0.00008 0.00000 0.00008
Ge35 0.01028 -0.00574 0.00091
Ge36 0.00005 0.00002 0.00000
Ge37 -0.00016 0.00002 0.00001
Ge38 0.00001 -0.00003 -0.00036
Ge39 -0.00001 -0.00001 -0.00020
Ge40 -0.00010 0.00000 0.00037

Ge13 moved by -0.01299 0.00750 0.00000
Mg1 0.00011 0.00000 -0.00012
Mg2 0.00010 -0.00001 0.00200
Ga1 -0.00006 -0.00001 0.00121
Ga2 0.00056 -0.00002 -0.00141
Ga3 0.00054 -0.00001 0.00008
Ga4 -0.00086 0.00024 -0.00090
Ge1 -0.13088 0.07833 0.00170
Ge2 -0.00005 0.00006 0.00058
Ge3 0.00016 0.00001 -0.00019
Ge4 -0.00005 -0.00001 0.00021
Ge5 -0.00012 0.00000 -0.00024
Ge6 -0.00036 0.00001 0.00123
Ge7 -0.00007 0.00001 0.00052
Ge8 0.00011 -0.00001 -0.00115
Ge9 0.00019 0.00001 -0.00016
Ge10 0.00020 0.00002 0.00032
Ge11 0.00022 -0.00001 -0.00012
Ge12 -0.00022 0.00001 -0.00038
Ge13 0.13989 -0.08345 -0.00211
Ge14 0.00013 -0.00004 -0.00026
Ge15 -0.00019 0.00000 0.00009
Ge16 0.00071 -0.00034 -0.00006
Ge17 0.00113 -0.00051 -0.00007
Ge18 0.00126 -0.00081 -0.00048
Ge19 0.00002 -0.00001 0.00007
Ge20 0.00008 0.00001 -0.00010
Ge21 -0.00014 0.00000 0.00035
Ge22 -0.00019 -0.00003 0.00036
Ge23 -0.00013 0.00002 -0.00054
Ge24 -0.00011 -0.00001 -0.00009
Ge25 -0.00086 0.00003 -0.00051
Ge26 0.00042 -0.00016 0.00060
Ge27 -0.00003 0.00006 -0.00060
Ge28 0.00015 -0.00004 0.00015
Ge29 -0.00017 0.00001 -0.00004
Ge30 -0.00010 0.00004 -0.00012
Ge31 0.00118 -0.00085 0.00006
Ge32 -0.00250 0.00159 -0.00069
Ge33 0.00003 0.00001 -0.00006
Ge34 -0.00008 0.00001 0.00008
Ge35 -0.00983 0.00588 0.00093
Ge36 0.00005 0.00002 0.00000
Ge37 -0.00016 0.00002 0.00001
Ge38 0.00001 -0.00003 -0.00036
Ge39 0.00001 -0.00002 -0.00020
Ge40 -0.00010 0.00000 0.00037

Ge13 moved by 0.00024 0.00042 0.01499
Mg1 0.00011 0.00000 -0.00016
Mg2 0.00008 0.00000 0.00226
Ga1 -0.00006 -0.00001 0.00104
Ga2 0.00055 -0.00002 -0.00130
Ga3 0.00050 0.00001 0.00041
Ga4 -0.00041 -0.00001 -0.00086
Ge1 0.00281 0.00431 0.07804
Ge2 0.00012 -0.00003 -0.00004
Ge3 0.00014 0.00002 -0.00011
Ge4 -0.00005 -0.00001 0.00018
Ge5 -0.00012 -0.00001 -0.00016
Ge6 -0.00036 0.00001 0.00123
Ge7 -0.00007 0.00001 0.00055
Ge8 0.00011 -0.00001 -0.00115
Ge9 0.00019 0.00001 -0.00013
Ge10 0.00021 0.00002 0.00035
Ge11 0.00022 -0.00001 -0.00010
Ge12 -0.00022 0.00001 -0.00041
Ge13 -0.00279 -0.00460 -0.18534
Ge14 0.00006 0.00000 -0.00018
Ge15 -0.00019 0.00000 0.00008
Ge16 0.00005 0.00001 0.00049
Ge17 0.00019 -0.00001 0.00243
Ge18 -0.00009 -0.00007 0.00888
Ge19 0.00003 -0.00002 -0.00001
Ge20 0.00009 0.00000 -0.00028
Ge21 -0.00014 0.00000 0.00033
Ge22 -0.00019 -0.00003 0.00036
Ge23 -0.00013 0.00002 -0.00057
Ge24 -0.00012 -0.00001 -0.00005
Ge25 -0.00077 -0.00001 -0.00104
Ge26 0.00015 -0.00001 0.00094
Ge27 0.00003 0.00003 -0.00093
Ge28 0.00011 -0.00002 0.00031
Ge29 -0.00016 0.00001 -0.00009
Ge30 -0.00007 0.00002 -0.00026
Ge31 -0.00023 -0.00006 0.00887
Ge32 0.00027 0.00010 -0.00174
Ge33 0.00003 0.00001 -0.00005
Ge34 -0.00008 0.00000 0.00006
Ge35 0.00037 0.00034 0.08824
Ge36 0.00005 0.00002 -0.00001
Ge37 -0.00016 0.00002 0.00002
Ge38 0.00001 -0.00003 -0.00036
Ge39 0.00000 -0.00002 -0.00019
Ge40 -0.00010 0.00000 0.00040

Ge13 moved by -0.00024 -0.00042 -0.01499
Mg1 0.00011 0.00000 -0.00008
Mg2 0.00009 0.00000 0.00181
Ga1 -0.00006 0.00000 0.00134
Ga2 0.00055 -0.00001 -0.00150
Ga3 0.00050 0.00001 -0.00014
Ga4 -0.00043 -0.00003 -0.00084
Ge1 -0.00211 -0.00415 -0.07907
Ge2 0.00011 -0.00004 0.00111
Ge3 0.00014 0.00002 -0.00027
Ge4 -0.00005 -0.00001 0.00024
Ge5 -0.00012 -0.00001 -0.00030
Ge6 -0.00036 0.00001 0.00123
Ge7 -0.00007 0.00001 0.00049
Ge8 0.00011 -0.00001 -0.00113
Ge9 0.00019 0.00001 -0.00019
Ge10 0.00020 0.00001 0.00029
Ge11 0.00022 -0.00001 -0.00014
Ge12 -0.00022 0.00001 -0.00036
Ge13 0.00243 0.00442 0.19176
Ge14 0.00006 0.00001 -0.00033
Ge15 -0.00019 0.00000 0.00009
Ge16 0.00007 0.00005 -0.00052
Ge17 0.00022 0.00005 -0.00262
Ge18 -0.00004 0.00002 -0.00938
Ge19 0.00003 -0.00002 0.00015
Ge20 0.00009 0.00000 0.00008
Ge21 -0.00014 0.00000 0.00037
Ge22 -0.00019 -0.00003 0.00037
Ge23 -0.00013 0.00002 -0.00051
Ge24 -0.00012 -0.00001 -0.00011
Ge25 -0.00077 -0.00002 -0.00014
Ge26 0.00016 0.00000 0.00025
Ge27 0.00002 0.00003 -0.00039
Ge28 0.00011 -0.00002 0.00005
Ge29 -0.00016 0.00001 0.00000
Ge30 -0.00007 0.00002 -0.00003
Ge31 -0.00018 0.00003 -0.00894
Ge32 0.00017 -0.00008 0.00033
Ge33 0.00003 0.00001 -0.00007
Ge34 -0.00008 0.00000 0.00008
Ge35 0.00003 -0.00030 -0.09280
Ge36 0.00005 0.00002 0.00001
Ge37 -0.00016 0.00002 0.00000
Ge38 0.00001 -0.00003 -0.00036
Ge39 0.00000 -0.00002 -0.00021
Ge40 -0.00010 0.00000 0.00035

Ge14 moved by 0.01299 -0.00750 0.00000
Mg1 0.00010 0.00001 -0.00011
Mg2 0.00008 0.00000 0.00200
Ga1 -0.00006 0.00000 0.00123
Ga2 0.00056 -0.00002 -0.00142
Ga3 0.00050 0.00001 0.00008
Ga4 -0.00042 -0.00002 -0.00090
Ge1 0.00063 -0.00019 0.00022
Ge2 0.00980 -0.00572 0.00093
Ge3 -0.00125 0.00084 -0.00025
Ge4 -0.00007 0.00000 0.00022
Ge5 -0.00014 0.00001 -0.00025
Ge6 -0.00034 0.00000 0.00123
Ge7 -0.00009 0.00002 0.00052
Ge8 0.00007 0.00001 -0.00115
Ge9 -0.00026 0.00027 -0.00017
Ge10 0.00013 0.00006 0.00032
Ge11 0.00022 -0.00001 -0.00012
Ge12 -0.00023 0.00001 -0.00038
Ge13 -0.00019 0.00005 -0.00041
Ge14 -0.13983 0.08342 -0.00199
Ge15 -0.00019 0.00000 0.00009
Ge16 -0.00079 0.00056 -0.00011
Ge17 0.00292 -0.00156 -0.00006
Ge18 -0.00036 0.00015 -0.00044
Ge19 -0.00077 0.00043 0.00006
Ge20 0.13123 -0.07833 0.00142
Ge21 -0.00014 0.00000 0.00035
Ge22 -0.00019 -0.00003 0.00036
Ge23 -0.00013 0.00002 -0.00054
Ge24 -0.00012 -0.00001 -0.00009
Ge25 -0.00077 -0.00002 -0.00051
Ge26 0.00016 -0.00001 0.00061
Ge27 0.00003 0.00003 -0.00060
Ge28 0.00011 -0.00002 0.00015
Ge29 -0.00016 0.00001 -0.00003
Ge30 -0.00007 0.00002 -0.00012
Ge31 -0.00022 0.00000 0.00009
Ge32 0.00023 0.00001 -0.00068
Ge33 0.00003 0.00001 -0.00006
Ge34 -0.00008 0.00000 0.00008
Ge35 0.00025 -0.00003 0.00058
Ge36 0.00005 0.00002 0.00000
Ge37 -0.00016 0.00002 0.00001
Ge38 0.00001 -0.00003 -0.00036
Ge39 0.00000 -0.00002 -0.00020
Ge40 -0.00010 0.00000 0.00037

Ge14 moved by -0.01299 0.00750 0.00000
Mg1 0.00011 0.00000 -0.00011
Mg2 0.00009 0.00000 0.00200
Ga1 -0.00006 -0.00001 0.00123
Ga2 0.00055 -0.00001 -0.00142
Ga3 0.00050 0.00001 0.00008
Ga4 -0.00042 -0.00002 -0.00090
Ge1 -0.00003 0.00019 0.00022
Ge2 -0.00965 0.00551 0.00093
Ge3 0.00155 -0.00078 -0.00025
Ge4 -0.00003 -0.00002 0.00022
Ge5 -0.00010 -0.00002 -0.00025
Ge6 -0.00037 0.00002 0.00123
Ge7 -0.00004 0.00000 0.00052
Ge8 0.00015 -0.00003 -0.00115
Ge9 0.00064 -0.00025 -0.00016
Ge10 0.00028 -0.00003 0.00032
Ge11 0.00021 -0.00001 -0.00012
Ge12 -0.00022 0.00000 -0.00038
Ge13 -0.00005 -0.00003 -0.00041
Ge14 0.14225 -0.07944 -0.00199
Ge15 -0.00018 0.00000 0.00009
Ge16 0.00095 -0.00044 -0.00011
Ge17 -0.00251 0.00159 -0.00006
Ge18 0.00024 -0.00020 -0.00044
Ge19 0.00082 -0.00049 0.00006
Ge20 -0.13331 0.07440 0.00141
Ge21 -0.00014 0.00000 0.00035
Ge22 -0.00019 -0.00003 0.00036
Ge23 -0.00013 0.00002 -0.00053
Ge24 -0.00012 -0.00001 -0.00009
Ge25 -0.00077 -0.00002 -0.00051
Ge26 0.00015 0.00000 0.00061
Ge27 0.00003 0.00003 -0.00060
Ge28 0.00012 -0.00002 0.00015
Ge29 -0.00016 0.00001 -0.00003
Ge30 -0.00007 0.00002 -0.00012
Ge31 -0.00018 -0.00002 0.00009
Ge32 0.00021 0.00002 -0.00068
Ge33 0.00003 0.00001 -0.00006
Ge34 -0.00008 0.00000 0.00008
Ge35 0.00013 0.00004 0.00058
Ge36 0.00005 0.00002 0.00000
Ge37 -0.00016 0.00002 0.00001
Ge38 0.00001 -0.00003 -0.00036
Ge39 0.00000 -0.00002 -0.00020
Ge40 -0.00010 0.00000 0.00037

Ge14 moved by 0.00024 0.00042 0.01499
Mg1 0.00011 0.00000 -0.00016
Mg2 0.00009 0.00000 0.00212
Ga1 -0.00006 -0.00001 0.00110
Ga2 0.00055 -0.00001 -0.00133
Ga3 0.00050 0.00001 0.00022
Ga4 -0.00042 -0.00002 -0.00074
Ge1 0.00031 0.00001 0.00004
Ge2 0.00030 0.00029 0.08915
Ge3 0.00012 -0.00003 0.00862
Ge4 -0.00005 -0.00001 -0.00019
Ge5 -0.00012 -0.00001 -0.00021
Ge6 -0.00036 0.00001 0.00126
Ge7 -0.00007 0.00001 0.00059
Ge8 0.00011 -0.00001 -0.00126
Ge9 0.00018 -0.00001 0.00017
Ge10 0.00020 0.00001 0.00041
Ge11 0.00022 -0.00001 -0.00009
Ge12 -0.00022 0.00001 -0.00044
Ge13 -0.00013 0.00000 -0.00033
Ge14 -0.00259 -0.00460 -0.18633
Ge15 -0.00019 0.00000 0.00007
Ge16 0.00004 0.00000 0.00880
Ge17 0.00026 0.00010 -0.00145
Ge18 -0.00007 -0.00004 0.00011
Ge19 0.00002 -0.00004 0.00280
Ge20 0.00258 0.00431 0.07807
Ge21 -0.00014 0.00000 0.00032
Ge22 -0.00019 -0.00003 0.00034
Ge23 -0.00013 0.00002 -0.00053
Ge24 -0.00012 -0.00001 -0.00009
Ge25 -0.00077 -0.00002 -0.00073
Ge26 0.00015 0.00000 0.00059
Ge27 0.00003 0.00003 -0.00078
Ge28 0.00011 -0.00002 0.00022
Ge29 -0.00016 0.00001 -0.00004
Ge30 -0.00007 0.00002 -0.00015
Ge31 -0.00020 -0.00001 0.00018
Ge32 0.00022 0.00001 -0.00074
Ge33 0.00003 0.00001 -0.00003
Ge34 -0.00008 0.00000 0.00009
Ge35 0.00019 0.00001 0.00050
Ge36 0.00005 0.00002 0.00002
Ge37 -0.00016 0.00002 -0.00001
Ge38 0.00001 -0.00003 -0.00034
Ge39 0.00000 -0.00002 -0.00021
Ge40 -0.00010 0.00000 0.00036

Ge14 moved by -0.00024 -0.00042 -0.01499
Mg1 0.00011 0.00000 -0.00008
Mg2 0.00009 0.00000 0.00192
Ga1 -0.00006 0.00000 0.00131
Ga2 0.00055 -0.00002 -0.00149
Ga3 0.00050 0.00001 -0.00002
Ga4 -0.00042 -0.00002 -0.00100
Ge1 0.00030 -0.00001 0.00041
Ge2 -0.00005 -0.00033 -0.09378
Ge3 0.00017 0.00006 -0.00876
Ge4 -0.00005 -0.00001 0.00061
Ge5 -0.00012 -0.00001 -0.00026
Ge6 -0.00036 0.00001 0.00121
Ge7 -0.00007 0.00001 0.00044
Ge8 0.00011 -0.00001 -0.00103
Ge9 0.00020 0.00002 -0.00046
Ge10 0.00021 0.00002 0.00023
Ge11 0.00022 -0.00001 -0.00015
Ge12 -0.00022 0.00001 -0.00033
Ge13 -0.00012 0.00001 -0.00049
Ge14 0.00260 0.00441 0.19293
Ge15 -0.00019 0.00000 0.00010
Ge16 0.00008 0.00005 -0.00919
Ge17 0.00015 -0.00007 0.00127
Ge18 -0.00006 -0.00002 -0.00095
Ge19 0.00005 0.00001 -0.00261
Ge20 -0.00230 -0.00414 -0.07959
Ge21 -0.00014 0.00000 0.00038
Ge22 -0.00019 -0.00003 0.00038
Ge23 -0.00013 0.00002 -0.00054
Ge24 -0.00012 -0.00001 -0.00008
Ge25 -0.00077 -0.00002 -0.00035
Ge26 0.00015 -0.00001 0.00061
Ge27 0.00003 0.00003 -0.00047
Ge28 0.00011 -0.00002 0.00011
Ge29 -0.00016 0.00001 -0.00003
Ge30 -0.00007 0.00002 -0.00010
Ge31 -0.00020 -0.00001 0.00001
Ge32 0.00022 0.00001 -0.00061
Ge33 0.00003 0.00001 -0.00008
Ge34 -0.00008 0.00000 0.00006
Ge35 0.00019 0.00000 0.00067
Ge36 0.00005 0.00002 -0.00001
Ge37 -0.00016 0.00002 0.00002
Ge38 0.00001 -0.00003 -0.00038
Ge39 0.00000 -0.00002 -0.00019
Ge40 -0.00010 0.00000 0.00038

Ge15 moved by 0.01299 -0.00750 0.00000
Mg1 0.00005 0.00004 -0.00013
Mg2 0.00008 0.00000 0.00201
Ga1 0.00001 -0.00005 0.00121
Ga2 0.00046 0.00004 -0.00141
Ga3 0.00050 0.00001 0.00009
Ga4 -0.00042 -0.00002 -0.00088
Ge1 0.00030 0.00000 0.00022
Ge2 0.00012 -0.00004 0.00057
Ge3 0.00013 0.00002 -0.00019
Ge4 -0.00002 -0.00003 0.00021
Ge5 -0.00030 0.00010 -0.00023
Ge6 -0.00150 0.00066 0.00124
Ge7 -0.00032 0.00016 0.00053
Ge8 0.00019 -0.00005 -0.00114
Ge9 0.00017 0.00002 -0.00016
Ge10 0.00016 0.00004 0.00032
Ge11 0.13077 -0.07801 -0.00164
Ge12 -0.00124 0.00060 -0.00033
Ge13 -0.00012 0.00000 -0.00040
Ge14 0.00006 0.00000 -0.00025
Ge15 -0.13971 0.08322 0.00180
Ge16 0.00006 0.00003 -0.00005
Ge17 0.00021 0.00002 -0.00006
Ge18 -0.00006 -0.00003 -0.00042
Ge19 0.00005 -0.00003 0.00007
Ge20 0.00010 0.00000 -0.00010
Ge21 -0.00156 0.00086 0.00038
Ge22 -0.00025 0.00001 0.00036
Ge23 -0.00012 0.00001 -0.00054
Ge24 -0.00012 -0.00001 -0.00008
Ge25 -0.00077 -0.00001 -0.00053
Ge26 0.00015 -0.00001 0.00060
Ge27 0.00002 0.00003 -0.00062
Ge28 0.00012 -0.00002 0.00016
Ge29 -0.00016 0.00001 -0.00004
Ge30 -0.00007 0.00002 -0.00012
Ge31 -0.00020 -0.00001 0.00010
Ge32 0.00022 0.00001 -0.00068
Ge33 0.01008 -0.00587 -0.00038
Ge34 -0.00004 -0.00002 0.00008
Ge35 0.00019 0.00001 0.00058
Ge36 0.00061 -0.00030 0.00001
Ge37 -0.00058 0.00027 0.00001
Ge38 0.00284 -0.00166 -0.00034
Ge39 0.00000 -0.00002 -0.00020
Ge40 -0.00010 0.00000 0.00037

Ge15 moved by -0.01299 0.00750 0.00000
Mg1 0.00017 -0.00003 -0.00013
Mg2 0.00009 0.00000 0.00201
Ga1 -0.00013 0.00003 0.00121
Ga2 0.00065 -0.00007 -0.00142
Ga3 0.00050 0.00001 0.00009
Ga4 -0.00042 -0.00002 -0.00088
Ge1 0.00030 0.00000 0.00022
Ge2 0.00011 -0.00003 0.00057
Ge3 0.00016 0.00001 -0.00019
Ge4 -0.00009 0.00001 0.00021
Ge5 0.00006 -0.00011 -0.00023
Ge6 0.00078 -0.00065 0.00124
Ge7 0.00018 -0.00013 0.00053
Ge8 0.00004 0.00004 -0.00114
Ge9 0.00021 0.00000 -0.00016
Ge10 0.00025 -0.00001 0.00032
Ge11 -0.13259 0.07408 -0.00161
Ge12 0.00080 -0.00057 -0.00033
Ge13 -0.00013 0.00000 -0.00040
Ge14 0.00007 0.00000 -0.00025
Ge15 0.14163 -0.07925 0.00179
Ge16 0.00006 0.00003 -0.00005
Ge17 0.00021 0.00002 -0.00006
Ge18 -0.00006 -0.00003 -0.00042
Ge19 0.00001 -0.00001 0.00007
Ge20 0.00009 0.00001 -0.00010
Ge21 0.00131 -0.00080 0.00038
Ge22 -0.00014 -0.00006 0.00036
Ge23 -0.00013 0.00002 -0.00053
Ge24 -0.00012 0.00000 -0.00008
Ge25 -0.00077 -0.00002 -0.00053
Ge26 0.00015 -0.00001 0.00060
Ge27 0.00003 0.00003 -0.00062
Ge28 0.00011 -0.00002 0.00016
Ge29 -0.00016 0.00001 -0.00004
Ge30 -0.00007 0.00002 -0.00012
Ge31 -0.00020 -0.00001 0.00010
Ge32 0.00022 0.00001 -0.00068
Ge33 -0.01009 0.00577 -0.00040
Ge34 -0.00013 0.00003 0.00008
Ge35 0.00019 0.00001 0.00058
Ge36 -0.00051 0.00034 0.00001
Ge37 0.00027 -0.00023 0.00001
Ge38 -0.00282 0.00160 -0.00034
Ge39 0.00000 -0.00002 -0.00020
Ge40 -0.00010 0.00000 0.00037

Ge15 moved by 0.00024 0.00042 0.01499
Mg1 0.00011 0.00000 -0.00038
Mg2 0.00009 0.00000 0.00202
Ga1 -0.00006 0.00000 0.00128
Ga2 0.00055 -0.00002 -0.00141
Ga3 0.00050 0.00001 0.00007
Ga4 -0.00042 -0.00002 -0.00090
Ge1 0.00030 0.00000 0.00023
Ge2 0.00012 -0.00003 0.00058
Ge3 0.00014 0.00002 -0.00020
Ge4 -0.00005 -0.00001 0.00024
Ge5 -0.00012 -0.00001 -0.00001
Ge6 -0.00038 -0.00003 0.00356
Ge7 -0.00007 0.00000 0.00046
Ge8 0.00011 -0.00001 -0.00113
Ge9 0.00019 0.00001 -0.00017
Ge10 0.00020 0.00001 0.00027
Ge11 0.00258 0.00412 0.07901
Ge12 -0.00024 -0.00003 0.00845
Ge13 -0.00013 0.00000 -0.00041
Ge14 0.00006 0.00000 -0.00027
Ge15 -0.00272 -0.00440 -0.19121
Ge16 0.00006 0.00003 -0.00006
Ge17 0.00021 0.00002 -0.00006
Ge18 -0.00006 -0.00003 -0.00044
Ge19 0.00003 -0.00002 0.00009
Ge20 0.00009 0.00000 -0.00009
Ge21 -0.00017 -0.00005 0.00910
Ge22 -0.00019 -0.00003 0.00026
Ge23 -0.00013 0.00002 -0.00055
Ge24 -0.00012 -0.00001 -0.00011
Ge25 -0.00077 -0.00002 -0.00055
Ge26 0.00015 -0.00001 0.00061
Ge27 0.00003 0.00003 -0.00063
Ge28 0.00011 -0.00002 0.00016
Ge29 -0.00016 0.00001 -0.00004
Ge30 -0.00007 0.00002 -0.00009
Ge31 -0.00020 -0.00001 0.00008
Ge32 0.00022 0.00001 -0.00067
Ge33 0.00022 0.00032 0.09309
Ge34 -0.00008 0.00001 0.00009
Ge35 0.00019 0.00001 0.00059
Ge36 0.00006 0.00004 -0.00017
Ge37 -0.00016 0.00000 0.00024
Ge38 0.00006 0.00007 -0.00112
Ge39 0.00000 -0.00002 -0.00020
Ge40 -0.00010 0.00000 0.00035

Ge15 moved by -0.00024 -0.00042 -0.01499
Mg1 0.00011 0.00001 0.00012
Mg2 0.00009 0.00000 0.00201
Ga1 -0.00006 -0.00001 0.00113
Ga2 0.00056 -0.00001 -0.00143
Ga3 0.00050 0.00001 0.00012
Ga4 -0.00042 -0.00002 -0.00087
Ge1 0.00030 0.00000 0.00021
Ge2 0.00011 -0.00004 0.00056
Ge3 0.00014 0.00002 -0.00017
Ge4 -0.00005 -0.00001 0.00017
Ge5 -0.00012 0.00000 -0.00044
Ge6 -0.00033 0.00005 -0.00117
Ge7 -0.00006 0.00002 0.00058
Ge8 0.00011 -0.00001 -0.00116
Ge9 0.00019 0.00001 -0.00014
Ge10 0.00021 0.00002 0.00037
Ge11 -0.00224 -0.00430 -0.07802
Ge12 -0.00021 0.00004 -0.00944
Ge13 -0.00013 0.00000 -0.00040
Ge14 0.00006 0.00000 -0.00024
Ge15 0.00245 0.00459 0.18441
Ge16 0.00006 0.00003 -0.00004
Ge17 0.00021 0.00002 -0.00007
Ge18 -0.00006 -0.00003 -0.00041
Ge19 0.00003 -0.00002 0.00005
Ge20 0.00009 0.00000 -0.00012
Ge21 -0.00011 0.00004 -0.00812
Ge22 -0.00019 -0.00003 0.00049
Ge23 -0.00013 0.00002 -0.00053
Ge24 -0.00012 -0.00001 -0.00005
Ge25 -0.00077 -0.00002 -0.00051
Ge26 0.00015 -0.00001 0.00060
Ge27 0.00003 0.00003 -0.00061
Ge28 0.00011 -0.00002 0.00016
Ge29 -0.00016 0.00001 -0.00004
Ge30 -0.00007 0.00002 -0.00017
Ge31 -0.00020 -0.00001 0.00011
Ge32 0.00022 0.00001 -0.00069
Ge33 -0.00017 -0.00033 -0.08750
Ge34 -0.00008 0.00000 0.00005
Ge35 0.00019 0.00001 0.00058
Ge36 0.00004 0.00000 0.00017
Ge37 -0.00015 0.00003 -0.00023
Ge38 -0.00004 -0.00012 0.00045
Ge39 0.00000 -0.00002 -0.00019
Ge40 -0.00010 0.00000 0.00041

Ge16 moved by 0.01299 -0.00750 0.00000
Mg1 0.00010 0.00001 -0.00011
Mg2 0.00008 0.00000 0.00200
Ga1 -0.00006 -0.00001 0.00124
Ga2 0.00056 -0.00002 -0.00143
Ga3 0.00051 0.00000 0.00007
Ga4 -0.00038 -0.00004 -0.00091
Ge1 0.00301 -0.00158 0.00022
Ge2 0.13022 -0.07777 0.00211
Ge3 -0.00022 0.00023 -0.00020
Ge4 -0.00009 0.00001 0.00021
Ge5 -0.00014 0.00000 -0.00025
Ge6 -0.00035 0.00001 0.00124
Ge7 -0.00007 0.00002 0.00052
Ge8 0.00009 0.00000 -0.00115
Ge9 0.00012 0.00005 -0.00016
Ge10 0.00021 0.00002 0.00032
Ge11 0.00022 -0.00001 -0.00012
Ge12 -0.00022 0.00001 -0.00038
Ge13 -0.00077 0.00038 -0.00042
Ge14 -0.00079 0.00053 -0.00032
Ge15 -0.00018 0.00000 0.00009
Ge16 -0.13842 0.08265 -0.00180
Ge17 0.01044 -0.00592 0.00027
Ge18 -0.00217 0.00116 -0.00047
Ge19 -0.00003 0.00001 0.00009
Ge20 -0.00088 0.00054 -0.00010
Ge21 -0.00014 0.00000 0.00035
Ge22 -0.00019 -0.00003 0.00036
Ge23 -0.00012 0.00002 -0.00053
Ge24 -0.00012 0.00000 -0.00009
Ge25 -0.00077 -0.00001 -0.00050
Ge26 0.00011 0.00002 0.00061
Ge27 0.00003 0.00003 -0.00059
Ge28 0.00011 -0.00001 0.00015
Ge29 -0.00016 0.00001 -0.00003
Ge30 -0.00007 0.00002 -0.00012
Ge31 -0.00039 0.00010 0.00009
Ge32 0.00037 -0.00008 -0.00068
Ge33 0.00003 0.00001 -0.00006
Ge34 -0.00008 0.00000 0.00008
Ge35 0.00080 -0.00035 0.00058
Ge36 0.00005 0.00002 0.00000
Ge37 -0.00016 0.00002 0.00001
Ge38 0.00001 -0.00003 -0.00036
Ge39 0.00000 -0.00002 -0.00020
Ge40 -0.00010 0.00000 0.00037

Ge16 moved by -0.01299 0.00750 0.00000
Mg1 0.00011 0.00000 -0.00011
Mg2 0.00009 -0.00001 0.00200
Ga1 -0.00006 0.00000 0.00124
Ga2 0.00055 -0.00001 -0.00143
Ga3 0.00049 0.00002 0.00007
Ga4 -0.00046 0.00000 -0.00091
Ge1 -0.00242 0.00156 0.00022
Ge2 -0.13225 0.07378 0.00210
Ge3 0.00051 -0.00019 -0.00020
Ge4 -0.00001 -0.00004 0.00021
Ge5 -0.00010 -0.00002 -0.00025
Ge6 -0.00036 0.00001 0.00124
Ge7 -0.00006 0.00001 0.00052
Ge8 0.00014 -0.00002 -0.00115
Ge9 0.00026 -0.00003 -0.00016
Ge10 0.00020 0.00002 0.00032
Ge11 0.00022 -0.00001 -0.00012
Ge12 -0.00022 0.00001 -0.00038
Ge13 0.00052 -0.00036 -0.00042
Ge14 0.00094 -0.00047 -0.00032
Ge15 -0.00019 0.00000 0.00008
Ge16 0.14085 -0.07859 -0.00180
Ge17 -0.01005 0.00591 0.00028
Ge18 0.00202 -0.00126 -0.00047
Ge19 0.00008 -0.00005 0.00009
Ge20 0.00105 -0.00057 -0.00010
Ge21 -0.00014 0.00000 0.00035
Ge22 -0.00019 -0.00003 0.00036
Ge23 -0.00013 0.00002 -0.00053
Ge24 -0.00012 -0.00001 -0.00009
Ge25 -0.00077 -0.00002 -0.00050
Ge26 0.00020 -0.00003 0.00061
Ge27 0.00002 0.00003 -0.00059
Ge28 0.00012 -0.00002 0.00015
Ge29 -0.00016 0.00001 -0.00003
Ge30 -0.00007 0.00002 -0.00012
Ge31 -0.00001 -0.00012 0.00009
Ge32 0.00007 0.00010 -0.00068
Ge33 0.00003 0.00001 -0.00006
Ge34 -0.00008 0.00000 0.00008
Ge35 -0.00042 0.00035 0.00058
Ge36 0.00005 0.00002 0.00000
Ge37 -0.00016 0.00002 0.00001
Ge38 0.00001 -0.00003 -0.00035
Ge39 0.00000 -0.00002 -0.00020
Ge40 -0.00010 0.00000 0.00037

Ge16 moved by 0.00024 0.00042 0.01499
Mg1 0.00011 0.00000 -0.00021
Mg2 0.00008 0.00000 0.00224
Ga1 -0.00006 0.00000 0.00086
Ga2 0.00055 -0.00001 -0.00119
Ga3 0.00050 0.00001 0.00038
Ga4 -0.00042 -0.00002 -0.00063
Ge1 0.00035 0.00009 -0.00114
Ge2 0.00259 0.00425 0.07705
Ge3 0.00014 0.00000 0.00016
Ge4 -0.00005 -0.00001 0.00010
Ge5 -0.00012 -0.00001 -0.00008
Ge6 -0.00036 0.00001 0.00122
Ge7 -0.00007 0.00001 0.00058
Ge8 0.00011 -0.00001 -0.00114
Ge9 0.00019 0.00001 -0.00010
Ge10 0.00021 0.00002 0.00039
Ge11 0.00022 -0.00001 -0.00009
Ge12 -0.00022 0.00001 -0.00042
Ge13 -0.00014 -0.00002 0.00012
Ge14 0.00005 -0.00002 0.00887
Ge15 -0.00019 0.00000 0.00008
Ge16 -0.00257 -0.00454 -0.17964
Ge17 0.00039 0.00035 0.08251
Ge18 -0.00010 -0.00009 0.00964
Ge19 0.00003 -0.00002 -0.00041
Ge20 0.00008 -0.00003 0.00247
Ge21 -0.00014 0.00000 0.00032
Ge22 -0.00019 -0.00003 0.00035
Ge23 -0.00013 0.00002 -0.00054
Ge24 -0.00012 -0.00001 -0.00005
Ge25 -0.00077 -0.00002 -0.00097
Ge26 0.00015 -0.00001 0.00062
Ge27 0.00003 0.00003 -0.00096
Ge28 0.00011 -0.00002 0.00028
Ge29 -0.00016 0.00001 -0.00008
Ge30 -0.00007 0.00002 -0.00021
Ge31 -0.00021 -0.00002 0.00025
Ge32 0.00022 0.00002 -0.00081
Ge33 0.00003 0.00001 -0.00004
Ge34 -0.00008 0.00000 0.00008
Ge35 0.00020 0.00003 0.00029
Ge36 0.00005 0.00002 0.00001
Ge37 -0.00016 0.00002 0.00001
Ge38 0.00001 -0.00003 -0.00034
Ge39 0.00000 -0.00002 -0.00020
Ge40 -0.00010 0.00000 0.00038

Ge16 moved by -0.00024 -0.00042 -0.01499
Mg1 0.00011 0.00000 -0.00004
Mg2 0.00009 0.00000 0.00182
Ga1 -0.00006 -0.00001 0.00151
Ga2 0.00055 -0.00002 -0.00160
Ga3 0.00050 0.00001 -0.00015
Ga4 -0.00042 -0.00002 -0.00109
Ge1 0.00025 -0.00009 0.00156
Ge2 -0.00226 -0.00414 -0.07748
Ge3 0.00015 0.00003 -0.00053
Ge4 -0.00005 -0.00001 0.00033
Ge5 -0.00012 -0.00001 -0.00037
Ge6 -0.00036 0.00001 0.00124
Ge7 -0.00007 0.00001 0.00046
Ge8 0.00011 -0.00001 -0.00114
Ge9 0.00019 0.00001 -0.00023
Ge10 0.00020 0.00002 0.00025
Ge11 0.00022 -0.00001 -0.00015
Ge12 -0.00022 0.00001 -0.00035
Ge13 -0.00011 0.00003 -0.00090
Ge14 0.00008 0.00003 -0.00911
Ge15 -0.00019 0.00000 0.00009
Ge16 0.00258 0.00439 0.18646
Ge17 0.00003 -0.00030 -0.08811
Ge18 -0.00002 0.00004 -0.01062
Ge19 0.00003 -0.00001 0.00056
Ge20 0.00011 0.00003 -0.00268
Ge21 -0.00014 0.00000 0.00037
Ge22 -0.00019 -0.00003 0.00038
Ge23 -0.00013 0.00002 -0.00053
Ge24 -0.00012 -0.00001 -0.00011
Ge25 -0.00077 -0.00001 -0.00017
Ge26 0.00016 0.00000 0.00057
Ge27 0.00002 0.00003 -0.00034
Ge28 0.00011 -0.00002 0.00006
Ge29 -0.00016 0.00001 0.00000
Ge30 -0.00007 0.00002 -0.00006
Ge31 -0.00020 0.00000 -0.00007
Ge32 0.00022 0.00001 -0.00054
Ge33 0.00003 0.00001 -0.00007
Ge34 -0.00008 0.00000 0.00007
Ge35 0.00018 -0.00001 0.00088
Ge36 0.00005 0.00002 0.00000
Ge37 -0.00016 0.00002 0.00001
Ge38 0.00001 -0.00003 -0.00037
Ge39 0.00000 -0.00002 -0.00020
Ge40 -0.00010 0.00000 0.00037

Ge17 moved by 0.01299 -0.00750 0.00000
Mg1 0.00011 0.00000 -0.00012
Mg2 0.00009 -0.00001 0.00200
Ga1 -0.00006 -0.00001 0.00123
Ga2 0.00054 -0.00001 -0.00142
Ga3 0.00053 -0.00001 0.00007
Ga4 -0.00045 0.00000 -0.00091
Ge1 -0.00055 0.00052 0.00028
Ge2 -0.00198 0.00115 0.00062
Ge3 0.00075 -0.00034 -0.00019
Ge4 -0.00010 0.00002 0.00021
Ge5 -0.00011 -0.00001 -0.00024
Ge6 -0.00036 0.00001 0.00123
Ge7 -0.00005 0.00000 0.00052
Ge8 0.00010 0.00000 -0.00115
Ge9 0.00035 -0.00009 -0.00016
Ge10 0.00024 -0.00001 0.00032
Ge11 0.00022 -0.00001 -0.00012
Ge12 -0.00022 0.00001 -0.00038
Ge13 -0.00105 0.00052 -0.00040
Ge14 0.00278 -0.00158 -0.00026
Ge15 -0.00019 0.00000 0.00009
Ge16 0.01030 -0.00591 -0.00039
Ge17 -0.13835 0.08266 0.00167
Ge18 0.13007 -0.07776 -0.00194
Ge19 -0.00016 0.00009 0.00008
Ge20 -0.00056 0.00038 -0.00008
Ge21 -0.00014 0.00000 0.00035
Ge22 -0.00020 -0.00003 0.00036
Ge23 -0.00013 0.00002 -0.00053
Ge24 -0.00012 -0.00001 -0.00009
Ge25 -0.00081 0.00001 -0.00050
Ge26 0.00013 0.00001 0.00061
Ge27 0.00001 0.00004 -0.00059
Ge28 0.00013 -0.00003 0.00015
Ge29 -0.00016 0.00001 -0.00003
Ge30 -0.00007 0.00003 -0.00012
Ge31 -0.00021 -0.00001 0.00008
Ge32 0.00014 0.00006 -0.00068
Ge33 0.00003 0.00001 -0.00006
Ge34 -0.00008 0.00000 0.00008
Ge35 -0.00022 0.00025 0.00059
Ge36 0.00005 0.00002 0.00000
Ge37 -0.00016 0.00002 0.00001
Ge38 0.00001 -0.00003 -0.00036
Ge39 0.00000 -0.00002 -0.00020
Ge40 -0.00010 0.00000 0.00037

Ge17 moved by -0.01299 0.00750 0.00000
Mg1 0.00010 0.00001 -0.00012
Mg2 0.00008 0.00000 0.00200
Ga1 -0.00006 0.00000 0.00122
Ga2 0.00056 -0.00002 -0.00142
Ga3 0.00046 0.00003 0.00007
Ga4 -0.00039 -0.00004 -0.00091
Ge1 0.00118 -0.00048 0.00028
Ge2 0.00219 -0.00126 0.00061
Ge3 -0.00047 0.00037 -0.00019
Ge4 0.00000 -0.00004 0.00021
Ge5 -0.00013 0.00000 -0.00024
Ge6 -0.00035 0.00001 0.00123
Ge7 -0.00008 0.00002 0.00052
Ge8 0.00012 -0.00001 -0.00115
Ge9 0.00003 0.00010 -0.00016
Ge10 0.00017 0.00004 0.00032
Ge11 0.00022 -0.00001 -0.00012
Ge12 -0.00022 0.00001 -0.00038
Ge13 0.00079 -0.00054 -0.00040
Ge14 -0.00266 0.00156 -0.00026
Ge15 -0.00019 0.00000 0.00009
Ge16 -0.01019 0.00592 -0.00038
Ge17 0.14107 -0.07863 0.00169
Ge18 -0.13245 0.07379 -0.00197
Ge19 0.00022 -0.00013 0.00008
Ge20 0.00075 -0.00037 -0.00008
Ge21 -0.00014 0.00000 0.00035
Ge22 -0.00019 -0.00003 0.00036
Ge23 -0.00013 0.00002 -0.00053
Ge24 -0.00013 0.00000 -0.00009
Ge25 -0.00073 -0.00004 -0.00050
Ge26 0.00018 -0.00002 0.00061
Ge27 0.00004 0.00002 -0.00059
Ge28 0.00010 -0.00001 0.00015
Ge29 -0.00015 0.00000 -0.00003
Ge30 -0.00006 0.00002 -0.00012
Ge31 -0.00020 -0.00002 0.00008
Ge32 0.00030 -0.00003 -0.00068
Ge33 0.00003 0.00001 -0.00006
Ge34 -0.00008 0.00001 0.00008
Ge35 0.00061 -0.00023 0.00059
Ge36 0.00005 0.00002 0.00000
Ge37 -0.00016 0.00002 0.00001
Ge38 0.00001 -0.00003 -0.00036
Ge39 0.00000 -0.00002 -0.00020
Ge40 -0.00010 0.00000 0.00037

Ge17 moved by 0.00024 0.00042 0.01499
Mg1 0.00011 0.00000 -0.00004
Mg2 0.00009 0.00000 0.00178
Ga1 -0.00006 0.00000 0.00147
Ga2 0.00055 -0.00002 -0.00157
Ga3 0.00050 0.00001 -0.00020
Ga4 -0.00042 -0.00002 -0.00113
Ge1 0.00029 -0.00003 0.00919
Ge2 0.00008 -0.00010 0.01086
Ge3 0.00016 0.00004 -0.00050
Ge4 -0.00005 -0.00001 0.00030
Ge5 -0.00012 -0.00001 -0.00037
Ge6 -0.00036 0.00001 0.00123
Ge7 -0.00007 0.00001 0.00047
Ge8 0.00011 -0.00001 -0.00113
Ge9 0.00019 0.00001 -0.00027
Ge10 0.00021 0.00002 0.00026
Ge11 0.00022 -0.00001 -0.00015
Ge12 -0.00022 0.00001 -0.00035
Ge13 -0.00014 -0.00003 0.00215
Ge14 0.00011 0.00009 -0.00161
Ge15 -0.00019 0.00000 0.00009
Ge16 0.00024 0.00035 0.08801
Ge17 -0.00232 -0.00435 -0.18667
Ge18 0.00232 0.00409 0.07756
Ge19 0.00003 -0.00002 0.00023
Ge20 0.00008 -0.00002 0.00038
Ge21 -0.00014 0.00000 0.00037
Ge22 -0.00019 -0.00003 0.00037
Ge23 -0.00013 0.00002 -0.00052
Ge24 -0.00012 -0.00001 -0.00012
Ge25 -0.00077 -0.00002 -0.00009
Ge26 0.00015 -0.00001 0.00056
Ge27 0.00002 0.00003 -0.00028
Ge28 0.00011 -0.00002 0.00003
Ge29 -0.00016 0.00001 0.00001
Ge30 -0.00007 0.00002 -0.00004
Ge31 -0.00020 -0.00001 -0.00040
Ge32 0.00022 0.00001 -0.00060
Ge33 0.00003 0.00001 -0.00007
Ge34 -0.00008 0.00000 0.00008
Ge35 0.00019 -0.00001 0.00090
Ge36 0.00005 0.00002 0.00000
Ge37 -0.00016 0.00002 0.00000
Ge38 0.00001 -0.00003 -0.00037
Ge39 0.00000 -0.00002 -0.00021
Ge40 -0.00010 0.00000 0.00036

Ge17 moved by -0.00024 -0.00042 -0.01499
Mg1 0.00011 0.00000 -0.00021
Mg2 0.00008 0.00000 0.00228
Ga1 -0.00006 -0.00001 0.00087
Ga2 0.00055 -0.00001 -0.00120
Ga3 0.00050 0.00001 0.00043
Ga4 -0.00042 -0.00002 -0.00059
Ge1 0.00032 0.00003 -0.00906
Ge2 0.00015 0.00003 -0.00960
Ge3 0.00013 0.00000 0.00011
Ge4 -0.00005 -0.00001 0.00013
Ge5 -0.00012 -0.00001 -0.00007
Ge6 -0.00036 0.00001 0.00122
Ge7 -0.00007 0.00001 0.00058
Ge8 0.00011 -0.00001 -0.00113
Ge9 0.00019 0.00000 -0.00005
Ge10 0.00020 0.00001 0.00038
Ge11 0.00022 -0.00001 -0.00009
Ge12 -0.00022 0.00001 -0.00042
Ge13 -0.00011 0.00003 -0.00290
Ge14 0.00001 -0.00008 0.00111
Ge15 -0.00019 0.00000 0.00008
Ge16 -0.00012 -0.00031 -0.08262
Ge17 0.00284 0.00458 0.17954
Ge18 -0.00254 -0.00430 -0.07675
Ge19 0.00003 -0.00001 -0.00007
Ge20 0.00010 0.00002 -0.00060
Ge21 -0.00014 0.00000 0.00032
Ge22 -0.00019 -0.00003 0.00035
Ge23 -0.00013 0.00002 -0.00055
Ge24 -0.00012 -0.00001 -0.00004
Ge25 -0.00077 -0.00001 -0.00105
Ge26 0.00015 -0.00001 0.00063
Ge27 0.00003 0.00003 -0.00101
Ge28 0.00011 -0.00002 0.00031
Ge29 -0.00016 0.00001 -0.00009
Ge30 -0.00007 0.00002 -0.00022
Ge31 -0.00020 -0.00001 0.00062
Ge32 0.00022 0.00002 -0.00075
Ge33 0.00003 0.00001 -0.00004
Ge34 -0.00008 0.00000 0.00007
Ge35 0.00020 0.00002 0.00024
Ge36 0.00005 0.00002 0.00001
Ge37 -0.00016 0.00002 0.00001
Ge38 0.00001 -0.00003 -0.00034
Ge39 0.00000 -0.00002 -0.00019
Ge40 -0.00010 0.00000 0.00038

Ge18 moved by 0.01299 -0.00750 0.00000
Mg1 0.00011 0.00000 -0.00011
Mg2 0.00008 0.00000 0.00200
Ga1 -0.00006 0.00000 0.00123
Ga2 0.00056 -0.00002 -0.00142
Ga3 0.00046 0.00003 0.00007
Ga4 -0.00031 -0.00009 -0.00091
Ge1 0.01007 -0.00555 0.00057
Ge2 -0.00062 0.00040 0.00058
Ge3 0.00003 0.00008 -0.00020
Ge4 -0.00003 -0.00002 0.00021
Ge5 -0.00012 -0.00001 -0.00025
Ge6 -0.00036 0.00001 0.00123
Ge7 -0.00007 0.00002 0.00052
Ge8 0.00012 -0.00001 -0.00115
Ge9 0.00016 0.00002 -0.00016
Ge10 0.00020 0.00002 0.00032
Ge11 0.00022 -0.00001 -0.00012
Ge12 -0.00022 0.00000 -0.00038
Ge13 -0.00147 0.00074 -0.00046
Ge14 -0.00024 0.00017 -0.00028
Ge15 -0.00018 0.00000 0.00009
Ge16 -0.00204 0.00123 -0.00014
Ge17 0.13259 -0.07380 0.00150
Ge18 -0.14081 0.07858 -0.00218
Ge19 0.00009 -0.00005 0.00008
Ge20 0.00027 -0.00010 -0.00008
Ge21 -0.00014 0.00000 0.00035
Ge22 -0.00019 -0.00003 0.00036
Ge23 -0.00013 0.00002 -0.00053
Ge24 -0.00013 0.00000 -0.00009
Ge25 -0.00071 -0.00005 -0.00050
Ge26 0.00010 0.00002 0.00061
Ge27 0.00005 0.00002 -0.00059
Ge28 0.00009 -0.00001 0.00015
Ge29 -0.00015 0.00000 -0.00003
Ge30 -0.00006 0.00002 -0.00012
Ge31 -0.00068 0.00026 0.00008
Ge32 0.00075 -0.00029 -0.00068
Ge33 0.00003 0.00001 -0.00006
Ge34 -0.00008 0.00000 0.00008
Ge35 0.00302 -0.00162 0.00058
Ge36 0.00005 0.00002 0.00000
Ge37 -0.00016 0.00002 0.00001
Ge38 0.00001 -0.00003 -0.00036
Ge39 0.00000 -0.00002 -0.00020
Ge40 -0.00010 0.00000 0.00037

Ge18 moved by -0.01299 0.00750 0.00000
Mg1 0.00011 0.00000 -0.00011
Mg2 0.00009 -0.00001 0.00200
Ga1 -0.00006 -0.00001 0.00123
Ga2 0.00055 -0.00001 -0.00142
Ga3 0.00054 -0.00001 0.00007
Ga4 -0.00053 0.00005 -0.00091
Ge1 -0.00939 0.00568 0.00058
Ge2 0.00086 -0.00045 0.00058
Ge3 0.00025 -0.00005 -0.00020
Ge4 -0.00007 0.00001 0.00021
Ge5 -0.00012 0.00000 -0.00025
Ge6 -0.00035 0.00001 0.00123
Ge7 -0.00006 0.00001 0.00052
Ge8 0.00011 -0.00001 -0.00115
Ge9 0.00022 -0.00001 -0.00016
Ge10 0.00021 0.00001 0.00032
Ge11 0.00022 -0.00001 -0.00012
Ge12 -0.00023 0.00001 -0.00038
Ge13 0.00118 -0.00080 -0.00046
Ge14 0.00036 -0.00017 -0.00028
Ge15 -0.00019 0.00000 0.00009
Ge16 0.00215 -0.00119 -0.00014
Ge17 -0.12993 0.07774 0.00147
Ge18 0.13840 -0.08259 -0.00216
Ge19 -0.00002 0.00002 0.00008
Ge20 -0.00008 0.00011 -0.00008
Ge21 -0.00014 0.00000 0.00035
Ge22 -0.00020 -0.00003 0.00036
Ge23 -0.00013 0.00002 -0.00053
Ge24 -0.00012 -0.00001 -0.00009
Ge25 -0.00083 0.00002 -0.00050
Ge26 0.00021 -0.00004 0.00061
Ge27 0.00000 0.00004 -0.00059
Ge28 0.00013 -0.00003 0.00015
Ge29 -0.00016 0.00001 -0.00003
Ge30 -0.00008 0.00003 -0.00012
Ge31 0.00026 -0.00029 0.00008
Ge32 -0.00031 0.00032 -0.00068
Ge33 0.00003 0.00001 -0.00006
Ge34 -0.00008 0.00000 0.00008
Ge35 -0.00262 0.00164 0.00058
Ge36 0.00005 0.00002 0.00000
Ge37 -0.00016 0.00002 0.00001
Ge38 0.00001 -0.00003 -0.00036
Ge39 0.00000 -0.00002 -0.00020
Ge40 -0.00010 0.00000 0.00037

Ge18 moved by 0.00024 0.00042 0.01499
Mg1 0.00011 0.00000 -0.00022
Mg2 0.00008 0.00000 0.00228
Ga1 -0.00006 0.00000 0.00075
Ga2 0.00055 -0.00001 -0.00115
Ga3 0.00050 0.00001 0.00041
Ga4 -0.00042 -0.00002 -0.00062
Ge1 0.00048 0.00033 0.08879
Ge2 0.00010 -0.00006 0.00407
Ge3 0.00014 0.00001 -0.00016
Ge4 -0.00005 -0.00001 0.00017
Ge5 -0.00012 -0.00001 -0.00005
Ge6 -0.00036 0.00001 0.00122
Ge7 -0.00007 0.00001 0.00059
Ge8 0.00011 -0.00001 -0.00109
Ge9 0.00019 0.00001 -0.00012
Ge10 0.00020 0.00001 0.00035
Ge11 0.00022 -0.00001 -0.00009
Ge12 -0.00022 0.00001 -0.00042
Ge13 -0.00015 -0.00004 0.00863
Ge14 0.00006 -0.00001 0.00030
Ge15 -0.00019 0.00000 0.00007
Ge16 0.00003 -0.00004 0.01034
Ge17 0.00269 0.00429 0.07619
Ge18 -0.00270 -0.00458 -0.18725
Ge19 0.00003 -0.00002 -0.00007
Ge20 0.00010 0.00001 -0.00068
Ge21 -0.00014 0.00000 0.00032
Ge22 -0.00019 -0.00003 0.00034
Ge23 -0.00013 0.00002 -0.00054
Ge24 -0.00012 -0.00001 -0.00006
Ge25 -0.00077 -0.00001 -0.00103
Ge26 0.00015 -0.00001 0.00058
Ge27 0.00003 0.00003 -0.00099
Ge28 0.00011 -0.00002 0.00030
Ge29 -0.00016 0.00001 -0.00008
Ge30 -0.00007 0.00002 -0.00020
Ge31 -0.00021 -0.00002 0.00053
Ge32 0.00023 0.00003 -0.00096
Ge33 0.00003 0.00001 -0.00004
Ge34 -0.00008 0.00000 0.00008
Ge35 0.00025 0.00010 -0.00036
Ge36 0.00005 0.00002 0.00002
Ge37 -0.00016 0.00002 0.00000
Ge38 0.00001 -0.00003 -0.00033
Ge39 0.00000 -0.00002 -0.00020
Ge40 -0.00010 0.00000 0.00037

Ge18 moved by -0.00024 -0.00042 -0.01499
Mg1 0.00011 0.00000 -0.00004
Mg2 0.00009 0.00000 0.00184
Ga1 -0.00006 -0.00001 0.00157
Ga2 0.00055 -0.00002 -0.00161
Ga3 0.00050 0.00001 -0.00011
Ga4 -0.00042 -0.00002 -0.00102
Ge1 0.00014 -0.00029 -0.09417
Ge2 0.00013 -0.00002 -0.00324
Ge3 0.00015 0.00002 -0.00023
Ge4 -0.00005 -0.00001 0.00025
Ge5 -0.00012 -0.00001 -0.00038
Ge6 -0.00036 0.00001 0.00124
Ge7 -0.00007 0.00001 0.00046
Ge8 0.00011 -0.00001 -0.00118
Ge9 0.00019 0.00001 -0.00020
Ge10 0.00021 0.00002 0.00029
Ge11 0.00022 -0.00001 -0.00015
Ge12 -0.00022 0.00001 -0.00035
Ge13 -0.00010 0.00004 -0.00963
Ge14 0.00007 0.00001 -0.00075
Ge15 -0.00019 0.00000 0.00010
Ge16 0.00010 0.00010 -0.00991
Ge17 -0.00218 -0.00410 -0.07810
Ge18 0.00246 0.00434 0.19406
Ge19 0.00003 -0.00002 0.00023
Ge20 0.00009 -0.00001 0.00042
Ge21 -0.00014 0.00000 0.00038
Ge22 -0.00019 -0.00003 0.00038
Ge23 -0.00013 0.00002 -0.00054
Ge24 -0.00012 -0.00001 -0.00009
Ge25 -0.00077 -0.00002 -0.00021
Ge26 0.00016 0.00000 0.00058
Ge27 0.00003 0.00003 -0.00038
Ge28 0.00011 -0.00002 0.00008
Ge29 -0.00016 0.00001 -0.00001
Ge30 -0.00007 0.00002 -0.00008
Ge31 -0.00019 0.00000 -0.00033
Ge32 0.00021 0.00000 -0.00041
Ge33 0.00003 0.00001 -0.00008
Ge34 -0.00008 0.00000 0.00006
Ge35 0.00014 -0.00008 0.00148
Ge36 0.00005 0.00002 -0.00001
Ge37 -0.00016 0.00002 0.00002
Ge38 0.00001 -0.00003 -0.00038
Ge39 0.00000 -0.00002 -0.00019
Ge40 -0.00010 0.00000 0.00037

Ge19 moved by 0.01299 -0.00750 0.00000
Mg1 0.00012 0.00000 -0.00011
Mg2 0.00009 0.00000 0.00201
Ga1 0.00023 -0.00017 0.00123
Ga2 0.00054 -0.00001 -0.00142
Ga3 0.00050 0.00001 0.00009
Ga4 -0.00042 -0.00002 -0.00089
Ge1 0.00028 0.00001 0.00022
Ge2 -0.00029 0.00020 0.00058
Ge3 0.13327 -0.07423 -0.00170
Ge4 -0.00139 0.00072 0.00025
Ge5 -0.00003 -0.00006 -0.00025
Ge6 -0.00040 0.00004 0.00123
Ge7 0.00008 -0.00007 0.00052
Ge8 -0.00008 0.00010 -0.00114
Ge9 0.01025 -0.00572 -0.00049
Ge10 0.00280 -0.00148 0.00033
Ge11 0.00019 0.00001 -0.00012
Ge12 -0.00019 -0.00001 -0.00038
Ge13 -0.00011 0.00000 -0.00041
Ge14 -0.00073 0.00047 -0.00024
Ge15 -0.00017 -0.00001 0.00009
Ge16 0.00001 0.00006 -0.00006
Ge17 0.00002 0.00013 -0.00006
Ge18 -0.00001 -0.00006 -0.00043
Ge19 -0.14193 0.07930 0.00179
Ge20 -0.00128 0.00078 -0.00005
Ge21 -0.00013 -0.00001 0.00035
Ge22 -0.00019 -0.00003 0.00036
Ge23 -0.00013 0.00002 -0.00054
Ge24 -0.00012 -0.00001 -0.00009
Ge25 -0.00077 -0.00002 -0.00052
Ge26 0.00015 0.00000 0.00061
Ge27 0.00002 0.00003 -0.00061
Ge28 0.00011 -0.00002 0.00016
Ge29 -0.00016 0.00001 -0.00004
Ge30 -0.00007 0.00002 -0.00012
Ge31 -0.00020 -0.00001 0.00010
Ge32 0.00022 0.00001 -0.00068
Ge33 0.00002 0.00002 -0.00006
Ge34 -0.00008 0.00000 0.00008
Ge35 0.00019 0.00001 0.00058
Ge36 0.00005 0.00002 0.00000
Ge37 -0.00015 0.00001 0.00001
Ge38 0.00001 -0.00002 -0.00036
Ge39 0.00000 -0.00002 -0.00020
Ge40 -0.00010 0.00000 0.00037

Ge19 moved by -0.01299 0.00750 0.00000
Mg1 0.00009 0.00001 -0.00011
Mg2 0.00008 0.00000 0.00201
Ga1 -0.00035 0.00016 0.00123
Ga2 0.00057 -0.00002 -0.00142
Ga3 0.00050 0.00001 0.00009
Ga4 -0.00042 -0.00002 -0.00089
Ge1 0.00032 -0.00001 0.00022
Ge2 0.00052 -0.00027 0.00058
Ge3 -0.13073 0.07818 -0.00170
Ge4 0.00125 -0.00081 0.00025
Ge5 -0.00021 0.00005 -0.00024
Ge6 -0.00031 -0.00002 0.00123
Ge7 -0.00021 0.00010 0.00052
Ge8 0.00030 -0.00012 -0.00114
Ge9 -0.00979 0.00586 -0.00050
Ge10 -0.00239 0.00152 0.00033
Ge11 0.00025 -0.00002 -0.00012
Ge12 -0.00026 0.00002 -0.00038
Ge13 -0.00014 0.00001 -0.00041
Ge14 0.00087 -0.00045 -0.00024
Ge15 -0.00020 0.00001 0.00009
Ge16 0.00012 0.00000 -0.00006
Ge17 0.00040 -0.00009 -0.00006
Ge18 -0.00011 0.00000 -0.00043
Ge19 0.13971 -0.08330 0.00180
Ge20 0.00145 -0.00080 -0.00005
Ge21 -0.00015 0.00000 0.00035
Ge22 -0.00019 -0.00003 0.00036
Ge23 -0.00013 0.00002 -0.00054
Ge24 -0.00012 -0.00001 -0.00009
Ge25 -0.00077 -0.00002 -0.00052
Ge26 0.00016 -0.00001 0.00061
Ge27 0.00003 0.00003 -0.00061
Ge28 0.00011 -0.00002 0.00016
Ge29 -0.00016 0.00001 -0.00004
Ge30 -0.00007 0.00002 -0.00012
Ge31 -0.00020 -0.00001 0.00010
Ge32 0.00022 0.00001 -0.00068
Ge33 0.00005 0.00000 -0.00006
Ge34 -0.00008 0.00000 0.00008
Ge35 0.00019 0.00000 0.00058
Ge36 0.00005 0.00002 0.00000
Ge37 -0.00016 0.00002 0.00001
Ge38 0.00002 -0.00003 -0.00036
Ge39 0.00000 -0.00002 -0.00020
Ge40 -0.00010 0.00000 0.00037

Ge19 moved by 0.00024 0.00042 0.01499
Mg1 0.00011 0.00000 -0.00003
Mg2 0.00009 0.00000 0.00197
Ga1 -0.00005 0.00000 0.00116
Ga2 0.00055 -0.00002 -0.00152
Ga3 0.00050 0.00001 0.00005
Ga4 -0.00042 -0.00002 -0.00093
Ge1 0.00030 0.00000 0.00029
Ge2 0.00011 -0.00005 0.00094
Ge3 0.00253 0.00415 0.07959
Ge4 -0.00007 -0.00005 0.00923
Ge5 -0.00012 0.00000 -0.00026
Ge6 -0.00036 0.00001 0.00120
Ge7 -0.00006 0.00002 0.00033
Ge8 0.00011 -0.00001 -0.00072
Ge9 0.00037 0.00031 0.09288
Ge10 0.00025 0.00010 -0.00076
Ge11 0.00022 -0.00001 -0.00016
Ge12 -0.00022 0.00001 -0.00032
Ge13 -0.00012 0.00000 -0.00048
Ge14 0.00005 -0.00002 0.00243
Ge15 -0.00018 0.00000 0.00010
Ge16 0.00006 0.00002 -0.00053
Ge17 0.00020 0.00001 0.00008
Ge18 -0.00006 -0.00003 -0.00057
Ge19 -0.00251 -0.00442 -0.19211
Ge20 0.00007 -0.00004 0.00859
Ge21 -0.00014 0.00000 0.00038
Ge22 -0.00019 -0.00003 0.00038
Ge23 -0.00013 0.00002 -0.00055
Ge24 -0.00012 -0.00001 -0.00007
Ge25 -0.00077 -0.00002 -0.00047
Ge26 0.00015 -0.00001 0.00059
Ge27 0.00003 0.00003 -0.00056
Ge28 0.00011 -0.00002 0.00014
Ge29 -0.00016 0.00001 -0.00005
Ge30 -0.00007 0.00002 -0.00012
Ge31 -0.00020 -0.00001 0.00005
Ge32 0.00022 0.00001 -0.00064
Ge33 0.00003 0.00001 -0.00009
Ge34 -0.00008 0.00000 0.00005
Ge35 0.00019 0.00001 0.00063
Ge36 0.00005 0.00002 -0.00002
Ge37 -0.00016 0.00002 0.00002
Ge38 0.00001 -0.00003 -0.00038
Ge39 0.00000 -0.00002 -0.00018
Ge40 -0.00010 0.00000 0.00039

Ge19 moved by -0.00024 -0.00042 -0.01499
Mg1 0.00011 0.00000 -0.00021
Mg2 0.00009 0.00000 0.00205
Ga1 -0.00006 -0.00001 0.00123
Ga2 0.00055 -0.00001 -0.00127
Ga3 0.00050 0.00001 0.00012
Ga4 -0.00042 -0.00002 -0.00086
Ge1 0.00030 0.00000 0.00014
Ge2 0.00012 -0.00002 0.00016
Ge3 -0.00233 -0.00429 -0.07873
Ge4 -0.00003 0.00004 -0.00848
Ge5 -0.00012 -0.00001 -0.00019
Ge6 -0.00036 0.00001 0.00126
Ge7 -0.00007 0.00001 0.00070
Ge8 0.00011 0.00000 -0.00154
Ge9 -0.00001 -0.00033 -0.08754
Ge10 0.00016 -0.00007 0.00143
Ge11 0.00022 -0.00001 -0.00008
Ge12 -0.00022 0.00000 -0.00045
Ge13 -0.00013 0.00000 -0.00032
Ge14 0.00008 0.00003 -0.00299
Ge15 -0.00019 0.00000 0.00007
Ge16 0.00006 0.00003 0.00044
Ge17 0.00021 0.00002 -0.00021
Ge18 -0.00006 -0.00003 -0.00027
Ge19 0.00268 0.00458 0.18529
Ge20 0.00012 0.00004 -0.00905
Ge21 -0.00014 0.00000 0.00031
Ge22 -0.00019 -0.00003 0.00034
Ge23 -0.00013 0.00002 -0.00052
Ge24 -0.00012 -0.00001 -0.00010
Ge25 -0.00077 -0.00002 -0.00057
Ge26 0.00015 -0.00001 0.00063
Ge27 0.00003 0.00003 -0.00066
Ge28 0.00011 -0.00002 0.00017
Ge29 -0.00016 0.00001 -0.00002
Ge30 -0.00007 0.00002 -0.00012
Ge31 -0.00020 -0.00001 0.00014
Ge32 0.00022 0.00001 -0.00072
Ge33 0.00003 0.00001 -0.00003
Ge34 -0.00008 0.00000 0.00010
Ge35 0.00019 0.00001 0.00053
Ge36 0.00005 0.00002 0.00002
Ge37 -0.00016 0.00002 -0.00001
Ge38 0.00001 -0.00003 -0.00033
Ge39 0.00000 -0.00002 -0.00021
Ge40 -0.00010 0.00000 0.00036

Ge20 moved by 0.01299 -0.00750 0.00000
Mg1 0.00012 0.00000 -0.00012
Mg2 0.00009 0.00000 0.00200
Ga1 0.00000 -0.00004 0.00123
Ga2 0.00054 -0.00001 -0.00142
Ga3 0.00050 0.00001 0.00008
Ga4 -0.00042 -0.00002 -0.00090
Ge1 0.00023 0.00004 0.00023
Ge2 -0.00119 0.00070 0.00064
Ge3 0.01029 -0.00575 -0.00054
Ge4 -0.00049 0.00024 0.00022
Ge5 -0.00009 -0.00002 -0.00025
Ge6 -0.00038 0.00002 0.00123
Ge7 -0.00002 -0.00002 0.00052
Ge8 0.00007 0.00001 -0.00115
Ge9 0.00298 -0.00159 -0.00015
Ge10 0.00072 -0.00028 0.00032
Ge11 0.00021 0.00000 -0.00012
Ge12 -0.00021 0.00000 -0.00038
Ge13 -0.00011 0.00000 -0.00041
Ge14 0.13346 -0.07440 -0.00177
Ge15 -0.00018 0.00000 0.00009
Ge16 -0.00089 0.00059 -0.00005
Ge17 -0.00044 0.00039 -0.00005
Ge18 0.00011 -0.00013 -0.00044
Ge19 -0.00136 0.00074 0.00012
Ge20 -0.14222 0.07952 0.00163
Ge21 -0.00014 0.00000 0.00035
Ge22 -0.00019 -0.00003 0.00036
Ge23 -0.00013 0.00002 -0.00054
Ge24 -0.00012 -0.00001 -0.00009
Ge25 -0.00077 -0.00002 -0.00051
Ge26 0.00015 0.00000 0.00061
Ge27 0.00003 0.00003 -0.00060
Ge28 0.00011 -0.00002 0.00015
Ge29 -0.00016 0.00001 -0.00003
Ge30 -0.00007 0.00002 -0.00012
Ge31 -0.00019 -0.00001 0.00009
Ge32 0.00022 0.00001 -0.00068
Ge33 0.00003 0.00001 -0.00006
Ge34 -0.00008 0.00000 0.00008
Ge35 0.00018 0.00001 0.00058
Ge36 0.00005 0.00002 0.00000
Ge37 -0.00015 0.00001 0.00001
Ge38 0.00001 -0.00002 -0.00036
Ge39 0.00000 -0.00002 -0.00020
Ge40 -0.00010 0.00000 0.00037

Ge20 moved by -0.01299 0.00750 0.00000
Mg1 0.00010 0.00001 -0.00012
Mg2 0.00008 0.00000 0.00200
Ga1 -0.00012 0.00003 0.00123
Ga2 0.00056 -0.00002 -0.00142
Ga3 0.00050 0.00001 0.00008
Ga4 -0.00042 -0.00002 -0.00090
Ge1 0.00037 -0.00004 0.00022
Ge2 0.00140 -0.00080 0.00064
Ge3 -0.00992 0.00591 -0.00054
Ge4 0.00038 -0.00027 0.00022
Ge5 -0.00015 0.00001 -0.00025
Ge6 -0.00034 0.00000 0.00123
Ge7 -0.00012 0.00004 0.00052
Ge8 0.00015 -0.00003 -0.00115
Ge9 -0.00259 0.00162 -0.00015
Ge10 -0.00031 0.00031 0.00032
Ge11 0.00023 -0.00002 -0.00012
Ge12 -0.00024 0.00001 -0.00038
Ge13 -0.00014 0.00002 -0.00041
Ge14 -0.13107 0.07833 -0.00178
Ge15 -0.00019 0.00001 0.00009
Ge16 0.00103 -0.00052 -0.00005
Ge17 0.00086 -0.00036 -0.00005
Ge18 -0.00024 0.00007 -0.00044
Ge19 0.00138 -0.00084 0.00012
Ge20 0.14011 -0.08349 0.00163
Ge21 -0.00014 0.00000 0.00035
Ge22 -0.00019 -0.00003 0.00036
Ge23 -0.00013 0.00002 -0.00054
Ge24 -0.00012 -0.00001 -0.00009
Ge25 -0.00077 -0.00002 -0.00051
Ge26 0.00016 -0.00001 0.00061
Ge27 0.00002 0.00003 -0.00060
Ge28 0.00011 -0.00002 0.00015
Ge29 -0.00016 0.00001 -0.00003
Ge30 -0.00007 0.00002 -0.00012
Ge31 -0.00021 0.00000 0.00009
Ge32 0.00022 0.00001 -0.00068
Ge33 0.00004 0.00001 -0.00006
Ge34 -0.00008 0.00000 0.00008
Ge35 0.00020 0.00000 0.00058
Ge36 0.00005 0.00002 0.00000
Ge37 -0.00016 0.00002 0.00001
Ge38 0.00002 -0.00003 -0.00036
Ge39 0.00000 -0.00002 -0.00020
Ge40 -0.00010 0.00000 0.00037

Ge20 moved by 0.00024 0.00042 0.01499
Mg1 0.00011 0.00000 -0.00004
Mg2 0.00009 0.00000 0.00192
Ga1 -0.00006 0.00000 0.00135
Ga2 0.00055 -0.00002 -0.00154
Ga3 0.00050 0.00001 -0.00003
Ga4 -0.00042 -0.00002 -0.00100
Ge1 0.00030 0.00000 0.00030
Ge2 0.00009 -0.00008 0.00957
Ge3 0.00032 0.00032 0.09333
Ge4 -0.00006 -0.00002 0.00052
Ge5 -0.00012 0.00000 -0.00032
Ge6 -0.00036 0.00001 0.00122
Ge7 -0.00007 0.00001 0.00045
Ge8 0.00011 -0.00001 -0.00108
Ge9 0.00024 0.00010 -0.00109
Ge10 0.00021 0.00003 0.00004
Ge11 0.00022 -0.00001 -0.00016
Ge12 -0.00022 0.00001 -0.00034
Ge13 -0.00012 0.00001 -0.00058
Ge14 0.00245 0.00415 0.07924
Ge15 -0.00019 0.00000 0.00010
Ge16 0.00004 0.00000 0.00253
Ge17 0.00019 -0.00001 0.00040
Ge18 -0.00006 -0.00002 -0.00095
Ge19 0.00001 -0.00006 0.00905
Ge20 -0.00245 -0.00441 -0.19263
Ge21 -0.00014 0.00000 0.00038
Ge22 -0.00019 -0.00003 0.00038
Ge23 -0.00013 0.00002 -0.00054
Ge24 -0.00012 -0.00001 -0.00009
Ge25 -0.00077 -0.00001 -0.00035
Ge26 0.00015 -0.00001 0.00061
Ge27 0.00002 0.00003 -0.00047
Ge28 0.00011 -0.00002 0.00011
Ge29 -0.00016 0.00001 -0.00003
Ge30 -0.00007 0.00002 -0.00009
Ge31 -0.00020 -0.00001 0.00001
Ge32 0.00022 0.00001 -0.00064
Ge33 0.00003 0.00001 -0.00008
Ge34 -0.00008 0.00000 0.00006
Ge35 0.00019 0.00001 0.00065
Ge36 0.00005 0.00002 -0.00001
Ge37 -0.00016 0.00002 0.00001
Ge38 0.00001 -0.00003 -0.00037
Ge39 0.00000 -0.00002 -0.00019
Ge40 -0.00010 0.00000 0.00038

Ge20 moved by -0.00024 -0.00042 -0.01499
Mg1 0.00011 0.00000 -0.00021
Mg2 0.00009 0.00000 0.00211
Ga1 -0.00006 -0.00001 0.00101
Ga2 0.00055 -0.00001 -0.00124
Ga3 0.00050 0.00001 0.00021
Ga4 -0.00042 -0.00002 -0.00077
Ge1 0.00030 0.00000 0.00014
Ge2 0.00014 0.00001 -0.00874
Ge3 -0.00005 -0.00032 -0.08803
Ge4 -0.00004 0.00001 -0.00009
Ge5 -0.00012 -0.00001 -0.00012
Ge6 -0.00036 0.00001 0.00124
Ge7 -0.00007 0.00001 0.00060
Ge8 0.00011 -0.00001 -0.00119
Ge9 0.00014 -0.00008 0.00082
Ge10 0.00020 0.00000 0.00059
Ge11 0.00022 -0.00001 -0.00009
Ge12 -0.00022 0.00001 -0.00043
Ge13 -0.00013 0.00000 -0.00022
Ge14 -0.00243 -0.00431 -0.07841
Ge15 -0.00019 0.00000 0.00007
Ge16 0.00008 0.00006 -0.00262
Ge17 0.00022 0.00004 -0.00058
Ge18 -0.00006 -0.00003 0.00015
Ge19 0.00006 0.00003 -0.00860
Ge20 0.00275 0.00461 0.18534
Ge21 -0.00014 0.00000 0.00032
Ge22 -0.00019 -0.00003 0.00035
Ge23 -0.00013 0.00002 -0.00053
Ge24 -0.00012 -0.00001 -0.00008
Ge25 -0.00077 -0.00002 -0.00071
Ge26 0.00015 -0.00001 0.00060
Ge27 0.00003 0.00003 -0.00076
Ge28 0.00011 -0.00002 0.00021
Ge29 -0.00016 0.00001 -0.00004
Ge30 -0.00007 0.00002 -0.00016
Ge31 -0.00020 -0.00001 0.00018
Ge32 0.00022 0.00001 -0.00072
Ge33 0.00003 0.00001 -0.00004
Ge34 -0.00008 0.00000 0.00009
Ge35 0.00019 0.00001 0.00051
Ge36 0.00005 0.00002 0.00001
Ge37 -0.00016 0.00002 0.00000
Ge38 0.00001 -0.00003 -0.00034
Ge39 0.00000 -0.00002 -0.00021
Ge40 -0.00010 0.00000 0.00037

Ge21 moved by 0.01299 -0.00750 0.00000
Mg1 0.00010 0.00001 -0.00012
Mg2 0.00008 0.00000 0.00201
Ga1 -0.00006 -0.00001 0.00120
Ga2 0.00051 0.00001 -0.00141
Ga3 0.00050 0.00001 0.00009
Ga4 -0.00042 -0.00002 -0.00088
Ge1 0.00030 0.00000 0.00022
Ge2 0.00012 -0.00004 0.00057
Ge3 0.00014 0.00002 -0.00019
Ge4 -0.00004 -0.00002 0.00021
Ge5 -0.00016 0.00002 -0.00023
Ge6 -0.00043 0.00005 0.00123
Ge7 -0.00011 0.00004 0.00052
Ge8 0.00014 -0.00003 -0.00114
Ge9 0.00018 0.00001 -0.00016
Ge10 0.00019 0.00003 0.00032
Ge11 -0.00054 0.00042 -0.00010
Ge12 -0.00064 0.00024 -0.00038
Ge13 -0.00012 0.00000 -0.00040
Ge14 0.00006 0.00000 -0.00025
Ge15 -0.00161 0.00084 0.00013
Ge16 0.00006 0.00003 -0.00005
Ge17 0.00021 0.00002 -0.00006
Ge18 -0.00006 -0.00003 -0.00042
Ge19 0.00004 -0.00002 0.00007
Ge20 0.00010 0.00000 -0.00010
Ge21 -0.14012 0.08347 0.00205
Ge22 -0.00040 0.00009 0.00036
Ge23 -0.00008 -0.00001 -0.00054
Ge24 -0.00012 -0.00001 -0.00008
Ge25 -0.00077 -0.00001 -0.00053
Ge26 0.00015 -0.00001 0.00060
Ge27 0.00002 0.00003 -0.00062
Ge28 0.00012 -0.00002 0.00016
Ge29 -0.00015 0.00000 -0.00004
Ge30 -0.00007 0.00002 -0.00012
Ge31 -0.00020 -0.00001 0.00010
Ge32 0.00022 0.00001 -0.00068
Ge33 0.13123 -0.07836 -0.00155
Ge34 0.00020 -0.00016 0.00008
Ge35 0.00019 0.00001 0.00058
Ge36 0.00267 -0.00149 0.00002
Ge37 -0.00115 0.00063 0.00003
Ge38 0.00984 -0.00578 -0.00068
Ge39 -0.00001 -0.00001 -0.00020
Ge40 -0.00013 0.00002 0.00037

Ge21 moved by -0.01299 0.00750 0.00000
Mg1 0.00012 0.00000 -0.00012
Mg2 0.00009 0.00000 0.00201
Ga1 -0.00006 -0.00001 0.00120
Ga2 0.00060 -0.00004 -0.00141
Ga3 0.00050 0.00001 0.00009
Ga4 -0.00042 -0.00002 -0.00088
Ge1 0.00030 0.00000 0.00022
Ge2 0.00011 -0.00003 0.00057
Ge3 0.00015 0.00001 -0.00019
Ge4 -0.00007 0.00000 0.00021
Ge5 -0.00008 -0.00003 -0.00023
Ge6 -0.00028 -0.00004 0.00123
Ge7 -0.00002 -0.00001 0.00052
Ge8 0.00008 0.00001 -0.00114
Ge9 0.00020 0.00000 -0.00016
Ge10 0.00022 0.00000 0.00032
Ge11 0.00097 -0.00045 -0.00010
Ge12 0.00019 -0.00023 -0.00038
Ge13 -0.00013 0.00000 -0.00040
Ge14 0.00006 0.00000 -0.00025
Ge15 0.00126 -0.00081 0.00013
Ge16 0.00006 0.00003 -0.00005
Ge17 0.00021 0.00002 -0.00006
Ge18 -0.00006 -0.00003 -0.00042
Ge19 0.00002 -0.00001 0.00007
Ge20 0.00009 0.00000 -0.00010
Ge21 0.14212 -0.07951 0.00204
Ge22 0.00001 -0.00014 0.00036
Ge23 -0.00017 0.00004 -0.00054
Ge24 -0.00012 -0.00001 -0.00008
Ge25 -0.00077 -0.00002 -0.00053
Ge26 0.00015 -0.00001 0.00060
Ge27 0.00003 0.00003 -0.00062
Ge28 0.00011 -0.00002 0.00016
Ge29 -0.00017 0.00001 -0.00004
Ge30 -0.00007 0.00002 -0.00012
Ge31 -0.00020 -0.00001 0.00010
Ge32 0.00022 0.00001 -0.00068
Ge33 -0.13343 0.07447 -0.00153
Ge34 -0.00037 0.00017 0.00008
Ge35 0.00019 0.00001 0.00058
Ge36 -0.00258 0.00154 0.00003
Ge37 0.00087 -0.00054 0.00003
Ge38 -0.00988 0.00560 -0.00070
Ge39 0.00000 -0.00002 -0.00020
Ge40 -0.00008 -0.00001 0.00037

Ge21 moved by 0.00024 0.00042 0.01499
Mg1 0.00011 0.00000 -0.00019
Mg2 0.00009 0.00000 0.00204
Ga1 -0.00006 -0.00001 0.00124
Ga2 0.00055 -0.00002 -0.00148
Ga3 0.00050 0.00001 0.00007
Ga4 -0.00042 -0.00002 -0.00090
Ge1 0.00030 0.00000 0.00024
Ge2 0.00011 -0.00004 0.00060
Ge3 0.00014 0.00002 -0.00022
Ge4 -0.00005 -0.00001 0.00025
Ge5 -0.00012 -0.00001 -0.00010
Ge6 -0.00036 0.00001 0.00080
Ge7 -0.00007 0.00001 0.00046
Ge8 0.00011 -0.00001 -0.00110
Ge9 0.00019 0.00001 -0.00019
Ge10 0.00020 0.00002 0.00026
Ge11 0.00020 -0.00003 0.00247
Ge12 -0.00023 -0.00001 0.00002
Ge13 -0.00012 0.00000 -0.00042
Ge14 0.00006 0.00000 -0.00028
Ge15 -0.00021 -0.00004 0.00855
Ge16 0.00006 0.00003 -0.00007
Ge17 0.00021 0.00002 -0.00004
Ge18 -0.00006 -0.00003 -0.00045
Ge19 0.00003 -0.00002 0.00010
Ge20 0.00009 0.00000 -0.00007
Ge21 -0.00268 -0.00442 -0.19204
Ge22 -0.00020 -0.00003 0.00078
Ge23 -0.00012 0.00002 -0.00048
Ge24 -0.00012 -0.00001 -0.00006
Ge25 -0.00077 -0.00002 -0.00057
Ge26 0.00015 0.00000 0.00060
Ge27 0.00003 0.00003 -0.00065
Ge28 0.00011 -0.00002 0.00013
Ge29 -0.00016 0.00001 -0.00007
Ge30 -0.00007 0.00002 -0.00006
Ge31 -0.00020 -0.00001 0.00007
Ge32 0.00022 0.00001 -0.00066
Ge33 0.00241 0.00416 0.07896
Ge34 -0.00008 0.00001 0.00009
Ge35 0.00019 0.00001 0.00060
Ge36 0.00010 0.00011 -0.00116
Ge37 -0.00017 -0.00001 0.00905
Ge38 0.00019 0.00027 0.09387
Ge39 0.00000 -0.00002 -0.00029
Ge40 -0.00010 0.00000 0.00027

Ge21 moved by -0.00024 -0.00042 -0.01499
Mg1 0.00011 0.00000 -0.00004
Mg2 0.00009 0.00000 0.00198
Ga1 -0.00006 0.00000 0.00112
Ga2 0.00056 -0.00001 -0.00126
Ga3 0.00050 0.00001 0.00013
Ga4 -0.00042 -0.00002 -0.00086
Ge1 0.00030 0.00000 0.00020
Ge2 0.00012 -0.00003 0.00054
Ge3 0.00014 0.00002 -0.00015
Ge4 -0.00005 -0.00001 0.00016
Ge5 -0.00012 -0.00001 -0.00037
Ge6 -0.00035 0.00001 0.00166
Ge7 -0.00007 0.00001 0.00054
Ge8 0.00011 -0.00001 -0.00118
Ge9 0.00019 0.00001 -0.00012
Ge10 0.00021 0.00002 0.00038
Ge11 0.00023 0.00002 -0.00270
Ge12 -0.00022 0.00002 -0.00082
Ge13 -0.00013 0.00000 -0.00039
Ge14 0.00006 0.00000 -0.00022
Ge15 -0.00016 0.00005 -0.00867
Ge16 0.00006 0.00003 -0.00002
Ge17 0.00021 0.00002 -0.00009
Ge18 -0.00006 -0.00003 -0.00040
Ge19 0.00003 -0.00002 0.00003
Ge20 0.00009 0.00000 -0.00013
Ge21 0.00250 0.00460 0.18538
Ge22 -0.00019 -0.00002 -0.00005
Ge23 -0.00013 0.00001 -0.00061
Ge24 -0.00012 -0.00001 -0.00010
Ge25 -0.00077 -0.00001 -0.00050
Ge26 0.00015 -0.00001 0.00060
Ge27 0.00003 0.00003 -0.00059
Ge28 0.00011 -0.00002 0.00020
Ge29 -0.00016 0.00001 -0.00001
Ge30 -0.00007 0.00002 -0.00021
Ge31 -0.00020 -0.00001 0.00012
Ge32 0.00022 0.00001 -0.00070
Ge33 -0.00244 -0.00430 -0.07749
Ge34 -0.00009 0.00000 0.00002
Ge35 0.00019 0.00001 0.00057
Ge36 0.00000 -0.00006 0.00120
Ge37 -0.00014 0.00005 -0.00884
Ge38 -0.00018 -0.00036 -0.08876
Ge39 0.00000 -0.00002 -0.00008
Ge40 -0.00010 0.00000 0.00052

Ge22 moved by 0.01299 -0.00750 0.00000
Mg1 0.00010 0.00001 -0.00012
Mg2 0.00009 -0.00001 0.00201
Ga1 -0.00005 -0.00001 0.00120
Ga2 0.00056 -0.00002 -0.00141
Ga3 0.00049 0.00001 0.00009
Ga4 -0.00041 -0.00002 -0.00088
Ge1 0.00030 0.00000 0.00022
Ge2 0.00012 -0.00004 0.00057
Ge3 0.00014 0.00002 -0.00019
Ge4 -0.00005 -0.00001 0.00021
Ge5 -0.00013 0.00000 -0.00023
Ge6 -0.00035 0.00001 0.00123
Ge7 -0.00007 0.00001 0.00052
Ge8 0.00011 -0.00001 -0.00114
Ge9 0.00019 0.00001 -0.00016
Ge10 0.00021 0.00002 0.00032
Ge11 0.00023 -0.00001 -0.00012
Ge12 -0.00023 0.00001 -0.00038
Ge13 -0.00013 0.00000 -0.00040
Ge14 0.00006 0.00000 -0.00025
Ge15 -0.00024 0.00003 0.00009
Ge16 0.00006 0.00003 -0.00005
Ge17 0.00020 0.00002 -0.00006
Ge18 -0.00006 -0.00003 -0.00042
Ge19 0.00003 -0.00002 0.00007
Ge20 0.00009 0.00000 -0.00010
Ge21 -0.00035 0.00011 0.00035
Ge22 -0.14140 0.07887 0.00204
Ge23 0.00277 -0.00165 -0.00052
Ge24 -0.00024 0.00006 -0.00008
Ge25 -0.00074 -0.00003 -0.00053
Ge26 0.00015 -0.00001 0.00060
Ge27 0.00002 0.00003 -0.00062
Ge28 0.00009 -0.00001 0.00016
Ge29 0.00045 -0.00034 -0.00003
Ge30 0.00007 -0.00006 -0.00013
Ge31 -0.00020 -0.00001 0.00010
Ge32 0.00022 0.00001 -0.00068
Ge33 0.00011 -0.00003 -0.00006
Ge34 0.00982 -0.00564 -0.00025
Ge35 0.00019 0.00001 0.00058
Ge36 0.13285 -0.07405 -0.00148
Ge37 -0.00211 0.00113 0.00005
Ge38 -0.00085 0.00048 -0.00033
Ge39 -0.00053 0.00028 -0.00019
Ge40 -0.00160 0.00083 0.00040

Ge22 moved by -0.01299 0.00750 0.00000
Mg1 0.00011 0.00000 -0.00012
Mg2 0.00008 0.00000 0.00201
Ga1 -0.00007 0.00000 0.00120
Ga2 0.00055 -0.00001 -0.00141
Ga3 0.00051 0.00000 0.00009
Ga4 -0.00043 -0.00002 -0.00088
Ge1 0.00030 0.00000 0.00022
Ge2 0.00011 -0.00003 0.00057
Ge3 0.00014 0.00002 -0.00019
Ge4 -0.00005 -0.00001 0.00021
Ge5 -0.00011 -0.00001 -0.00023
Ge6 -0.00036 0.00001 0.00123
Ge7 -0.00006 0.00001 0.00052
Ge8 0.00011 -0.00001 -0.00114
Ge9 0.00019 0.00001 -0.00016
Ge10 0.00020 0.00002 0.00032
Ge11 0.00021 0.00000 -0.00012
Ge12 -0.00021 0.00000 -0.00038
Ge13 -0.00012 0.00000 -0.00040
Ge14 0.00006 0.00000 -0.00025
Ge15 -0.00013 -0.00003 0.00009
Ge16 0.00006 0.00003 -0.00005
Ge17 0.00021 0.00002 -0.00006
Ge18 -0.00006 -0.00003 -0.00042
Ge19 0.00003 -0.00002 0.00007
Ge20 0.00009 0.00000 -0.00010
Ge21 0.00006 -0.00013 0.00035
Ge22 0.13875 -0.08286 0.00204
Ge23 -0.00301 0.00169 -0.00052
Ge24 -0.00001 -0.00007 -0.00008
Ge25 -0.00080 0.00000 -0.00053
Ge26 0.00015 -0.00001 0.00060
Ge27 0.00003 0.00003 -0.00062
Ge28 0.00013 -0.00003 0.00016
Ge29 -0.00076 0.00035 -0.00003
Ge30 -0.00021 0.00010 -0.00012
Ge31 -0.00020 -0.00001 0.00010
Ge32 0.00022 0.00001 -0.00068
Ge33 -0.00004 0.00005 -0.00006
Ge34 -0.00992 0.00576 -0.00026
Ge35 0.00019 0.00001 0.00058
Ge36 -0.13051 0.07798 -0.00147
Ge37 0.00179 -0.00112 0.00005
Ge38 0.00088 -0.00052 -0.00033
Ge39 0.00052 -0.00032 -0.00019
Ge40 0.00136 -0.00088 0.00040

Ge22 moved by 0.00024 0.00042 0.01499
Mg1 0.00011 0.00000 -0.00028
Mg2 0.00009 0.00000 0.00207
Ga1 -0.00006 -0.00001 0.00163
Ga2 0.00055 -0.00002 -0.00218
Ga3 0.00050 0.00001 -0.00007
Ga4 -0.00042 -0.00002 -0.00098
Ge1 0.00030 0.00000 0.00024
Ge2 0.00011 -0.00004 0.00059
Ge3 0.00014 0.00002 -0.00020
Ge4 -0.00005 -0.00001 0.00023
Ge5 -0.00012 -0.00001 -0.00016
Ge6 -0.00036 0.00001 0.00137
Ge7 -0.00007 0.00001 0.00084
Ge8 0.00011 -0.00001 -0.00119
Ge9 0.00019 0.00001 -0.00017
Ge10 0.00021 0.00002 0.00031
Ge11 0.00022 -0.00001 -0.00018
Ge12 -0.00022 0.00001 -0.00038
Ge13 -0.00012 0.00000 -0.00041
Ge14 0.00006 0.00000 -0.00027
Ge15 -0.00019 0.00000 -0.00002
Ge16 0.00006 0.00003 -0.00006
Ge17 0.00021 0.00002 -0.00005
Ge18 -0.00006 -0.00003 -0.00044
Ge19 0.00003 -0.00002 0.00009
Ge20 0.00009 0.00000 -0.00009
Ge21 -0.00015 -0.00001 0.00078
Ge22 -0.00272 -0.00441 -0.19147
Ge23 -0.00007 0.00011 -0.00081
Ge24 -0.00012 -0.00001 -0.00051
Ge25 -0.00077 -0.00001 -0.00051
Ge26 0.00015 -0.00001 0.00062
Ge27 0.00003 0.00003 -0.00067
Ge28 0.00011 -0.00002 0.00006
Ge29 -0.00014 0.00003 0.00019
Ge30 -0.00006 0.00003 0.00003
Ge31 -0.00020 -0.00001 0.00008
Ge32 0.00022 0.00001 -0.00068
Ge33 0.00003 0.00001 -0.00069
Ge34 0.00009 0.00030 0.09452
Ge35 0.00019 0.00001 0.00059
Ge36 0.00242 0.00415 0.07598
Ge37 -0.00019 -0.00005 0.01059
Ge38 0.00000 -0.00005 0.00217
Ge39 -0.00001 -0.00003 -0.00032
Ge40 -0.00013 -0.00004 0.00979

Ge22 moved by -0.00024 -0.00042 -0.01499
Mg1 0.00011 0.00000 0.00007
Mg2 0.00009 0.00000 0.00194
Ga1 -0.00006 0.00000 0.00070
Ga2 0.00055 -0.00001 -0.00052
Ga3 0.00050 0.00001 0.00031
Ga4 -0.00042 -0.00002 -0.00076
Ge1 0.00030 0.00000 0.00020
Ge2 0.00012 -0.00003 0.00055
Ge3 0.00014 0.00002 -0.00016
Ge4 -0.00005 -0.00001 0.00018
Ge5 -0.00012 -0.00001 -0.00032
Ge6 -0.00036 0.00001 0.00107
Ge7 -0.00007 0.00001 0.00014
Ge8 0.00011 -0.00001 -0.00109
Ge9 0.00019 0.00001 -0.00014
Ge10 0.00020 0.00002 0.00033
Ge11 0.00022 -0.00001 -0.00009
Ge12 -0.00022 0.00001 -0.00038
Ge13 -0.00013 0.00000 -0.00040
Ge14 0.00006 0.00000 -0.00023
Ge15 -0.00018 0.00001 0.00020
Ge16 0.00006 0.00003 -0.00003
Ge17 0.00021 0.00002 -0.00008
Ge18 -0.00006 -0.00003 -0.00040
Ge19 0.00003 -0.00002 0.00005
Ge20 0.00009 0.00000 -0.00012
Ge21 -0.00014 0.00000 -0.00004
Ge22 0.00244 0.00454 0.18407
Ge23 -0.00018 -0.00007 -0.00033
Ge24 -0.00012 0.00000 0.00043
Ge25 -0.00077 -0.00002 -0.00058
Ge26 0.00015 0.00000 0.00058
Ge27 0.00003 0.00003 -0.00056
Ge28 0.00011 -0.00002 0.00027
Ge29 -0.00017 -0.00001 -0.00033
Ge30 -0.00007 0.00002 -0.00033
Ge31 -0.00020 -0.00001 0.00012
Ge32 0.00022 0.00001 -0.00067
Ge33 0.00003 0.00001 0.00057
Ge34 -0.00027 -0.00033 -0.08870
Ge35 0.00019 0.00001 0.00057
Ge36 -0.00242 -0.00427 -0.07370
Ge37 -0.00012 0.00007 -0.01110
Ge38 0.00003 0.00000 -0.00258
Ge39 0.00001 0.00000 0.00007
Ge40 -0.00007 0.00005 -0.00878

Ge23 moved by 0.01299 -0.00750 0.00000
Mg1 0.00011 0.00000 -0.00012
Mg2 0.00006 0.00001 0.00202
Ga1 -0.00006 0.00000 0.00120
Ga2 0.00055 -0.00001 -0.00140
Ga3 0.00049 0.00002 0.00010
Ga4 -0.00042 -0.00002 -0.00088
Ge1 0.00030 0.00000 0.00022
Ge2 0.00011 -0.00003 0.00057
Ge3 0.00014 0.00002 -0.00019
Ge4 -0.00005 -0.00001 0.00021
Ge5 -0.00012 -0.00001 -0.00023
Ge6 -0.00035 0.00001 0.00123
Ge7 -0.00006 0.00001 0.00052
Ge8 0.00011 -0.00001 -0.00114
Ge9 0.00019 0.00001 -0.00016
Ge10 0.00021 0.00001 0.00032
Ge11 0.00022 -0.00001 -0.00012
Ge12 -0.00023 0.00001 -0.00038
Ge13 -0.00012 0.00000 -0.00041
Ge14 0.00006 0.00000 -0.00025
Ge15 -0.00018 0.00000 0.00009
Ge16 0.00006 0.00003 -0.00005
Ge17 0.00021 0.00002 -0.00006
Ge18 -0.00006 -0.00003 -0.00042
Ge19 0.00003 -0.00002 0.00007
Ge20 0.00009 0.00000 -0.00010
Ge21 -0.00009 -0.00003 0.00035
Ge22 0.00269 -0.00170 0.00035
Ge23 -0.14037 0.08363 -0.00223
Ge24 -0.00083 0.00040 -0.00011
Ge25 -0.00084 0.00002 -0.00053
Ge26 0.00015 -0.00001 0.00060
Ge27 0.00001 0.00004 -0.00062
Ge28 0.00009 0.00000 0.00017
Ge29 -0.00156 0.00083 -0.00008
Ge30 -0.00055 0.00030 -0.00013
Ge31 -0.00020 -0.00001 0.00010
Ge32 0.00021 0.00002 -0.00068
Ge33 0.00003 0.00001 -0.00006
Ge34 -0.00155 0.00089 0.00005
Ge35 0.00019 0.00001 0.00058
Ge36 -0.00044 0.00031 0.00000
Ge37 0.00042 -0.00032 0.00000
Ge38 -0.00005 0.00001 -0.00036
Ge39 0.13128 -0.07842 0.00129
Ge40 0.01009 -0.00596 0.00069

Ge23 moved by -0.01299 0.00750 0.00000
Mg1 0.00011 0.00000 -0.00012
Mg2 0.00011 -0.00002 0.00202
Ga1 -0.00006 -0.00001 0.00120
Ga2 0.00056 -0.00002 -0.00140
Ga3 0.00051 0.00000 0.00010
Ga4 -0.00042 -0.00002 -0.00088
Ge1 0.00031 0.00000 0.00022
Ge2 0.00012 -0.00004 0.00057
Ge3 0.00014 0.00002 -0.00019
Ge4 -0.00005 -0.00001 0.00021
Ge5 -0.00012 0.00000 -0.00023
Ge6 -0.00036 0.00001 0.00123
Ge7 -0.00007 0.00002 0.00052
Ge8 0.00011 -0.00001 -0.00114
Ge9 0.00019 0.00001 -0.00016
Ge10 0.00020 0.00002 0.00032
Ge11 0.00022 -0.00001 -0.00012
Ge12 -0.00022 0.00000 -0.00038
Ge13 -0.00013 0.00001 -0.00041
Ge14 0.00006 0.00000 -0.00025
Ge15 -0.00019 0.00001 0.00009
Ge16 0.00006 0.00003 -0.00005
Ge17 0.00021 0.00002 -0.00006
Ge18 -0.00006 -0.00003 -0.00042
Ge19 0.00003 -0.00002 0.00007
Ge20 0.00009 0.00000 -0.00010
Ge21 -0.00019 0.00002 0.00035
Ge22 -0.00308 0.00164 0.00035
Ge23 0.14240 -0.07964 -0.00222
Ge24 0.00058 -0.00041 -0.00011
Ge25 -0.00070 -0.00006 -0.00053
Ge26 0.00015 -0.00001 0.00060
Ge27 0.00004 0.00002 -0.00062
Ge28 0.00014 -0.00003 0.00017
Ge29 0.00126 -0.00080 -0.00008
Ge30 0.00041 -0.00025 -0.00013
Ge31 -0.00021 -0.00001 0.00010
Ge32 0.00023 0.00001 -0.00068
Ge33 0.00003 0.00001 -0.00006
Ge34 0.00142 -0.00082 0.00005
Ge35 0.00020 0.00000 0.00058
Ge36 0.00054 -0.00026 0.00000
Ge37 -0.00073 0.00035 0.00000
Ge38 0.00007 -0.00006 -0.00036
Ge39 -0.13354 0.07448 0.00128
Ge40 -0.01036 0.00585 0.00069

Ge23 moved by 0.00024 0.00042 0.01499
Mg1 0.00011 0.00000 -0.00007
Mg2 0.00008 0.00000 0.00187
Ga1 -0.00006 0.00000 0.00111
Ga2 0.00055 -0.00001 -0.00123
Ga3 0.00050 0.00001 0.00043
Ga4 -0.00042 -0.00002 -0.00065
Ge1 0.00030 0.00000 0.00022
Ge2 0.00012 -0.00003 0.00057
Ge3 0.00014 0.00002 -0.00018
Ge4 -0.00005 -0.00001 0.00019
Ge5 -0.00012 -0.00001 -0.00026
Ge6 -0.00036 0.00001 0.00119
Ge7 -0.00007 0.00001 0.00044
Ge8 0.00011 -0.00001 -0.00114
Ge9 0.00019 0.00001 -0.00014
Ge10 0.00021 0.00002 0.00033
Ge11 0.00022 -0.00001 -0.00011
Ge12 -0.00022 0.00001 -0.00039
Ge13 -0.00013 0.00000 -0.00043
Ge14 0.00006 0.00000 -0.00025
Ge15 -0.00019 0.00000 0.00008
Ge16 0.00006 0.00003 -0.00005
Ge17 0.00021 0.00002 -0.00005
Ge18 -0.00006 -0.00003 -0.00042
Ge19 0.00003 -0.00002 0.00006
Ge20 0.00009 0.00000 -0.00010
Ge21 -0.00014 0.00000 0.00042
Ge22 -0.00014 0.00006 0.00016
Ge23 -0.00279 -0.00460 -0.18269
Ge24 -0.00013 -0.00003 0.00144
Ge25 -0.00077 -0.00002 -0.00050
Ge26 0.00015 -0.00001 0.00052
Ge27 0.00003 0.00003 -0.00054
Ge28 0.00011 -0.00002 0.00035
Ge29 -0.00018 -0.00004 0.00980
Ge30 -0.00007 0.00001 -0.00096
Ge31 -0.00020 -0.00001 0.00009
Ge32 0.00022 0.00001 -0.00063
Ge33 0.00003 0.00001 -0.00017
Ge34 -0.00011 -0.00005 0.00939
Ge35 0.00019 0.00001 0.00060
Ge36 0.00004 0.00001 -0.00023
Ge37 -0.00015 0.00003 0.00014
Ge38 0.00001 -0.00003 -0.00087
Ge39 0.00249 0.00430 0.07458
Ge40 0.00009 0.00034 0.08808

Ge23 moved by -0.00024 -0.00042 -0.01499
Mg1 0.00011 0.00000 -0.00016
Mg2 0.00009 0.00000 0.00217
Ga1 -0.00006 -0.00001 0.00126
Ga2 0.00055 -0.00002 -0.00154
Ga3 0.00050 0.00001 -0.00020
Ga4 -0.00042 -0.00002 -0.00110
Ge1 0.00030 0.00000 0.00022
Ge2 0.00011 -0.00004 0.00057
Ge3 0.00014 0.00002 -0.00019
Ge4 -0.00005 -0.00001 0.00022
Ge5 -0.00012 -0.00001 -0.00021
Ge6 -0.00036 0.00001 0.00126
Ge7 -0.00007 0.00001 0.00058
Ge8 0.00011 -0.00001 -0.00114
Ge9 0.00019 0.00001 -0.00017
Ge10 0.00020 0.00002 0.00031
Ge11 0.00022 -0.00001 -0.00013
Ge12 -0.00022 0.00001 -0.00037
Ge13 -0.00013 0.00000 -0.00038
Ge14 0.00006 0.00000 -0.00026
Ge15 -0.00019 0.00000 0.00010
Ge16 0.00006 0.00003 -0.00004
Ge17 0.00021 0.00002 -0.00007
Ge18 -0.00006 -0.00003 -0.00043
Ge19 0.00003 -0.00002 0.00008
Ge20 0.00009 0.00000 -0.00010
Ge21 -0.00014 -0.00001 0.00029
Ge22 -0.00025 -0.00012 0.00063
Ge23 0.00243 0.00444 0.18946
Ge24 -0.00011 0.00002 -0.00152
Ge25 -0.00077 -0.00001 -0.00055
Ge26 0.00015 -0.00001 0.00068
Ge27 0.00003 0.00003 -0.00069
Ge28 0.00011 -0.00002 0.00021
Ge29 -0.00013 0.00005 -0.00974
Ge30 -0.00006 0.00004 0.00043
Ge31 -0.00020 -0.00001 0.00010
Ge32 0.00022 0.00001 -0.00072
Ge33 0.00003 0.00001 0.00003
Ge34 -0.00006 0.00005 -0.00949
Ge35 0.00019 0.00001 0.00056
Ge36 0.00006 0.00004 0.00011
Ge37 -0.00017 0.00000 -0.00008
Ge38 0.00001 -0.00002 0.00007
Ge39 -0.00240 -0.00417 -0.07710
Ge40 -0.00028 -0.00031 -0.09300

Ge24 moved by 0.01299 -0.00750 0.00000
Mg1 0.00011 0.00000 -0.00012
Mg2 0.00049 -0.00024 0.00203
Ga1 -0.00006 -0.00001 0.00120
Ga2 0.00056 -0.00002 -0.00140
Ga3 0.00024 0.00016 0.00010
Ga4 -0.00053 0.00004 -0.00089
Ge1 0.00031 -0.00001 0.00022
Ge2 0.00012 -0.00004 0.00057
Ge3 0.00014 0.00002 -0.00019
Ge4 -0.00005 -0.00001 0.00021
Ge5 -0.00012 0.00000 -0.00023
Ge6 -0.00036 0.00001 0.00123
Ge7 -0.00007 0.00001 0.00052
Ge8 0.00011 -0.00001 -0.00114
Ge9 0.00019 0.00001 -0.00016
Ge10 0.00021 0.00002 0.00032
Ge11 0.00022 -0.00001 -0.00012
Ge12 -0.00022 0.00001 -0.00038
Ge13 -0.00014 0.00001 -0.00040
Ge14 0.00006 0.00000 -0.00025
Ge15 -0.00018 0.00000 0.00009
Ge16 0.00006 0.00003 -0.00005
Ge17 0.00021 0.00001 -0.00006
Ge18 -0.00007 -0.00002 -0.00042
Ge19 0.00003 -0.00002 0.00007
Ge20 0.00009 0.00000 -0.00010
Ge21 -0.00014 0.00000 0.00035
Ge22 -0.00031 0.00004 0.00036
Ge23 -0.00083 0.00042 -0.00051
Ge24 -0.14154 0.07902 0.00162
Ge25 0.00107 -0.00108 -0.00053
Ge26 0.00026 -0.00006 0.00061
Ge27 0.00047 -0.00022 -0.00062
Ge28 -0.00150 0.00087 0.00019
Ge29 0.13268 -0.07409 -0.00150
Ge30 0.01040 -0.00594 -0.00047
Ge31 -0.00023 0.00000 0.00010
Ge32 0.00024 0.00000 -0.00068
Ge33 0.00003 0.00001 -0.00006
Ge34 -0.00006 -0.00001 0.00007
Ge35 0.00022 -0.00001 0.00058
Ge36 0.00006 0.00002 0.00000
Ge37 -0.00020 0.00004 0.00000
Ge38 0.00002 -0.00003 -0.00036
Ge39 -0.00140 0.00078 -0.00016
Ge40 -0.00058 0.00028 0.00037

Ge24 moved by -0.01299 0.00750 0.00000
Mg1 0.00011 0.00000 -0.00012
Mg2 -0.00032 0.00023 0.00203
Ga1 -0.00006 0.00000 0.00120
Ga2 0.00055 -0.00001 -0.00140
Ga3 0.00076 -0.00014 0.00010
Ga4 -0.00031 -0.00008 -0.00089
Ge1 0.00029 0.00001 0.00022
Ge2 0.00011 -0.00003 0.00057
Ge3 0.00014 0.00002 -0.00019
Ge4 -0.00005 -0.00001 0.00021
Ge5 -0.00012 -0.00001 -0.00023
Ge6 -0.00036 0.00001 0.00123
Ge7 -0.00007 0.00001 0.00052
Ge8 0.00011 -0.00001 -0.00114
Ge9 0.00019 0.00001 -0.00016
Ge10 0.00020 0.00002 0.00032
Ge11 0.00022 -0.00001 -0.00012
Ge12 -0.00022 0.00001 -0.00038
Ge13 -0.00011 -0.00001 -0.00040
Ge14 0.00006 0.00000 -0.00025
Ge15 -0.00019 0.00000 0.00009
Ge16 0.00006 0.00003 -0.00005
Ge17 0.00020 0.00002 -0.00006
Ge18 -0.00006 -0.00003 -0.00042
Ge19 0.00003 -0.00002 0.00007
Ge20 0.00009 0.00000 -0.00010
Ge21 -0.00014 0.00000 0.00035
Ge22 -0.00008 -0.00009 0.00036
Ge23 0.00058 -0.00039 -0.00051
Ge24 0.13902 -0.08298 0.00162
Ge25 -0.00261 0.00104 -0.00053
Ge26 0.00005 0.00005 0.00061
Ge27 -0.00042 0.00028 -0.00062
Ge28 0.00169 -0.00096 0.00019
Ge29 -0.13073 0.07801 -0.00152
Ge30 -0.01047 0.00610 -0.00045
Ge31 -0.00018 -0.00002 0.00010
Ge32 0.00020 0.00003 -0.00068
Ge33 0.00003 0.00001 -0.00006
Ge34 -0.00011 0.00002 0.00007
Ge35 0.00017 0.00002 0.00058
Ge36 0.00004 0.00003 0.00000
Ge37 -0.00011 -0.00001 0.00000
Ge38 0.00001 -0.00002 -0.00036
Ge39 0.00139 -0.00083 -0.00016
Ge40 0.00038 -0.00027 0.00037

Ge24 moved by 0.00024 0.00042 0.01499
Mg1 0.00011 0.00000 -0.00016
Mg2 0.00009 0.00001 0.00224
Ga1 -0.00006 -0.00001 0.00136
Ga2 0.00055 -0.00002 -0.00166
Ga3 0.00050 0.00000 -0.00039
Ga4 -0.00042 -0.00002 -0.00125
Ge1 0.00030 0.00000 0.00024
Ge2 0.00011 -0.00004 0.00055
Ge3 0.00014 0.00002 -0.00020
Ge4 -0.00005 -0.00001 0.00021
Ge5 -0.00012 -0.00001 -0.00023
Ge6 -0.00036 0.00001 0.00126
Ge7 -0.00007 0.00001 0.00060
Ge8 0.00011 -0.00001 -0.00113
Ge9 0.00019 0.00001 -0.00016
Ge10 0.00021 0.00002 0.00030
Ge11 0.00022 -0.00001 -0.00013
Ge12 -0.00022 0.00001 -0.00034
Ge13 -0.00013 0.00000 -0.00038
Ge14 0.00006 0.00000 -0.00026
Ge15 -0.00019 0.00000 0.00006
Ge16 0.00006 0.00003 -0.00003
Ge17 0.00021 0.00002 -0.00010
Ge18 -0.00006 -0.00003 -0.00041
Ge19 0.00003 -0.00002 0.00009
Ge20 0.00009 0.00000 -0.00011
Ge21 -0.00014 0.00000 0.00036
Ge22 -0.00020 -0.00003 -0.00012
Ge23 -0.00014 -0.00001 0.00086
Ge24 -0.00265 -0.00439 -0.18495
Ge25 -0.00074 0.00004 -0.00136
Ge26 0.00016 0.00000 0.00061
Ge27 0.00003 0.00004 -0.00107
Ge28 0.00009 -0.00006 0.01013
Ge29 0.00224 0.00413 0.07444
Ge30 0.00010 0.00034 0.09224
Ge31 -0.00020 -0.00001 0.00008
Ge32 0.00022 0.00001 -0.00067
Ge33 0.00003 0.00001 -0.00002
Ge34 -0.00008 0.00001 -0.00019
Ge35 0.00019 0.00001 0.00055
Ge36 0.00005 0.00002 0.00051
Ge37 -0.00016 0.00001 -0.00025
Ge38 0.00001 -0.00003 -0.00002
Ge39 -0.00003 -0.00006 0.00867
Ge40 -0.00011 -0.00002 0.00018

Ge24 moved by -0.00024 -0.00042 -0.01499
Mg1 0.00011 0.00000 -0.00008
Mg2 0.00008 -0.00002 0.00185
Ga1 -0.00006 0.00000 0.00102
Ga2 0.00056 -0.00001 -0.00113
Ga3 0.00050 0.00002 0.00077
Ga4 -0.00042 -0.00002 -0.00045
Ge1 0.00030 0.00000 0.00021
Ge2 0.00012 -0.00003 0.00060
Ge3 0.00014 0.00002 -0.00018
Ge4 -0.00005 -0.00001 0.00020
Ge5 -0.00012 -0.00001 -0.00024
Ge6 -0.00036 0.00001 0.00120
Ge7 -0.00007 0.00001 0.00043
Ge8 0.00011 -0.00001 -0.00115
Ge9 0.00019 0.00001 -0.00015
Ge10 0.00020 0.00002 0.00035
Ge11 0.00022 -0.00001 -0.00011
Ge12 -0.00022 0.00001 -0.00043
Ge13 -0.00012 0.00000 -0.00044
Ge14 0.00006 0.00000 -0.00025
Ge15 -0.00019 0.00000 0.00011
Ge16 0.00006 0.00003 -0.00007
Ge17 0.00021 0.00002 -0.00002
Ge18 -0.00006 -0.00003 -0.00044
Ge19 0.00003 -0.00002 0.00005
Ge20 0.00009 0.00000 -0.00010
Ge21 -0.00014 0.00000 0.00033
Ge22 -0.00019 -0.00002 0.00081
Ge23 -0.00011 0.00004 -0.00212
Ge24 0.00252 0.00457 0.17675
Ge25 -0.00080 -0.00007 0.00019
Ge26 0.00015 -0.00001 0.00059
Ge27 0.00002 0.00002 -0.00019
Ge28 0.00014 0.00004 -0.00940
Ge29 -0.00264 -0.00429 -0.07210
Ge30 -0.00025 -0.00032 -0.08719
Ge31 -0.00020 -0.00001 0.00011
Ge32 0.00022 0.00001 -0.00067
Ge33 0.00003 0.00001 -0.00009
Ge34 -0.00008 0.00000 0.00021
Ge35 0.00019 0.00000 0.00061
Ge36 0.00005 0.00002 -0.00051
Ge37 -0.00016 0.00002 0.00026
Ge38 0.00001 -0.00003 -0.00070
Ge39 0.00002 0.00002 -0.00916
Ge40 -0.00009 0.00002 0.00071

Ge25 moved by 0.01299 -0.00750 0.00000
Mg1 0.00011 0.00000 -0.00012
Mg2 -0.00711 0.00408 0.00210
Ga1 -0.00006 0.00000 0.00121
Ga2 0.00055 -0.00001 -0.00141
Ga3 0.10252 -0.06109 0.00149
Ga4 -0.00072 0.00025 -0.00101
Ge1 0.00022 0.00004 0.00022
Ge2 0.00013 -0.00004 0.00056
Ge3 0.00015 0.00002 -0.00019
Ge4 -0.00005 -0.00001 0.00021
Ge5 -0.00012 -0.00001 -0.00024
Ge6 -0.00036 0.00001 0.00123
Ge7 -0.00007 0.00001 0.00052
Ge8 0.00011 -0.00001 -0.00114
Ge9 0.00019 0.00001 -0.00015
Ge10 0.00020 0.00002 0.00032
Ge11 0.00022 -0.00001 -0.00012
Ge12 -0.00022 0.00001 -0.00038
Ge13 -0.00004 -0.00004 -0.00040
Ge14 0.00006 0.00000 -0.00025
Ge15 -0.00019 0.00001 0.00009
Ge16 0.00006 0.00003 -0.00004
Ge17 0.00016 0.00004 -0.00006
Ge18 -0.00001 -0.00006 -0.00042
Ge19 0.00003 -0.00002 0.00007
Ge20 0.00009 0.00000 -0.00010
Ge21 -0.00014 0.00000 0.00035
Ge22 -0.00016 -0.00004 0.00036
Ge23 -0.00020 0.00005 -0.00053
Ge24 0.00172 -0.00104 -0.00013
Ge25 -0.09720 0.05793 -0.00217
Ge26 -0.00026 0.00026 0.00063
Ge27 -0.00279 0.00156 -0.00061
Ge28 0.00358 -0.00198 0.00040
Ge29 -0.00025 0.00003 0.00000
Ge30 -0.00048 0.00020 -0.00009
Ge31 -0.00010 -0.00006 0.00010
Ge32 0.00012 0.00005 -0.00070
Ge33 0.00004 0.00001 -0.00006
Ge34 -0.00011 0.00002 0.00009
Ge35 0.00007 0.00007 0.00058
Ge36 0.00004 0.00002 0.00001
Ge37 -0.00015 0.00001 0.00000
Ge38 0.00002 -0.00003 -0.00035
Ge39 0.00038 -0.00023 -0.00021
Ge40 0.00000 -0.00006 0.00036

Ge25 moved by -0.01299 0.00750 0.00000
Mg1 0.00011 0.00000 -0.00012
Mg2 0.00723 -0.00419 0.00211
Ga1 -0.00006 -0.00001 0.00121
Ga2 0.00056 -0.00002 -0.00141
Ga3 -0.10339 0.05788 0.00143
Ga4 -0.00004 -0.00015 -0.00101
Ge1 0.00038 -0.00005 0.00022
Ge2 0.00011 -0.00003 0.00056
Ge3 0.00014 0.00002 -0.00019
Ge4 -0.00005 -0.00001 0.00021
Ge5 -0.00012 -0.00001 -0.00024
Ge6 -0.00036 0.00001 0.00123
Ge7 -0.00007 0.00001 0.00052
Ge8 0.00011 -0.00001 -0.00114
Ge9 0.00019 0.00001 -0.00015
Ge10 0.00021 0.00002 0.00032
Ge11 0.00022 -0.00001 -0.00012
Ge12 -0.00022 0.00001 -0.00038
Ge13 -0.00021 0.00006 -0.00040
Ge14 0.00006 0.00000 -0.00025
Ge15 -0.00018 0.00000 0.00009
Ge16 0.00006 0.00002 -0.00004
Ge17 0.00025 -0.00001 -0.00007
Ge18 -0.00012 0.00000 -0.00042
Ge19 0.00003 -0.00002 0.00007
Ge20 0.00009 0.00000 -0.00010
Ge21 -0.00014 0.00000 0.00035
Ge22 -0.00022 -0.00001 0.00036
Ge23 -0.00006 -0.00003 -0.00053
Ge24 -0.00194 0.00107 -0.00013
Ge25 0.09759 -0.05462 -0.00213
Ge26 0.00059 -0.00023 0.00063
Ge27 0.00276 -0.00164 -0.00061
Ge28 -0.00333 0.00200 0.00041
Ge29 -0.00009 -0.00006 0.00000
Ge30 0.00030 -0.00024 -0.00009
Ge31 -0.00029 0.00005 0.00010
Ge32 0.00030 -0.00005 -0.00070
Ge33 0.00003 0.00001 -0.00006
Ge34 -0.00006 -0.00001 0.00009
Ge35 0.00031 -0.00007 0.00058
Ge36 0.00006 0.00001 0.00001
Ge37 -0.00016 0.00002 0.00000
Ge38 0.00001 -0.00003 -0.00035
Ge39 -0.00037 0.00021 -0.00021
Ge40 -0.00020 0.00006 0.00036

Ge25 moved by 0.00024 0.00042 0.01499
Mg1 0.00011 0.00000 -0.00023
Mg2 -0.00007 -0.00024 0.07625
Ga1 -0.00006 0.00000 0.00070
Ga2 0.00056 -0.00001 -0.00110
Ga3 0.00248 0.00338 0.04725
Ga4 -0.00043 -0.00003 -0.00154
Ge1 0.00030 0.00000 0.00044
Ge2 0.00012 -0.00003 0.00104
Ge3 0.00014 0.00002 -0.00025
Ge4 -0.00005 -0.00001 0.00023
Ge5 -0.00012 -0.00001 -0.00002
Ge6 -0.00036 0.00001 0.00119
Ge7 -0.00007 0.00001 0.00059
Ge8 0.00011 -0.00001 -0.00106
Ge9 0.00019 0.00001 -0.00019
Ge10 0.00020 0.00002 0.00031
Ge11 0.00022 -0.00001 -0.00006
Ge12 -0.00022 0.00000 -0.00043
Ge13 -0.00012 0.00001 -0.00081
Ge14 0.00006 0.00000 -0.00044
Ge15 -0.00019 0.00000 0.00006
Ge16 0.00006 0.00003 -0.00042
Ge17 0.00020 0.00001 0.00038
Ge18 -0.00006 -0.00003 -0.00080
Ge19 0.00003 -0.00002 0.00012
Ge20 0.00009 0.00000 0.00007
Ge21 -0.00014 0.00000 0.00031
Ge22 -0.00019 -0.00003 0.00039
Ge23 -0.00013 0.00001 -0.00053
Ge24 -0.00009 0.00005 -0.00087
Ge25 -0.00263 -0.00322 -0.22818
Ge26 0.00015 -0.00002 0.00039
Ge27 -0.00002 -0.00005 0.00662
Ge28 0.00018 0.00011 0.09009
Ge29 -0.00016 0.00000 -0.00016
Ge30 -0.00008 0.00001 0.01078
Ge31 -0.00020 -0.00001 -0.00021
Ge32 0.00022 0.00001 -0.00036
Ge33 0.00003 0.00001 -0.00004
Ge34 -0.00008 0.00000 0.00002
Ge35 0.00019 0.00000 0.00078
Ge36 0.00005 0.00002 -0.00001
Ge37 -0.00016 0.00002 0.00003
Ge38 0.00001 -0.00003 -0.00040
Ge39 0.00001 -0.00001 -0.00033
Ge40 -0.00010 0.00000 0.00040

Ge25 moved by -0.00024 -0.00042 -0.01499
Mg1 0.00011 0.00000 -0.00001
Mg2 0.00023 0.00022 -0.06830
Ga1 -0.00006 -0.00001 0.00172
Ga2 0.00055 -0.00002 -0.00173
Ga3 -0.00139 -0.00320 -0.04739
Ga4 -0.00041 -0.00001 -0.00025
Ge1 0.00030 0.00000 -0.00002
Ge2 0.00011 -0.00004 0.00006
Ge3 0.00014 0.00002 -0.00011
Ge4 -0.00005 -0.00001 0.00018
Ge5 -0.00012 0.00000 -0.00046
Ge6 -0.00036 0.00001 0.00128
Ge7 -0.00007 0.00001 0.00046
Ge8 0.00011 -0.00001 -0.00123
Ge9 0.00019 0.00001 -0.00011
Ge10 0.00021 0.00002 0.00034
Ge11 0.00022 -0.00001 -0.00017
Ge12 -0.00022 0.00001 -0.00035
Ge13 -0.00013 0.00000 0.00006
Ge14 0.00006 0.00000 -0.00007
Ge15 -0.00019 0.00000 0.00010
Ge16 0.00006 0.00003 0.00036
Ge17 0.00021 0.00002 -0.00055
Ge18 -0.00006 -0.00003 0.00000
Ge19 0.00003 -0.00002 0.00002
Ge20 0.00009 0.00000 -0.00029
Ge21 -0.00014 0.00000 0.00038
Ge22 -0.00019 -0.00003 0.00032
Ge23 -0.00012 0.00002 -0.00057
Ge24 -0.00016 -0.00006 0.00066
Ge25 0.00099 0.00301 0.23000
Ge26 0.00016 0.00001 0.00088
Ge27 0.00008 0.00012 -0.00785
Ge28 0.00007 -0.00010 -0.09581
Ge29 -0.00015 0.00001 0.00012
Ge30 -0.00006 0.00003 -0.01147
Ge31 -0.00020 -0.00001 0.00041
Ge32 0.00022 0.00002 -0.00097
Ge33 0.00003 0.00001 -0.00007
Ge34 -0.00008 0.00000 0.00015
Ge35 0.00019 0.00001 0.00037
Ge36 0.00005 0.00002 0.00003
Ge37 -0.00016 0.00002 -0.00003
Ge38 0.00001 -0.00003 -0.00030
Ge39 -0.00001 -0.00003 -0.00010
Ge40 -0.00010 0.00000 0.00033

Ge26 moved by 0.01299 -0.00750 0.00000
Mg1 0.00011 0.00000 -0.00012
Mg2 -0.00036 0.00026 0.00197
Ga1 -0.00006 0.00000 0.00120
Ga2 0.00055 -0.00001 -0.00141
Ga3 0.00210 -0.00090 0.00008
Ga4 0.00400 -0.00256 -0.00060
Ge1 0.00026 0.00002 0.00022
Ge2 0.00013 -0.00004 0.00057
Ge3 0.00015 0.00001 -0.00019
Ge4 -0.00005 -0.00001 0.00021
Ge5 -0.00012 -0.00001 -0.00024
Ge6 -0.00036 0.00001 0.00123
Ge7 -0.00007 0.00001 0.00052
Ge8 0.00011 -0.00001 -0.00114
Ge9 0.00019 0.00001 -0.00016
Ge10 0.00021 0.00001 0.00032
Ge11 0.00022 -0.00001 -0.00012
Ge12 -0.00022 0.00001 -0.00038
Ge13 -0.00039 0.00016 -0.00041
Ge14 0.00006 0.00000 -0.00025
Ge15 -0.00019 0.00000 0.00009
Ge16 0.00002 0.00005 -0.00005
Ge17 0.00018 0.00003 -0.00006
Ge18 -0.00012 0.00000 -0.00042
Ge19 0.00003 -0.00002 0.00007
Ge20 0.00009 0.00000 -0.00010
Ge21 -0.00014 0.00000 0.00035
Ge22 -0.00019 -0.00003 0.00036
Ge23 -0.00013 0.00002 -0.00054
Ge24 -0.00002 -0.00006 -0.00009
Ge25 -0.00119 0.00021 -0.00051
Ge26 -0.13652 0.07626 -0.00115
Ge27 0.00275 -0.00152 -0.00059
Ge28 0.00047 -0.00022 0.00015
Ge29 -0.00018 0.00002 -0.00004
Ge30 -0.00011 0.00005 -0.00012
Ge31 -0.00021 -0.00002 0.00005
Ge32 0.13010 -0.07237 0.00086
Ge33 0.00003 0.00001 -0.00006
Ge34 -0.00008 0.00000 0.00008
Ge35 -0.00091 0.00065 0.00057
Ge36 0.00005 0.00002 0.00000
Ge37 -0.00015 0.00001 0.00001
Ge38 0.00001 -0.00003 -0.00036
Ge39 0.00003 -0.00003 -0.00020
Ge40 -0.00009 0.00000 0.00037

Ge26 moved by -0.01299 0.00750 0.00000
Mg1 0.00011 0.00000 -0.00012
Mg2 0.00053 -0.00026 0.00197
Ga1 -0.00006 -0.00001 0.00120
Ga2 0.00056 -0.00002 -0.00141
Ga3 -0.00109 0.00094 0.00008
Ga4 -0.00483 0.00254 -0.00053
Ge1 0.00034 -0.00002 0.00022
Ge2 0.00010 -0.00003 0.00057
Ge3 0.00014 0.00002 -0.00019
Ge4 -0.00005 -0.00001 0.00021
Ge5 -0.00012 0.00000 -0.00024
Ge6 -0.00036 0.00001 0.00123
Ge7 -0.00007 0.00001 0.00052
Ge8 0.00011 -0.00001 -0.00114
Ge9 0.00019 0.00001 -0.00016
Ge10 0.00020 0.00002 0.00032
Ge11 0.00022 -0.00001 -0.00012
Ge12 -0.00022 0.00001 -0.00038
Ge13 0.00014 -0.00015 -0.00041
Ge14 0.00006 0.00000 -0.00025
Ge15 -0.00018 0.00000 0.00009
Ge16 0.00011 0.00000 -0.00005
Ge17 0.00023 0.00000 -0.00006
Ge18 -0.00001 -0.00006 -0.00042
Ge19 0.00003 -0.00002 0.00007
Ge20 0.00010 0.00000 -0.00010
Ge21 -0.00014 0.00000 0.00035
Ge22 -0.00019 -0.00003 0.00036
Ge23 -0.00013 0.00002 -0.00054
Ge24 -0.00022 0.00005 -0.00009
Ge25 -0.00036 -0.00026 -0.00051
Ge26 0.13456 -0.08021 -0.00117
Ge27 -0.00268 0.00162 -0.00059
Ge28 -0.00024 0.00019 0.00015
Ge29 -0.00014 -0.00001 -0.00004
Ge30 -0.00003 0.00000 -0.00012
Ge31 -0.00021 -0.00002 0.00006
Ge32 -0.12742 0.07627 0.00082
Ge33 0.00003 0.00001 -0.00006
Ge34 -0.00008 0.00001 0.00008
Ge35 0.00130 -0.00063 0.00057
Ge36 0.00005 0.00002 0.00000
Ge37 -0.00016 0.00002 0.00001
Ge38 0.00001 -0.00003 -0.00036
Ge39 -0.00003 0.00000 -0.00020
Ge40 -0.00011 0.00000 0.00037

Ge26 moved by 0.00024 0.00042 0.01499
Mg1 0.00011 0.00000 -0.00015
Mg2 0.00008 -0.00002 0.00253
Ga1 -0.00006 -0.00001 0.00104
Ga2 0.00055 -0.00002 -0.00128
Ga3 0.00053 0.00006 -0.00068
Ga4 -0.00037 0.00013 0.08061
Ge1 0.00030 0.00000 -0.00021
Ge2 0.00011 -0.00004 0.00060
Ge3 0.00014 0.00002 -0.00016
Ge4 -0.00005 -0.00001 0.00020
Ge5 -0.00012 -0.00001 -0.00018
Ge6 -0.00036 0.00001 0.00123
Ge7 -0.00007 0.00001 0.00053
Ge8 0.00011 -0.00001 -0.00114
Ge9 0.00019 0.00001 -0.00014
Ge10 0.00021 0.00002 0.00035
Ge11 0.00022 -0.00001 -0.00012
Ge12 -0.00022 0.00001 -0.00040
Ge13 -0.00013 0.00000 -0.00004
Ge14 0.00006 0.00000 -0.00026
Ge15 -0.00019 0.00000 0.00009
Ge16 0.00006 0.00003 -0.00001
Ge17 0.00021 0.00002 -0.00011
Ge18 -0.00006 -0.00003 -0.00041
Ge19 0.00003 -0.00002 0.00005
Ge20 0.00009 0.00000 -0.00010
Ge21 -0.00014 0.00000 0.00035
Ge22 -0.00019 -0.00003 0.00039
Ge23 -0.00013 0.00002 -0.00062
Ge24 -0.00012 0.00000 -0.00007
Ge25 -0.00078 -0.00003 -0.00081
Ge26 -0.00239 -0.00443 -0.17339
Ge27 0.00008 0.00012 0.00498
Ge28 0.00012 -0.00001 0.00012
Ge29 -0.00016 0.00001 -0.00012
Ge30 -0.00007 0.00002 -0.00034
Ge31 -0.00020 -0.00001 0.00890
Ge32 0.00266 0.00421 0.07569
Ge33 0.00003 0.00001 -0.00006
Ge34 -0.00008 0.00000 0.00003
Ge35 0.00017 -0.00003 0.00325
Ge36 0.00005 0.00002 -0.00005
Ge37 -0.00016 0.00002 0.00005
Ge38 0.00001 -0.00003 -0.00040
Ge39 0.00000 -0.00002 -0.00019
Ge40 -0.00010 0.00000 0.00044

Ge26 moved by -0.00024 -0.00042 -0.01499
Mg1 0.00011 0.00000 -0.00009
Mg2 0.00009 0.00001 0.00143
Ga1 -0.00006 0.00000 0.00137
Ga2 0.00055 -0.00001 -0.00153
Ga3 0.00047 -0.00004 0.00091
Ga4 -0.00045 -0.00015 -0.08751
Ge1 0.00030 0.00000 0.00063
Ge2 0.00011 -0.00004 0.00051
Ge3 0.00014 0.00002 -0.00020
Ge4 -0.00005 -0.00001 0.00022
Ge5 -0.00012 -0.00001 -0.00029
Ge6 -0.00036 0.00001 0.00123
Ge7 -0.00007 0.00001 0.00051
Ge8 0.00011 -0.00001 -0.00115
Ge9 0.00019 0.00001 -0.00016
Ge10 0.00020 0.00002 0.00029
Ge11 0.00022 -0.00001 -0.00013
Ge12 -0.00022 0.00001 -0.00037
Ge13 -0.00012 0.00001 -0.00072
Ge14 0.00006 0.00000 -0.00024
Ge15 -0.00019 0.00000 0.00008
Ge16 0.00006 0.00003 -0.00007
Ge17 0.00021 0.00002 -0.00004
Ge18 -0.00006 -0.00003 -0.00042
Ge19 0.00003 -0.00002 0.00009
Ge20 0.00009 0.00000 -0.00011
Ge21 -0.00014 0.00000 0.00035
Ge22 -0.00019 -0.00003 0.00034
Ge23 -0.00013 0.00002 -0.00046
Ge24 -0.00012 -0.00001 -0.00010
Ge25 -0.00076 0.00000 -0.00031
Ge26 0.00258 0.00423 0.18086
Ge27 -0.00003 -0.00006 -0.00638
Ge28 0.00011 -0.00003 0.00020
Ge29 -0.00016 0.00001 0.00004
Ge30 -0.00007 0.00002 0.00006
Ge31 -0.00020 -0.00001 -0.00845
Ge32 -0.00213 -0.00402 -0.07824
Ge33 0.00003 0.00001 -0.00006
Ge34 -0.00008 0.00000 0.00011
Ge35 0.00021 0.00004 -0.00203
Ge36 0.00005 0.00002 0.00005
Ge37 -0.00016 0.00002 -0.00003
Ge38 0.00001 -0.00003 -0.00032
Ge39 0.00000 -0.00002 -0.00021
Ge40 -0.00010 0.00000 0.00031

Ge27 moved by 0.01299 -0.00750 0.00000
Mg1 0.00011 0.00000 -0.00012
Mg2 0.04644 -0.02548 0.00117
Ga1 -0.00006 0.00000 0.00120
Ga2 0.00055 -0.00001 -0.00140
Ga3 0.00855 -0.00465 0.00007
Ga4 0.07080 -0.04301 0.00031
Ge1 0.00028 0.00002 0.00022
Ge2 0.00011 -0.00003 0.00057
Ge3 0.00015 0.00002 -0.00019
Ge4 -0.00005 -0.00001 0.00021
Ge5 -0.00012 -0.00001 -0.00023
Ge6 -0.00036 0.00001 0.00123
Ge7 -0.00006 0.00001 0.00052
Ge8 0.00011 -0.00001 -0.00114
Ge9 0.00019 0.00001 -0.00016
Ge10 0.00021 0.00002 0.00032
Ge11 0.00022 -0.00001 -0.00012
Ge12 -0.00022 0.00000 -0.00038
Ge13 -0.00007 -0.00003 -0.00040
Ge14 0.00006 0.00000 -0.00025
Ge15 -0.00019 0.00000 0.00009
Ge16 0.00007 0.00002 -0.00005
Ge17 0.00019 0.00002 -0.00006
Ge18 -0.00004 -0.00004 -0.00042
Ge19 0.00003 -0.00002 0.00007
Ge20 0.00009 0.00000 -0.00010
Ge21 -0.00014 0.00000 0.00035
Ge22 -0.00020 -0.00003 0.00036
Ge23 -0.00014 0.00002 -0.00054
Ge24 0.00032 -0.00026 -0.00008
Ge25 -0.00359 0.00160 -0.00052
Ge26 0.00286 -0.00158 0.00061
Ge27 -0.12758 0.07431 -0.00094
Ge28 0.00248 -0.00138 0.00015
Ge29 -0.00024 0.00006 -0.00004
Ge30 -0.00030 0.00015 -0.00013
Ge31 -0.00001 -0.00012 0.00010
Ge32 -0.00050 0.00044 -0.00069
Ge33 0.00003 0.00001 -0.00006
Ge34 -0.00008 0.00000 0.00007
Ge35 0.00017 0.00002 0.00058
Ge36 0.00006 0.00002 0.00000
Ge37 -0.00016 0.00002 0.00001
Ge38 0.00001 -0.00003 -0.00036
Ge39 0.00010 -0.00008 -0.00020
Ge40 -0.00009 -0.00001 0.00037

Ge27 moved by -0.01299 0.00750 0.00000
Mg1 0.00011 0.00000 -0.00012
Mg2 -0.04515 0.02742 0.00117
Ga1 -0.00006 -0.00001 0.00120
Ga2 0.00056 -0.00002 -0.00140
Ga3 -0.00757 0.00464 0.00006
Ga4 -0.07325 0.04017 0.00029
Ge1 0.00033 -0.00002 0.00022
Ge2 0.00012 -0.00004 0.00057
Ge3 0.00014 0.00002 -0.00019
Ge4 -0.00005 -0.00001 0.00021
Ge5 -0.00012 0.00000 -0.00023
Ge6 -0.00036 0.00001 0.00123
Ge7 -0.00007 0.00001 0.00052
Ge8 0.00011 -0.00001 -0.00114
Ge9 0.00019 0.00001 -0.00016
Ge10 0.00020 0.00002 0.00032
Ge11 0.00022 -0.00001 -0.00012
Ge12 -0.00022 0.00001 -0.00038
Ge13 -0.00018 0.00004 -0.00040
Ge14 0.00006 0.00000 -0.00025
Ge15 -0.00018 0.00000 0.00009
Ge16 0.00005 0.00003 -0.00005
Ge17 0.00022 0.00001 -0.00006
Ge18 -0.00008 -0.00002 -0.00042
Ge19 0.00003 -0.00002 0.00007
Ge20 0.00009 0.00000 -0.00010
Ge21 -0.00014 0.00000 0.00035
Ge22 -0.00019 -0.00003 0.00036
Ge23 -0.00011 0.00001 -0.00054
Ge24 -0.00056 0.00025 -0.00008
Ge25 0.00205 -0.00164 -0.00052
Ge26 -0.00256 0.00155 0.00061
Ge27 0.12815 -0.07336 -0.00091
Ge28 -0.00225 0.00135 0.00014
Ge29 -0.00007 -0.00004 -0.00004
Ge30 0.00016 -0.00011 -0.00013
Ge31 -0.00040 0.00010 0.00010
Ge32 0.00095 -0.00040 -0.00069
Ge33 0.00003 0.00001 -0.00006
Ge34 -0.00008 0.00000 0.00007
Ge35 0.00022 -0.00001 0.00058
Ge36 0.00004 0.00003 0.00000
Ge37 -0.00015 0.00001 0.00001
Ge38 0.00001 -0.00003 -0.00036
Ge39 -0.00010 0.00004 -0.00020
Ge40 -0.00012 0.00001 0.00037

Ge27 moved by 0.00024 0.00042 0.01499
Mg1 0.00011 0.00000 -0.00023
Mg2 0.00091 0.00141 0.01558
Ga1 -0.00006 0.00000 0.00078
Ga2 0.00055 -0.00001 -0.00118
Ga3 0.00065 0.00026 0.00413
Ga4 0.00096 0.00235 0.04197
Ge1 0.00030 0.00000 0.00035
Ge2 0.00012 -0.00003 0.00095
Ge3 0.00014 0.00002 -0.00025
Ge4 -0.00005 -0.00001 0.00024
Ge5 -0.00012 -0.00001 -0.00004
Ge6 -0.00036 0.00001 0.00120
Ge7 -0.00007 0.00001 0.00059
Ge8 0.00011 -0.00001 -0.00106
Ge9 0.00019 0.00001 -0.00020
Ge10 0.00020 0.00001 0.00030
Ge11 0.00022 -0.00001 -0.00010
Ge12 -0.00022 0.00000 -0.00040
Ge13 -0.00012 0.00001 -0.00065
Ge14 0.00006 0.00000 -0.00040
Ge15 -0.00019 0.00000 0.00008
Ge16 0.00006 0.00003 -0.00033
Ge17 0.00021 0.00001 0.00028
Ge18 -0.00006 -0.00003 -0.00070
Ge19 0.00003 -0.00002 0.00012
Ge20 0.00009 0.00000 0.00004
Ge21 -0.00014 0.00000 0.00032
Ge22 -0.00019 -0.00003 0.00031
Ge23 -0.00013 0.00002 -0.00047
Ge24 -0.00011 0.00001 -0.00051
Ge25 -0.00082 -0.00010 0.00650
Ge26 0.00020 0.00008 0.00642
Ge27 -0.00236 -0.00408 -0.07502
Ge28 0.00016 0.00006 -0.00175
Ge29 -0.00016 0.00000 0.00004
Ge30 -0.00007 0.00002 0.00044
Ge31 -0.00020 0.00000 0.00015
Ge32 0.00020 -0.00001 0.00200
Ge33 0.00003 0.00001 -0.00004
Ge34 -0.00008 0.00000 0.00010
Ge35 0.00019 0.00000 0.00065
Ge36 0.00005 0.00002 0.00004
Ge37 -0.00016 0.00001 -0.00002
Ge38 0.00001 -0.00003 -0.00030
Ge39 0.00000 -0.00001 -0.00027
Ge40 -0.00010 0.00000 0.00033

Ge27 moved by -0.00024 -0.00042 -0.01499
Mg1 0.00011 0.00000 -0.00001
Mg2 -0.00079 -0.00152 -0.01150
Ga1 -0.00006 -0.00001 0.00163
Ga2 0.00055 -0.00002 -0.00163
Ga3 0.00035 -0.00025 -0.00441
Ga4 -0.00172 -0.00225 -0.04449
Ge1 0.00030 0.00000 0.00008
Ge2 0.00011 -0.00004 0.00016
Ge3 0.00015 0.00002 -0.00013
Ge4 -0.00005 -0.00001 0.00017
Ge5 -0.00012 0.00000 -0.00043
Ge6 -0.00036 0.00001 0.00126
Ge7 -0.00007 0.00001 0.00045
Ge8 0.00011 -0.00001 -0.00122
Ge9 0.00019 0.00001 -0.00011
Ge10 0.00021 0.00002 0.00034
Ge11 0.00022 -0.00001 -0.00015
Ge12 -0.00022 0.00001 -0.00037
Ge13 -0.00013 0.00000 -0.00012
Ge14 0.00006 0.00000 -0.00010
Ge15 -0.00019 0.00000 0.00009
Ge16 0.00006 0.00003 0.00026
Ge17 0.00021 0.00002 -0.00043
Ge18 -0.00006 -0.00003 -0.00011
Ge19 0.00003 -0.00002 0.00002
Ge20 0.00009 0.00000 -0.00025
Ge21 -0.00014 0.00000 0.00038
Ge22 -0.00019 -0.00003 0.00042
Ge23 -0.00013 0.00002 -0.00062
Ge24 -0.00013 -0.00002 0.00037
Ge25 -0.00072 0.00007 -0.00797
Ge26 0.00010 -0.00009 -0.00495
Ge27 0.00239 0.00410 0.07507
Ge28 0.00007 -0.00009 0.00204
Ge29 -0.00015 0.00001 -0.00013
Ge30 -0.00006 0.00003 -0.00075
Ge31 -0.00021 -0.00002 0.00007
Ge32 0.00023 0.00004 -0.00327
Ge33 0.00003 0.00001 -0.00008
Ge34 -0.00008 0.00000 0.00004
Ge35 0.00019 0.00001 0.00050
Ge36 0.00005 0.00002 -0.00004
Ge37 -0.00016 0.00002 0.00004
Ge38 0.00001 -0.00003 -0.00042
Ge39 0.00000 -0.00002 -0.00013
Ge40 -0.00010 0.00000 0.00042

Ge28 moved by 0.01299 -0.00750 0.00000
Mg1 0.00011 0.00000 -0.00012
Mg2 0.00232 -0.00129 0.00209
Ga1 -0.00006 -0.00001 0.00120
Ga2 0.00056 -0.00002 -0.00141
Ga3 0.00114 -0.00036 0.00011
Ga4 -0.00102 0.00033 -0.00089
Ge1 0.00033 -0.00002 0.00022
Ge2 0.00012 -0.00004 0.00057
Ge3 0.00014 0.00002 -0.00019
Ge4 -0.00005 -0.00001 0.00021
Ge5 -0.00012 0.00000 -0.00023
Ge6 -0.00036 0.00001 0.00123
Ge7 -0.00007 0.00001 0.00052
Ge8 0.00011 -0.00001 -0.00114
Ge9 0.00019 0.00001 -0.00016
Ge10 0.00020 0.00002 0.00032
Ge11 0.00022 -0.00001 -0.00012
Ge12 -0.00022 0.00001 -0.00038
Ge13 -0.00016 0.00003 -0.00040
Ge14 0.00006 0.00000 -0.00025
Ge15 -0.00018 0.00000 0.00009
Ge16 0.00006 0.00003 -0.00005
Ge17 0.00022 0.00001 -0.00006
Ge18 -0.00008 -0.00002 -0.00042
Ge19 0.00003 -0.00002 0.00007
Ge20 0.00009 0.00000 -0.00010
Ge21 -0.00014 -0.00001 0.00035
Ge22 -0.00021 -0.00002 0.00036
Ge23 -0.00015 0.00003 -0.00054
Ge24 -0.00172 0.00090 -0.00005
Ge25 0.00272 -0.00200 -0.00098
Ge26 0.00051 -0.00021 0.00062
Ge27 0.00239 -0.00134 -0.00061
Ge28 -0.13891 0.07760 0.00193
Ge29 -0.00098 0.00049 -0.00001
Ge30 0.13351 -0.07447 -0.00161
Ge31 -0.00024 0.00001 0.00010
Ge32 0.00028 -0.00002 -0.00068
Ge33 0.00003 0.00001 -0.00006
Ge34 -0.00008 0.00000 0.00008
Ge35 0.00025 -0.00003 0.00058
Ge36 0.00003 0.00003 0.00001
Ge37 -0.00017 0.00002 0.00000
Ge38 0.00002 -0.00003 -0.00035
Ge39 -0.00049 0.00027 -0.00020
Ge40 -0.00022 0.00007 0.00037

Ge28 moved by -0.01299 0.00750 0.00000
Mg1 0.00011 0.00000 -0.00012
Mg2 -0.00215 0.00129 0.00209
Ga1 -0.00006 0.00000 0.00120
Ga2 0.00055 -0.00001 -0.00141
Ga3 -0.00014 0.00038 0.00011
Ga4 0.00019 -0.00037 -0.00089
Ge1 0.00027 0.00002 0.00022
Ge2 0.00011 -0.00003 0.00057
Ge3 0.00015 0.00002 -0.00019
Ge4 -0.00005 -0.00001 0.00021
Ge5 -0.00012 -0.00001 -0.00023
Ge6 -0.00036 0.00001 0.00123
Ge7 -0.00006 0.00001 0.00052
Ge8 0.00011 -0.00001 -0.00114
Ge9 0.00019 0.00001 -0.00016
Ge10 0.00021 0.00002 0.00032
Ge11 0.00022 -0.00001 -0.00012
Ge12 -0.00022 0.00001 -0.00038
Ge13 -0.00009 -0.00002 -0.00040
Ge14 0.00007 0.00000 -0.00025
Ge15 -0.00019 0.00001 0.00009
Ge16 0.00007 0.00002 -0.00005
Ge17 0.00019 0.00003 -0.00006
Ge18 -0.00004 -0.00004 -0.00042
Ge19 0.00003 -0.00002 0.00007
Ge20 0.00009 0.00000 -0.00010
Ge21 -0.00014 0.00000 0.00035
Ge22 -0.00017 -0.00004 0.00036
Ge23 -0.00010 0.00000 -0.00054
Ge24 0.00146 -0.00093 -0.00005
Ge25 -0.00424 0.00201 -0.00098
Ge26 -0.00020 0.00020 0.00062
Ge27 -0.00234 0.00139 -0.00061
Ge28 0.13683 -0.08163 0.00196
Ge29 0.00067 -0.00047 -0.00001
Ge30 -0.13135 0.07848 -0.00164
Ge31 -0.00017 -0.00003 0.00010
Ge32 0.00016 0.00004 -0.00068
Ge33 0.00004 0.00001 -0.00006
Ge34 -0.00008 0.00000 0.00008
Ge35 0.00013 0.00004 0.00058
Ge36 0.00006 0.00001 0.00001
Ge37 -0.00015 0.00001 0.00000
Ge38 0.00001 -0.00002 -0.00035
Ge39 0.00049 -0.00030 -0.00020
Ge40 0.00002 -0.00007 0.00037

Ge28 moved by 0.00024 0.00042 0.01499
Mg1 0.00011 0.00000 -0.00010
Mg2 0.00013 0.00007 0.00282
Ga1 -0.00006 -0.00001 0.00138
Ga2 0.00055 -0.00002 -0.00156
Ga3 0.00051 0.00003 0.00727
Ga4 -0.00043 -0.00004 -0.00082
Ge1 0.00030 0.00000 0.00013
Ge2 0.00011 -0.00003 0.00042
Ge3 0.00014 0.00002 -0.00017
Ge4 -0.00005 -0.00001 0.00021
Ge5 -0.00012 -0.00001 -0.00029
Ge6 -0.00036 0.00001 0.00128
Ge7 -0.00007 0.00001 0.00053
Ge8 0.00011 -0.00001 -0.00119
Ge9 0.00019 0.00001 -0.00015
Ge10 0.00021 0.00002 0.00034
Ge11 0.00022 -0.00001 -0.00014
Ge12 -0.00022 0.00001 -0.00041
Ge13 -0.00013 0.00000 -0.00027
Ge14 0.00006 0.00000 -0.00019
Ge15 -0.00019 0.00000 0.00009
Ge16 0.00006 0.00003 0.00006
Ge17 0.00021 0.00002 -0.00020
Ge18 -0.00006 -0.00003 -0.00031
Ge19 0.00003 -0.00002 0.00006
Ge20 0.00009 0.00000 -0.00015
Ge21 -0.00014 0.00000 0.00031
Ge22 -0.00019 -0.00003 0.00024
Ge23 -0.00013 0.00002 -0.00061
Ge24 -0.00015 -0.00006 0.00962
Ge25 -0.00072 0.00008 0.09523
Ge26 0.00016 0.00001 0.00056
Ge27 0.00007 0.00011 -0.00252
Ge28 -0.00238 -0.00432 -0.18301
Ge29 -0.00017 -0.00002 0.00127
Ge30 0.00234 0.00417 0.07091
Ge31 -0.00020 -0.00001 0.00017
Ge32 0.00022 0.00001 -0.00099
Ge33 0.00003 0.00001 -0.00002
Ge34 -0.00008 0.00000 0.00033
Ge35 0.00019 0.00001 0.00050
Ge36 0.00005 0.00002 0.00020
Ge37 -0.00016 0.00002 0.00000
Ge38 0.00001 -0.00003 -0.00033
Ge39 -0.00001 -0.00003 -0.00067
Ge40 -0.00010 0.00000 0.00015

Ge28 moved by -0.00024 -0.00042 -0.01499
Mg1 0.00011 0.00000 -0.00014
Mg2 0.00004 -0.00007 0.00136
Ga1 -0.00006 -0.00001 0.00107
Ga2 0.00055 -0.00002 -0.00130
Ga3 0.00049 -0.00001 -0.00668
Ga4 -0.00041 0.00000 -0.00088
Ge1 0.00030 0.00000 0.00030
Ge2 0.00011 -0.00004 0.00071
Ge3 0.00014 0.00002 -0.00021
Ge4 -0.00005 -0.00001 0.00020
Ge5 -0.00012 -0.00001 -0.00019
Ge6 -0.00036 0.00001 0.00118
Ge7 -0.00007 0.00001 0.00051
Ge8 0.00011 -0.00001 -0.00109
Ge9 0.00019 0.00001 -0.00016
Ge10 0.00021 0.00002 0.00029
Ge11 0.00022 -0.00001 -0.00011
Ge12 -0.00022 0.00001 -0.00035
Ge13 -0.00012 0.00001 -0.00053
Ge14 0.00006 0.00000 -0.00031
Ge15 -0.00019 0.00000 0.00009
Ge16 0.00006 0.00003 -0.00015
Ge17 0.00021 0.00002 0.00006
Ge18 -0.00006 -0.00003 -0.00052
Ge19 0.00003 -0.00002 0.00009
Ge20 0.00009 0.00000 -0.00005
Ge21 -0.00014 0.00000 0.00038
Ge22 -0.00019 -0.00003 0.00044
Ge23 -0.00012 0.00002 -0.00075
Ge24 -0.00009 0.00004 -0.00991
Ge25 -0.00084 -0.00014 -0.09066
Ge26 0.00015 -0.00002 0.00065
Ge27 -0.00002 -0.00005 0.00127
Ge28 0.00273 0.00449 0.17537
Ge29 -0.00014 0.00003 -0.00147
Ge30 -0.00257 -0.00430 -0.06917
Ge31 -0.00020 -0.00001 0.00002
Ge32 0.00022 0.00001 -0.00035
Ge33 0.00003 0.00001 -0.00010
Ge34 -0.00008 0.00000 -0.00015
Ge35 0.00019 0.00000 0.00066
Ge36 0.00005 0.00002 -0.00016
Ge37 -0.00016 0.00002 0.00000
Ge38 0.00001 -0.00003 -0.00035
Ge39 0.00001 0.00000 0.00051
Ge40 -0.00010 0.00000 0.00054

Ge29 moved by 0.01299 -0.00750 0.00000
Mg1 0.00011 0.00000 -0.00012
Mg2 0.00001 0.00004 0.00202
Ga1 -0.00006 0.00000 0.00120
Ga2 0.00055 -0.00001 -0.00141
Ga3 0.00038 0.00008 0.00010
Ga4 -0.00041 -0.00002 -0.00089
Ge1 0.00030 0.00000 0.00022
Ge2 0.00011 -0.00004 0.00057
Ge3 0.00014 0.00002 -0.00019
Ge4 -0.00005 -0.00001 0.00021
Ge5 -0.00012 -0.00001 -0.00023
Ge6 -0.00036 0.00001 0.00123
Ge7 -0.00007 0.00001 0.00052
Ge8 0.00011 -0.00001 -0.00114
Ge9 0.00019 0.00001 -0.00016
Ge10 0.00020 0.00002 0.00032
Ge11 0.00022 -0.00001 -0.00012
Ge12 -0.00022 0.00001 -0.00038
Ge13 -0.00011 0.00000 -0.00040
Ge14 0.00006 0.00000 -0.00025
Ge15 -0.00018 0.00000 0.00009
Ge16 0.00006 0.00003 -0.00005
Ge17 0.00020 0.00002 -0.00006
Ge18 -0.00006 -0.00003 -0.00042
Ge19 0.00003 -0.00002 0.00007
Ge20 0.00009 0.00000 -0.00010
Ge21 -0.00013 -0.00001 0.00035
Ge22 0.00041 -0.00038 0.00036
Ge23 -0.00152 0.00086 -0.00056
Ge24 0.13046 -0.07800 0.00142
Ge25 -0.00086 0.00003 -0.00055
Ge26 0.00013 0.00001 0.00061
Ge27 -0.00006 0.00008 -0.00062
Ge28 -0.00072 0.00046 0.00014
Ge29 -0.13976 0.08325 -0.00174
Ge30 -0.00148 0.00085 -0.00018
Ge31 -0.00019 -0.00002 0.00010
Ge32 0.00020 0.00002 -0.00068
Ge33 0.00003 0.00001 -0.00006
Ge34 -0.00063 0.00032 0.00007
Ge35 0.00018 0.00001 0.00058
Ge36 -0.00008 0.00010 0.00000
Ge37 0.00000 -0.00007 0.00000
Ge38 0.00000 -0.00002 -0.00036
Ge39 0.01011 -0.00593 0.00012
Ge40 0.00277 -0.00166 0.00035

Ge29 moved by -0.01299 0.00750 0.00000
Mg1 0.00011 0.00000 -0.00012
Mg2 0.00016 -0.00005 0.00203
Ga1 -0.00006 -0.00001 0.00120
Ga2 0.00056 -0.00002 -0.00140
Ga3 0.00062 -0.00006 0.00010
Ga4 -0.00043 -0.00001 -0.00089
Ge1 0.00031 0.00000 0.00022
Ge2 0.00011 -0.00004 0.00057
Ge3 0.00014 0.00002 -0.00019
Ge4 -0.00005 -0.00001 0.00021
Ge5 -0.00012 0.00000 -0.00023
Ge6 -0.00036 0.00001 0.00123
Ge7 -0.00007 0.00001 0.00052
Ge8 0.00011 -0.00001 -0.00114
Ge9 0.00019 0.00001 -0.00016
Ge10 0.00021 0.00002 0.00032
Ge11 0.00022 -0.00001 -0.00012
Ge12 -0.00022 0.00001 -0.00038
Ge13 -0.00014 0.00001 -0.00040
Ge14 0.00006 0.00000 -0.00025
Ge15 -0.00019 0.00000 0.00009
Ge16 0.00006 0.00003 -0.00005
Ge17 0.00021 0.00001 -0.00006
Ge18 -0.00007 -0.00003 -0.00042
Ge19 0.00003 -0.00002 0.00007
Ge20 0.00009 0.00000 -0.00010
Ge21 -0.00015 0.00000 0.00035
Ge22 -0.00080 0.00032 0.00036
Ge23 0.00130 -0.00077 -0.00056
Ge24 -0.13295 0.07409 0.00140
Ge25 -0.00068 -0.00007 -0.00055
Ge26 0.00018 -0.00002 0.00061
Ge27 0.00011 -0.00002 -0.00062
Ge28 0.00094 -0.00050 0.00014
Ge29 0.14173 -0.07929 -0.00172
Ge30 0.00136 -0.00079 -0.00018
Ge31 -0.00022 0.00000 0.00010
Ge32 0.00024 0.00000 -0.00068
Ge33 0.00003 0.00001 -0.00006
Ge34 0.00046 -0.00031 0.00007
Ge35 0.00021 0.00000 0.00058
Ge36 0.00018 -0.00005 0.00000
Ge37 -0.00031 0.00011 0.00000
Ge38 0.00003 -0.00004 -0.00036
Ge39 -0.01018 0.00578 0.00012
Ge40 -0.00297 0.00165 0.00035

Ge29 moved by 0.00024 0.00042 0.01499
Mg1 0.00011 0.00000 -0.00008
Mg2 0.00008 -0.00001 0.00167
Ga1 -0.00006 0.00000 0.00101
Ga2 0.00055 -0.00001 -0.00113
Ga3 0.00050 0.00000 0.00078
Ga4 -0.00042 -0.00002 -0.00045
Ge1 0.00030 0.00000 0.00022
Ge2 0.00012 -0.00004 0.00062
Ge3 0.00014 0.00002 -0.00018
Ge4 -0.00005 -0.00001 0.00019
Ge5 -0.00012 -0.00001 -0.00024
Ge6 -0.00036 0.00001 0.00122
Ge7 -0.00007 0.00001 0.00044
Ge8 0.00011 -0.00001 -0.00114
Ge9 0.00019 0.00001 -0.00015
Ge10 0.00020 0.00002 0.00035
Ge11 0.00022 -0.00001 -0.00011
Ge12 -0.00022 0.00001 -0.00043
Ge13 -0.00013 0.00000 -0.00044
Ge14 0.00006 0.00000 -0.00025
Ge15 -0.00019 0.00000 0.00009
Ge16 0.00006 0.00003 -0.00008
Ge17 0.00021 0.00002 -0.00001
Ge18 -0.00006 -0.00003 -0.00046
Ge19 0.00003 -0.00002 0.00005
Ge20 0.00009 0.00000 -0.00010
Ge21 -0.00014 0.00000 0.00032
Ge22 -0.00018 -0.00001 0.00062
Ge23 -0.00015 -0.00003 0.00901
Ge24 0.00236 0.00429 0.07195
Ge25 -0.00077 -0.00002 -0.00072
Ge26 0.00015 -0.00001 0.00053
Ge27 0.00002 0.00003 -0.00053
Ge28 0.00010 -0.00004 0.00157
Ge29 -0.00281 -0.00459 -0.17986
Ge30 -0.00009 -0.00002 0.00918
Ge31 -0.00020 -0.00001 0.00007
Ge32 0.00022 0.00001 -0.00059
Ge33 0.00003 0.00001 -0.00006
Ge34 -0.00009 -0.00001 -0.00010
Ge35 0.00019 0.00001 0.00062
Ge36 0.00005 0.00002 -0.00052
Ge37 -0.00015 0.00002 0.00019
Ge38 0.00001 -0.00003 -0.00071
Ge39 0.00019 0.00032 0.08751
Ge40 -0.00005 0.00009 0.00014

Ge29 moved by -0.00024 -0.00042 -0.01499
Mg1 0.00011 0.00000 -0.00015
Mg2 0.00009 0.00000 0.00238
Ga1 -0.00006 -0.00001 0.00136
Ga2 0.00055 -0.00002 -0.00163
Ga3 0.00050 0.00001 -0.00046
Ga4 -0.00042 -0.00002 -0.00127
Ge1 0.00030 0.00000 0.00021
Ge2 0.00011 -0.00004 0.00052
Ge3 0.00014 0.00002 -0.00019
Ge4 -0.00005 -0.00001 0.00022
Ge5 -0.00012 -0.00001 -0.00023
Ge6 -0.00036 0.00001 0.00124
Ge7 -0.00007 0.00001 0.00059
Ge8 0.00011 -0.00001 -0.00114
Ge9 0.00019 0.00001 -0.00016
Ge10 0.00021 0.00002 0.00029
Ge11 0.00022 -0.00001 -0.00014
Ge12 -0.00022 0.00001 -0.00033
Ge13 -0.00013 0.00000 -0.00036
Ge14 0.00006 0.00000 -0.00025
Ge15 -0.00019 0.00000 0.00009
Ge16 0.00006 0.00003 -0.00001
Ge17 0.00021 0.00002 -0.00011
Ge18 -0.00006 -0.00003 -0.00039
Ge19 0.00003 -0.00002 0.00008
Ge20 0.00009 0.00000 -0.00011
Ge21 -0.00014 0.00000 0.00038
Ge22 -0.00020 -0.00005 0.00012
Ge23 -0.00010 0.00006 -0.01053
Ge24 -0.00251 -0.00413 -0.07457
Ge25 -0.00077 -0.00001 -0.00044
Ge26 0.00015 -0.00001 0.00068
Ge27 0.00003 0.00003 -0.00070
Ge28 0.00013 0.00001 -0.00117
Ge29 0.00239 0.00441 0.18800
Ge30 -0.00004 0.00007 -0.00940
Ge31 -0.00020 -0.00001 0.00013
Ge32 0.00022 0.00001 -0.00077
Ge33 0.00003 0.00001 -0.00007
Ge34 -0.00007 0.00002 0.00008
Ge35 0.00019 0.00001 0.00055
Ge36 0.00005 0.00003 0.00049
Ge37 -0.00016 0.00001 -0.00015
Ge38 0.00001 -0.00003 -0.00006
Ge39 -0.00018 -0.00033 -0.09335
Ge40 -0.00016 -0.00009 0.00072

Ge30 moved by 0.01299 -0.00750 0.00000
Mg1 0.00011 0.00000 -0.00012
Mg2 -0.00024 0.00018 0.00206
Ga1 -0.00006 0.00000 0.00120
Ga2 0.00055 -0.00001 -0.00140
Ga3 -0.00100 0.00091 0.00011
Ga4 -0.00050 0.00003 -0.00089
Ge1 0.00028 0.00001 0.00022
Ge2 0.00011 -0.00003 0.00057
Ge3 0.00015 0.00002 -0.00019
Ge4 -0.00005 -0.00001 0.00021
Ge5 -0.00012 -0.00001 -0.00023
Ge6 -0.00036 0.00001 0.00123
Ge7 -0.00006 0.00001 0.00052
Ge8 0.00011 -0.00001 -0.00114
Ge9 0.00019 0.00001 -0.00016
Ge10 0.00021 0.00002 0.00032
Ge11 0.00022 -0.00001 -0.00012
Ge12 -0.00022 0.00001 -0.00038
Ge13 -0.00009 -0.00001 -0.00040
Ge14 0.00006 0.00000 -0.00025
Ge15 -0.00019 0.00000 0.00009
Ge16 0.00006 0.00003 -0.00005
Ge17 0.00020 0.00002 -0.00006
Ge18 -0.00005 -0.00003 -0.00042
Ge19 0.00003 -0.00002 0.00007
Ge20 0.00009 0.00000 -0.00010
Ge21 -0.00014 0.00000 0.00035
Ge22 -0.00005 -0.00011 0.00036
Ge23 -0.00060 0.00030 -0.00054
Ge24 0.01028 -0.00608 0.00022
Ge25 -0.00118 0.00022 -0.00067
Ge26 0.00012 0.00002 0.00061
Ge27 -0.00021 0.00016 -0.00063
Ge28 0.13140 -0.07847 0.00170
Ge29 -0.00156 0.00085 -0.00005
Ge30 -0.14077 0.08393 -0.00184
Ge31 -0.00016 -0.00003 0.00010
Ge32 0.00018 0.00003 -0.00068
Ge33 0.00004 0.00001 -0.00006
Ge34 -0.00022 0.00008 0.00008
Ge35 0.00015 0.00003 0.00058
Ge36 0.00003 0.00004 0.00000
Ge37 -0.00011 -0.00001 0.00000
Ge38 0.00000 -0.00002 -0.00036
Ge39 0.00288 -0.00168 -0.00021
Ge40 0.00050 -0.00035 0.00037

Ge30 moved by -0.01299 0.00750 0.00000
Mg1 0.00011 0.00000 -0.00012
Mg2 0.00041 -0.00019 0.00206
Ga1 -0.00006 -0.00001 0.00120
Ga2 0.00056 -0.00002 -0.00140
Ga3 0.00203 -0.00084 0.00011
Ga4 -0.00034 -0.00006 -0.00089
Ge1 0.00032 -0.00001 0.00022
Ge2 0.00012 -0.00004 0.00057
Ge3 0.00014 0.00002 -0.00019
Ge4 -0.00005 -0.00001 0.00021
Ge5 -0.00012 0.00000 -0.00023
Ge6 -0.00036 0.00001 0.00123
Ge7 -0.00007 0.00001 0.00052
Ge8 0.00011 -0.00001 -0.00114
Ge9 0.00019 0.00001 -0.00016
Ge10 0.00020 0.00002 0.00032
Ge11 0.00022 -0.00001 -0.00012
Ge12 -0.00022 0.00001 -0.00038
Ge13 -0.00016 0.00002 -0.00040
Ge14 0.00006 0.00000 -0.00025
Ge15 -0.00018 0.00000 0.00009
Ge16 0.00006 0.00003 -0.00005
Ge17 0.00021 0.00001 -0.00006
Ge18 -0.00007 -0.00002 -0.00042
Ge19 0.00003 -0.00002 0.00007
Ge20 0.00009 0.00000 -0.00010
Ge21 -0.00014 0.00000 0.00035
Ge22 -0.00033 0.00005 0.00036
Ge23 0.00035 -0.00026 -0.00054
Ge24 -0.01059 0.00596 0.00025
Ge25 -0.00036 -0.00025 -0.00067
Ge26 0.00020 -0.00003 0.00061
Ge27 0.00026 -0.00011 -0.00063
Ge28 -0.13346 0.07447 0.00167
Ge29 0.00128 -0.00078 -0.00006
Ge30 0.14293 -0.07990 -0.00183
Ge31 -0.00025 0.00002 0.00010
Ge32 0.00026 -0.00001 -0.00068
Ge33 0.00003 0.00001 -0.00006
Ge34 0.00005 -0.00007 0.00007
Ge35 0.00023 -0.00002 0.00058
Ge36 0.00007 0.00001 0.00000
Ge37 -0.00020 0.00004 0.00000
Ge38 0.00002 -0.00003 -0.00036
Ge39 -0.00288 0.00164 -0.00022
Ge40 -0.00071 0.00035 0.00037

Ge30 moved by 0.00024 0.00042 0.01499
Mg1 0.00011 0.00000 -0.00010
Mg2 0.00008 -0.00001 0.00128
Ga1 -0.00006 0.00000 0.00106
Ga2 0.00056 -0.00001 -0.00122
Ga3 0.00047 -0.00004 0.00247
Ga4 -0.00042 -0.00002 -0.00077
Ge1 0.00030 0.00000 0.00026
Ge2 0.00012 -0.00003 0.00065
Ge3 0.00014 0.00002 -0.00020
Ge4 -0.00005 -0.00001 0.00020
Ge5 -0.00012 -0.00001 -0.00021
Ge6 -0.00036 0.00001 0.00114
Ge7 -0.00007 0.00001 0.00046
Ge8 0.00011 -0.00001 -0.00109
Ge9 0.00019 0.00001 -0.00015
Ge10 0.00020 0.00002 0.00029
Ge11 0.00022 -0.00001 -0.00013
Ge12 -0.00022 0.00000 -0.00032
Ge13 -0.00012 0.00001 -0.00052
Ge14 0.00006 0.00000 -0.00028
Ge15 -0.00019 0.00000 0.00013
Ge16 0.00006 0.00003 -0.00012
Ge17 0.00021 0.00002 0.00003
Ge18 -0.00006 -0.00003 -0.00048
Ge19 0.00003 -0.00002 0.00007
Ge20 0.00009 0.00000 -0.00007
Ge21 -0.00014 0.00000 0.00043
Ge22 -0.00019 -0.00002 0.00054
Ge23 -0.00013 0.00000 -0.00137
Ge24 0.00006 0.00034 0.08692
Ge25 -0.00078 -0.00003 0.01063
Ge26 0.00015 -0.00001 0.00041
Ge27 0.00002 0.00002 -0.00003
Ge28 0.00262 0.00430 0.06918
Ge29 -0.00018 -0.00004 0.00905
Ge30 -0.00274 -0.00461 -0.17801
Ge31 -0.00020 -0.00001 0.00007
Ge32 0.00022 0.00001 -0.00052
Ge33 0.00003 0.00001 -0.00017
Ge34 -0.00009 0.00000 -0.00035
Ge35 0.00019 0.00000 0.00063
Ge36 0.00005 0.00002 -0.00029
Ge37 -0.00016 0.00002 0.00013
Ge38 0.00001 -0.00003 -0.00048
Ge39 0.00005 0.00007 0.00029
Ge40 -0.00009 0.00002 0.00056

Ge30 moved by -0.00024 -0.00042 -0.01499
Mg1 0.00011 0.00000 -0.00014
Mg2 0.00009 0.00001 0.00283
Ga1 -0.00006 -0.00001 0.00136
Ga2 0.00055 -0.00002 -0.00161
Ga3 0.00053 0.00006 -0.00211
Ga4 -0.00042 -0.00002 -0.00100
Ge1 0.00030 0.00000 0.00019
Ge2 0.00011 -0.00004 0.00049
Ge3 0.00014 0.00002 -0.00018
Ge4 -0.00005 -0.00001 0.00022
Ge5 -0.00012 0.00000 -0.00026
Ge6 -0.00036 0.00001 0.00131
Ge7 -0.00007 0.00001 0.00058
Ge8 0.00011 -0.00001 -0.00119
Ge9 0.00019 0.00001 -0.00016
Ge10 0.00021 0.00002 0.00034
Ge11 0.00022 -0.00001 -0.00012
Ge12 -0.00022 0.00001 -0.00043
Ge13 -0.00013 0.00000 -0.00029
Ge14 0.00006 0.00000 -0.00023
Ge15 -0.00019 0.00000 0.00005
Ge16 0.00006 0.00003 0.00002
Ge17 0.00021 0.00002 -0.00015
Ge18 -0.00006 -0.00003 -0.00037
Ge19 0.00003 -0.00002 0.00007
Ge20 0.00009 0.00000 -0.00013
Ge21 -0.00014 0.00000 0.00028
Ge22 -0.00020 -0.00003 0.00019
Ge23 -0.00012 0.00003 0.00000
Ge24 -0.00029 -0.00032 -0.09250
Ge25 -0.00076 0.00000 -0.01162
Ge26 0.00015 0.00000 0.00080
Ge27 0.00003 0.00004 -0.00121
Ge28 -0.00229 -0.00417 -0.07089
Ge29 -0.00013 0.00005 -0.00954
Ge30 0.00249 0.00446 0.18538
Ge31 -0.00020 -0.00001 0.00012
Ge32 0.00022 0.00001 -0.00081
Ge33 0.00003 0.00001 0.00004
Ge34 -0.00008 0.00001 0.00049
Ge35 0.00019 0.00001 0.00053
Ge36 0.00005 0.00002 0.00028
Ge37 -0.00016 0.00002 -0.00010
Ge38 0.00001 -0.00003 -0.00026
Ge39 -0.00005 -0.00011 -0.00052
Ge40 -0.00011 -0.00002 0.00020

Ge31 moved by 0.01299 -0.00750 0.00000
Mg1 0.00011 0.00000 -0.00012
Mg2 0.00002 0.00004 0.00200
Ga1 -0.00006 -0.00001 0.00121
Ga2 0.00056 -0.00002 -0.00141
Ga3 0.00060 -0.00005 0.00008
Ga4 0.00163 -0.00120 -0.00091
Ge1 -0.00045 0.00044 0.00020
Ge2 0.00016 -0.00006 0.00057
Ge3 0.00014 0.00002 -0.00019
Ge4 -0.00005 -0.00001 0.00021
Ge5 -0.00012 -0.00001 -0.00024
Ge6 -0.00036 0.00001 0.00123
Ge7 -0.00007 0.00001 0.00052
Ge8 0.00011 -0.00001 -0.00114
Ge9 0.00019 0.00001 -0.00016
Ge10 0.00021 0.00001 0.00032
Ge11 0.00022 -0.00001 -0.00012
Ge12 -0.00022 0.00001 -0.00038
Ge13 -0.00153 0.00080 -0.00045
Ge14 0.00005 0.00001 -0.00025
Ge15 -0.00018 0.00000 0.00009
Ge16 -0.00013 0.00014 -0.00005
Ge17 0.00020 0.00002 -0.00006
Ge18 -0.00053 0.00024 -0.00043
Ge19 0.00003 -0.00002 0.00007
Ge20 0.00010 0.00000 -0.00010
Ge21 -0.00014 0.00000 0.00035
Ge22 -0.00019 -0.00003 0.00036
Ge23 -0.00012 0.00001 -0.00054
Ge24 -0.00014 0.00001 -0.00009
Ge25 -0.00067 -0.00008 -0.00051
Ge26 0.00014 -0.00003 0.00057
Ge27 0.00022 -0.00008 -0.00060
Ge28 0.00008 0.00001 0.00015
Ge29 -0.00014 0.00000 -0.00004
Ge30 -0.00002 0.00000 -0.00012
Ge31 -0.14218 0.07930 -0.00164
Ge32 0.00932 -0.00517 -0.00034
Ge33 0.00003 0.00001 -0.00006
Ge34 -0.00008 0.00000 0.00008
Ge35 0.13351 -0.07433 0.00210
Ge36 0.00005 0.00002 0.00000
Ge37 -0.00016 0.00001 0.00001
Ge38 0.00001 -0.00003 -0.00036
Ge39 -0.00001 -0.00001 -0.00020
Ge40 -0.00010 0.00000 0.00037

Ge31 moved by -0.01299 0.00750 0.00000
Mg1 0.00011 0.00000 -0.00012
Mg2 0.00015 -0.00004 0.00200
Ga1 -0.00006 0.00000 0.00121
Ga2 0.00055 -0.00001 -0.00141
Ga3 0.00040 0.00007 0.00008
Ga4 -0.00247 0.00116 -0.00092
Ge1 0.00106 -0.00043 0.00020
Ge2 0.00007 -0.00001 0.00057
Ge3 0.00015 0.00001 -0.00019
Ge4 -0.00005 -0.00001 0.00021
Ge5 -0.00012 -0.00001 -0.00024
Ge6 -0.00036 0.00001 0.00123
Ge7 -0.00006 0.00001 0.00052
Ge8 0.00011 -0.00001 -0.00114
Ge9 0.00019 0.00001 -0.00016
Ge10 0.00020 0.00002 0.00032
Ge11 0.00022 -0.00001 -0.00012
Ge12 -0.00022 0.00001 -0.00038
Ge13 0.00127 -0.00082 -0.00045
Ge14 0.00008 -0.00001 -0.00025
Ge15 -0.00019 0.00000 0.00009
Ge16 0.00025 -0.00008 -0.00005
Ge17 0.00021 0.00001 -0.00006
Ge18 0.00041 -0.00030 -0.00043
Ge19 0.00003 -0.00002 0.00007
Ge20 0.00009 0.00001 -0.00010
Ge21 -0.00014 0.00000 0.00035
Ge22 -0.00019 -0.00003 0.00036
Ge23 -0.00013 0.00002 -0.00054
Ge24 -0.00010 -0.00002 -0.00009
Ge25 -0.00087 0.00004 -0.00051
Ge26 0.00014 -0.00004 0.00057
Ge27 -0.00017 0.00014 -0.00060
Ge28 0.00015 -0.00004 0.00015
Ge29 -0.00017 0.00002 -0.00004
Ge30 -0.00011 0.00005 -0.00012
Ge31 0.13949 -0.08328 -0.00161
Ge32 -0.00882 0.00531 -0.00033
Ge33 0.00003 0.00001 -0.00006
Ge34 -0.00008 0.00000 0.00008
Ge35 -0.13086 0.07826 0.00206
Ge36 0.00005 0.00002 0.00000
Ge37 -0.00016 0.00002 0.00001
Ge38 0.00001 -0.00003 -0.00036
Ge39 0.00001 -0.00002 -0.00020
Ge40 -0.00010 0.00000 0.00037

Ge31 moved by 0.00024 0.00042 0.01499
Mg1 0.00011 0.00000 -0.00013
Mg2 0.00008 -0.00001 0.00219
Ga1 -0.00006 0.00000 0.00120
Ga2 0.00055 -0.00001 -0.00141
Ga3 0.00050 0.00001 0.00018
Ga4 -0.00038 0.00004 -0.00173
Ge1 0.00029 -0.00002 0.00286
Ge2 0.00012 -0.00003 0.00037
Ge3 0.00014 0.00002 -0.00014
Ge4 -0.00005 -0.00001 0.00018
Ge5 -0.00012 -0.00001 -0.00023
Ge6 -0.00036 0.00001 0.00125
Ge7 -0.00007 0.00001 0.00054
Ge8 0.00011 -0.00001 -0.00117
Ge9 0.00019 0.00001 -0.00012
Ge10 0.00020 0.00002 0.00035
Ge11 0.00022 -0.00001 -0.00010
Ge12 -0.00022 0.00001 -0.00041
Ge13 -0.00015 -0.00004 0.00866
Ge14 0.00006 0.00000 -0.00017
Ge15 -0.00019 0.00000 0.00007
Ge16 0.00006 0.00002 0.00011
Ge17 0.00021 0.00002 -0.00059
Ge18 -0.00007 -0.00004 0.00004
Ge19 0.00003 -0.00002 0.00003
Ge20 0.00009 0.00000 -0.00019
Ge21 -0.00014 0.00000 0.00033
Ge22 -0.00019 -0.00003 0.00035
Ge23 -0.00013 0.00002 -0.00054
Ge24 -0.00012 -0.00001 -0.00009
Ge25 -0.00077 -0.00001 -0.00088
Ge26 0.00015 -0.00001 0.00913
Ge27 0.00003 0.00004 -0.00060
Ge28 0.00011 -0.00002 0.00024
Ge29 -0.00016 0.00001 -0.00007
Ge30 -0.00007 0.00002 -0.00016
Ge31 -0.00287 -0.00460 -0.18500
Ge32 0.00039 0.00032 0.08725
Ge33 0.00003 0.00001 -0.00004
Ge34 -0.00008 0.00000 0.00009
Ge35 0.00270 0.00431 0.07854
Ge36 0.00005 0.00002 0.00001
Ge37 -0.00016 0.00002 0.00000
Ge38 0.00001 -0.00003 -0.00034
Ge39 0.00000 -0.00002 -0.00020
Ge40 -0.00010 0.00000 0.00037

Ge31 moved by -0.00024 -0.00042 -0.01499
Mg1 0.00011 0.00000 -0.00011
Mg2 0.00009 0.00000 0.00185
Ga1 -0.00006 -0.00001 0.00121
Ga2 0.00055 -0.00002 -0.00140
Ga3 0.00050 0.00001 0.00005
Ga4 -0.00046 -0.00009 -0.00005
Ge1 0.00032 0.00002 -0.00243
Ge2 0.00011 -0.00004 0.00075
Ge3 0.00014 0.00002 -0.00023
Ge4 -0.00005 -0.00001 0.00024
Ge5 -0.00012 -0.00001 -0.00024
Ge6 -0.00036 0.00001 0.00121
Ge7 -0.00007 0.00001 0.00050
Ge8 0.00011 -0.00001 -0.00112
Ge9 0.00019 0.00001 -0.00019
Ge10 0.00021 0.00002 0.00029
Ge11 0.00022 -0.00001 -0.00014
Ge12 -0.00022 0.00000 -0.00036
Ge13 -0.00010 0.00005 -0.00915
Ge14 0.00006 0.00000 -0.00034
Ge15 -0.00019 0.00000 0.00010
Ge16 0.00007 0.00003 -0.00020
Ge17 0.00021 0.00002 0.00043
Ge18 -0.00005 -0.00001 -0.00083
Ge19 0.00003 -0.00002 0.00012
Ge20 0.00009 0.00000 -0.00002
Ge21 -0.00014 0.00000 0.00037
Ge22 -0.00019 -0.00003 0.00038
Ge23 -0.00013 0.00002 -0.00053
Ge24 -0.00012 0.00000 -0.00007
Ge25 -0.00077 -0.00002 -0.00025
Ge26 0.00015 -0.00001 -0.00823
Ge27 0.00002 0.00002 -0.00067
Ge28 0.00011 -0.00002 0.00009
Ge29 -0.00016 0.00001 -0.00001
Ge30 -0.00007 0.00002 -0.00010
Ge31 0.00235 0.00440 0.19223
Ge32 0.00007 -0.00026 -0.09430
Ge33 0.00003 0.00001 -0.00008
Ge34 -0.00008 0.00000 0.00006
Ge35 -0.00222 -0.00414 -0.07865
Ge36 0.00005 0.00002 0.00000
Ge37 -0.00016 0.00002 0.00001
Ge38 0.00001 -0.00003 -0.00038
Ge39 0.00000 -0.00002 -0.00019
Ge40 -0.00010 0.00000 0.00038

Ge32 moved by 0.01299 -0.00750 0.00000
Mg1 0.00011 0.00000 -0.00012
Mg2 0.00021 -0.00007 0.00198
Ga1 -0.00006 -0.00001 0.00120
Ga2 0.00055 -0.00002 -0.00141
Ga3 0.00046 0.00004 0.00007
Ga4 -0.00130 0.00049 -0.00083
Ge1 -0.00015 0.00027 0.00023
Ge2 0.00009 -0.00002 0.00057
Ge3 0.00014 0.00002 -0.00019
Ge4 -0.00005 -0.00001 0.00021
Ge5 -0.00012 0.00000 -0.00024
Ge6 -0.00036 0.00001 0.00123
Ge7 -0.00007 0.00001 0.00052
Ge8 0.00011 -0.00001 -0.00114
Ge9 0.00019 0.00001 -0.00016
Ge10 0.00020 0.00002 0.00032
Ge11 0.00022 -0.00001 -0.00012
Ge12 -0.00022 0.00001 -0.00038
Ge13 0.00259 -0.00157 -0.00039
Ge14 0.00007 0.00000 -0.00025
Ge15 -0.00019 0.00000 0.00009
Ge16 0.00021 -0.00006 -0.00004
Ge17 0.00012 0.00007 -0.00006
Ge18 0.00047 -0.00034 -0.00042
Ge19 0.00003 -0.00002 0.00007
Ge20 0.00010 0.00000 -0.00010
Ge21 -0.00014 0.00000 0.00035
Ge22 -0.00019 -0.00003 0.00036
Ge23 -0.00013 0.00002 -0.00054
Ge24 -0.00010 -0.00002 -0.00009
Ge25 -0.00088 0.00003 -0.00049
Ge26 0.12779 -0.07626 -0.00092
Ge27 -0.00069 0.00046 -0.00058
Ge28 0.00017 -0.00005 0.00015
Ge29 -0.00017 0.00002 -0.00003
Ge30 -0.00011 0.00004 -0.00012
Ge31 0.00883 -0.00531 -0.00025
Ge32 -0.13667 0.08163 0.00105
Ge33 0.00003 0.00001 -0.00006
Ge34 -0.00008 0.00001 0.00008
Ge35 -0.00085 0.00065 0.00062
Ge36 0.00005 0.00002 0.00000
Ge37 -0.00016 0.00002 0.00001
Ge38 0.00001 -0.00003 -0.00036
Ge39 0.00001 -0.00002 -0.00020
Ge40 -0.00010 0.00000 0.00037

Ge32 moved by -0.01299 0.00750 0.00000
Mg1 0.00011 0.00000 -0.00012
Mg2 -0.00004 0.00007 0.00198
Ga1 -0.00006 -0.00001 0.00120
Ga2 0.00055 -0.00002 -0.00141
Ga3 0.00054 -0.00001 0.00007
Ga4 0.00046 -0.00053 -0.00084
Ge1 0.00076 -0.00026 0.00023
Ge2 0.00014 -0.00005 0.00057
Ge3 0.00015 0.00002 -0.00019
Ge4 -0.00005 -0.00001 0.00021
Ge5 -0.00012 -0.00001 -0.00024
Ge6 -0.00036 0.00001 0.00123
Ge7 -0.00007 0.00001 0.00052
Ge8 0.00011 -0.00001 -0.00114
Ge9 0.00019 0.00001 -0.00016
Ge10 0.00021 0.00001 0.00032
Ge11 0.00022 -0.00001 -0.00012
Ge12 -0.00022 0.00001 -0.00038
Ge13 -0.00285 0.00157 -0.00039
Ge14 0.00006 0.00001 -0.00025
Ge15 -0.00018 0.00000 0.00009
Ge16 -0.00009 0.00011 -0.00005
Ge17 0.00029 -0.00003 -0.00006
Ge18 -0.00060 0.00028 -0.00042
Ge19 0.00003 -0.00002 0.00007
Ge20 0.00009 0.00000 -0.00010
Ge21 -0.00014 0.00000 0.00035
Ge22 -0.00019 -0.00003 0.00036
Ge23 -0.00012 0.00001 -0.00054
Ge24 -0.00014 0.00001 -0.00009
Ge25 -0.00067 -0.00008 -0.00049
Ge26 -0.12972 0.07238 -0.00096
Ge27 0.00075 -0.00038 -0.00058
Ge28 0.00006 0.00002 0.00015
Ge29 -0.00014 0.00000 -0.00003
Ge30 -0.00003 0.00000 -0.00012
Ge31 -0.00930 0.00517 -0.00023
Ge32 0.13936 -0.07770 0.00109
Ge33 0.00003 0.00001 -0.00006
Ge34 -0.00008 0.00000 0.00008
Ge35 0.00127 -0.00058 0.00062
Ge36 0.00005 0.00002 0.00000
Ge37 -0.00015 0.00001 0.00001
Ge38 0.00001 -0.00003 -0.00036
Ge39 -0.00001 -0.00001 -0.00020
Ge40 -0.00010 0.00000 0.00037

Ge32 moved by 0.00024 0.00042 0.01499
Mg1 0.00011 0.00000 -0.00012
Mg2 0.00009 0.00000 0.00187
Ga1 -0.00006 -0.00001 0.00120
Ga2 0.00055 -0.00002 -0.00142
Ga3 0.00050 0.00001 0.00028
Ga4 -0.00044 -0.00005 0.00817
Ge1 0.00029 -0.00002 0.00060
Ge2 0.00011 -0.00004 0.00066
Ge3 0.00014 0.00002 -0.00023
Ge4 -0.00005 -0.00001 0.00024
Ge5 -0.00012 -0.00001 -0.00022
Ge6 -0.00036 0.00001 0.00121
Ge7 -0.00007 0.00001 0.00052
Ge8 0.00011 -0.00001 -0.00111
Ge9 0.00019 0.00001 -0.00019
Ge10 0.00021 0.00002 0.00028
Ge11 0.00022 -0.00001 -0.00014
Ge12 -0.00022 0.00001 -0.00035
Ge13 -0.00007 0.00009 -0.00141
Ge14 0.00006 0.00000 -0.00032
Ge15 -0.00019 0.00000 0.00010
Ge16 0.00007 0.00003 -0.00018
Ge17 0.00020 0.00001 0.00002
Ge18 -0.00005 -0.00001 -0.00070
Ge19 0.00003 -0.00002 0.00011
Ge20 0.00009 0.00000 -0.00006
Ge21 -0.00014 0.00000 0.00037
Ge22 -0.00019 -0.00003 0.00035
Ge23 -0.00013 0.00002 -0.00049
Ge24 -0.00012 0.00000 -0.00009
Ge25 -0.00077 -0.00002 -0.00021
Ge26 0.00250 0.00403 0.07817
Ge27 0.00001 0.00001 0.00201
Ge28 0.00012 -0.00002 -0.00017
Ge29 -0.00016 0.00001 0.00006
Ge30 -0.00007 0.00002 0.00002
Ge31 -0.00005 0.00026 0.09372
Ge32 -0.00229 -0.00430 -0.19213
Ge33 0.00003 0.00001 -0.00007
Ge34 -0.00008 0.00000 0.00008
Ge35 0.00017 -0.00003 0.00978
Ge36 0.00005 0.00002 0.00003
Ge37 -0.00016 0.00002 -0.00001
Ge38 0.00001 -0.00003 -0.00035
Ge39 0.00000 -0.00002 -0.00024
Ge40 -0.00010 0.00000 0.00035

Ge32 moved by -0.00024 -0.00042 -0.01499
Mg1 0.00011 0.00000 -0.00012
Mg2 0.00008 -0.00001 0.00210
Ga1 -0.00006 0.00000 0.00118
Ga2 0.00055 -0.00001 -0.00138
Ga3 0.00050 0.00001 -0.00012
Ga4 -0.00041 0.00001 -0.01019
Ge1 0.00031 0.00001 -0.00015
Ge2 0.00012 -0.00003 0.00048
Ge3 0.00014 0.00002 -0.00014
Ge4 -0.00005 -0.00001 0.00018
Ge5 -0.00012 -0.00001 -0.00024
Ge6 -0.00036 0.00001 0.00125
Ge7 -0.00007 0.00001 0.00052
Ge8 0.00011 -0.00001 -0.00118
Ge9 0.00019 0.00001 -0.00012
Ge10 0.00020 0.00002 0.00036
Ge11 0.00022 -0.00001 -0.00011
Ge12 -0.00022 0.00001 -0.00041
Ge13 -0.00018 -0.00008 0.00066
Ge14 0.00006 0.00000 -0.00019
Ge15 -0.00019 0.00000 0.00007
Ge16 0.00006 0.00002 0.00008
Ge17 0.00021 0.00002 -0.00013
Ge18 -0.00007 -0.00004 -0.00015
Ge19 0.00003 -0.00002 0.00003
Ge20 0.00009 0.00000 -0.00014
Ge21 -0.00014 0.00000 0.00033
Ge22 -0.00019 -0.00003 0.00037
Ge23 -0.00013 0.00002 -0.00058
Ge24 -0.00012 -0.00001 -0.00010
Ge25 -0.00077 -0.00001 -0.00083
Ge26 -0.00229 -0.00420 -0.07575
Ge27 0.00004 0.00005 -0.00326
Ge28 0.00011 -0.00002 0.00048
Ge29 -0.00016 0.00001 -0.00012
Ge30 -0.00007 0.00002 -0.00027
Ge31 -0.00037 -0.00031 -0.08783
Ge32 0.00283 0.00452 0.18379
Ge33 0.00003 0.00001 -0.00005
Ge34 -0.00008 0.00000 0.00007
Ge35 0.00022 0.00004 -0.00829
Ge36 0.00005 0.00002 -0.00002
Ge37 -0.00016 0.00002 0.00002
Ge38 0.00001 -0.00003 -0.00037
Ge39 0.00000 -0.00002 -0.00017
Ge40 -0.00010 0.00000 0.00040

Ge33 moved by 0.01299 -0.00750 0.00000
Mg1 0.00012 -0.00001 -0.00012
Mg2 0.00009 0.00000 0.00201
Ga1 -0.00008 0.00001 0.00120
Ga2 0.00084 -0.00018 -0.00142
Ga3 0.00050 0.00001 0.00009
Ga4 -0.00042 -0.00002 -0.00088
Ge1 0.00030 0.00000 0.00022
Ge2 0.00011 -0.00003 0.00057
Ge3 0.00015 0.00001 -0.00019
Ge4 -0.00008 0.00001 0.00021
Ge5 0.00002 -0.00009 -0.00023
Ge6 -0.00059 0.00014 0.00123
Ge7 0.00004 -0.00005 0.00052
Ge8 0.00007 0.00002 -0.00114
Ge9 0.00021 0.00000 -0.00016
Ge10 0.00024 0.00000 0.00032
Ge11 -0.00117 0.00075 -0.00015
Ge12 0.00242 -0.00152 -0.00040
Ge13 -0.00013 0.00000 -0.00040
Ge14 0.00007 0.00000 -0.00025
Ge15 0.00993 -0.00576 0.00043
Ge16 0.00006 0.00003 -0.00005
Ge17 0.00021 0.00002 -0.00006
Ge18 -0.00006 -0.00003 -0.00042
Ge19 0.00002 -0.00001 0.00007
Ge20 0.00009 0.00001 -0.00010
Ge21 0.13332 -0.07446 0.00183
Ge22 -0.00012 -0.00007 0.00036
Ge23 -0.00012 0.00001 -0.00053
Ge24 -0.00012 0.00000 -0.00009
Ge25 -0.00077 -0.00002 -0.00053
Ge26 0.00016 -0.00001 0.00060
Ge27 0.00003 0.00003 -0.00062
Ge28 0.00011 -0.00001 0.00016
Ge29 -0.00015 0.00000 -0.00004
Ge30 -0.00006 0.00002 -0.00012
Ge31 -0.00020 -0.00001 0.00010
Ge32 0.00022 0.00001 -0.00068
Ge33 -0.14229 0.07956 -0.00176
Ge34 -0.00011 0.00002 0.00008
Ge35 0.00019 0.00001 0.00058
Ge36 -0.00052 0.00035 0.00001
Ge37 -0.00099 0.00050 -0.00002
Ge38 -0.00138 0.00077 -0.00039
Ge39 -0.00001 -0.00001 -0.00020
Ge40 -0.00012 0.00001 0.00037

Ge33 moved by -0.01299 0.00750 0.00000
Mg1 0.00009 0.00001 -0.00012
Mg2 0.00008 0.00000 0.00201
Ga1 -0.00004 -0.00002 0.00120
Ga2 0.00027 0.00015 -0.00141
Ga3 0.00050 0.00001 0.00009
Ga4 -0.00042 -0.00002 -0.00088
Ge1 0.00030 0.00000 0.00022
Ge2 0.00012 -0.00004 0.00057
Ge3 0.00014 0.00002 -0.00019
Ge4 -0.00002 -0.00002 0.00021
Ge5 -0.00026 0.00008 -0.00023
Ge6 -0.00013 -0.00013 0.00123
Ge7 -0.00017 0.00007 0.00052
Ge8 0.00016 -0.00004 -0.00114
Ge9 0.00017 0.00002 -0.00016
Ge10 0.00017 0.00004 0.00032
Ge11 0.00157 -0.00083 -0.00015
Ge12 -0.00286 0.00153 -0.00040
Ge13 -0.00013 0.00000 -0.00040
Ge14 0.00006 0.00000 -0.00025
Ge15 -0.01023 0.00588 0.00040
Ge16 0.00006 0.00003 -0.00005
Ge17 0.00021 0.00002 -0.00006
Ge18 -0.00006 -0.00003 -0.00042
Ge19 0.00005 -0.00003 0.00007
Ge20 0.00010 0.00000 -0.00010
Ge21 -0.13134 0.07837 0.00185
Ge22 -0.00027 0.00001 0.00036
Ge23 -0.00013 0.00002 -0.00053
Ge24 -0.00012 -0.00001 -0.00009
Ge25 -0.00077 -0.00001 -0.00053
Ge26 0.00015 0.00000 0.00060
Ge27 0.00002 0.00003 -0.00062
Ge28 0.00012 -0.00002 0.00016
Ge29 -0.00016 0.00001 -0.00004
Ge30 -0.00007 0.00002 -0.00012
Ge31 -0.00020 -0.00001 0.00010
Ge32 0.00022 0.00001 -0.00068
Ge33 0.14007 -0.08350 -0.00176
Ge34 -0.00006 -0.00001 0.00008
Ge35 0.00019 0.00001 0.00058
Ge36 0.00062 -0.00030 0.00000
Ge37 0.00068 -0.00046 -0.00002
Ge38 0.00140 -0.00084 -0.00040
Ge39 0.00001 -0.00002 -0.00020
Ge40 -0.00008 -0.00001 0.00037

Ge33 moved by 0.00024 0.00042 0.01499
Mg1 0.00011 0.00000 0.00002
Mg2 0.00009 0.00000 0.00199
Ga1 -0.00006 -0.00001 0.00091
Ga2 0.00056 -0.00001 -0.00114
Ga3 0.00050 0.00001 0.00015
Ga4 -0.00042 -0.00002 -0.00085
Ge1 0.00030 0.00000 0.00020
Ge2 0.00011 -0.00004 0.00055
Ge3 0.00014 0.00002 -0.00016
Ge4 -0.00005 -0.00001 0.00017
Ge5 -0.00012 0.00000 -0.00042
Ge6 -0.00036 0.00000 0.00157
Ge7 -0.00006 0.00002 0.00034
Ge8 0.00011 -0.00001 -0.00114
Ge9 0.00019 0.00001 -0.00014
Ge10 0.00021 0.00002 0.00037
Ge11 0.00019 -0.00005 0.00879
Ge12 -0.00018 0.00009 -0.00144
Ge13 -0.00013 0.00000 -0.00040
Ge14 0.00006 0.00000 -0.00023
Ge15 0.00002 0.00034 0.08754
Ge16 0.00006 0.00003 -0.00003
Ge17 0.00021 0.00002 -0.00008
Ge18 -0.00006 -0.00003 -0.00040
Ge19 0.00003 -0.00002 0.00004
Ge20 0.00009 0.00000 -0.00012
Ge21 0.00233 0.00431 0.07777
Ge22 -0.00019 -0.00003 -0.00030
Ge23 -0.00013 0.00002 -0.00065
Ge24 -0.00012 -0.00001 -0.00005
Ge25 -0.00077 -0.00002 -0.00052
Ge26 0.00015 -0.00001 0.00060
Ge27 0.00003 0.00003 -0.00060
Ge28 0.00011 -0.00002 0.00020
Ge29 -0.00016 0.00001 -0.00003
Ge30 -0.00007 0.00002 -0.00024
Ge31 -0.00020 -0.00001 0.00011
Ge32 0.00022 0.00001 -0.00069
Ge33 -0.00262 -0.00460 -0.18458
Ge34 -0.00008 0.00000 -0.00014
Ge35 0.00019 0.00001 0.00057
Ge36 0.00004 0.00000 0.00050
Ge37 -0.00017 -0.00001 0.00225
Ge38 -0.00001 -0.00007 0.00931
Ge39 0.00000 -0.00002 -0.00008
Ge40 -0.00010 0.00000 0.00045

Ge33 moved by -0.00024 -0.00042 -0.01499
Mg1 0.00011 0.00000 -0.00023
Mg2 0.00009 0.00000 0.00203
Ga1 -0.00006 0.00000 0.00139
Ga2 0.00055 -0.00002 -0.00152
Ga3 0.00050 0.00001 0.00005
Ga4 -0.00042 -0.00002 -0.00091
Ge1 0.00030 0.00000 0.00024
Ge2 0.00012 -0.00003 0.00059
Ge3 0.00014 0.00002 -0.00021
Ge4 -0.00005 -0.00001 0.00025
Ge5 -0.00012 -0.00001 -0.00005
Ge6 -0.00035 0.00002 0.00086
Ge7 -0.00007 0.00001 0.00063
Ge8 0.00011 -0.00001 -0.00113
Ge9 0.00019 0.00001 -0.00018
Ge10 0.00020 0.00001 0.00026
Ge11 0.00024 0.00003 -0.00930
Ge12 -0.00027 -0.00008 0.00063
Ge13 -0.00013 0.00000 -0.00041
Ge14 0.00006 0.00000 -0.00028
Ge15 -0.00037 -0.00030 -0.09307
Ge16 0.00006 0.00003 -0.00006
Ge17 0.00021 0.00002 -0.00005
Ge18 -0.00006 -0.00003 -0.00045
Ge19 0.00003 -0.00002 0.00010
Ge20 0.00009 0.00000 -0.00008
Ge21 -0.00252 -0.00416 -0.07868
Ge22 -0.00020 -0.00003 0.00097
Ge23 -0.00013 0.00002 -0.00044
Ge24 -0.00012 -0.00001 -0.00012
Ge25 -0.00077 -0.00002 -0.00055
Ge26 0.00015 -0.00001 0.00061
Ge27 0.00003 0.00003 -0.00064
Ge28 0.00011 -0.00002 0.00012
Ge29 -0.00016 0.00001 -0.00004
Ge30 -0.00007 0.00002 -0.00002
Ge31 -0.00020 -0.00001 0.00008
Ge32 0.00022 0.00001 -0.00067
Ge33 0.00258 0.00443 0.19182
Ge34 -0.00008 0.00001 0.00025
Ge35 0.00019 0.00001 0.00059
Ge36 0.00006 0.00004 -0.00045
Ge37 -0.00014 0.00004 -0.00236
Ge38 0.00004 0.00002 -0.00964
Ge39 0.00000 -0.00002 -0.00029
Ge40 -0.00010 0.00000 0.00033

Ge34 moved by 0.01299 -0.00750 0.00000
Mg1 0.00011 0.00000 -0.00012
Mg2 0.00008 0.00000 0.00202
Ga1 -0.00007 0.00000 0.00120
Ga2 0.00055 -0.00001 -0.00141
Ga3 0.00051 0.00000 0.00009
Ga4 -0.00043 -0.00002 -0.00088
Ge1 0.00030 0.00000 0.00022
Ge2 0.00012 -0.00004 0.00057
Ge3 0.00014 0.00002 -0.00019
Ge4 -0.00005 -0.00001 0.00021
Ge5 -0.00011 -0.00001 -0.00023
Ge6 -0.00035 0.00001 0.00123
Ge7 -0.00006 0.00001 0.00052
Ge8 0.00011 -0.00001 -0.00114
Ge9 0.00019 0.00001 -0.00016
Ge10 0.00021 0.00002 0.00032
Ge11 0.00021 -0.00001 -0.00012
Ge12 -0.00022 0.00000 -0.00038
Ge13 -0.00012 0.00000 -0.00041
Ge14 0.00006 0.00000 -0.00025
Ge15 -0.00014 -0.00002 0.00009
Ge16 0.00006 0.00003 -0.00005
Ge17 0.00021 0.00002 -0.00006
Ge18 -0.00006 -0.00003 -0.00042
Ge19 0.00003 -0.00002 0.00007
Ge20 0.00009 0.00000 -0.00010
Ge21 0.00014 -0.00017 0.00035
Ge22 0.00964 -0.00578 0.00069
Ge23 -0.00160 0.00088 -0.00058
Ge24 -0.00010 -0.00002 -0.00008
Ge25 -0.00079 0.00000 -0.00053
Ge26 0.00016 -0.00001 0.00060
Ge27 0.00003 0.00003 -0.00062
Ge28 0.00011 -0.00002 0.00016
Ge29 -0.00070 0.00032 -0.00004
Ge30 -0.00020 0.00010 -0.00013
Ge31 -0.00020 -0.00001 0.00010
Ge32 0.00022 0.00001 -0.00068
Ge33 0.00000 0.00003 -0.00006
Ge34 -0.14046 0.08369 -0.00162
Ge35 0.00019 0.00001 0.00058
Ge36 -0.00089 0.00060 -0.00002
Ge37 0.00249 -0.00151 -0.00002
Ge38 -0.00020 0.00010 -0.00036
Ge39 -0.00064 0.00035 -0.00023
Ge40 0.13144 -0.07855 0.00185

Ge34 moved by -0.01299 0.00750 0.00000
Mg1 0.00011 0.00000 -0.00012
Mg2 0.00009 -0.00001 0.00202
Ga1 -0.00005 -0.00001 0.00120
Ga2 0.00056 -0.00002 -0.00140
Ga3 0.00049 0.00001 0.00009
Ga4 -0.00041 -0.00002 -0.00088
Ge1 0.00030 0.00000 0.00022
Ge2 0.00011 -0.00003 0.00057
Ge3 0.00014 0.00002 -0.00019
Ge4 -0.00005 -0.00001 0.00021
Ge5 -0.00013 0.00000 -0.00023
Ge6 -0.00036 0.00001 0.00123
Ge7 -0.00007 0.00001 0.00052
Ge8 0.00011 -0.00001 -0.00114
Ge9 0.00019 0.00001 -0.00016
Ge10 0.00020 0.00002 0.00032
Ge11 0.00022 -0.00001 -0.00012
Ge12 -0.00023 0.00001 -0.00038
Ge13 -0.00013 0.00000 -0.00041
Ge14 0.00006 0.00000 -0.00025
Ge15 -0.00023 0.00003 0.00009
Ge16 0.00006 0.00003 -0.00005
Ge17 0.00020 0.00002 -0.00006
Ge18 -0.00006 -0.00003 -0.00042
Ge19 0.00003 -0.00002 0.00007
Ge20 0.00009 0.00000 -0.00010
Ge21 -0.00043 0.00016 0.00035
Ge22 -0.01010 0.00561 0.00068
Ge23 0.00136 -0.00083 -0.00058
Ge24 -0.00015 0.00001 -0.00008
Ge25 -0.00074 -0.00003 -0.00053
Ge26 0.00015 0.00000 0.00060
Ge27 0.00003 0.00003 -0.00062
Ge28 0.00011 -0.00002 0.00016
Ge29 0.00039 -0.00031 -0.00004
Ge30 0.00007 -0.00006 -0.00013
Ge31 -0.00020 -0.00001 0.00010
Ge32 0.00022 0.00001 -0.00068
Ge33 0.00006 0.00000 -0.00006
Ge34 0.14258 -0.07972 -0.00161
Ge35 0.00019 0.00001 0.00058
Ge36 0.00102 -0.00050 -0.00002
Ge37 -0.00280 0.00154 -0.00001
Ge38 0.00023 -0.00015 -0.00036
Ge39 0.00063 -0.00039 -0.00023
Ge40 -0.13390 0.07464 0.00185

Ge34 moved by 0.00024 0.00042 0.01499
Mg1 0.00011 0.00000 -0.00005
Mg2 0.00009 0.00000 0.00195
Ga1 -0.00006 0.00000 0.00096
Ga2 0.00055 -0.00001 -0.00099
Ga3 0.00050 0.00001 0.00037
Ga4 -0.00042 -0.00002 -0.00070
Ge1 0.00030 0.00000 0.00021
Ge2 0.00012 -0.00003 0.00056
Ge3 0.00014 0.00002 -0.00017
Ge4 -0.00005 -0.00001 0.00018
Ge5 -0.00012 -0.00001 -0.00028
Ge6 -0.00036 0.00001 0.00116
Ge7 -0.00007 0.00001 0.00037
Ge8 0.00011 -0.00001 -0.00113
Ge9 0.00019 0.00001 -0.00014
Ge10 0.00020 0.00002 0.00034
Ge11 0.00022 -0.00001 -0.00014
Ge12 -0.00022 0.00001 -0.00041
Ge13 -0.00013 0.00000 -0.00041
Ge14 0.00006 0.00000 -0.00024
Ge15 -0.00018 0.00001 0.00011
Ge16 0.00006 0.00003 -0.00004
Ge17 0.00021 0.00002 -0.00006
Ge18 -0.00006 -0.00003 -0.00042
Ge19 0.00003 -0.00002 0.00005
Ge20 0.00009 0.00000 -0.00012
Ge21 -0.00014 0.00001 0.00039
Ge22 0.00000 0.00030 0.08911
Ge23 -0.00015 -0.00003 0.00905
Ge24 -0.00012 -0.00001 -0.00021
Ge25 -0.00077 -0.00002 -0.00061
Ge26 0.00015 0.00000 0.00056
Ge27 0.00003 0.00003 -0.00059
Ge28 0.00011 -0.00002 0.00042
Ge29 -0.00017 -0.00001 -0.00020
Ge30 -0.00007 0.00002 -0.00057
Ge31 -0.00020 -0.00001 0.00011
Ge32 0.00022 0.00001 -0.00067
Ge33 0.00003 0.00001 -0.00027
Ge34 -0.00275 -0.00461 -0.18362
Ge35 0.00019 0.00001 0.00059
Ge36 0.00003 -0.00001 0.00935
Ge37 -0.00011 0.00010 -0.00087
Ge38 0.00001 -0.00003 -0.00020
Ge39 -0.00001 -0.00004 0.00172
Ge40 0.00239 0.00432 0.07551

Ge34 moved by -0.00024 -0.00042 -0.01499
Mg1 0.00011 0.00000 -0.00018
Mg2 0.00009 0.00000 0.00206
Ga1 -0.00006 -0.00001 0.00139
Ga2 0.00055 -0.00002 -0.00174
Ga3 0.00050 0.00001 -0.00014
Ga4 -0.00042 -0.00002 -0.00104
Ge1 0.00030 0.00000 0.00023
Ge2 0.00011 -0.00004 0.00057
Ge3 0.00014 0.00002 -0.00020
Ge4 -0.00005 -0.00001 0.00023
Ge5 -0.00012 -0.00001 -0.00019
Ge6 -0.00036 0.00001 0.00128
Ge7 -0.00007 0.00001 0.00064
Ge8 0.00011 -0.00001 -0.00115
Ge9 0.00019 0.00001 -0.00017
Ge10 0.00021 0.00002 0.00029
Ge11 0.00022 -0.00001 -0.00012
Ge12 -0.00022 0.00001 -0.00034
Ge13 -0.00013 0.00000 -0.00040
Ge14 0.00006 0.00000 -0.00027
Ge15 -0.00019 0.00000 0.00008
Ge16 0.00006 0.00003 -0.00005
Ge17 0.00021 0.00002 -0.00006
Ge18 -0.00006 -0.00003 -0.00043
Ge19 0.00003 -0.00002 0.00009
Ge20 0.00009 0.00000 -0.00009
Ge21 -0.00015 -0.00001 0.00033
Ge22 -0.00037 -0.00033 -0.09410
Ge23 -0.00010 0.00007 -0.00983
Ge24 -0.00012 -0.00001 0.00019
Ge25 -0.00077 -0.00001 -0.00047
Ge26 0.00015 -0.00001 0.00064
Ge27 0.00003 0.00003 -0.00065
Ge28 0.00011 -0.00002 -0.00007
Ge29 -0.00015 0.00002 -0.00001
Ge30 -0.00006 0.00003 0.00028
Ge31 -0.00020 -0.00001 0.00008
Ge32 0.00022 0.00001 -0.00068
Ge33 0.00003 0.00001 0.00011
Ge34 0.00247 0.00443 0.19168
Ge35 0.00019 0.00001 0.00058
Ge36 0.00006 0.00005 -0.00961
Ge37 -0.00021 -0.00007 0.00095
Ge38 0.00002 -0.00002 -0.00065
Ge39 0.00001 0.00000 -0.00221
Ge40 -0.00250 -0.00416 -0.07687

Ge35 moved by 0.01299 -0.00750 0.00000
Mg1 0.00011 0.00000 -0.00012
Mg2 0.00010 -0.00001 0.00200
Ga1 -0.00006 0.00000 0.00121
Ga2 0.00055 -0.00002 -0.00141
Ga3 0.00058 -0.00003 0.00008
Ga4 -0.00090 0.00025 -0.00089
Ge1 -0.00107 0.00084 0.00026
Ge2 0.00002 0.00002 0.00057
Ge3 0.00016 0.00001 -0.00019
Ge4 -0.00005 -0.00001 0.00021
Ge5 -0.00012 -0.00001 -0.00024
Ge6 -0.00036 0.00001 0.00123
Ge7 -0.00007 0.00001 0.00052
Ge8 0.00011 -0.00001 -0.00114
Ge9 0.00019 0.00001 -0.00016
Ge10 0.00020 0.00002 0.00032
Ge11 0.00022 -0.00001 -0.00012
Ge12 -0.00022 0.00001 -0.00038
Ge13 0.00989 -0.00587 -0.00075
Ge14 0.00013 -0.00003 -0.00025
Ge15 -0.00019 0.00000 0.00009
Ge16 0.00067 -0.00032 -0.00005
Ge17 -0.00020 0.00026 -0.00005
Ge18 0.00276 -0.00166 -0.00041
Ge19 0.00003 -0.00002 0.00007
Ge20 0.00008 0.00001 -0.00010
Ge21 -0.00014 0.00000 0.00035
Ge22 -0.00019 -0.00003 0.00036
Ge23 -0.00013 0.00002 -0.00054
Ge24 -0.00010 -0.00002 -0.00009
Ge25 -0.00090 0.00005 -0.00051
Ge26 -0.00096 0.00063 0.00062
Ge27 0.00000 0.00004 -0.00060
Ge28 0.00017 -0.00005 0.00015
Ge29 -0.00017 0.00001 -0.00004
Ge30 -0.00011 0.00004 -0.00012
Ge31 0.13085 -0.07826 -0.00139
Ge32 -0.00084 0.00064 -0.00063
Ge33 0.00003 0.00001 -0.00006
Ge34 -0.00008 0.00000 0.00008
Ge35 -0.13983 0.08347 0.00228
Ge36 0.00005 0.00002 0.00000
Ge37 -0.00016 0.00002 0.00001
Ge38 0.00001 -0.00003 -0.00036
Ge39 0.00001 -0.00002 -0.00020
Ge40 -0.00010 0.00000 0.00037

Ge35 moved by -0.01299 0.00750 0.00000
Mg1 0.00011 0.00000 -0.00012
Mg2 0.00007 0.00001 0.00200
Ga1 -0.00006 -0.00001 0.00121
Ga2 0.00055 -0.00002 -0.00141
Ga3 0.00042 0.00006 0.00008
Ga4 0.00006 -0.00030 -0.00089
Ge1 0.00171 -0.00077 0.00025
Ge2 0.00021 -0.00009 0.00057
Ge3 0.00013 0.00002 -0.00019
Ge4 -0.00005 -0.00001 0.00021
Ge5 -0.00012 -0.00001 -0.00024
Ge6 -0.00036 0.00001 0.00123
Ge7 -0.00007 0.00001 0.00052
Ge8 0.00011 -0.00001 -0.00114
Ge9 0.00019 0.00001 -0.00016
Ge10 0.00021 0.00001 0.00032
Ge11 0.00022 -0.00001 -0.00012
Ge12 -0.00022 0.00001 -0.00038
Ge13 -0.01022 0.00575 -0.00073
Ge14 0.00000 0.00004 -0.00025
Ge15 -0.00019 0.00000 0.00009
Ge16 -0.00054 0.00038 -0.00005
Ge17 0.00062 -0.00022 -0.00005
Ge18 -0.00289 0.00160 -0.00041
Ge19 0.00003 -0.00002 0.00007
Ge20 0.00011 0.00000 -0.00010
Ge21 -0.00014 0.00000 0.00035
Ge22 -0.00019 -0.00003 0.00036
Ge23 -0.00012 0.00001 -0.00054
Ge24 -0.00014 0.00001 -0.00009
Ge25 -0.00064 -0.00009 -0.00051
Ge26 0.00126 -0.00065 0.00062
Ge27 0.00005 0.00002 -0.00060
Ge28 0.00006 0.00002 0.00015
Ge29 -0.00014 0.00000 -0.00004
Ge30 -0.00003 0.00000 -0.00012
Ge31 -0.13352 0.07433 -0.00143
Ge32 0.00129 -0.00059 -0.00063
Ge33 0.00003 0.00001 -0.00006
Ge34 -0.00008 0.00000 0.00008
Ge35 0.14250 -0.07949 0.00231
Ge36 0.00005 0.00002 0.00000
Ge37 -0.00016 0.00002 0.00001
Ge38 0.00001 -0.00003 -0.00036
Ge39 -0.00001 -0.00001 -0.00020
Ge40 -0.00010 0.00000 0.00037

Ge35 moved by 0.00024 0.00042 0.01499
Mg1 0.00011 0.00000 -0.00011
Mg2 0.00009 0.00000 0.00171
Ga1 -0.00006 0.00000 0.00125
Ga2 0.00055 -0.00001 -0.00143
Ga3 0.00050 0.00001 -0.00002
Ga4 -0.00043 -0.00004 -0.00088
Ge1 0.00028 -0.00004 0.00920
Ge2 0.00011 -0.00004 0.00062
Ge3 0.00014 0.00002 -0.00025
Ge4 -0.00005 -0.00001 0.00024
Ge5 -0.00012 -0.00001 -0.00025
Ge6 -0.00036 0.00001 0.00122
Ge7 -0.00007 0.00001 0.00050
Ge8 0.00011 -0.00001 -0.00112
Ge9 0.00019 0.00001 -0.00019
Ge10 0.00020 0.00001 0.00028
Ge11 0.00022 -0.00001 -0.00014
Ge12 -0.00022 0.00001 -0.00036
Ge13 0.00003 0.00031 0.09298
Ge14 0.00006 0.00001 -0.00034
Ge15 -0.00019 0.00000 0.00009
Ge16 0.00007 0.00005 -0.00035
Ge17 0.00020 0.00000 0.00027
Ge18 -0.00001 0.00006 -0.00132
Ge19 0.00003 -0.00002 0.00012
Ge20 0.00009 0.00000 -0.00003
Ge21 -0.00014 0.00000 0.00036
Ge22 -0.00019 -0.00003 0.00037
Ge23 -0.00013 0.00002 -0.00051
Ge24 -0.00012 -0.00001 -0.00012
Ge25 -0.00077 -0.00002 -0.00031
Ge26 0.00014 -0.00004 0.00322
Ge27 0.00002 0.00003 -0.00053
Ge28 0.00011 -0.00001 0.00007
Ge29 -0.00016 0.00001 0.00000
Ge30 -0.00007 0.00002 -0.00007
Ge31 0.00221 0.00414 0.07934
Ge32 0.00020 -0.00002 0.00823
Ge33 0.00003 0.00001 -0.00007
Ge34 -0.00008 0.00000 0.00008
Ge35 -0.00236 -0.00441 -0.19157
Ge36 0.00005 0.00002 0.00001
Ge37 -0.00016 0.00002 0.00000
Ge38 0.00001 -0.00003 -0.00036
Ge39 0.00000 -0.00002 -0.00020
Ge40 -0.00010 0.00000 0.00036

Ge35 moved by -0.00024 -0.00042 -0.01499
Mg1 0.00011 0.00000 -0.00014
Mg2 0.00008 0.00000 0.00230
Ga1 -0.00006 -0.00001 0.00114
Ga2 0.00055 -0.00002 -0.00137
Ga3 0.00050 0.00001 0.00019
Ga4 -0.00041 -0.00001 -0.00090
Ge1 0.00033 0.00005 -0.00848
Ge2 0.00012 -0.00003 0.00053
Ge3 0.00014 0.00002 -0.00013
Ge4 -0.00005 -0.00001 0.00018
Ge5 -0.00012 -0.00001 -0.00021
Ge6 -0.00036 0.00001 0.00124
Ge7 -0.00007 0.00001 0.00054
Ge8 0.00011 -0.00001 -0.00116
Ge9 0.00019 0.00001 -0.00012
Ge10 0.00021 0.00002 0.00036
Ge11 0.00022 -0.00001 -0.00010
Ge12 -0.00022 0.00001 -0.00041
Ge13 -0.00030 -0.00033 -0.08806
Ge14 0.00006 0.00000 -0.00018
Ge15 -0.00019 0.00000 0.00008
Ge16 0.00005 0.00001 0.00025
Ge17 0.00021 0.00003 -0.00040
Ge18 -0.00012 -0.00012 0.00052
Ge19 0.00003 -0.00002 0.00003
Ge20 0.00009 0.00000 -0.00017
Ge21 -0.00014 0.00000 0.00033
Ge22 -0.00019 -0.00003 0.00036
Ge23 -0.00013 0.00002 -0.00056
Ge24 -0.00012 -0.00001 -0.00005
Ge25 -0.00077 -0.00001 -0.00073
Ge26 0.00017 0.00003 -0.00206
Ge27 0.00003 0.00003 -0.00070
Ge28 0.00011 -0.00002 0.00024
Ge29 -0.00016 0.00001 -0.00007
Ge30 -0.00007 0.00002 -0.00017
Ge31 -0.00271 -0.00431 -0.07786
Ge32 0.00024 0.00004 -0.00984
Ge33 0.00003 0.00001 -0.00005
Ge34 -0.00008 0.00000 0.00007
Ge35 0.00286 0.00461 0.18570
Ge36 0.00005 0.00002 0.00000
Ge37 -0.00016 0.00002 0.00001
Ge38 0.00001 -0.00003 -0.00035
Ge39 0.00000 -0.00002 -0.00020
Ge40 -0.00010 0.00000 0.00039

Ge36 moved by 0.01299 -0.00750 0.00000
Mg1 0.00012 0.00000 -0.00012
Mg2 0.00008 0.00000 0.00201
Ga1 -0.00009 0.00001 0.00120
Ga2 0.00056 -0.00002 -0.00141
Ga3 0.00050 0.00001 0.00009
Ga4 -0.00043 -0.00002 -0.00088
Ge1 0.00030 0.00000 0.00022
Ge2 0.00011 -0.00003 0.00057
Ge3 0.00015 0.00002 -0.00019
Ge4 -0.00005 -0.00001 0.00021
Ge5 -0.00009 -0.00002 -0.00023
Ge6 -0.00038 0.00002 0.00123
Ge7 -0.00004 0.00000 0.00052
Ge8 0.00010 0.00000 -0.00114
Ge9 0.00019 0.00001 -0.00016
Ge10 0.00021 0.00001 0.00032
Ge11 0.00008 0.00007 -0.00012
Ge12 -0.00010 -0.00007 -0.00038
Ge13 -0.00012 0.00000 -0.00040
Ge14 0.00006 0.00000 -0.00025
Ge15 0.00037 -0.00032 0.00008
Ge16 0.00006 0.00003 -0.00005
Ge17 0.00021 0.00002 -0.00006
Ge18 -0.00006 -0.00003 -0.00042
Ge19 0.00003 -0.00002 0.00007
Ge20 0.00009 0.00000 -0.00010
Ge21 0.00248 -0.00153 0.00034
Ge22 0.13036 -0.07799 0.00183
Ge23 -0.00061 0.00030 -0.00054
Ge24 -0.00011 -0.00001 -0.00008
Ge25 -0.00078 -0.00001 -0.00053
Ge26 0.00016 -0.00001 0.00060
Ge27 0.00004 0.00002 -0.00062
Ge28 0.00010 -0.00001 0.00016
Ge29 -0.00029 0.00008 -0.00003
Ge30 -0.00009 0.00004 -0.00012
Ge31 -0.00020 -0.00001 0.00010
Ge32 0.00022 0.00001 -0.00068
Ge33 -0.00053 0.00034 -0.00006
Ge34 -0.00103 0.00057 0.00004
Ge35 0.00019 0.00001 0.00058
Ge36 -0.13895 0.08292 -0.00168
Ge37 0.00992 -0.00582 0.00031
Ge38 -0.00188 0.00104 -0.00037
Ge39 0.00004 -0.00004 -0.00020
Ge40 -0.00089 0.00045 0.00034

Ge36 moved by -0.01299 0.00750 0.00000
Mg1 0.00010 0.00001 -0.00012
Mg2 0.00009 -0.00001 0.00201
Ga1 -0.00003 -0.00002 0.00120
Ga2 0.00055 -0.00001 -0.00141
Ga3 0.00050 0.00001 0.00009
Ga4 -0.00041 -0.00003 -0.00088
Ge1 0.00030 0.00000 0.00022
Ge2 0.00012 -0.00004 0.00057
Ge3 0.00014 0.00002 -0.00019
Ge4 -0.00005 -0.00001 0.00021
Ge5 -0.00015 0.00001 -0.00023
Ge6 -0.00033 -0.00001 0.00123
Ge7 -0.00009 0.00003 0.00052
Ge8 0.00012 -0.00001 -0.00114
Ge9 0.00019 0.00001 -0.00016
Ge10 0.00020 0.00002 0.00032
Ge11 0.00036 -0.00009 -0.00012
Ge12 -0.00035 0.00008 -0.00038
Ge13 -0.00013 0.00000 -0.00040
Ge14 0.00006 0.00000 -0.00025
Ge15 -0.00075 0.00032 0.00008
Ge16 0.00006 0.00003 -0.00005
Ge17 0.00020 0.00002 -0.00006
Ge18 -0.00006 -0.00003 -0.00042
Ge19 0.00003 -0.00002 0.00007
Ge20 0.00009 0.00000 -0.00010
Ge21 -0.00277 0.00150 0.00034
Ge22 -0.13300 0.07404 0.00184
Ge23 0.00036 -0.00026 -0.00054
Ge24 -0.00013 0.00000 -0.00008
Ge25 -0.00076 -0.00002 -0.00053
Ge26 0.00015 0.00000 0.00060
Ge27 0.00002 0.00004 -0.00062
Ge28 0.00013 -0.00003 0.00016
Ge29 -0.00003 -0.00007 -0.00004
Ge30 -0.00005 0.00001 -0.00012
Ge31 -0.00020 -0.00001 0.00010
Ge32 0.00022 0.00001 -0.00068
Ge33 0.00060 -0.00032 -0.00006
Ge34 0.00088 -0.00053 0.00004
Ge35 0.00019 0.00001 0.00058
Ge36 0.14135 -0.07889 -0.00168
Ge37 -0.01025 0.00582 0.00029
Ge38 0.00188 -0.00113 -0.00036
Ge39 -0.00004 0.00000 -0.00020
Ge40 0.00068 -0.00046 0.00034

Ge36 moved by 0.00024 0.00042 0.01499
Mg1 0.00011 0.00000 0.00006
Mg2 0.00009 0.00000 0.00193
Ga1 -0.00006 -0.00001 0.00081
Ga2 0.00055 -0.00002 -0.00075
Ga3 0.00050 0.00001 0.00030
Ga4 -0.00042 -0.00002 -0.00075
Ge1 0.00030 0.00000 0.00021
Ge2 0.00011 -0.00004 0.00055
Ge3 0.00014 0.00002 -0.00017
Ge4 -0.00005 -0.00001 0.00019
Ge5 -0.00012 0.00000 -0.00033
Ge6 -0.00036 0.00001 0.00116
Ge7 -0.00007 0.00001 0.00020
Ge8 0.00011 -0.00001 -0.00111
Ge9 0.00019 0.00001 -0.00015
Ge10 0.00021 0.00002 0.00034
Ge11 0.00022 -0.00001 -0.00011
Ge12 -0.00022 0.00001 -0.00044
Ge13 -0.00013 0.00000 -0.00041
Ge14 0.00006 0.00000 -0.00024
Ge15 -0.00018 0.00002 -0.00008
Ge16 0.00006 0.00003 -0.00004
Ge17 0.00021 0.00002 -0.00007
Ge18 -0.00006 -0.00003 -0.00041
Ge19 0.00003 -0.00002 0.00005
Ge20 0.00009 0.00000 -0.00011
Ge21 -0.00009 0.00008 -0.00081
Ge22 0.00227 0.00426 0.07412
Ge23 -0.00013 0.00000 -0.00075
Ge24 -0.00012 -0.00001 0.00047
Ge25 -0.00077 -0.00002 -0.00056
Ge26 0.00015 -0.00001 0.00055
Ge27 0.00003 0.00003 -0.00057
Ge28 0.00011 -0.00002 0.00035
Ge29 -0.00016 0.00000 -0.00057
Ge30 -0.00007 0.00002 -0.00044
Ge31 -0.00020 -0.00001 0.00010
Ge32 0.00022 0.00001 -0.00065
Ge33 0.00002 -0.00001 0.00040
Ge34 -0.00010 -0.00002 0.00968
Ge35 0.00019 0.00001 0.00059
Ge36 -0.00259 -0.00455 -0.17751
Ge37 0.00004 0.00035 0.08208
Ge38 -0.00002 -0.00009 0.01079
Ge39 0.00000 -0.00002 -0.00028
Ge40 -0.00012 -0.00002 0.00235

Ge36 moved by -0.00024 -0.00042 -0.01499
Mg1 0.00011 0.00000 -0.00027
Mg2 0.00009 0.00000 0.00209
Ga1 -0.00006 0.00000 0.00150
Ga2 0.00055 -0.00001 -0.00192
Ga3 0.00050 0.00001 -0.00008
Ga4 -0.00042 -0.00002 -0.00099
Ge1 0.00030 0.00000 0.00023
Ge2 0.00012 -0.00003 0.00058
Ge3 0.00014 0.00002 -0.00020
Ge4 -0.00005 -0.00001 0.00023
Ge5 -0.00012 -0.00001 -0.00015
Ge6 -0.00036 0.00001 0.00127
Ge7 -0.00007 0.00001 0.00077
Ge8 0.00011 -0.00001 -0.00116
Ge9 0.00019 0.00001 -0.00017
Ge10 0.00020 0.00002 0.00030
Ge11 0.00022 0.00000 -0.00017
Ge12 -0.00023 0.00000 -0.00031
Ge13 -0.00013 0.00000 -0.00040
Ge14 0.00006 0.00000 -0.00027
Ge15 -0.00020 -0.00001 0.00026
Ge16 0.00006 0.00003 -0.00005
Ge17 0.00021 0.00002 -0.00006
Ge18 -0.00006 -0.00003 -0.00044
Ge19 0.00003 -0.00002 0.00009
Ge20 0.00009 0.00000 -0.00009
Ge21 -0.00019 -0.00009 0.00155
Ge22 -0.00257 -0.00416 -0.07556
Ge23 -0.00012 0.00003 -0.00041
Ge24 -0.00012 -0.00001 -0.00056
Ge25 -0.00077 -0.00001 -0.00052
Ge26 0.00015 -0.00001 0.00065
Ge27 0.00002 0.00003 -0.00066
Ge28 0.00011 -0.00002 -0.00001
Ge29 -0.00015 0.00001 0.00044
Ge30 -0.00007 0.00002 0.00014
Ge31 -0.00020 -0.00001 0.00009
Ge32 0.00022 0.00001 -0.00070
Ge33 0.00004 0.00003 -0.00055
Ge34 -0.00006 0.00004 -0.00927
Ge35 0.00019 0.00001 0.00058
Ge36 0.00257 0.00441 0.18503
Ge37 -0.00034 -0.00029 -0.08754
Ge38 0.00005 0.00003 -0.01162
Ge39 0.00000 -0.00002 -0.00003
Ge40 -0.00009 0.00003 -0.00167

Ge37 moved by 0.01299 -0.00750 0.00000
Mg1 0.00010 0.00001 -0.00012
Mg2 0.00009 0.00000 0.00201
Ga1 -0.00004 -0.00001 0.00120
Ga2 0.00057 -0.00002 -0.00141
Ga3 0.00050 0.00001 0.00009
Ga4 -0.00041 -0.00002 -0.00088
Ge1 0.00030 0.00000 0.00022
Ge2 0.00011 -0.00004 0.00057
Ge3 0.00014 0.00002 -0.00019
Ge4 -0.00004 -0.00001 0.00021
Ge5 -0.00013 0.00000 -0.00023
Ge6 -0.00039 0.00003 0.00123
Ge7 -0.00012 0.00004 0.00052
Ge8 0.00013 -0.00002 -0.00114
Ge9 0.00019 0.00001 -0.00016
Ge10 0.00019 0.00002 0.00032
Ge11 0.00022 -0.00001 -0.00013
Ge12 -0.00030 0.00005 -0.00038
Ge13 -0.00012 0.00000 -0.00040
Ge14 0.00006 0.00000 -0.00025
Ge15 -0.00061 0.00025 0.00009
Ge16 0.00006 0.00003 -0.00005
Ge17 0.00021 0.00002 -0.00006
Ge18 -0.00006 -0.00003 -0.00042
Ge19 0.00004 -0.00002 0.00007
Ge20 0.00010 0.00000 -0.00010
Ge21 -0.00115 0.00059 0.00039
Ge22 -0.00215 0.00108 0.00037
Ge23 0.00045 -0.00032 -0.00053
Ge24 -0.00017 0.00002 -0.00008
Ge25 -0.00076 -0.00002 -0.00053
Ge26 0.00016 -0.00001 0.00060
Ge27 0.00002 0.00003 -0.00062
Ge28 0.00010 -0.00001 0.00016
Ge29 0.00000 -0.00008 -0.00004
Ge30 -0.00002 0.00000 -0.00012
Ge31 -0.00020 -0.00001 0.00010
Ge32 0.00022 0.00001 -0.00068
Ge33 -0.00080 0.00048 -0.00003
Ge34 0.00256 -0.00153 0.00009
Ge35 0.00019 0.00001 0.00058
Ge36 0.01012 -0.00582 -0.00029
Ge37 -0.13898 0.08283 0.00169
Ge38 0.13048 -0.07797 -0.00184
Ge39 -0.00016 0.00007 -0.00020
Ge40 -0.00068 0.00034 0.00037

Ge37 moved by -0.01299 0.00750 0.00000
Mg1 0.00012 0.00000 -0.00012
Mg2 0.00008 0.00000 0.00201
Ga1 -0.00007 0.00000 0.00120
Ga2 0.00054 -0.00001 -0.00141
Ga3 0.00050 0.00001 0.00009
Ga4 -0.00043 -0.00002 -0.00088
Ge1 0.00030 0.00000 0.00022
Ge2 0.00012 -0.00004 0.00057
Ge3 0.00015 0.00002 -0.00019
Ge4 -0.00006 0.00000 0.00021
Ge5 -0.00011 -0.00001 -0.00023
Ge6 -0.00032 -0.00001 0.00123
Ge7 -0.00001 -0.00002 0.00052
Ge8 0.00009 0.00000 -0.00114
Ge9 0.00019 0.00001 -0.00016
Ge10 0.00022 0.00001 0.00032
Ge11 0.00022 -0.00001 -0.00013
Ge12 -0.00015 -0.00004 -0.00038
Ge13 -0.00013 0.00000 -0.00040
Ge14 0.00006 0.00000 -0.00025
Ge15 0.00024 -0.00024 0.00009
Ge16 0.00006 0.00003 -0.00005
Ge17 0.00021 0.00002 -0.00006
Ge18 -0.00006 -0.00003 -0.00042
Ge19 0.00003 -0.00002 0.00007
Ge20 0.00009 0.00000 -0.00010
Ge21 0.00088 -0.00057 0.00039
Ge22 0.00174 -0.00118 0.00037
Ge23 -0.00070 0.00035 -0.00053
Ge24 -0.00008 -0.00003 -0.00008
Ge25 -0.00078 -0.00001 -0.00053
Ge26 0.00015 0.00000 0.00060
Ge27 0.00003 0.00003 -0.00062
Ge28 0.00012 -0.00002 0.00016
Ge29 -0.00031 0.00010 -0.00004
Ge30 -0.00011 0.00005 -0.00012
Ge31 -0.00020 -0.00001 0.00010
Ge32 0.00022 0.00001 -0.00068
Ge33 0.00086 -0.00048 -0.00003
Ge34 -0.00273 0.00152 0.00009
Ge35 0.00019 0.00001 0.00058
Ge36 -0.01005 0.00583 -0.00030
Ge37 0.14096 -0.07882 0.00169
Ge38 -0.13271 0.07401 -0.00182
Ge39 0.00016 -0.00011 -0.00020
Ge40 0.00048 -0.00033 0.00037

Ge37 moved by 0.00024 0.00042 0.01499
Mg1 0.00011 0.00000 -0.00026
Mg2 0.00009 0.00000 0.00205
Ga1 -0.00006 0.00000 0.00154
Ga2 0.00056 -0.00001 -0.00194
Ga3 0.00050 0.00001 -0.00005
Ga4 -0.00042 -0.00002 -0.00097
Ge1 0.00030 0.00000 0.00023
Ge2 0.00012 -0.00003 0.00058
Ge3 0.00014 0.00002 -0.00020
Ge4 -0.00005 -0.00001 0.00022
Ge5 -0.00012 -0.00001 -0.00014
Ge6 -0.00036 0.00001 0.00124
Ge7 -0.00007 0.00001 0.00075
Ge8 0.00011 -0.00001 -0.00118
Ge9 0.00019 0.00001 -0.00016
Ge10 0.00020 0.00002 0.00030
Ge11 0.00022 -0.00001 -0.00056
Ge12 -0.00023 0.00000 -0.00036
Ge13 -0.00013 0.00000 -0.00040
Ge14 0.00006 0.00000 -0.00026
Ge15 -0.00019 -0.00001 0.00032
Ge16 0.00006 0.00003 -0.00005
Ge17 0.00021 0.00002 -0.00006
Ge18 -0.00006 -0.00003 -0.00043
Ge19 0.00003 -0.00002 0.00008
Ge20 0.00009 0.00000 -0.00010
Ge21 -0.00016 -0.00004 0.00911
Ge22 -0.00023 -0.00009 0.01125
Ge23 -0.00011 0.00004 -0.00045
Ge24 -0.00012 -0.00001 -0.00031
Ge25 -0.00077 -0.00001 -0.00051
Ge26 0.00015 -0.00001 0.00064
Ge27 0.00002 0.00003 -0.00064
Ge28 0.00011 -0.00002 0.00017
Ge29 -0.00015 0.00001 0.00011
Ge30 -0.00007 0.00002 -0.00003
Ge31 -0.00020 -0.00001 0.00009
Ge32 0.00022 0.00001 -0.00069
Ge33 0.00002 -0.00002 0.00230
Ge34 -0.00003 0.00009 -0.00089
Ge35 0.00019 0.00001 0.00058
Ge36 0.00023 0.00033 0.08756
Ge37 -0.00268 -0.00437 -0.18496
Ge38 0.00238 0.00410 0.07621
Ge39 0.00000 -0.00002 -0.00044
Ge40 -0.00011 -0.00002 0.00069

Ge37 moved by -0.00024 -0.00042 -0.01499
Mg1 0.00011 0.00000 0.00005
Mg2 0.00009 0.00000 0.00196
Ga1 -0.00006 -0.00001 0.00078
Ga2 0.00055 -0.00002 -0.00073
Ga3 0.00050 0.00001 0.00027
Ga4 -0.00042 -0.00002 -0.00078
Ge1 0.00030 0.00000 0.00021
Ge2 0.00011 -0.00004 0.00056
Ge3 0.00014 0.00002 -0.00018
Ge4 -0.00005 -0.00001 0.00019
Ge5 -0.00012 0.00000 -0.00034
Ge6 -0.00036 0.00001 0.00118
Ge7 -0.00006 0.00001 0.00023
Ge8 0.00011 -0.00001 -0.00109
Ge9 0.00019 0.00001 -0.00015
Ge10 0.00021 0.00002 0.00033
Ge11 0.00022 -0.00001 0.00032
Ge12 -0.00022 0.00001 -0.00040
Ge13 -0.00013 0.00000 -0.00041
Ge14 0.00006 0.00000 -0.00024
Ge15 -0.00018 0.00002 -0.00015
Ge16 0.00006 0.00003 -0.00005
Ge17 0.00021 0.00002 -0.00006
Ge18 -0.00006 -0.00003 -0.00041
Ge19 0.00003 -0.00002 0.00006
Ge20 0.00009 0.00000 -0.00011
Ge21 -0.00012 0.00003 -0.00876
Ge22 -0.00016 0.00003 -0.01046
Ge23 -0.00014 0.00000 -0.00067
Ge24 -0.00012 0.00000 0.00021
Ge25 -0.00077 -0.00002 -0.00056
Ge26 0.00015 -0.00001 0.00056
Ge27 0.00003 0.00003 -0.00059
Ge28 0.00011 -0.00002 0.00017
Ge29 -0.00016 0.00000 -0.00023
Ge30 -0.00007 0.00002 -0.00027
Ge31 -0.00020 -0.00001 0.00010
Ge32 0.00022 0.00001 -0.00066
Ge33 0.00005 0.00004 -0.00232
Ge34 -0.00013 -0.00008 0.00093
Ge35 0.00019 0.00001 0.00059
Ge36 -0.00015 -0.00031 -0.08206
Ge37 0.00247 0.00458 0.17756
Ge38 -0.00245 -0.00431 -0.07486
Ge39 0.00000 -0.00001 0.00012
Ge40 -0.00009 0.00002 0.00015

Ge38 moved by 0.01299 -0.00750 0.00000
Mg1 0.00012 0.00000 -0.00012
Mg2 0.00009 0.00000 0.00201
Ga1 -0.00007 0.00000 0.00120
Ga2 0.00061 -0.00004 -0.00141
Ga3 0.00049 0.00001 0.00009
Ga4 -0.00042 -0.00002 -0.00088
Ge1 0.00030 0.00000 0.00022
Ge2 0.00011 -0.00004 0.00057
Ge3 0.00015 0.00001 -0.00019
Ge4 -0.00007 0.00000 0.00021
Ge5 -0.00008 -0.00003 -0.00023
Ge6 -0.00040 0.00003 0.00123
Ge7 -0.00001 -0.00002 0.00052
Ge8 0.00008 0.00001 -0.00114
Ge9 0.00020 0.00000 -0.00016
Ge10 0.00022 0.00001 0.00032
Ge11 -0.00026 0.00026 -0.00013
Ge12 0.00029 -0.00029 -0.00039
Ge13 -0.00013 0.00000 -0.00040
Ge14 0.00006 0.00000 -0.00025
Ge15 0.00264 -0.00162 0.00007
Ge16 0.00006 0.00003 -0.00005
Ge17 0.00020 0.00002 -0.00006
Ge18 -0.00006 -0.00003 -0.00042
Ge19 0.00002 -0.00001 0.00007
Ge20 0.00009 0.00000 -0.00010
Ge21 0.00975 -0.00563 0.00069
Ge22 -0.00105 0.00048 0.00033
Ge23 -0.00019 0.00005 -0.00053
Ge24 -0.00012 -0.00001 -0.00009
Ge25 -0.00077 -0.00002 -0.00053
Ge26 0.00015 0.00000 0.00060
Ge27 0.00003 0.00003 -0.00062
Ge28 0.00012 -0.00002 0.00016
Ge29 -0.00017 0.00001 -0.00003
Ge30 -0.00007 0.00003 -0.00012
Ge31 -0.00020 -0.00001 0.00010
Ge32 0.00022 0.00001 -0.00068
Ge33 -0.00138 0.00078 -0.00009
Ge34 -0.00030 0.00012 0.00007
Ge35 0.00019 0.00001 0.00058
Ge36 -0.00184 0.00110 -0.00004
Ge37 0.13256 -0.07403 0.00149
Ge38 -0.14118 0.07888 -0.00205
Ge39 0.00002 -0.00003 -0.00020
Ge40 -0.00003 -0.00004 0.00037

Ge38 moved by -0.01299 0.00750 0.00000
Mg1 0.00010 0.00001 -0.00012
Mg2 0.00008 0.00000 0.00201
Ga1 -0.00005 -0.00001 0.00120
Ga2 0.00050 0.00001 -0.00141
Ga3 0.00051 0.00000 0.00009
Ga4 -0.00042 -0.00002 -0.00088
Ge1 0.00030 0.00000 0.00022
Ge2 0.00011 -0.00004 0.00057
Ge3 0.00014 0.00002 -0.00019
Ge4 -0.00004 -0.00002 0.00021
Ge5 -0.00016 0.00002 -0.00023
Ge6 -0.00031 -0.00002 0.00123
Ge7 -0.00012 0.00004 0.00052
Ge8 0.00014 -0.00003 -0.00114
Ge9 0.00018 0.00001 -0.00016
Ge10 0.00019 0.00003 0.00032
Ge11 0.00069 -0.00029 -0.00013
Ge12 -0.00074 0.00031 -0.00039
Ge13 -0.00012 0.00000 -0.00040
Ge14 0.00006 0.00000 -0.00025
Ge15 -0.00301 0.00164 0.00007
Ge16 0.00006 0.00003 -0.00005
Ge17 0.00021 0.00002 -0.00006
Ge18 -0.00006 -0.00003 -0.00042
Ge19 0.00004 -0.00002 0.00007
Ge20 0.00010 0.00000 -0.00010
Ge21 -0.00997 0.00575 0.00067
Ge22 0.00067 -0.00052 0.00033
Ge23 -0.00007 -0.00002 -0.00053
Ge24 -0.00013 0.00000 -0.00009
Ge25 -0.00077 -0.00001 -0.00053
Ge26 0.00016 -0.00001 0.00060
Ge27 0.00002 0.00003 -0.00062
Ge28 0.00011 -0.00002 0.00016
Ge29 -0.00014 0.00000 -0.00003
Ge30 -0.00006 0.00002 -0.00012
Ge31 -0.00020 -0.00001 0.00010
Ge32 0.00022 0.00001 -0.00068
Ge33 0.00141 -0.00082 -0.00009
Ge34 0.00013 -0.00012 0.00007
Ge35 0.00019 0.00001 0.00058
Ge36 0.00193 -0.00107 -0.00004
Ge37 -0.13063 0.07795 0.00150
Ge38 0.13893 -0.08287 -0.00205
Ge39 -0.00002 0.00000 -0.00020
Ge40 -0.00017 0.00004 0.00037

Ge38 moved by 0.00024 0.00042 0.01499
Mg1 0.00011 0.00000 0.00009
Mg2 0.00009 0.00000 0.00191
Ga1 -0.00006 0.00000 0.00075
Ga2 0.00056 -0.00001 -0.00067
Ga3 0.00050 0.00001 0.00030
Ga4 -0.00042 -0.00002 -0.00075
Ge1 0.00030 0.00000 0.00020
Ge2 0.00012 -0.00003 0.00055
Ge3 0.00014 0.00002 -0.00017
Ge4 -0.00005 -0.00001 0.00018
Ge5 -0.00012 -0.00001 -0.00034
Ge6 -0.00036 0.00001 0.00109
Ge7 -0.00007 0.00001 0.00016
Ge8 0.00011 -0.00001 -0.00110
Ge9 0.00019 0.00001 -0.00014
Ge10 0.00021 0.00002 0.00033
Ge11 0.00021 -0.00002 0.00021
Ge12 -0.00022 0.00002 -0.00058
Ge13 -0.00013 0.00000 -0.00040
Ge14 0.00006 0.00000 -0.00023
Ge15 -0.00013 0.00009 -0.00071
Ge16 0.00006 0.00003 -0.00003
Ge17 0.00021 0.00002 -0.00007
Ge18 -0.00006 -0.00003 -0.00040
Ge19 0.00003 -0.00002 0.00005
Ge20 0.00009 0.00000 -0.00012
Ge21 0.00006 0.00033 0.08879
Ge22 -0.00021 -0.00006 0.00257
Ge23 -0.00013 0.00001 -0.00103
Ge24 -0.00012 -0.00001 0.00028
Ge25 -0.00077 -0.00001 -0.00059
Ge26 0.00015 -0.00001 0.00056
Ge27 0.00003 0.00003 -0.00056
Ge28 0.00011 -0.00002 0.00018
Ge29 -0.00016 0.00001 -0.00038
Ge30 -0.00007 0.00002 -0.00026
Ge31 -0.00020 -0.00001 0.00012
Ge32 0.00022 0.00001 -0.00067
Ge33 0.00001 -0.00004 0.00932
Ge34 -0.00009 0.00000 0.00024
Ge35 0.00019 0.00001 0.00058
Ge36 0.00001 -0.00003 0.01146
Ge37 0.00230 0.00430 0.07446
Ge38 -0.00262 -0.00460 -0.18528
Ge39 0.00000 -0.00002 0.00023
Ge40 -0.00010 0.00000 -0.00013

Ge38 moved by -0.00024 -0.00042 -0.01499
Mg1 0.00011 0.00000 -0.00028
Mg2 0.00008 0.00000 0.00211
Ga1 -0.00006 -0.00001 0.00152
Ga2 0.00055 -0.00002 -0.00193
Ga3 0.00050 0.00001 -0.00008
Ga4 -0.00042 -0.00002 -0.00100
Ge1 0.00030 0.00000 0.00024
Ge2 0.00011 -0.00004 0.00059
Ge3 0.00014 0.00002 -0.00021
Ge4 -0.00005 -0.00001 0.00023
Ge5 -0.00012 -0.00001 -0.00015
Ge6 -0.00036 0.00001 0.00132
Ge7 -0.00007 0.00001 0.00079
Ge8 0.00011 -0.00001 -0.00117
Ge9 0.00019 0.00001 -0.00017
Ge10 0.00020 0.00002 0.00030
Ge11 0.00023 0.00001 -0.00048
Ge12 -0.00023 -0.00001 -0.00017
Ge13 -0.00012 0.00000 -0.00040
Ge14 0.00006 0.00000 -0.00027
Ge15 -0.00024 -0.00009 0.00086
Ge16 0.00006 0.00003 -0.00006
Ge17 0.00021 0.00002 -0.00005
Ge18 -0.00006 -0.00003 -0.00044
Ge19 0.00003 -0.00002 0.00009
Ge20 0.00009 0.00000 -0.00008
Ge21 -0.00032 -0.00030 -0.09386
Ge22 -0.00018 0.00000 -0.00217
Ge23 -0.00012 0.00002 -0.00009
Ge24 -0.00012 -0.00001 -0.00040
Ge25 -0.00077 -0.00002 -0.00048
Ge26 0.00015 -0.00001 0.00064
Ge27 0.00003 0.00003 -0.00067
Ge28 0.00011 -0.00002 0.00015
Ge29 -0.00016 0.00001 0.00027
Ge30 -0.00007 0.00002 -0.00003
Ge31 -0.00020 -0.00001 0.00008
Ge32 0.00022 0.00001 -0.00069
Ge33 0.00006 0.00005 -0.00963
Ge34 -0.00008 0.00001 -0.00021
Ge35 0.00019 0.00001 0.00058
Ge36 0.00009 0.00009 -0.01094
Ge37 -0.00253 -0.00411 -0.07662
Ge38 0.00254 0.00436 0.19257
Ge39 0.00000 -0.00002 -0.00056
Ge40 -0.00010 0.00000 0.00095

Ge39 moved by 0.01299 -0.00750 0.00000
Mg1 0.00011 0.00000 -0.00012
Mg2 0.00018 -0.00006 0.00202
Ga1 -0.00006 -0.00001 0.00120
Ga2 0.00056 -0.00002 -0.00140
Ga3 0.00042 0.00006 0.00010
Ga4 -0.00045 0.00000 -0.00088
Ge1 0.00031 0.00000 0.00022
Ge2 0.00012 -0.00004 0.00057
Ge3 0.00014 0.00002 -0.00019
Ge4 -0.00005 -0.00001 0.00021
Ge5 -0.00012 0.00000 -0.00023
Ge6 -0.00036 0.00001 0.00123
Ge7 -0.00007 0.00001 0.00052
Ge8 0.00011 -0.00001 -0.00114
Ge9 0.00019 0.00001 -0.00016
Ge10 0.00020 0.00002 0.00032
Ge11 0.00022 -0.00001 -0.00012
Ge12 -0.00022 0.00000 -0.00038
Ge13 -0.00013 0.00001 -0.00041
Ge14 0.00006 0.00000 -0.00025
Ge15 -0.00018 0.00000 0.00009
Ge16 0.00006 0.00003 -0.00005
Ge17 0.00021 0.00002 -0.00006
Ge18 -0.00006 -0.00003 -0.00042
Ge19 0.00003 -0.00002 0.00007
Ge20 0.00009 0.00000 -0.00010
Ge21 -0.00015 0.00000 0.00035
Ge22 -0.00072 0.00028 0.00036
Ge23 0.13341 -0.07448 -0.00200
Ge24 -0.00154 0.00077 -0.00006
Ge25 -0.00039 -0.00024 -0.00053
Ge26 0.00018 -0.00002 0.00060
Ge27 0.00013 -0.00003 -0.00062
Ge28 -0.00038 0.00026 0.00017
Ge29 0.01002 -0.00580 -0.00036
Ge30 0.00281 -0.00164 -0.00011
Ge31 -0.00021 0.00000 0.00010
Ge32 0.00023 0.00001 -0.00068
Ge33 0.00003 0.00001 -0.00006
Ge34 -0.00072 0.00037 0.00010
Ge35 0.00020 0.00000 0.00058
Ge36 0.00008 0.00000 0.00000
Ge37 -0.00031 0.00011 0.00000
Ge38 0.00003 -0.00004 -0.00036
Ge39 -0.14239 0.07956 0.00148
Ge40 -0.00164 0.00088 0.00041

Ge39 moved by -0.01299 0.00750 0.00000
Mg1 0.00011 0.00000 -0.00012
Mg2 -0.00001 0.00005 0.00202
Ga1 -0.00006 0.00000 0.00120
Ga2 0.00055 -0.00001 -0.00140
Ga3 0.00058 -0.00004 0.00010
Ga4 -0.00039 -0.00004 -0.00088
Ge1 0.00030 0.00000 0.00022
Ge2 0.00011 -0.00003 0.00057
Ge3 0.00014 0.00002 -0.00019
Ge4 -0.00005 -0.00001 0.00021
Ge5 -0.00012 -0.00001 -0.00023
Ge6 -0.00035 0.00001 0.00123
Ge7 -0.00006 0.00001 0.00052
Ge8 0.00011 -0.00001 -0.00114
Ge9 0.00019 0.00001 -0.00016
Ge10 0.00021 0.00002 0.00032
Ge11 0.00022 -0.00001 -0.00012
Ge12 -0.00023 0.00001 -0.00038
Ge13 -0.00012 0.00000 -0.00041
Ge14 0.00006 0.00000 -0.00025
Ge15 -0.00019 0.00000 0.00009
Ge16 0.00006 0.00003 -0.00005
Ge17 0.00020 0.00002 -0.00006
Ge18 -0.00006 -0.00003 -0.00042
Ge19 0.00003 -0.00002 0.00007
Ge20 0.00009 0.00000 -0.00010
Ge21 -0.00014 -0.00001 0.00035
Ge22 0.00033 -0.00033 0.00036
Ge23 -0.13141 0.07842 -0.00201
Ge24 0.00126 -0.00084 -0.00006
Ge25 -0.00115 0.00020 -0.00053
Ge26 0.00013 0.00001 0.00060
Ge27 -0.00008 0.00009 -0.00062
Ge28 0.00060 -0.00030 0.00017
Ge29 -0.01027 0.00592 -0.00036
Ge30 -0.00295 0.00169 -0.00012
Ge31 -0.00019 -0.00002 0.00010
Ge32 0.00021 0.00002 -0.00068
Ge33 0.00004 0.00001 -0.00006
Ge34 0.00055 -0.00036 0.00010
Ge35 0.00018 0.00001 0.00058
Ge36 0.00001 0.00004 0.00000
Ge37 0.00000 -0.00007 0.00000
Ge38 -0.00001 -0.00001 -0.00036
Ge39 0.14010 -0.08354 0.00149
Ge40 0.00142 -0.00089 0.00041

Ge39 moved by 0.00024 0.00042 0.01499
Mg1 0.00011 0.00000 -0.00015
Mg2 0.00009 0.00000 0.00200
Ga1 -0.00006 -0.00001 0.00130
Ga2 0.00055 -0.00002 -0.00157
Ga3 0.00050 0.00001 -0.00027
Ga4 -0.00042 -0.00002 -0.00101
Ge1 0.00030 0.00000 0.00022
Ge2 0.00011 -0.00004 0.00057
Ge3 0.00014 0.00002 -0.00020
Ge4 -0.00005 -0.00001 0.00023
Ge5 -0.00012 -0.00001 -0.00021
Ge6 -0.00036 0.00001 0.00126
Ge7 -0.00007 0.00001 0.00059
Ge8 0.00011 -0.00001 -0.00115
Ge9 0.00019 0.00001 -0.00017
Ge10 0.00021 0.00002 0.00031
Ge11 0.00022 -0.00001 -0.00011
Ge12 -0.00022 0.00001 -0.00038
Ge13 -0.00013 0.00000 -0.00040
Ge14 0.00006 0.00000 -0.00026
Ge15 -0.00019 0.00000 0.00008
Ge16 0.00006 0.00003 -0.00005
Ge17 0.00021 0.00002 -0.00007
Ge18 -0.00006 -0.00003 -0.00043
Ge19 0.00003 -0.00002 0.00008
Ge20 0.00009 0.00000 -0.00009
Ge21 -0.00014 0.00000 0.00025
Ge22 -0.00020 -0.00004 0.00021
Ge23 0.00227 0.00417 0.07636
Ge24 -0.00015 -0.00005 0.00900
Ge25 -0.00076 0.00000 -0.00066
Ge26 0.00015 -0.00001 0.00061
Ge27 0.00003 0.00003 -0.00069
Ge28 0.00010 -0.00003 -0.00032
Ge29 0.00002 0.00032 0.09317
Ge30 -0.00001 0.00012 0.00018
Ge31 -0.00020 -0.00001 0.00009
Ge32 0.00022 0.00001 -0.00071
Ge33 0.00003 0.00001 0.00004
Ge34 -0.00009 -0.00002 0.00208
Ge35 0.00019 0.00001 0.00058
Ge36 0.00005 0.00002 -0.00016
Ge37 -0.00016 0.00001 -0.00025
Ge38 0.00001 -0.00003 0.00000
Ge39 -0.00255 -0.00444 -0.18910
Ge40 -0.00013 -0.00005 0.00920

Ge39 moved by -0.00024 -0.00042 -0.01499
Mg1 0.00011 0.00000 -0.00008
Mg2 0.00008 -0.00001 0.00203
Ga1 -0.00006 0.00000 0.00110
Ga2 0.00055 -0.00001 -0.00122
Ga3 0.00050 0.00001 0.00053
Ga4 -0.00042 -0.00002 -0.00073
Ge1 0.00030 0.00000 0.00021
Ge2 0.00011 -0.00004 0.00057
Ge3 0.00014 0.00002 -0.00017
Ge4 -0.00005 -0.00001 0.00019
Ge5 -0.00012 -0.00001 -0.00026
Ge6 -0.00036 0.00001 0.00120
Ge7 -0.00007 0.00001 0.00044
Ge8 0.00011 -0.00001 -0.00113
Ge9 0.00019 0.00001 -0.00014
Ge10 0.00020 0.00002 0.00033
Ge11 0.00022 -0.00001 -0.00013
Ge12 -0.00022 0.00001 -0.00038
Ge13 -0.00013 0.00000 -0.00041
Ge14 0.00006 0.00000 -0.00024
Ge15 -0.00019 0.00000 0.00009
Ge16 0.00006 0.00003 -0.00005
Ge17 0.00021 0.00002 -0.00006
Ge18 -0.00006 -0.00003 -0.00042
Ge19 0.00003 -0.00002 0.00005
Ge20 0.00009 0.00000 -0.00011
Ge21 -0.00014 0.00000 0.00046
Ge22 -0.00018 -0.00001 0.00061
Ge23 -0.00262 -0.00430 -0.07531
Ge24 -0.00009 0.00004 -0.00884
Ge25 -0.00078 -0.00003 -0.00042
Ge26 0.00015 -0.00001 0.00059
Ge27 0.00002 0.00003 -0.00054
Ge28 0.00012 0.00000 0.00088
Ge29 -0.00035 -0.00033 -0.08769
Ge30 -0.00012 -0.00007 -0.00065
Ge31 -0.00020 -0.00001 0.00010
Ge32 0.00022 0.00001 -0.00064
Ge33 0.00003 0.00001 -0.00017
Ge34 -0.00007 0.00002 -0.00184
Ge35 0.00019 0.00001 0.00058
Ge36 0.00005 0.00002 0.00009
Ge37 -0.00015 0.00002 0.00030
Ge38 0.00001 -0.00003 -0.00079
Ge39 0.00266 0.00459 0.18085
Ge40 -0.00008 0.00005 -0.00878

Ge40 moved by 0.01299 -0.00750 0.00000
Mg1 0.00011 0.00000 -0.00012
Mg2 0.00011 -0.00002 0.00202
Ga1 -0.00006 -0.00001 0.00120
Ga2 0.00056 -0.00002 -0.00141
Ga3 0.00047 0.00002 0.00010
Ga4 -0.00042 -0.00002 -0.00088
Ge1 0.00030 0.00000 0.00022
Ge2 0.00011 -0.00004 0.00057
Ge3 0.00014 0.00002 -0.00019
Ge4 -0.00005 -0.00001 0.00021
Ge5 -0.00012 0.00000 -0.00023
Ge6 -0.00036 0.00001 0.00123
Ge7 -0.00007 0.00001 0.00052
Ge8 0.00011 -0.00001 -0.00114
Ge9 0.00019 0.00001 -0.00016
Ge10 0.00021 0.00002 0.00032
Ge11 0.00021 -0.00001 -0.00012
Ge12 -0.00022 0.00000 -0.00038
Ge13 -0.00013 0.00001 -0.00041
Ge14 0.00006 0.00000 -0.00025
Ge15 -0.00018 0.00000 0.00009
Ge16 0.00006 0.00003 -0.00005
Ge17 0.00021 0.00002 -0.00006
Ge18 -0.00006 -0.00003 -0.00042
Ge19 0.00003 -0.00002 0.00007
Ge20 0.00009 0.00000 -0.00010
Ge21 -0.00017 0.00001 0.00035
Ge22 -0.00167 0.00082 0.00040
Ge23 0.01013 -0.00583 -0.00086
Ge24 -0.00060 0.00027 -0.00008
Ge25 -0.00067 -0.00008 -0.00053
Ge26 0.00016 -0.00001 0.00060
Ge27 0.00004 0.00002 -0.00062
Ge28 -0.00001 0.00005 0.00016
Ge29 0.00271 -0.00165 -0.00002
Ge30 0.00054 -0.00033 -0.00012
Ge31 -0.00020 -0.00001 0.00010
Ge32 0.00022 0.00001 -0.00068
Ge33 0.00002 0.00002 -0.00006
Ge34 0.13372 -0.07464 -0.00139
Ge35 0.00019 0.00000 0.00058
Ge36 -0.00073 0.00048 0.00003
Ge37 -0.00073 0.00035 0.00001
Ge38 0.00008 -0.00007 -0.00036
Ge39 -0.00155 0.00084 -0.00018
Ge40 -0.14280 0.07975 0.00205

Ge40 moved by -0.01299 0.00750 0.00000
Mg1 0.00011 0.00000 -0.00012
Mg2 0.00006 0.00001 0.00202
Ga1 -0.00006 0.00000 0.00120
Ga2 0.00055 -0.00001 -0.00141
Ga3 0.00053 -0.00001 0.00010
Ga4 -0.00042 -0.00002 -0.00088
Ge1 0.00030 0.00000 0.00022
Ge2 0.00011 -0.00004 0.00057
Ge3 0.00014 0.00002 -0.00019
Ge4 -0.00005 -0.00001 0.00021
Ge5 -0.00012 -0.00001 -0.00023
Ge6 -0.00035 0.00001 0.00123
Ge7 -0.00006 0.00001 0.00052
Ge8 0.00011 -0.00001 -0.00114
Ge9 0.00019 0.00001 -0.00016
Ge10 0.00020 0.00002 0.00032
Ge11 0.00022 -0.00001 -0.00012
Ge12 -0.00023 0.00001 -0.00038
Ge13 -0.00012 0.00000 -0.00041
Ge14 0.00006 0.00000 -0.00025
Ge15 -0.00019 0.00000 0.00009
Ge16 0.00006 0.00003 -0.00005
Ge17 0.00021 0.00002 -0.00006
Ge18 -0.00006 -0.00003 -0.00042
Ge19 0.00003 -0.00002 0.00007
Ge20 0.00009 0.00000 -0.00010
Ge21 -0.00012 -0.00002 0.00035
Ge22 0.00128 -0.00089 0.00040
Ge23 -0.01032 0.00598 -0.00086
Ge24 0.00036 -0.00028 -0.00008
Ge25 -0.00087 0.00004 -0.00053
Ge26 0.00015 0.00000 0.00060
Ge27 0.00001 0.00004 -0.00062
Ge28 0.00023 -0.00009 0.00016
Ge29 -0.00302 0.00166 -0.00002
Ge30 -0.00067 0.00037 -0.00012
Ge31 -0.00020 -0.00001 0.00010
Ge32 0.00022 0.00001 -0.00068
Ge33 0.00005 0.00000 -0.00006
Ge34 -0.13163 0.07856 -0.00139
Ge35 0.00019 0.00001 0.00058
Ge36 0.00083 -0.00043 0.00003
Ge37 0.00042 -0.00031 0.00001
Ge38 -0.00006 0.00001 -0.00036
Ge39 0.00151 -0.00093 -0.00018
Ge40 0.14032 -0.08371 0.00205

Ge40 moved by 0.00024 0.00042 0.01499
Mg1 0.00011 0.00000 -0.00020
Mg2 0.00009 0.00000 0.00208
Ga1 -0.00006 0.00000 0.00142
Ga2 0.00055 -0.00001 -0.00177
Ga3 0.00050 0.00001 -0.00014
Ga4 -0.00042 -0.00002 -0.00106
Ge1 0.00030 0.00000 0.00022
Ge2 0.00011 -0.00004 0.00057
Ge3 0.00014 0.00002 -0.00020
Ge4 -0.00005 -0.00001 0.00022
Ge5 -0.00012 -0.00001 -0.00019
Ge6 -0.00036 0.00001 0.00129
Ge7 -0.00007 0.00001 0.00067
Ge8 0.00011 -0.00001 -0.00115
Ge9 0.00019 0.00001 -0.00017
Ge10 0.00020 0.00002 0.00030
Ge11 0.00022 -0.00001 -0.00013
Ge12 -0.00022 0.00001 -0.00037
Ge13 -0.00013 0.00000 -0.00038
Ge14 0.00006 0.00000 -0.00026
Ge15 -0.00019 0.00000 0.00006
Ge16 0.00006 0.00003 -0.00004
Ge17 0.00021 0.00002 -0.00007
Ge18 -0.00006 -0.00003 -0.00043
Ge19 0.00003 -0.00002 0.00009
Ge20 0.00009 0.00000 -0.00010
Ge21 -0.00014 0.00000 0.00024
Ge22 -0.00022 -0.00008 0.00949
Ge23 0.00005 0.00033 0.09284
Ge24 -0.00013 -0.00002 -0.00026
Ge25 -0.00077 -0.00001 -0.00051
Ge26 0.00015 0.00000 0.00066
Ge27 0.00003 0.00003 -0.00067
Ge28 0.00011 -0.00002 -0.00001
Ge29 -0.00010 0.00010 -0.00038
Ge30 -0.00006 0.00004 0.00003
Ge31 -0.00020 -0.00001 0.00009
Ge32 0.00022 0.00001 -0.00070
Ge33 0.00003 0.00001 -0.00002
Ge34 0.00232 0.00416 0.07731
Ge35 0.00019 0.00001 0.00057
Ge36 0.00003 0.00000 0.00204
Ge37 -0.00017 0.00000 0.00031
Ge38 0.00001 -0.00002 -0.00093
Ge39 -0.00003 -0.00006 0.00891
Ge40 -0.00265 -0.00443 -0.18929

Ge40 moved by -0.00024 -0.00042 -0.01499
Mg1 0.00011 0.00000 -0.00003
Mg2 0.00008 0.00000 0.00194
Ga1 -0.00006 -0.00001 0.00095
Ga2 0.00055 -0.00001 -0.00099
Ga3 0.00050 0.00001 0.00039
Ga4 -0.00042 -0.00002 -0.00068
Ge1 0.00030 0.00000 0.00022
Ge2 0.00011 -0.00004 0.00057
Ge3 0.00014 0.00002 -0.00017
Ge4 -0.00005 -0.00001 0.00019
Ge5 -0.00012 -0.00001 -0.00028
Ge6 -0.00036 0.00001 0.00116
Ge7 -0.00007 0.00001 0.00035
Ge8 0.00011 -0.00001 -0.00113
Ge9 0.00019 0.00001 -0.00014
Ge10 0.00021 0.00002 0.00034
Ge11 0.00022 -0.00001 -0.00012
Ge12 -0.00022 0.00001 -0.00040
Ge13 -0.00013 0.00000 -0.00043
Ge14 0.00006 0.00000 -0.00024
Ge15 -0.00019 0.00000 0.00012
Ge16 0.00006 0.00003 -0.00005
Ge17 0.00021 0.00002 -0.00005
Ge18 -0.00006 -0.00003 -0.00042
Ge19 0.00003 -0.00002 0.00005
Ge20 0.00009 0.00000 -0.00011
Ge21 -0.00014 0.00000 0.00047
Ge22 -0.00017 0.00002 -0.00908
Ge23 -0.00032 -0.00032 -0.08824
Ge24 -0.00011 0.00001 0.00028
Ge25 -0.00077 -0.00002 -0.00058
Ge26 0.00015 -0.00001 0.00054
Ge27 0.00003 0.00003 -0.00057
Ge28 0.00012 -0.00001 0.00038
Ge29 -0.00021 -0.00008 0.00018
Ge30 -0.00008 0.00000 -0.00034
Ge31 -0.00020 -0.00001 0.00010
Ge32 0.00022 0.00001 -0.00065
Ge33 0.00003 0.00001 -0.00013
Ge34 -0.00258 -0.00432 -0.07506
Ge35 0.00019 0.00001 0.00060
Ge36 0.00006 0.00005 -0.00197
Ge37 -0.00015 0.00003 -0.00023
Ge38 0.00001 -0.00003 0.00016
Ge39 0.00003 0.00003 -0.00908
Ge40 0.00256 0.00462 0.18220
```

### The modes' shifts

Each relaxed mode's eigenvector was applied to the two cells' dynamical matrices, which gives its frequency in each to first order and keeps the modes paired. The bulk modulus from the two cells is 1.6964/0.02400 = 70.7 GPa. For the highest mode the slope is (346.79 − 333.78)/1.6964 = 7.67 cm⁻¹ per GPa, and its Grüneisen parameter, the modulus times the slope over the frequency, is 70.7 × 7.67/340.3 = 1.59. An error bar is half the difference between the slopes from squeezing and from stretching, so it holds both the noise and the curvature.

| cm⁻¹ | Symmetry | Squeezed | Stretched | Slope (cm⁻¹ per GPa) | Grüneisen parameter | Kinetic energy and motion |
| --- | --- | --- | --- | --- | --- | --- |
| 13.33 | A′ | 13.40 | 13.26 | 0.09 ± 0.01 | 0.45 | Ge 99% |
| 13.34 | A″ | 13.41 | 13.26 | 0.09 ± 0.01 | 0.45 | Ge 99% |
| 13.54 | A″ | 13.61 | 13.47 | 0.09 ± 0.01 | 0.44 | Ge 80%, Ga 17% |
| 13.54 | A′ | 13.61 | 13.47 | 0.09 ± 0.01 | 0.45 | Ge 80%, Ga 17% |
| 24.31 | A′ | 24.76 | 23.86 | 0.53 ± 0.02 | 1.55 | Ge 99% |
| 25.10 | A′ | 25.56 | 24.66 | 0.53 ± 0.01 | 1.49 | Ge 80%, Ga 17% |
| 25.56 | A′ | 25.65 | 25.45 | 0.12 ± 0.02 | 0.32 | Ge 98% |
| 25.56 | A″ | 25.65 | 25.45 | 0.12 ± 0.02 | 0.32 | Ge 98% |
| 25.86 | A′ | 25.96 | 25.74 | 0.13 ± 0.01 | 0.36 | Ge 80%, Ga 17% |
| 25.86 | A″ | 25.96 | 25.74 | 0.13 ± 0.01 | 0.36 | Ge 80%, Ga 17% |
| 35.05 | A′ | 35.09 | 35.00 | 0.05 ± 0.01 | 0.11 | Ge 80%, Ga 17% |
| 35.05 | A″ | 35.09 | 35.00 | 0.05 ± 0.01 | 0.11 | Ge 80%, Ga 17% |
| 36.90 | A′ | 36.99 | 36.80 | 0.12 ± 0.02 | 0.22 | Ge 99% |
| 36.90 | A″ | 36.99 | 36.80 | 0.12 ± 0.02 | 0.22 | Ge 99% |
| 42.60 | A′ | 42.50 | 42.68 | -0.11 ± 0.01 | -0.18 | Ge 84% |
| 42.60 | A″ | 42.50 | 42.68 | -0.11 ± 0.01 | -0.18 | Ge 84% |
| 45.33 | A′ | 45.37 | 45.27 | 0.05 ± 0.02 | 0.08 | Ge 99% |
| 45.33 | A″ | 45.37 | 45.27 | 0.05 ± 0.02 | 0.08 | Ge 99% |
| 48.10 | A″ | 47.92 | 48.27 | -0.21 ± 0.01 | -0.31 | Ge 90% |
| 48.10 | A′ | 47.92 | 48.27 | -0.21 ± 0.01 | -0.31 | Ge 90% |
| 48.44 | A′ | 49.39 | 47.51 | 1.11 ± 0.03 | 1.61 | Ge 95% |
| 49.70 | A′ | 50.54 | 48.87 | 0.99 ± 0.03 | 1.41 | Ge 83% |
| 52.09 | A′ | 51.92 | 52.24 | -0.19 ± 0.02 | -0.26 | Ge 99% |
| 52.10 | A″ | 51.92 | 52.24 | -0.19 ± 0.02 | -0.26 | Ge 99% |
| 52.97 | A″ | 52.76 | 53.17 | -0.24 ± 0.01 | -0.33 | Ge 94% |
| 52.98 | A′ | 52.76 | 53.17 | -0.24 ± 0.01 | -0.33 | Ge 94% |
| 56.51 | A″ | 56.38 | 56.62 | -0.14 ± 0.01 | -0.18 | Ge 93% |
| 56.52 | A′ | 56.39 | 56.63 | -0.14 ± 0.01 | -0.18 | Ge 93% |
| 56.79 | A′ | 56.44 | 57.10 | -0.39 ± 0.02 | -0.48 | Ge 99% |
| 56.79 | A″ | 56.44 | 57.10 | -0.39 ± 0.02 | -0.48 | Ge 99% |
| 58.75 | A″ | 58.25 | 59.19 | -0.56 ± 0.02 | -0.67 | Ge 96% |
| 58.75 | A′ | 58.25 | 59.20 | -0.56 ± 0.02 | -0.67 | Ge 96% |
| 59.18 | A″ | 58.73 | 59.58 | -0.50 ± 0.02 | -0.60 | Ge 99% |
| 59.18 | A′ | 58.73 | 59.58 | -0.50 ± 0.02 | -0.60 | Ge 99% |
| 60.17 | A″ | 60.25 | 60.10 | 0.09 ± 0.01 | 0.10 | Ge 75%, Ga 22% |
| 60.19 | A′ | 60.26 | 60.11 | 0.09 ± 0.01 | 0.11 | Ge 75%, Ga 22% |
| 61.25 | A′ | 60.58 | 61.86 | -0.75 ± 0.02 | -0.87 | Ge 100% |
| 61.26 | A″ | 60.59 | 61.86 | -0.75 ± 0.02 | -0.87 | Ge 100% |
| 61.33 | A″ | 60.70 | 61.91 | -0.71 ± 0.02 | -0.82 | Ge 96% |
| 61.34 | A′ | 60.71 | 61.91 | -0.71 ± 0.02 | -0.82 | Ge 96% |
| 61.69 | A″ | 61.02 | 62.29 | -0.75 ± 0.02 | -0.86 | Ge 100% |
| 61.69 | A′ | 61.02 | 62.29 | -0.75 ± 0.02 | -0.86 | Ge 100% |
| 61.83 | A″ | 61.24 | 62.35 | -0.66 ± 0.02 | -0.75 | Ge 96% |
| 61.83 | A′ | 61.24 | 62.35 | -0.65 ± 0.02 | -0.75 | Ge 96% |
| 72.05 | A′ | 73.39 | 70.75 | 1.56 ± 0.03 | 1.53 | Ge 90% |
| 73.80 | A′ | 75.03 | 72.59 | 1.44 ± 0.04 | 1.38 | Ge 87% |
| 75.51 | A′ | 76.22 | 74.84 | 0.82 ± 0.01 | 0.76 | Ga 56%, Ge 44% |
| 75.51 | A″ | 76.22 | 74.84 | 0.82 ± 0.01 | 0.76 | Ga 56%, Ge 44% |
| 94.38 | A′ | 96.09 | 92.69 | 2.01 ± 0.05 | 1.50 | Ge 83%, Ga 17% |
| 96.99 | A′ | 98.61 | 95.39 | 1.90 ± 0.05 | 1.39 | Ge 92% |
| 114.51 | A′ | 116.79 | 112.28 | 2.66 ± 0.06 | 1.64 | Ge 75%, Ga 25% |
| 118.43 | A′ | 120.31 | 116.58 | 2.20 ± 0.06 | 1.31 | Ge 95% |
| 131.34 | A′ | 133.88 | 128.83 | 2.98 ± 0.08 | 1.60 | Ge 76%, Ga 24% |
| 138.10 | A′ | 140.20 | 135.99 | 2.48 ± 0.09 | 1.27 | Ge 97% |
| 146.80 | A′ | 149.65 | 143.93 | 3.37 ± 0.12 | 1.62 | Ge 87% |
| 155.32 | A′ | 157.56 | 153.08 | 2.65 ± 0.10 | 1.20 | Ge 92% |
| 159.96 | A′ | 162.96 | 156.95 | 3.54 ± 0.13 | 1.57 | Ge 94% |
| 170.68 | A′ | 173.11 | 168.29 | 2.84 ± 0.07 | 1.18 | Ge 85% |
| 173.83 | A′ | 176.50 | 171.15 | 3.16 ± 0.12 | 1.28 | Ge 89% |
| 184.64 | A′ | 187.14 | 182.23 | 2.90 ± 0.05 | 1.11 | Ge 82% |
| 188.95 | A′ | 191.45 | 186.50 | 2.92 ± 0.08 | 1.09 | Ge 85% |
| 197.41 | A′ | 201.39 | 193.48 | 4.66 ± 0.13 | 1.67 | Ga 47%, Mg 36%, Ge 17%; stretches Ga–Ge |
| 197.42 | A″ | 201.40 | 193.49 | 4.66 ± 0.13 | 1.67 | Ga 47%, Mg 36%, Ge 17%; stretches Ga–Ge |
| 198.47 | A′ | 201.00 | 195.98 | 2.96 ± 0.08 | 1.05 | Ge 83% |
| 203.26 | A′ | 205.49 | 201.00 | 2.65 ± 0.11 | 0.92 | Ge 85% |
| 206.56 | A″ | 211.66 | 201.32 | 6.10 ± 0.29 | 2.09 | Ga 45%, Mg 40%; stretches Ga–Ge |
| 206.57 | A′ | 211.67 | 201.32 | 6.10 ± 0.29 | 2.09 | Ga 45%, Mg 40%; stretches Ga–Ge |
| 210.77 | A′ | 213.11 | 208.52 | 2.71 ± 0.05 | 0.91 | Ge 89% |
| 214.36 | A′ | 216.22 | 212.51 | 2.19 ± 0.07 | 0.72 | Ge 91% |
| 229.75 | A′ | 233.78 | 225.73 | 4.75 ± 0.15 | 1.46 | Ge 55%, Mg 44% |
| 239.30 | A′ | 243.75 | 234.92 | 5.21 ± 0.14 | 1.54 | Ge 83%; stretches Ge–Ge |
| 242.64 | A′ | 247.24 | 238.09 | 5.39 ± 0.14 | 1.57 | Ge 89%; stretches Ge–Ge |
| 245.85 | A″ | 250.73 | 241.00 | 5.74 ± 0.18 | 1.65 | Ge 58%, Ga 42%; stretches Ga–Ge |
| 245.86 | A′ | 250.74 | 241.01 | 5.74 ± 0.18 | 1.65 | Ge 58%, Ga 42%; stretches Ga–Ge |
| 248.58 | A′ | 252.74 | 244.48 | 4.87 ± 0.13 | 1.39 | Ge 87%; stretches Ge–Ge |
| 250.45 | A′ | 254.69 | 246.29 | 4.96 ± 0.12 | 1.40 | Ge 81%, Ga 18%; stretches Ge–Ge |
| 254.49 | A′ | 257.91 | 250.78 | 4.20 ± 0.31 | 1.17 | Ga 49%, Ge 48%; stretches Ga–Ge |
| 254.56 | A″ | 257.98 | 250.85 | 4.20 ± 0.31 | 1.17 | Ga 49%, Ge 48%; stretches Ga–Ge |
| 257.67 | A′ | 261.76 | 253.63 | 4.79 ± 0.13 | 1.31 | Ge 83%; stretches Ge–Ge |
| 258.47 | A′ | 262.45 | 254.53 | 4.67 ± 0.13 | 1.28 | Ge 82%; stretches Ge–Ge |
| 265.15 | A′ | 269.22 | 261.15 | 4.76 ± 0.12 | 1.27 | Ge 84%; stretches Ge–Ge |
| 265.99 | A′ | 271.64 | 260.36 | 6.65 ± 0.21 | 1.77 | Mg 51%, Ge 39%; stretches Ga–Ge |
| 266.00 | A″ | 271.65 | 260.37 | 6.65 ± 0.21 | 1.77 | Mg 51%, Ge 39%; stretches Ga–Ge |
| 267.19 | A′ | 271.09 | 263.31 | 4.59 ± 0.15 | 1.21 | Ge 83%; stretches Ge–Ge |
| 272.62 | A′ | 276.63 | 268.71 | 4.67 ± 0.10 | 1.21 | Ge 84%; stretches Ge–Ge |
| 273.63 | A′ | 277.45 | 269.81 | 4.50 ± 0.15 | 1.16 | Ge 87%; stretches Ge–Ge |
| 275.10 | A′ | 280.30 | 269.92 | 6.12 ± 0.20 | 1.57 | Mg 48%, Ge 38%; stretches Ga–Ge |
| 275.12 | A″ | 280.31 | 269.93 | 6.12 ± 0.20 | 1.57 | Mg 48%, Ge 38%; stretches Ga–Ge |
| 277.69 | A′ | 281.70 | 273.74 | 4.69 ± 0.11 | 1.19 | Ge 90%; stretches Ge–Ge |
| 279.19 | A″ | 283.47 | 274.96 | 5.02 ± 0.14 | 1.27 | Ge 100%; stretches Ge–Ge |
| 279.22 | A′ | 283.49 | 274.98 | 5.02 ± 0.14 | 1.27 | Ge 100%; stretches Ge–Ge |
| 279.29 | A′ | 283.57 | 275.06 | 5.01 ± 0.14 | 1.27 | Ge 100%; stretches Ge–Ge |
| 279.33 | A″ | 283.60 | 275.10 | 5.01 ± 0.14 | 1.27 | Ge 100%; stretches Ge–Ge |
| 279.50 | A″ | 283.78 | 275.21 | 5.05 ± 0.17 | 1.28 | Ge 100%; stretches Ge–Ge |
| 279.51 | A′ | 283.79 | 275.22 | 5.05 ± 0.17 | 1.28 | Ge 100%; stretches Ge–Ge |
| 279.73 | A″ | 283.94 | 275.58 | 4.93 ± 0.14 | 1.24 | Ge 98%; stretches Ge–Ge |
| 279.77 | A′ | 283.97 | 275.62 | 4.92 ± 0.14 | 1.24 | Ge 98%; stretches Ge–Ge |
| 279.77 | A′ | 283.99 | 275.61 | 4.94 ± 0.13 | 1.25 | Ge 100%; stretches Ge–Ge |
| 279.78 | A″ | 284.00 | 275.61 | 4.94 ± 0.13 | 1.25 | Ge 100%; stretches Ge–Ge |
| 280.28 | A′ | 284.55 | 276.07 | 5.00 ± 0.13 | 1.26 | Ge 100%; stretches Ge–Ge |
| 280.30 | A″ | 284.57 | 276.09 | 5.00 ± 0.13 | 1.26 | Ge 100%; stretches Ge–Ge |
| 280.46 | A′ | 284.23 | 276.67 | 4.46 ± 0.16 | 1.12 | Ge 91%; stretches Ge–Ge |
| 280.81 | A″ | 285.02 | 276.64 | 4.94 ± 0.14 | 1.24 | Ge 100%; stretches Ge–Ge |
| 280.82 | A′ | 285.03 | 276.65 | 4.94 ± 0.14 | 1.24 | Ge 100%; stretches Ge–Ge |
| 281.36 | A′ | 285.52 | 277.25 | 4.87 ± 0.13 | 1.22 | Ge 100%; stretches Ge–Ge |
| 281.38 | A″ | 285.54 | 277.27 | 4.87 ± 0.13 | 1.22 | Ge 100%; stretches Ge–Ge |
| 281.80 | A″ | 285.90 | 277.72 | 4.82 ± 0.14 | 1.21 | Ge 100%; stretches Ge–Ge |
| 281.82 | A′ | 285.93 | 277.75 | 4.82 ± 0.14 | 1.21 | Ge 100%; stretches Ge–Ge |
| 282.39 | A′ | 286.47 | 278.35 | 4.79 ± 0.13 | 1.20 | Ge 100%; stretches Ge–Ge |
| 282.41 | A″ | 286.49 | 278.37 | 4.79 ± 0.13 | 1.20 | Ge 100%; stretches Ge–Ge |
| 283.62 | A″ | 287.63 | 279.62 | 4.72 ± 0.15 | 1.18 | Ge 100%; stretches Ge–Ge |
| 283.63 | A′ | 287.65 | 279.64 | 4.72 ± 0.15 | 1.18 | Ge 100%; stretches Ge–Ge |
| 283.74 | A′ | 287.64 | 279.85 | 4.59 ± 0.14 | 1.14 | Ge 95%; stretches Ge–Ge |
| 284.43 | A′ | 288.41 | 280.50 | 4.66 ± 0.13 | 1.16 | Ge 100%; stretches Ge–Ge |
| 284.45 | A″ | 288.43 | 280.51 | 4.67 ± 0.13 | 1.16 | Ge 100%; stretches Ge–Ge |
| 285.54 | A′ | 289.36 | 281.75 | 4.49 ± 0.14 | 1.11 | Ge 98%; stretches Ge–Ge |
| 286.09 | A″ | 290.00 | 282.20 | 4.60 ± 0.14 | 1.14 | Ge 100%; stretches Ge–Ge |
| 286.11 | A′ | 290.02 | 282.21 | 4.60 ± 0.14 | 1.14 | Ge 100%; stretches Ge–Ge |
| 286.23 | A′ | 290.17 | 282.33 | 4.62 ± 0.13 | 1.14 | Ge 95%; stretches Ge–Ge |
| 286.93 | A′ | 290.84 | 283.05 | 4.59 ± 0.14 | 1.13 | Ge 100%; stretches Ge–Ge |
| 286.94 | A″ | 290.85 | 283.06 | 4.59 ± 0.14 | 1.13 | Ge 100%; stretches Ge–Ge |
| 289.31 | A″ | 293.20 | 285.38 | 4.61 ± 0.18 | 1.13 | Ge 100%; stretches Ge–Ge |
| 289.32 | A′ | 293.22 | 285.40 | 4.61 ± 0.18 | 1.13 | Ge 100%; stretches Ge–Ge |
| 289.40 | A′ | 293.25 | 285.52 | 4.56 ± 0.18 | 1.11 | Ge 98%; stretches Ge–Ge |
| 289.73 | A′ | 293.58 | 285.91 | 4.52 ± 0.14 | 1.10 | Ge 100%; stretches Ge–Ge |
| 289.75 | A″ | 293.59 | 285.93 | 4.52 ± 0.14 | 1.10 | Ge 100%; stretches Ge–Ge |
| 291.21 | A′ | 295.09 | 287.37 | 4.55 ± 0.12 | 1.10 | Ge 100%; stretches Ge–Ge |
| 291.39 | A″ | 295.20 | 287.56 | 4.50 ± 0.17 | 1.09 | Ge 100%; stretches Ge–Ge |
| 291.40 | A′ | 295.21 | 287.57 | 4.50 ± 0.17 | 1.09 | Ge 100%; stretches Ge–Ge |
| 291.87 | A′ | 295.63 | 288.13 | 4.42 ± 0.13 | 1.07 | Ge 100%; stretches Ge–Ge |
| 291.87 | A″ | 295.64 | 288.14 | 4.42 ± 0.13 | 1.07 | Ge 100%; stretches Ge–Ge |
| 292.81 | A′ | 296.75 | 288.89 | 4.63 ± 0.15 | 1.12 | Ge 99%; stretches Ge–Ge |
| 293.29 | A′ | 297.11 | 289.44 | 4.52 ± 0.17 | 1.09 | Ge 99%; stretches Ge–Ge |
| 294.28 | A′ | 298.26 | 290.21 | 4.75 ± 0.21 | 1.14 | Ge 100%; stretches Ge–Ge |
| 340.32 | A′ | 346.79 | 333.78 | 7.67 ± 0.30 | 1.59 | Mg 62%, Ge 34% |

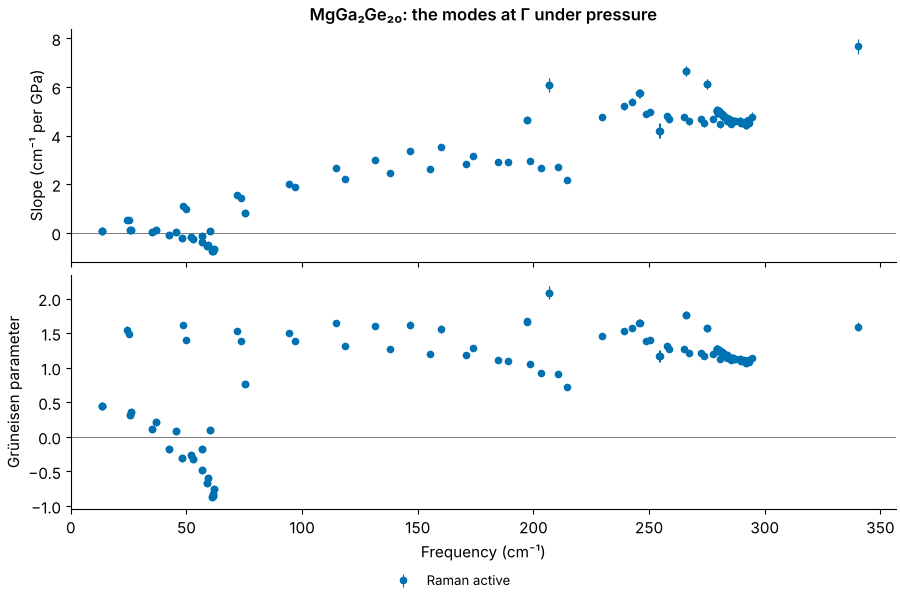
The slope with pressure (top) and the Grüneisen parameter (bottom) of each mode at Γ of ordering F2-1 (Cm). An error bar is half the difference between the slopes from squeezing and from stretching.

The error bars are numerical, and rounded up. They leave out the functional's own error, which is usually the larger, and all effects of temperature.

```
Our DFT code, r²SCAN+rVV10, the stress and forces of a strained cell: 46 atoms (Cm at rest), 11×11×1 k-points, 500 eV, 18 s (median of 12 runs) on one NVIDIA GB200 GPU
Our DFT code, r²SCAN+rVV10, the forces in the squeezed cell: 46 atoms (Cm at rest), 10×10×1 k-points, 500 eV, 16 s (median of 185 runs) on one NVIDIA GB200 GPU
Our DFT code, r²SCAN+rVV10, the forces in the stretched cell: 46 atoms (Cm at rest), 10×10×1 k-points, 500 eV, 16 s (median of 185 runs) on one NVIDIA GB200 GPU
```

## Thermal expansion and heat capacity of polymorph F2

The phonons here are calculated in the learned interatomic potential that was used for the structure search.

A harmonic crystal doesn't expand. A real one does because its frequencies change with strain, so that straining it can lower the phonons' free energy at the cost of some elastic energy. Two routes are taken. The first expands to first order about the static structure, which gives every direction. The second finds the least of the free energy over several volumes, which also gives the bulk modulus against temperature, but it keeps the static shape of the cell at each volume. Neither includes the change of frequency that the phonons' own amplitudes bring.

Polymorph F2 is an ensemble of orderings. The values are for ordering F2-1 (Cm, 46 atoms) and ordering F2-3 (P1, 46 atoms), which stand for 69% and 31% of its weight at 300 K, each for itself and for any uncalculated orderings that are assigned to it. Its values are their averages with those weights, scaled to add up to one, at every temperature, and a spread is their weighted standard deviation. Each is a periodic ordering, so disorder within a crystal isn't included.

### Ordering F2-1

The ordering (Cm, 46 atoms) was taken from DFT and relaxed again in the learned potential, since phonons need a structure at rest in the forces that are used. Its volume went from 22.301 to 22.300 Å³ per atom, a change of 0.0%, and the furthest that an atom moved within the cell was 0.013 Å. The conventional cell is then a = 6.986, b = 4.033 and c = 72.854 Å, with α = 90.0°, β = 91.8° and γ = 90.0°.

The force constants come from moving each of the 46 atoms of the primitive cell by ±0.02 Å along three axes, in a supercell of 3450 atoms whose shortest repeat is 34.9 Å. On a mesh of 20×20×2 wave vectors, which avoids Γ, the frequencies reach 10.06 THz and average 5.61 THz. The lowest is 0.24 THz, so none is imaginary.

The mesh's modes are spread as follows, per atom of the crystal. Each mode is divided among the elements by their shares of its kinetic energy.

| Frequency (THz) | All | Mg | Ga | Ge |
| --- | --- | --- | --- | --- |
| 0.00 to 0.34 | 0.0002 | 0.0000 | 0.0000 | 0.0002 |
| 0.34 to 0.67 | 0.0023 | 0.0000 | 0.0002 | 0.0020 |
| 0.67 to 1.01 | 0.0059 | 0.0001 | 0.0006 | 0.0052 |
| 1.01 to 1.34 | 0.0205 | 0.0010 | 0.0036 | 0.0159 |
| 1.34 to 1.68 | 0.0553 | 0.0030 | 0.0109 | 0.0414 |
| 1.68 to 2.01 | 0.1010 | 0.0023 | 0.0121 | 0.0866 |
| 2.01 to 2.35 | 0.1939 | 0.0029 | 0.0210 | 0.1699 |
| 2.35 to 2.68 | 0.2471 | 0.0020 | 0.0204 | 0.2246 |
| 2.68 to 3.02 | 0.1716 | 0.0016 | 0.0154 | 0.1546 |
| 3.02 to 3.35 | 0.1455 | 0.0011 | 0.0133 | 0.1310 |
| 3.35 to 3.69 | 0.0980 | 0.0006 | 0.0070 | 0.0905 |
| 3.69 to 4.02 | 0.0214 | 0.0004 | 0.0019 | 0.0190 |
| 4.02 to 4.36 | 0.0397 | 0.0040 | 0.0039 | 0.0318 |
| 4.36 to 4.70 | 0.0485 | 0.0050 | 0.0057 | 0.0379 |
| 4.70 to 5.03 | 0.0522 | 0.0023 | 0.0058 | 0.0440 |
| 5.03 to 5.37 | 0.0859 | 0.0050 | 0.0156 | 0.0652 |
| 5.37 to 5.70 | 0.1232 | 0.0079 | 0.0196 | 0.0957 |
| 5.70 to 6.04 | 0.0943 | 0.0078 | 0.0172 | 0.0693 |
| 6.04 to 6.37 | 0.0640 | 0.0056 | 0.0087 | 0.0497 |
| 6.37 to 6.71 | 0.0866 | 0.0033 | 0.0086 | 0.0747 |
| 6.71 to 7.04 | 0.1082 | 0.0040 | 0.0093 | 0.0949 |
| 7.04 to 7.38 | 0.1011 | 0.0023 | 0.0113 | 0.0876 |
| 7.38 to 7.71 | 0.0796 | 0.0027 | 0.0089 | 0.0680 |
| 7.71 to 8.05 | 0.1926 | 0.0085 | 0.0217 | 0.1623 |
| 8.05 to 8.38 | 0.4949 | 0.0147 | 0.0081 | 0.4721 |
| 8.38 to 8.72 | 0.3157 | 0.0280 | 0.0076 | 0.2801 |
| 8.72 to 9.06 | 0.0292 | 0.0032 | 0.0006 | 0.0253 |
| 9.39 to 9.73 | 0.0199 | 0.0101 | 0.0015 | 0.0083 |
| 9.73 to 10.06 | 0.0018 | 0.0010 | 0.0001 | 0.0008 |

#### Heat capacity and entropy

With x = hν/kT, a mode adds k·x²eˣ/(eˣ − 1)² to the heat capacity, k[x/(eˣ − 1) − ln(1 − e⁻ˣ)] to the entropy, and hν/2 + kT ln(1 − e⁻ˣ) to the free energy. These are averaged over the mesh, and given per atom. The mean square frequency is 37.78 THz², which corresponds to a Debye temperature of (h/k)·√(5⟨ν²⟩/3) = 381 K.

| T (K) | Free energy (meV) | Energy (meV) | Entropy (k) | Cv (k) | Cv (J/(g K)) |
| --- | --- | --- | --- | --- | --- |
| 0 | 34.79 | 34.79 | 0.0000 | 0.0000 | 0.0000 |
| 30 | 34.71 | 35.04 | 0.1268 | 0.3439 | 0.0407 |
| 40 | 34.55 | 35.44 | 0.2569 | 0.5695 | 0.0674 |
| 50 | 34.26 | 36.02 | 0.4073 | 0.7855 | 0.0929 |
| 75 | 32.95 | 38.27 | 0.8237 | 1.2936 | 0.1530 |
| 100 | 30.70 | 41.53 | 1.2564 | 1.7167 | 0.2031 |
| 125 | 27.54 | 45.59 | 1.6752 | 2.0317 | 0.2404 |
| 150 | 23.51 | 50.22 | 2.0667 | 2.2568 | 0.2670 |
| 200 | 13.07 | 60.61 | 2.7582 | 2.5341 | 0.2998 |
| 250 | −0.11 | 71.88 | 3.3415 | 2.6854 | 0.3177 |
| 300 | −15.60 | 83.66 | 3.8396 | 2.7749 | 0.3283 |
| 350 | −33.10 | 95.75 | 4.2719 | 2.8315 | 0.3350 |
| 400 | −52.34 | 108.03 | 4.6527 | 2.8694 | 0.3395 |
| 450 | −73.13 | 120.46 | 4.9923 | 2.8960 | 0.3426 |
| 500 | −95.31 | 132.98 | 5.2984 | 2.9152 | 0.3449 |
| 600 | −143.34 | 158.22 | 5.8324 | 2.9407 | 0.3479 |
| 700 | −195.61 | 183.63 | 6.2869 | 2.9562 | 0.3498 |
| 800 | −251.52 | 209.15 | 6.6824 | 2.9664 | 0.3510 |
| 900 | −310.65 | 234.75 | 7.0322 | 2.9734 | 0.3518 |
| 1000 | −372.62 | 260.39 | 7.3458 | 2.9784 | 0.3524 |

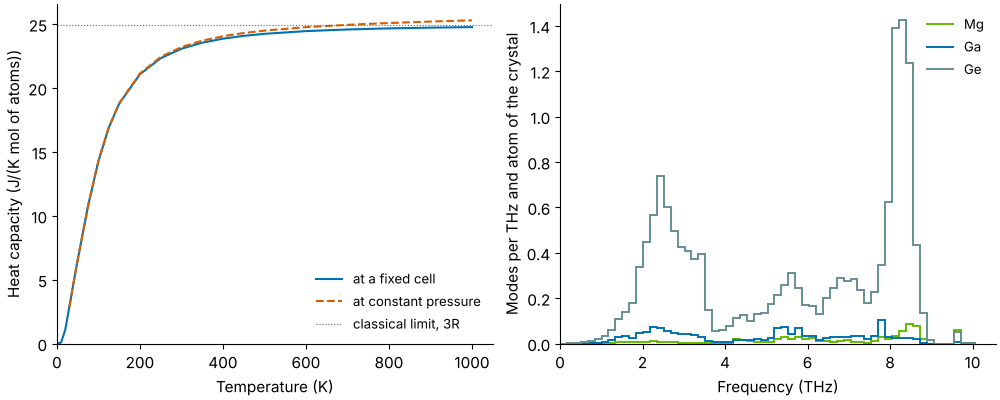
The lattice's heat capacity in ordering F2-1 (left), and the density of the phonons from which it comes, divided among the elements by their shares of each mode's kinetic energy (right).

#### Stiffness

The cell was strained by ±0.6% in each of the six Voigt directions, with shears as engineering strains, and its atoms were relaxed each time. x, y and z are the Cartesian axes in which the conventional cell's unit vectors are a = (1.000, 0.000, 0.000), b = (0.000, 1.000, 0.000), c = (−0.032, 0.000, 0.999). Stresses are in GPa, and positive in tension.

| Strain | xx | yy | zz | yz | xz | xy | Energy (meV/atom) | Largest shift (Å) |
| --- | --- | --- | --- | --- | --- | --- | --- | --- |
| +xx | 0.855 | 0.237 | 0.162 | 0.000 | −0.013 | 0.000 | 0.359 | 0.020 |
| −xx | −0.881 | −0.253 | −0.168 | 0.000 | 0.013 | 0.000 | 0.366 | 0.021 |
| +yy | 0.241 | 0.850 | 0.162 | 0.000 | 0.013 | 0.000 | 0.358 | 0.021 |
| −yy | −0.249 | −0.885 | −0.168 | 0.000 | −0.013 | 0.000 | 0.367 | 0.021 |
| +zz | 0.160 | 0.159 | 0.902 | 0.000 | 0.000 | 0.000 | 0.379 | 0.008 |
| −zz | −0.170 | −0.170 | −0.929 | 0.000 | 0.000 | 0.000 | 0.386 | 0.007 |
| +yz | −0.001 | 0.001 | −0.002 | 0.274 | 0.000 | 0.013 | 0.115 | 0.006 |
| −yz | −0.001 | 0.001 | −0.002 | −0.274 | 0.000 | −0.013 | 0.115 | 0.006 |
| +xz | −0.012 | 0.012 | −0.002 | 0.000 | 0.274 | 0.000 | 0.115 | 0.006 |
| −xz | 0.014 | −0.014 | −0.002 | 0.000 | −0.274 | 0.000 | 0.115 | 0.006 |
| +xy | −0.004 | 0.000 | 0.000 | 0.013 | 0.000 | 0.311 | 0.130 | 0.021 |
| −xy | −0.004 | 0.000 | 0.000 | −0.013 | 0.000 | −0.311 | 0.130 | 0.021 |

Each column of the stiffness is the difference between two such stresses over 0.012. So C₁₁ = (0.855 − (−0.881))/0.012 = 144.6 GPa. Making the matrix symmetric and giving it the relaxed structure's symmetry changes no entry by more than 0.1 GPa.

| C (GPa) | xx | yy | zz | yz | xz | xy |
| --- | --- | --- | --- | --- | --- | --- |
| xx | 144.6 | 40.8 | 27.5 | 0.0 | −2.2 | 0.0 |
| yy | 40.8 | 144.6 | 27.5 | 0.0 | 2.2 | 0.0 |
| zz | 27.5 | 27.5 | 152.6 | 0.0 | 0.0 | 0.0 |
| yz | 0.0 | 0.0 | 0.0 | 45.6 | 0.0 | 2.2 |
| xz | −2.2 | 2.2 | 0.0 | 0.0 | 45.6 | 0.0 |
| xy | 0.0 | 0.0 | 0.0 | 2.2 | 0.0 | 51.9 |

Its least eigenvalue is 45.0 GPa, so it resists every strain. Its inverse is the compliance S, and one over the sum of S's upper left nine entries is the static bulk modulus under even pressure, 70.4 GPa.

#### Grüneisen parameters

The force constants were calculated again in each of the twelve strained cells. A mode with eigenvector e and angular frequency ω then has γᵢ = −⟨e|∂D/∂εᵢ|e⟩/(2ω²) = −∂ln ω/∂εᵢ, where D is the dynamical matrix, and its volume parameter is the mean of γ along x, y and z. The optical modes at Γ are these. Each tensor is given the relaxed structure's symmetry, since a supercell can have less. Modes within 0.005 THz share their mean.

| Mode | THz | Mostly | γ xx | γ yy | γ zz | γ volume |
| --- | --- | --- | --- | --- | --- | --- |
| 4 | 0.39 | Ge 100% | −0.09 | −0.09 | 1.11 | 0.31 |
| 5 | 0.39 | Ge 100% | −0.09 | −0.09 | 1.11 | 0.31 |
| 6 | 0.40 | Ge 80% | 0.04 | 0.04 | 0.83 | 0.30 |
| 7 | 0.41 | Ge 80% | 0.04 | 0.04 | 0.83 | 0.30 |
| 8 | 0.72 | Ge 99% | 0.62 | 0.62 | 2.53 | 1.26 |
| 9 | 0.76 | Ge 84% | 0.42 | 0.42 | 1.29 | 0.71 |
| 10 | 0.76 | Ge 96% | 0.42 | 0.42 | 1.29 | 0.71 |
| 11 | 0.76 | Ge 99% | 0.42 | 0.42 | 1.29 | 0.71 |
| 12 | 0.77 | Ge 78% | 0.10 | 0.10 | 0.88 | 0.36 |
| 13 | 0.77 | Ge 78% | 0.10 | 0.10 | 0.88 | 0.36 |
| 14 | 1.04 | Ge 79% | 0.01 | 0.01 | 0.24 | 0.09 |
| 15 | 1.04 | Ge 79% | 0.01 | 0.01 | 0.24 | 0.09 |
| 16 | 1.10 | Ge 98% | 0.11 | 0.11 | 0.38 | 0.20 |
| 17 | 1.10 | Ge 98% | 0.11 | 0.11 | 0.38 | 0.20 |
| 18 | 1.26 | Ge 84% | 0.06 | 0.06 | −0.41 | −0.10 |
| 19 | 1.26 | Ge 84% | 0.06 | 0.06 | −0.41 | −0.10 |
| 20 | 1.35 | Ge 99% | 0.19 | 0.19 | −0.01 | 0.12 |
| 21 | 1.35 | Ge 99% | 0.19 | 0.19 | −0.01 | 0.12 |
| 22 | 1.43 | Ge 90% | 0.03 | 0.03 | −0.67 | −0.21 |
| 23 | 1.43 | Ge 90% | 0.03 | 0.03 | −0.67 | −0.21 |
| 24 | 1.45 | Ge 95% | 0.74 | 0.74 | 2.43 | 1.30 |
| 25 | 1.49 | Ge 83% | 0.85 | 0.85 | 2.12 | 1.28 |
| 26 | 1.56 | Ge 99% | −0.02 | −0.02 | −0.67 | −0.24 |
| 27 | 1.56 | Ge 99% | −0.02 | −0.02 | −0.67 | −0.24 |
| 28 | 1.57 | Ge 94% | 0.11 | 0.11 | −0.69 | −0.16 |
| 29 | 1.58 | Ge 94% | 0.11 | 0.11 | −0.69 | −0.16 |
| 30 | 1.68 | Ge 88% | 0.30 | 0.30 | −0.80 | −0.06 |
| 31 | 1.68 | Ge 88% | 0.30 | 0.30 | −0.80 | −0.06 |
| 32 | 1.69 | Ge 100% | −0.10 | −0.10 | −0.96 | −0.38 |
| 33 | 1.70 | Ge 100% | −0.10 | −0.10 | −0.96 | −0.38 |
| 34 | 1.74 | Ge 85% | 0.23 | 0.23 | −1.45 | −0.33 |
| 35 | 1.74 | Ge 87% | 0.23 | 0.23 | −1.45 | −0.33 |
| 36 | 1.77 | Ge 97% | −0.07 | −0.07 | −1.34 | −0.50 |
| 37 | 1.77 | Ge 97% | −0.07 | −0.07 | −1.34 | −0.50 |
| 38 | 1.78 | Ge 86% | 0.24 | 0.24 | −1.38 | −0.30 |
| 39 | 1.78 | Ge 88% | 0.24 | 0.24 | −1.38 | −0.30 |
| 40 | 1.83 | Ge 100% | −0.25 | −0.25 | −1.95 | −0.81 |
| 41 | 1.83 | Ge 99% | −0.25 | −0.25 | −1.95 | −0.81 |
| 42 | 1.83 | Ge 100% | −0.25 | −0.25 | −1.95 | −0.81 |
| 43 | 1.83 | Ge 100% | −0.25 | −0.25 | −1.95 | −0.81 |
| 44 | 1.84 | Ge 99% | −0.20 | −0.20 | −1.85 | −0.75 |
| 45 | 1.84 | Ge 99% | −0.20 | −0.20 | −1.85 | −0.75 |
| 46 | 1.84 | Ge 100% | −0.20 | −0.20 | −1.85 | −0.75 |
| 47 | 1.85 | Ge 100% | −0.20 | −0.20 | −1.85 | −0.75 |
| 48 | 2.15 | Ge 90% | 0.72 | 0.72 | 2.48 | 1.31 |
| 49 | 2.17 | Ga 55% | 1.16 | 1.16 | 0.26 | 0.86 |
| 50 | 2.17 | Ga 55% | 1.16 | 1.16 | 0.26 | 0.86 |
| 51 | 2.22 | Ge 87% | 0.82 | 0.82 | 2.20 | 1.28 |
| 52 | 2.82 | Ge 82% | 0.74 | 0.74 | 2.46 | 1.31 |
| 53 | 2.90 | Ge 92% | 0.83 | 0.83 | 2.17 | 1.28 |
| 54 | 3.42 | Ge 74% | 0.78 | 0.78 | 2.46 | 1.34 |
| 55 | 3.53 | Ge 96% | 0.84 | 0.84 | 2.02 | 1.23 |
| 56 | 3.94 | Ge 76% | 0.73 | 0.73 | 2.48 | 1.31 |
| 57 | 4.11 | Ge 97% | 0.86 | 0.86 | 1.84 | 1.19 |
| 58 | 4.41 | Ge 86% | 0.73 | 0.73 | 2.54 | 1.34 |
| 59 | 4.64 | Ge 92% | 0.86 | 0.86 | 1.55 | 1.09 |
| 60 | 4.82 | Ge 94% | 0.72 | 0.72 | 2.55 | 1.33 |
| 61 | 5.11 | Ge 86% | 0.96 | 0.96 | 1.30 | 1.07 |
| 62 | 5.23 | Ge 91% | 0.78 | 0.78 | 1.94 | 1.17 |
| 63 | 5.53 | Ge 82% | 0.99 | 0.99 | 1.08 | 1.02 |
| 64 | 5.67 | Ge 85% | 0.85 | 0.85 | 1.36 | 1.02 |
| 65 | 5.83 | Ga 47% | 1.64 | 1.64 | 1.63 | 1.63 |
| 66 | 5.83 | Ga 47% | 1.64 | 1.64 | 1.63 | 1.63 |
| 67 | 5.95 | Ge 82% | 0.98 | 0.98 | 1.04 | 1.00 |
| 68 | 6.10 | Ge 85% | 0.84 | 0.84 | 0.83 | 0.84 |
| 69 | 6.22 | Ga 46% | 1.61 | 1.61 | 1.63 | 1.62 |
| 70 | 6.22 | Ga 46% | 1.61 | 1.61 | 1.63 | 1.62 |
| 71 | 6.32 | Ge 88% | 0.91 | 0.91 | 0.72 | 0.85 |
| 72 | 6.42 | Ge 91% | 0.83 | 0.83 | 0.29 | 0.65 |
| 73 | 6.88 | Ge 55% | 1.21 | 1.21 | 1.68 | 1.37 |
| 74 | 7.19 | Ge 82% | 0.88 | 0.88 | 2.61 | 1.46 |
| 75 | 7.25 | Ge 57% | 1.75 | 1.75 | 1.21 | 1.57 |
| 76 | 7.25 | Ge 57% | 1.75 | 1.75 | 1.21 | 1.57 |
| 77 | 7.31 | Ge 87% | 0.74 | 0.74 | 2.96 | 1.48 |
| 78 | 7.50 | Ge 86% | 0.80 | 0.80 | 2.29 | 1.30 |
| 79 | 7.53 | Ge 80% | 0.75 | 0.75 | 2.35 | 1.28 |
| 80 | 7.69 | Ge 50% | 1.39 | 1.39 | 0.83 | 1.20 |
| 81 | 7.69 | Ge 50% | 1.39 | 1.39 | 0.83 | 1.20 |
| 82 | 7.77 | Ge 82% | 0.75 | 0.75 | 2.15 | 1.22 |
| 83 | 7.80 | Ge 81% | 0.84 | 0.84 | 1.89 | 1.19 |
| 84 | 7.95 | Mg 52% | 1.81 | 1.81 | 1.54 | 1.72 |
| 85 | 7.95 | Mg 52% | 1.81 | 1.81 | 1.54 | 1.72 |
| 86 | 8.02 | Ge 86% | 0.78 | 0.78 | 1.88 | 1.14 |
| 87 | 8.06 | Ge 80% | 0.79 | 0.79 | 1.84 | 1.14 |
| 88 | 8.14 | Mg 42% | 1.37 | 1.37 | 1.54 | 1.43 |
| 89 | 8.14 | Mg 42% | 1.37 | 1.37 | 1.54 | 1.43 |
| 90 | 8.26 | Ge 90% | 0.75 | 0.75 | 1.74 | 1.08 |
| 91 | 8.28 | Ge 80% | 0.79 | 0.79 | 1.71 | 1.10 |
| 92 | 8.46 | Ge 93% | 0.77 | 0.77 | 1.57 | 1.04 |
| 93 | 8.47 | Ge 100% | 1.31 | 1.31 | 0.96 | 1.19 |
| 94 | 8.47 | Ge 100% | 1.31 | 1.31 | 0.96 | 1.19 |
| 95 | 8.48 | Ge 100% | 1.34 | 1.34 | 0.96 | 1.21 |
| 96 | 8.48 | Ge 100% | 1.34 | 1.34 | 0.96 | 1.21 |
| 97 | 8.48 | Ge 100% | 1.34 | 1.34 | 0.96 | 1.21 |
| 98 | 8.48 | Ge 100% | 1.34 | 1.34 | 0.96 | 1.21 |
| 99 | 8.49 | Ge 90% | 0.74 | 0.74 | 1.62 | 1.03 |
| 100 | 8.50 | Ge 100% | 1.37 | 1.37 | 0.95 | 1.23 |
| 101 | 8.50 | Ge 100% | 1.37 | 1.37 | 0.95 | 1.23 |
| 102 | 8.50 | Ge 100% | 1.35 | 1.35 | 1.00 | 1.24 |
| 103 | 8.51 | Ge 100% | 1.35 | 1.35 | 1.00 | 1.24 |
| 104 | 8.51 | Ge 100% | 1.37 | 1.37 | 0.91 | 1.22 |
| 105 | 8.51 | Ge 100% | 1.37 | 1.37 | 0.91 | 1.22 |
| 106 | 8.52 | Ge 100% | 1.35 | 1.35 | 0.93 | 1.21 |
| 107 | 8.53 | Ge 100% | 1.35 | 1.35 | 0.93 | 1.21 |
| 108 | 8.54 | Ge 100% | 1.35 | 1.35 | 0.90 | 1.20 |
| 109 | 8.55 | Ge 100% | 1.35 | 1.35 | 0.90 | 1.20 |
| 110 | 8.56 | Ge 100% | 1.34 | 1.34 | 0.84 | 1.17 |
| 111 | 8.56 | Ge 100% | 1.34 | 1.34 | 0.84 | 1.17 |
| 112 | 8.59 | Ge 100% | 1.34 | 1.34 | 0.81 | 1.16 |
| 113 | 8.59 | Ge 100% | 1.34 | 1.34 | 0.81 | 1.16 |
| 114 | 8.62 | Ge 100% | 1.32 | 1.32 | 0.77 | 1.14 |
| 115 | 8.62 | Ge 100% | 1.32 | 1.32 | 0.77 | 1.14 |
| 116 | 8.65 | Ge 99% | 1.13 | 1.13 | 1.01 | 1.09 |
| 117 | 8.66 | Ge 100% | 1.13 | 1.13 | 1.01 | 1.09 |
| 118 | 8.66 | Ge 97% | 1.13 | 1.13 | 1.01 | 1.09 |
| 119 | 8.66 | Ge 96% | 0.70 | 0.70 | 1.58 | 0.99 |
| 120 | 8.71 | Ge 100% | 1.30 | 1.30 | 0.69 | 1.09 |
| 121 | 8.71 | Ge 100% | 1.30 | 1.30 | 0.69 | 1.09 |
| 122 | 8.74 | Ge 100% | 1.28 | 1.28 | 0.72 | 1.09 |
| 123 | 8.74 | Ge 100% | 1.28 | 1.28 | 0.72 | 1.09 |
| 124 | 8.79 | Ge 99% | 0.73 | 0.73 | 1.54 | 1.00 |
| 125 | 8.80 | Ge 98% | 0.73 | 0.73 | 1.54 | 1.00 |
| 126 | 8.82 | Ge 100% | 1.26 | 1.26 | 0.66 | 1.06 |
| 127 | 8.82 | Ge 100% | 1.26 | 1.26 | 0.66 | 1.06 |
| 128 | 8.83 | Ge 100% | 1.26 | 1.26 | 0.67 | 1.06 |
| 129 | 8.83 | Ge 100% | 1.26 | 1.26 | 0.67 | 1.06 |
| 130 | 8.90 | Ge 100% | 1.24 | 1.24 | 0.60 | 1.03 |
| 131 | 8.90 | Ge 100% | 1.24 | 1.24 | 0.60 | 1.03 |
| 132 | 8.91 | Ge 100% | 1.23 | 1.23 | 0.61 | 1.03 |
| 133 | 8.91 | Ge 100% | 1.23 | 1.23 | 0.61 | 1.03 |
| 134 | 8.93 | Ge 99% | 0.73 | 0.73 | 1.50 | 0.99 |
| 135 | 8.93 | Ge 100% | 0.73 | 0.73 | 1.50 | 0.99 |
| 136 | 8.98 | Ge 100% | 0.70 | 0.70 | 1.49 | 0.97 |
| 137 | 8.99 | Ge 100% | 0.70 | 0.70 | 1.49 | 0.97 |
| 138 | 10.08 | Mg 59% | 0.63 | 0.63 | 3.04 | 1.44 |

Over the whole mesh, with the branches numbered by frequency at each wave vector:

| Branch | Range (THz) | Mean γ | Its standard deviation | Heat capacity at 300 K (k) | Mostly |
| --- | --- | --- | --- | --- | --- |
| 1 | 0.24 to 1.67 | −0.61 | 0.94 | 0.996 | Ge 63% |
| 2 | 0.25 to 2.30 | −0.21 | 0.53 | 0.994 | Ge 65% |
| 3 | 0.37 to 2.39 | −0.06 | 0.44 | 0.993 | Ge 68% |
| 4 | 0.40 to 2.41 | 0.06 | 0.26 | 0.993 | Ge 74% |
| 5 | 0.41 to 2.43 | 0.02 | 0.26 | 0.992 | Ge 82% |
| 6 | 0.54 to 2.46 | −0.05 | 0.31 | 0.992 | Ge 91% |
| 7 | 0.57 to 2.47 | −0.02 | 0.26 | 0.991 | Ge 89% |
| 8 | 0.63 to 2.50 | 0.03 | 0.29 | 0.991 | Ge 87% |
| 9 | 0.71 to 2.52 | 0.01 | 0.28 | 0.991 | Ge 89% |
| 10 | 0.74 to 2.58 | 0.01 | 0.28 | 0.991 | Ge 89% |
| 11 | 0.87 to 2.60 | 0.04 | 0.27 | 0.990 | Ge 89% |
| 12 | 0.90 to 2.62 | 0.05 | 0.26 | 0.990 | Ge 89% |
| 13 | 0.96 to 2.65 | 0.09 | 0.26 | 0.989 | Ge 89% |
| 14 | 1.02 to 2.67 | 0.07 | 0.26 | 0.989 | Ge 89% |
| 15 | 1.04 to 2.68 | 0.11 | 0.26 | 0.989 | Ge 88% |
| 16 | 1.16 to 2.72 | 0.11 | 0.24 | 0.988 | Ge 90% |
| 17 | 1.18 to 2.75 | 0.08 | 0.25 | 0.988 | Ge 90% |
| 18 | 1.26 to 2.79 | 0.12 | 0.24 | 0.988 | Ge 90% |
| 19 | 1.29 to 2.84 | 0.15 | 0.21 | 0.987 | Ge 89% |
| 20 | 1.31 to 2.88 | 0.11 | 0.28 | 0.987 | Ge 91% |
| 21 | 1.38 to 2.93 | 0.11 | 0.30 | 0.987 | Ge 91% |
| 22 | 1.41 to 3.02 | 0.14 | 0.25 | 0.986 | Ge 90% |
| 23 | 1.44 to 3.06 | 0.09 | 0.33 | 0.986 | Ge 92% |
| 24 | 1.47 to 3.13 | 0.09 | 0.31 | 0.986 | Ge 90% |
| 25 | 1.57 to 3.15 | 0.06 | 0.35 | 0.986 | Ge 92% |
| 26 | 1.59 to 3.20 | 0.04 | 0.35 | 0.985 | Ge 92% |
| 27 | 1.59 to 3.35 | 0.06 | 0.36 | 0.985 | Ge 92% |
| 28 | 1.62 to 3.37 | 0.03 | 0.37 | 0.985 | Ge 92% |
| 29 | 1.66 to 3.42 | −0.01 | 0.35 | 0.985 | Ge 95% |
| 30 | 1.69 to 3.45 | −0.03 | 0.36 | 0.984 | Ge 94% |
| 31 | 1.71 to 3.46 | −0.01 | 0.31 | 0.984 | Ge 95% |
| 32 | 1.72 to 3.47 | 0.04 | 0.33 | 0.984 | Ge 92% |
| 33 | 1.74 to 3.49 | 0.11 | 0.33 | 0.984 | Ge 92% |
| 34 | 1.76 to 3.53 | 0.16 | 0.30 | 0.983 | Ge 93% |
| 35 | 1.78 to 3.53 | 0.22 | 0.30 | 0.983 | Ge 91% |
| 36 | 1.78 to 3.54 | 0.30 | 0.29 | 0.982 | Ge 91% |
| 37 | 1.79 to 3.54 | 0.32 | 0.28 | 0.982 | Ge 89% |
| 38 | 1.81 to 3.55 | 0.35 | 0.25 | 0.981 | Ge 92% |
| 39 | 1.82 to 3.56 | 0.38 | 0.25 | 0.981 | Ge 89% |
| 40 | 1.84 to 3.58 | 0.39 | 0.21 | 0.980 | Ge 90% |
| 41 | 1.84 to 3.58 | 0.38 | 0.21 | 0.979 | Ge 90% |
| 42 | 1.85 to 3.59 | 0.41 | 0.21 | 0.978 | Ge 90% |
| 43 | 1.86 to 3.60 | 0.35 | 0.19 | 0.978 | Ge 93% |
| 44 | 1.86 to 3.61 | 0.40 | 0.20 | 0.977 | Ge 91% |
| 45 | 1.87 to 3.62 | 0.34 | 0.23 | 0.977 | Ge 96% |
| 46 | 1.88 to 3.65 | 0.37 | 0.17 | 0.976 | Ge 93% |
| 47 | 1.88 to 4.45 | 1.20 | 0.53 | 0.968 | Ge 73% |
| 48 | 2.01 to 5.13 | 1.19 | 0.40 | 0.965 | Ge 79% |
| 49 | 2.18 to 5.29 | 1.29 | 0.41 | 0.963 | Ge 71% |
| 50 | 2.20 to 5.39 | 1.25 | 0.21 | 0.959 | Ge 81% |
| 51 | 2.36 to 5.40 | 1.26 | 0.14 | 0.958 | Ge 84% |
| 52 | 2.69 to 5.50 | 1.27 | 0.14 | 0.956 | Ge 81% |
| 53 | 2.99 to 5.53 | 1.28 | 0.09 | 0.955 | Ge 80% |
| 54 | 3.27 to 5.57 | 1.29 | 0.09 | 0.953 | Ge 70% |
| 55 | 3.52 to 5.64 | 1.24 | 0.10 | 0.952 | Ge 81% |
| 56 | 3.73 to 5.66 | 1.23 | 0.07 | 0.950 | Ge 78% |
| 57 | 3.96 to 5.71 | 1.21 | 0.10 | 0.948 | Ge 83% |
| 58 | 4.11 to 5.75 | 1.20 | 0.06 | 0.947 | Ge 81% |
| 59 | 4.34 to 5.82 | 1.17 | 0.08 | 0.945 | Ge 85% |
| 60 | 4.42 to 5.88 | 1.15 | 0.08 | 0.944 | Ge 87% |
| 61 | 4.68 to 5.91 | 1.12 | 0.10 | 0.942 | Ge 88% |
| 62 | 4.73 to 5.94 | 1.13 | 0.10 | 0.941 | Ge 87% |
| 63 | 4.98 to 6.11 | 1.12 | 0.14 | 0.938 | Ge 84% |
| 64 | 5.02 to 6.16 | 1.11 | 0.13 | 0.937 | Ge 85% |
| 65 | 5.26 to 6.18 | 1.18 | 0.20 | 0.935 | Ge 79% |
| 66 | 5.28 to 6.22 | 1.20 | 0.21 | 0.934 | Ge 73% |
| 67 | 5.39 to 6.33 | 1.32 | 0.24 | 0.932 | Ge 65% |
| 68 | 5.45 to 6.39 | 1.13 | 0.17 | 0.931 | Ge 85% |
| 69 | 5.46 to 6.46 | 1.11 | 0.17 | 0.929 | Ge 88% |
| 70 | 5.56 to 6.55 | 1.34 | 0.23 | 0.927 | Ge 65% |
| 71 | 5.76 to 6.61 | 1.36 | 0.22 | 0.925 | Ge 59% |
| 72 | 5.98 to 6.66 | 1.41 | 0.19 | 0.921 | Ge 66% |
| 73 | 6.02 to 6.86 | 1.38 | 0.16 | 0.916 | Ge 73% |
| 74 | 6.03 to 7.17 | 1.33 | 0.10 | 0.912 | Ge 89% |
| 75 | 6.22 to 7.25 | 1.36 | 0.08 | 0.910 | Ge 89% |
| 76 | 6.23 to 7.28 | 1.34 | 0.07 | 0.908 | Ge 87% |
| 77 | 6.34 to 7.32 | 1.36 | 0.07 | 0.907 | Ge 84% |
| 78 | 6.36 to 7.44 | 1.33 | 0.07 | 0.905 | Ge 79% |
| 79 | 6.41 to 7.57 | 1.36 | 0.06 | 0.903 | Ge 82% |
| 80 | 6.42 to 7.69 | 1.36 | 0.07 | 0.902 | Ge 84% |
| 81 | 6.45 to 7.70 | 1.38 | 0.10 | 0.900 | Ge 82% |
| 82 | 6.46 to 7.73 | 1.33 | 0.07 | 0.897 | Ge 85% |
| 83 | 6.47 to 7.83 | 1.34 | 0.11 | 0.896 | Ge 83% |
| 84 | 6.49 to 7.95 | 1.31 | 0.09 | 0.893 | Ge 87% |
| 85 | 6.49 to 7.97 | 1.30 | 0.11 | 0.892 | Ge 85% |
| 86 | 6.51 to 8.00 | 1.32 | 0.10 | 0.890 | Ge 88% |
| 87 | 6.51 to 8.08 | 1.29 | 0.09 | 0.889 | Ge 87% |
| 88 | 6.52 to 8.14 | 1.30 | 0.10 | 0.887 | Ge 89% |
| 89 | 6.52 to 8.16 | 1.31 | 0.09 | 0.887 | Ge 91% |
| 90 | 6.52 to 8.22 | 1.31 | 0.10 | 0.885 | Ge 90% |
| 91 | 6.52 to 8.28 | 1.30 | 0.08 | 0.885 | Ge 92% |
| 92 | 6.73 to 8.43 | 1.29 | 0.08 | 0.884 | Ge 94% |
| 93 | 6.97 to 8.46 | 1.32 | 0.14 | 0.882 | Ge 91% |
| 94 | 7.54 to 8.46 | 1.33 | 0.08 | 0.878 | Ge 81% |
| 95 | 7.61 to 8.47 | 1.38 | 0.09 | 0.876 | Ge 81% |
| 96 | 7.80 to 8.47 | 1.36 | 0.07 | 0.875 | Ge 79% |
| 97 | 7.82 to 8.47 | 1.38 | 0.08 | 0.874 | Ge 81% |
| 98 | 7.84 to 8.47 | 1.31 | 0.07 | 0.874 | Ge 79% |
| 99 | 7.96 to 8.48 | 1.41 | 0.09 | 0.872 | Ge 97% |
| 100 | 7.96 to 8.49 | 1.40 | 0.08 | 0.872 | Ge 98% |
| 101 | 7.97 to 8.50 | 1.39 | 0.08 | 0.871 | Ge 95% |
| 102 | 7.97 to 8.50 | 1.38 | 0.08 | 0.871 | Ge 97% |
| 103 | 7.97 to 8.50 | 1.38 | 0.08 | 0.870 | Ge 97% |
| 104 | 7.98 to 8.50 | 1.37 | 0.09 | 0.870 | Ge 97% |
| 105 | 8.00 to 8.51 | 1.37 | 0.09 | 0.870 | Ge 97% |
| 106 | 8.02 to 8.52 | 1.36 | 0.08 | 0.869 | Ge 97% |
| 107 | 8.04 to 8.52 | 1.36 | 0.08 | 0.869 | Ge 96% |
| 108 | 8.05 to 8.54 | 1.35 | 0.08 | 0.869 | Ge 97% |
| 109 | 8.07 to 8.54 | 1.34 | 0.08 | 0.868 | Ge 98% |
| 110 | 8.08 to 8.55 | 1.35 | 0.07 | 0.868 | Ge 97% |
| 111 | 8.09 to 8.55 | 1.35 | 0.07 | 0.867 | Ge 96% |
| 112 | 8.12 to 8.58 | 1.33 | 0.06 | 0.867 | Ge 98% |
| 113 | 8.15 to 8.58 | 1.33 | 0.06 | 0.867 | Ge 98% |
| 114 | 8.16 to 8.62 | 1.33 | 0.07 | 0.866 | Ge 97% |
| 115 | 8.17 to 8.62 | 1.33 | 0.08 | 0.866 | Ge 96% |
| 116 | 8.17 to 8.63 | 1.32 | 0.07 | 0.865 | Ge 97% |
| 117 | 8.21 to 8.65 | 1.32 | 0.07 | 0.865 | Ge 97% |
| 118 | 8.21 to 8.65 | 1.32 | 0.09 | 0.865 | Ge 95% |
| 119 | 8.21 to 8.66 | 1.30 | 0.07 | 0.864 | Ge 97% |
| 120 | 8.22 to 8.70 | 1.30 | 0.09 | 0.864 | Ge 97% |
| 121 | 8.25 to 8.71 | 1.29 | 0.08 | 0.863 | Ge 96% |
| 122 | 8.25 to 8.73 | 1.29 | 0.10 | 0.863 | Ge 95% |
| 123 | 8.27 to 8.74 | 1.27 | 0.08 | 0.862 | Ge 96% |
| 124 | 8.27 to 8.78 | 1.27 | 0.10 | 0.862 | Ge 96% |
| 125 | 8.30 to 8.78 | 1.28 | 0.10 | 0.862 | Ge 94% |
| 126 | 8.31 to 8.81 | 1.27 | 0.10 | 0.861 | Ge 94% |
| 127 | 8.32 to 8.81 | 1.26 | 0.09 | 0.861 | Ge 95% |
| 128 | 8.33 to 8.83 | 1.27 | 0.12 | 0.860 | Ge 93% |
| 129 | 8.33 to 8.83 | 1.26 | 0.11 | 0.860 | Ge 93% |
| 130 | 8.35 to 8.89 | 1.25 | 0.12 | 0.859 | Ge 91% |
| 131 | 8.37 to 8.89 | 1.24 | 0.11 | 0.859 | Ge 93% |
| 132 | 8.38 to 8.90 | 1.23 | 0.11 | 0.858 | Ge 92% |
| 133 | 8.39 to 8.90 | 1.22 | 0.11 | 0.858 | Ge 93% |
| 134 | 8.40 to 8.91 | 1.22 | 0.13 | 0.857 | Ge 90% |
| 135 | 8.42 to 8.92 | 1.24 | 0.15 | 0.857 | Ge 86% |
| 136 | 8.51 to 8.98 | 1.37 | 0.22 | 0.854 | Ge 54% |
| 137 | 8.56 to 8.98 | 1.35 | 0.18 | 0.853 | Ge 53% |
| 138 | 9.61 to 10.06 | 1.54 | 0.02 | 0.822 | Mg 51% |

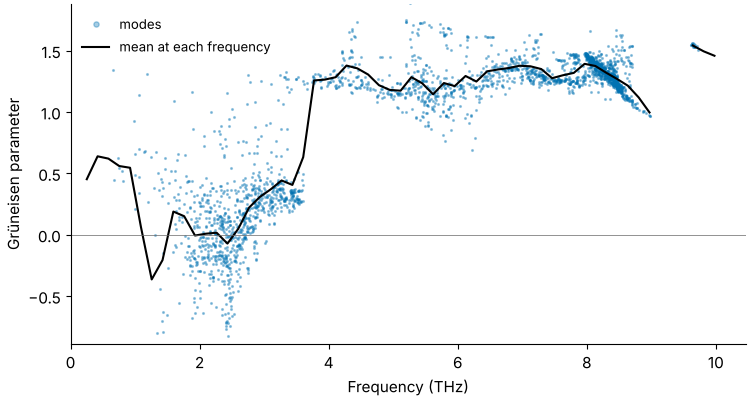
The volume Grüneisen parameters of 2,500 modes of ordering F2-1 picked at random from the mesh, of which 12 lie outside the plot. A positive one softens as the crystal swells. Modes with a negative one hold 11.6% of the heat capacity at 300 K.

#### Expansion to first order

Warming at a fixed cell builds up a thermal pressure, positive in compression, whose slope with temperature is Σ c·γᵢ/V over the modes, where c is a mode's heat capacity. Letting the cell yield turns that into α = S·Σ c·γ/V. At 300 K, Cv = 2.7749 k per atom and V = 22.300 Å³ per atom, so Cv/V = 1.7180 MPa/K.

| Direction | γ, weighted by heat capacity | Thermal pressure's slope (MPa/K) | α (10⁻⁶/K) |
| --- | --- | --- | --- |
| xx | 0.827 | 1.421 | 6.39 |
| yy | 0.827 | 1.421 | 6.39 |
| zz | 0.969 | 1.664 | 8.60 |
| yz | 0.000 | 0.000 | 0.00 |
| xz | 0.000 | 0.000 | 0.00 |
| xy | 0.000 | 0.000 | 0.00 |

The first three add up to a volume coefficient of 21.4×10⁻⁶/K, and the shears are engineering strains. The tensor's principal values are 6.4, 6.4, 8.6×10⁻⁶/K. Zero-point motion alone swells the static cell by 0.40% in volume. The heat capacity at constant pressure adds T·V·α·C·α, which is 0.0157 k per atom at 300 K.

| T (K) | γ = αBV/Cv | α along a (10⁻⁶/K) | along b | along c | α volume | Volume over the static one (%) | Cp (J/(K mol of atoms)) |
| --- | --- | --- | --- | --- | --- | --- | --- |
| 30 | 0.131 | −0.25 | −0.25 | 0.89 | 0.40 | 0.402 | 2.860 |
| 40 | 0.220 | −0.14 | −0.14 | 1.37 | 1.10 | 0.403 | 4.735 |
| 50 | 0.322 | 0.16 | 0.16 | 1.90 | 2.23 | 0.404 | 6.532 |
| 75 | 0.546 | 1.41 | 1.41 | 3.39 | 6.21 | 0.415 | 10.759 |
| 100 | 0.679 | 2.73 | 2.73 | 4.80 | 10.26 | 0.435 | 14.284 |
| 125 | 0.753 | 3.78 | 3.78 | 5.90 | 13.47 | 0.465 | 16.914 |
| 150 | 0.797 | 4.56 | 4.56 | 6.70 | 15.83 | 0.502 | 18.800 |
| 200 | 0.842 | 5.53 | 5.53 | 7.71 | 18.78 | 0.589 | 21.137 |
| 250 | 0.864 | 6.07 | 6.07 | 8.27 | 20.41 | 0.688 | 22.427 |
| 300 | 0.876 | 6.39 | 6.39 | 8.60 | 21.38 | 0.792 | 23.202 |
| 350 | 0.883 | 6.59 | 6.59 | 8.81 | 21.99 | 0.901 | 23.704 |
| 400 | 0.887 | 6.73 | 6.73 | 8.95 | 22.41 | 1.012 | 24.049 |
| 450 | 0.891 | 6.82 | 6.82 | 9.05 | 22.70 | 1.125 | 24.299 |
| 500 | 0.893 | 6.89 | 6.89 | 9.12 | 22.91 | 1.239 | 24.488 |
| 600 | 0.896 | 6.98 | 6.98 | 9.22 | 23.18 | 1.469 | 24.757 |
| 700 | 0.898 | 7.04 | 7.04 | 9.28 | 23.35 | 1.702 | 24.943 |
| 800 | 0.899 | 7.07 | 7.07 | 9.32 | 23.46 | 1.936 | 25.083 |
| 900 | 0.900 | 7.10 | 7.10 | 9.34 | 23.54 | 2.171 | 25.197 |
| 1000 | 0.900 | 7.12 | 7.12 | 9.36 | 23.59 | 2.407 | 25.294 |

Under 30 K the mesh is too coarse for the few modes that count.

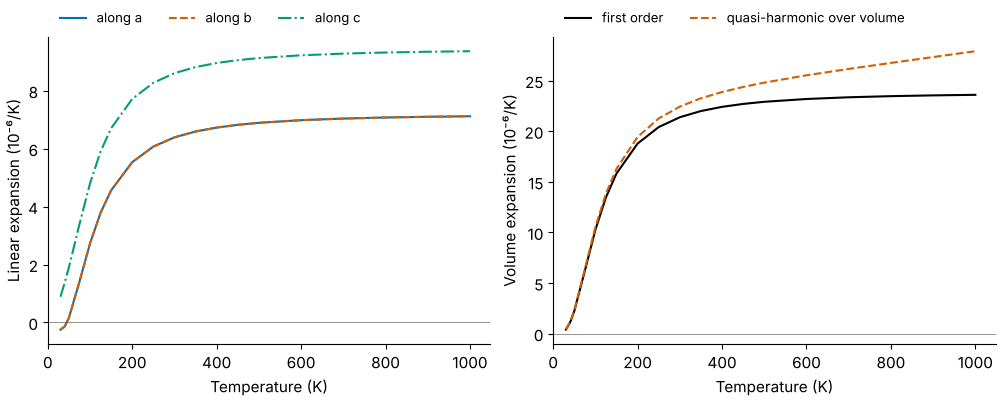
The coefficients of thermal expansion of ordering F2-1, along the conventional cell's axes to first order (left) and of its volume (right). The quasi-harmonic curve ends where its least free energy leaves the volumes in the fit, or at 1,000 K.

#### The quasi-harmonic approximation over volume

At each of these volumes the cell's shape and the atoms were relaxed in the static potential, and the phonons were calculated again. Energies are in meV per atom, the static one being measured from the static minimum.

| Change (%) | Volume (Å³/atom) | Static energy | Static pressure (GPa) | Lowest mode (THz) | Mean (THz) | Phonons' free energy at 0 K | 300 K | 600 K | 900 K | In the fit |
| --- | --- | --- | --- | --- | --- | --- | --- | --- | --- | --- |
| −3.5 | 21.520 | 6.42 | 2.723 | 0.25 | 5.835 | 36.20 | −12.92 | −138.38 | −303.32 | yes |
| −2.0 | 21.854 | 2.03 | 1.490 | 0.25 | 5.737 | 35.59 | −14.04 | −140.45 | −306.38 | yes |
| −1.0 | 22.077 | 0.50 | 0.724 | 0.24 | 5.673 | 35.19 | −14.82 | −141.89 | −308.50 | yes |
| 0.0 | 22.300 | 0.00 | 0.000 | 0.24 | 5.609 | 34.79 | −15.60 | −143.34 | −310.64 | yes |
| 1.0 | 22.523 | 0.48 | −0.684 | 0.24 | 5.546 | 34.40 | −16.37 | −144.77 | −312.75 | yes |
| 2.0 | 22.746 | 1.89 | −1.331 | 0.24 | 5.484 | 34.02 | −17.15 | −146.21 | −314.89 | yes |
| 3.5 | 23.081 | 5.62 | −2.233 | 0.24 | 5.392 | 33.45 | −18.32 | −148.40 | −318.13 | yes |
| 5.0 | 23.415 | 11.16 | −3.062 | 0.24 | 5.302 | 32.89 | −19.50 | −150.61 | −321.40 | yes |
| 7.0 | 23.861 | 21.10 | −4.059 | 0.24 | 5.183 | 32.15 | −21.11 | −153.62 | −325.87 | yes |
| 9.5 | 24.419 | 37.17 | −5.152 | 0.23 | 5.038 | 31.26 | −23.13 | −157.44 | −331.53 | yes |

The static energy is fitted by a third-order Birch–Murnaghan curve, which gives the calculated pressures within 0.01 GPa, and the phonons' free energy by a parabola, which misses it at 300 K by at most 0.012 meV per atom. Their sum F is least at the equilibrium volume. There B = V·∂²F/∂V², α = (∂s/∂V)/B with s the entropy, and Cp = Cv + T·V·B·α².

| T (K) | Volume (Å³/atom) | B (GPa) | α volume (10⁻⁶/K) | The same to first order | Cp (J/(K mol of atoms)) |
| --- | --- | --- | --- | --- | --- |
| 0 | 22.3899 | 69.4 | 0.0 | 0.0 | 0.000 |
| 50 | 22.3907 | 69.3 | 2.3 | 2.2 | 6.556 |
| 75 | 22.3928 | 69.2 | 6.4 | 6.2 | 10.809 |
| 100 | 22.3972 | 69.1 | 10.5 | 10.3 | 14.344 |
| 125 | 22.4044 | 68.9 | 13.8 | 13.5 | 16.975 |
| 150 | 22.4131 | 68.7 | 16.3 | 15.8 | 18.857 |
| 200 | 22.4327 | 68.3 | 19.4 | 18.8 | 21.186 |
| 250 | 22.4559 | 67.9 | 21.3 | 20.4 | 22.471 |
| 300 | 22.4805 | 67.4 | 22.4 | 21.4 | 23.243 |
| 350 | 22.5066 | 67.0 | 23.3 | 22.0 | 23.744 |
| 400 | 22.5327 | 66.5 | 23.9 | 22.4 | 24.090 |
| 450 | 22.5603 | 66.0 | 24.4 | 22.7 | 24.342 |
| 500 | 22.5878 | 65.5 | 24.8 | 22.9 | 24.534 |
| 600 | 22.6451 | 64.6 | 25.5 | 23.2 | 24.812 |
| 700 | 22.7030 | 63.6 | 26.2 | 23.4 | 25.011 |
| 800 | 22.7632 | 62.6 | 26.7 | 23.5 | 25.169 |
| 900 | 22.8248 | 61.7 | 27.3 | 23.5 | 25.304 |
| 1000 | 22.8879 | 60.7 | 27.9 | 23.6 | 25.426 |

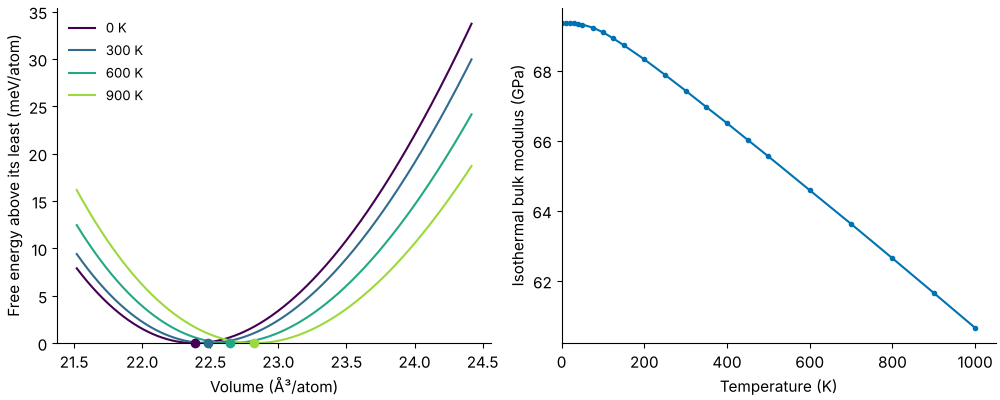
The fitted quasi-harmonic free energy of ordering F2-1 against volume, each curve measured from its own lowest value, with a dot on each minimum that lies inside the range (left). The bulk modulus is the curvature at the minimum (right).

#### Error bars

The first-order calculation was repeated with a supercell of 1794 atoms, a mesh of 14×14×2 and strains of ±1.0%. Its lowest mode is 0.32 THz. At 300 K the two runs give the following.

| Run | α along a (10⁻⁶/K) | along b | along c | α volume | γ = αBV/Cv | Static B (GPa) | Cp (J/(K mol of atoms)) | Entropy (J/(K mol of atoms)) |
| --- | --- | --- | --- | --- | --- | --- | --- | --- |
| Main | 6.39 | 6.39 | 8.60 | 21.38 | 0.88 | 70.36 | 23.20 | 31.92 |
| Repeated | 6.35 | 6.35 | 8.66 | 21.36 | 0.88 | 70.38 | 23.20 | 31.93 |

The fit over volume was repeated without an outer volume.

| Fit | B (GPa) | α volume (10⁻⁶/K) |
| --- | --- | --- |
| All volumes | 67.42 | 22.43 |
| Without the smallest | 67.47 | 22.45 |
| Without the largest | 67.44 | 22.43 |

| Value | Source | Arithmetic | Change |
| --- | --- | --- | --- |
| Volume expansion, first order (10⁻⁶/K) | supercell, mesh and strain | 21.36 − 21.38 | −0.02 |
| Volume expansion, first order (10⁻⁶/K) | the two theories | 22.43 − 21.38 | 1.05 |
| Volume expansion, quasi-harmonic over volume (10⁻⁶/K) | the two theories | 21.38 − 22.43 | −1.05 |
| Volume expansion, quasi-harmonic over volume (10⁻⁶/K) | the fit's range | 22.45 − 22.43 | 0.02 |
| Grüneisen parameter, αBV/Cv | supercell, mesh and strain | 0.88 − 0.88 | 0.00 |
| Grüneisen parameter, αBV/Cv | the two theories | 1.05 × 0.0410, which is BV/Cv in 10⁶ K | 0.04 |
| Cp (J/(K mol of atoms)) | supercell, mesh and strain | 23.20 − 23.20 | 0.00 |
| Cp (J/(K mol of atoms)) | the expansion's bar | 2 × 1.05/21.38 × 0.13, which is Cp − Cv | 0.01 |
| Vibrational entropy (J/(K mol of atoms)) | supercell, mesh and strain | 31.93 − 31.92 | 0.01 |
| Static bulk modulus (GPa) | supercell, mesh and strain | 70.38 − 70.36 | 0.02 |
| Bulk modulus, quasi-harmonic over volume (GPa) | the fit's range | 67.47 − 67.42 | 0.05 |

A value's bar is the root of the sum of the squares of its changes, and at least one in the last place that is printed.

### Ordering F2-3

The ordering (P1, 46 atoms) was taken from DFT and relaxed again in the learned potential, since phonons need a structure at rest in the forces that are used. Its volume went from 22.210 to 22.285 Å³ per atom, a change of 0.3%, and the furthest that an atom moved within the cell was 0.088 Å. The conventional cell is then a = 4.034, b = 4.034 and c = 72.794 Å, with α = 88.4°, β = 88.4° and γ = 60.0°.

The force constants come from moving each of the 46 atoms of the primitive cell by ±0.02 Å along three axes, in a supercell of 3450 atoms whose shortest repeat is 34.9 Å. On a mesh of 20×20×2 wave vectors, which avoids Γ, the frequencies reach 10.06 THz and average 5.61 THz. The lowest is 0.24 THz, so none is imaginary.

The mesh's modes are spread as follows, per atom of the crystal. Each mode is divided among the elements by their shares of its kinetic energy.

| Frequency (THz) | All | Mg | Ga | Ge |
| --- | --- | --- | --- | --- |
| 0.00 to 0.34 | 0.0002 | 0.0000 | 0.0000 | 0.0002 |
| 0.34 to 0.67 | 0.0023 | 0.0000 | 0.0002 | 0.0020 |
| 0.67 to 1.01 | 0.0068 | 0.0002 | 0.0010 | 0.0057 |
| 1.01 to 1.34 | 0.0201 | 0.0010 | 0.0036 | 0.0156 |
| 1.34 to 1.68 | 0.0562 | 0.0032 | 0.0115 | 0.0416 |
| 1.68 to 2.01 | 0.1043 | 0.0030 | 0.0138 | 0.0875 |
| 2.01 to 2.35 | 0.1915 | 0.0040 | 0.0220 | 0.1654 |
| 2.35 to 2.68 | 0.2457 | 0.0017 | 0.0191 | 0.2249 |
| 2.68 to 3.02 | 0.1709 | 0.0016 | 0.0155 | 0.1538 |
| 3.02 to 3.35 | 0.1453 | 0.0011 | 0.0136 | 0.1306 |
| 3.35 to 3.69 | 0.0983 | 0.0006 | 0.0072 | 0.0905 |
| 3.69 to 4.02 | 0.0212 | 0.0004 | 0.0024 | 0.0184 |
| 4.02 to 4.36 | 0.0420 | 0.0056 | 0.0055 | 0.0309 |
| 4.36 to 4.69 | 0.0457 | 0.0036 | 0.0074 | 0.0347 |
| 4.69 to 5.03 | 0.0523 | 0.0024 | 0.0063 | 0.0436 |
| 5.03 to 5.37 | 0.0833 | 0.0046 | 0.0131 | 0.0655 |
| 5.37 to 5.70 | 0.1285 | 0.0091 | 0.0216 | 0.0978 |
| 5.70 to 6.04 | 0.0915 | 0.0072 | 0.0112 | 0.0732 |
| 6.04 to 6.37 | 0.0627 | 0.0045 | 0.0073 | 0.0510 |
| 6.37 to 6.71 | 0.0833 | 0.0032 | 0.0062 | 0.0739 |
| 6.71 to 7.04 | 0.1081 | 0.0044 | 0.0085 | 0.0951 |
| 7.04 to 7.38 | 0.0895 | 0.0031 | 0.0051 | 0.0813 |
| 7.38 to 7.71 | 0.0902 | 0.0058 | 0.0097 | 0.0747 |
| 7.71 to 8.05 | 0.1863 | 0.0089 | 0.0194 | 0.1579 |
| 8.05 to 8.38 | 0.4939 | 0.0116 | 0.0095 | 0.4728 |
| 8.38 to 8.72 | 0.3305 | 0.0270 | 0.0178 | 0.2857 |
| 8.72 to 9.05 | 0.0277 | 0.0016 | 0.0007 | 0.0254 |
| 9.39 to 9.72 | 0.0197 | 0.0100 | 0.0015 | 0.0082 |
| 9.72 to 10.06 | 0.0021 | 0.0011 | 0.0001 | 0.0008 |

#### Heat capacity and entropy

With x = hν/kT, a mode adds k·x²eˣ/(eˣ − 1)² to the heat capacity, k[x/(eˣ − 1) − ln(1 − e⁻ˣ)] to the entropy, and hν/2 + kT ln(1 − e⁻ˣ) to the free energy. These are averaged over the mesh, and given per atom. The mean square frequency is 37.89 THz², which corresponds to a Debye temperature of (h/k)·√(5⟨ν²⟩/3) = 381 K.

| T (K) | Free energy (meV) | Energy (meV) | Entropy (k) | Cv (k) | Cv (J/(g K)) |
| --- | --- | --- | --- | --- | --- |
| 0 | 34.83 | 34.83 | 0.0000 | 0.0000 | 0.0000 |
| 30 | 34.75 | 35.08 | 0.1280 | 0.3455 | 0.0409 |
| 40 | 34.58 | 35.47 | 0.2585 | 0.5707 | 0.0675 |
| 50 | 34.29 | 36.06 | 0.4091 | 0.7862 | 0.0930 |
| 75 | 32.97 | 38.31 | 0.8255 | 1.2928 | 0.1530 |
| 100 | 30.73 | 41.57 | 1.2579 | 1.7153 | 0.2029 |
| 125 | 27.56 | 45.62 | 1.6763 | 2.0301 | 0.2402 |
| 150 | 23.52 | 50.25 | 2.0675 | 2.2553 | 0.2668 |
| 200 | 13.08 | 60.63 | 2.7587 | 2.5330 | 0.2997 |
| 250 | −0.09 | 71.90 | 3.3417 | 2.6846 | 0.3176 |
| 300 | −15.59 | 83.68 | 3.8398 | 2.7743 | 0.3282 |
| 350 | −33.09 | 95.76 | 4.2720 | 2.8311 | 0.3349 |
| 400 | −52.33 | 108.04 | 4.6527 | 2.8691 | 0.3394 |
| 450 | −73.12 | 120.47 | 4.9923 | 2.8957 | 0.3426 |
| 500 | −95.30 | 132.99 | 5.2984 | 2.9150 | 0.3449 |
| 600 | −143.33 | 158.23 | 5.8323 | 2.9405 | 0.3479 |
| 700 | −195.59 | 183.64 | 6.2869 | 2.9561 | 0.3497 |
| 800 | −251.51 | 209.16 | 6.6823 | 2.9663 | 0.3509 |
| 900 | −310.63 | 234.75 | 7.0321 | 2.9733 | 0.3518 |
| 1000 | −372.60 | 260.40 | 7.3456 | 2.9783 | 0.3524 |

#### Stiffness

The cell was strained by ±0.6% in each of the six Voigt directions, with shears as engineering strains, and its atoms were relaxed each time. x, y and z are the Cartesian axes in which the conventional cell's unit vectors are a = (−1.000, 0.000, 0.000), b = (−0.500, −0.866, 0.000), c = (−0.028, −0.016, 0.999). Stresses are in GPa, and positive in tension.

| Strain | xx | yy | zz | yz | xz | xy | Energy (meV/atom) | Largest shift (Å) |
| --- | --- | --- | --- | --- | --- | --- | --- | --- |
| +xx | 0.852 | 0.244 | 0.161 | −0.015 | 0.000 | 0.000 | 0.358 | 0.022 |
| −xx | −0.887 | −0.253 | −0.166 | 0.016 | 0.000 | 0.000 | 0.368 | 0.022 |
| +yy | 0.240 | 0.856 | 0.161 | 0.015 | 0.000 | 0.000 | 0.359 | 0.022 |
| −yy | −0.257 | −0.882 | −0.166 | −0.015 | 0.000 | 0.000 | 0.367 | 0.022 |
| +zz | 0.158 | 0.158 | 0.899 | 0.000 | 0.000 | 0.000 | 0.377 | 0.008 |
| −zz | −0.169 | −0.169 | −0.926 | 0.000 | 0.000 | 0.000 | 0.385 | 0.007 |
| +yz | −0.016 | 0.016 | −0.002 | 0.274 | 0.000 | 0.000 | 0.115 | 0.006 |
| −yz | 0.014 | −0.014 | −0.002 | −0.275 | 0.000 | 0.000 | 0.115 | 0.006 |
| +xz | 0.001 | −0.001 | −0.002 | 0.000 | 0.275 | −0.015 | 0.115 | 0.006 |
| −xz | 0.001 | −0.001 | −0.002 | 0.000 | −0.275 | 0.015 | 0.115 | 0.006 |
| +xy | 0.000 | −0.004 | 0.001 | 0.000 | −0.015 | 0.310 | 0.130 | 0.022 |
| −xy | 0.000 | −0.004 | 0.001 | 0.000 | 0.015 | −0.310 | 0.130 | 0.022 |

Each column of the stiffness is the difference between two such stresses over 0.012. So C₁₁ = (0.852 − (−0.887))/0.012 = 144.9 GPa. Making the matrix symmetric and giving it the relaxed structure's symmetry changes no entry by more than 0.1 GPa.

| C (GPa) | xx | yy | zz | yz | xz | xy |
| --- | --- | --- | --- | --- | --- | --- |
| xx | 144.9 | 41.4 | 27.3 | −2.5 | 0.0 | 0.0 |
| yy | 41.4 | 144.9 | 27.3 | 2.5 | 0.0 | 0.0 |
| zz | 27.3 | 27.3 | 152.1 | 0.0 | 0.0 | 0.0 |
| yz | −2.5 | 2.5 | 0.0 | 45.8 | 0.0 | 0.0 |
| xz | 0.0 | 0.0 | 0.0 | 0.0 | 45.8 | −2.5 |
| xy | 0.0 | 0.0 | 0.0 | 0.0 | −2.5 | 51.7 |

Its least eigenvalue is 44.8 GPa, so it resists every strain. Its inverse is the compliance S, and one over the sum of S's upper left nine entries is the static bulk modulus under even pressure, 70.4 GPa.

#### Grüneisen parameters

The force constants were calculated again in each of the twelve strained cells. A mode with eigenvector e and angular frequency ω then has γᵢ = −⟨e|∂D/∂εᵢ|e⟩/(2ω²) = −∂ln ω/∂εᵢ, where D is the dynamical matrix, and its volume parameter is the mean of γ along x, y and z. The optical modes at Γ are these. Each tensor is given the relaxed structure's symmetry, since a supercell can have less. Modes within 0.005 THz share their mean.

| Mode | THz | Mostly | γ xx | γ yy | γ zz | γ volume |
| --- | --- | --- | --- | --- | --- | --- |
| 4 | 0.39 | Ge 100% | 0.20 | 0.20 | 1.06 | 0.48 |
| 5 | 0.40 | Ge 100% | 0.20 | 0.20 | 1.06 | 0.48 |
| 6 | 0.41 | Ge 79% | 0.17 | 0.17 | 0.91 | 0.42 |
| 7 | 0.41 | Ge 80% | 0.17 | 0.17 | 0.91 | 0.42 |
| 8 | 0.72 | Ge 99% | 0.83 | 0.83 | 2.84 | 1.50 |
| 9 | 0.76 | Ge 81% | 0.39 | 0.39 | 1.12 | 0.63 |
| 10 | 0.76 | Ge 99% | 0.39 | 0.39 | 1.12 | 0.63 |
| 11 | 0.76 | Ge 99% | 0.39 | 0.39 | 1.12 | 0.63 |
| 12 | 0.77 | Ge 78% | 0.17 | 0.17 | 0.80 | 0.38 |
| 13 | 0.77 | Ge 79% | 0.17 | 0.17 | 0.80 | 0.38 |
| 14 | 1.05 | Ge 80% | 0.11 | 0.11 | 0.26 | 0.16 |
| 15 | 1.05 | Ge 80% | 0.11 | 0.11 | 0.26 | 0.16 |
| 16 | 1.10 | Ge 98% | 0.15 | 0.15 | 0.48 | 0.26 |
| 17 | 1.10 | Ge 98% | 0.15 | 0.15 | 0.48 | 0.26 |
| 18 | 1.27 | Ge 83% | 0.04 | 0.04 | −0.33 | −0.08 |
| 19 | 1.27 | Ge 83% | 0.04 | 0.04 | −0.33 | −0.08 |
| 20 | 1.35 | Ge 99% | 0.17 | 0.17 | 0.14 | 0.16 |
| 21 | 1.35 | Ge 99% | 0.17 | 0.17 | 0.14 | 0.16 |
| 22 | 1.43 | Ge 90% | 0.14 | 0.14 | −0.64 | −0.12 |
| 23 | 1.43 | Ge 90% | 0.14 | 0.14 | −0.64 | −0.12 |
| 24 | 1.44 | Ge 95% | 0.92 | 0.92 | 2.53 | 1.46 |
| 25 | 1.50 | Ge 82% | 0.90 | 0.90 | 2.24 | 1.34 |
| 26 | 1.55 | Ge 100% | −0.03 | −0.03 | −0.53 | −0.20 |
| 27 | 1.55 | Ge 99% | −0.03 | −0.03 | −0.53 | −0.20 |
| 28 | 1.57 | Ge 93% | 0.03 | 0.03 | −0.90 | −0.28 |
| 29 | 1.58 | Ge 93% | 0.03 | 0.03 | −0.90 | −0.28 |
| 30 | 1.68 | Ge 89% | 0.29 | 0.29 | −0.71 | −0.04 |
| 31 | 1.68 | Ge 88% | 0.29 | 0.29 | −0.71 | −0.04 |
| 32 | 1.70 | Ge 99% | −0.04 | −0.04 | −1.06 | −0.38 |
| 33 | 1.70 | Ge 99% | −0.04 | −0.04 | −1.06 | −0.38 |
| 34 | 1.74 | Ge 84% | 0.36 | 0.36 | −1.28 | −0.18 |
| 35 | 1.74 | Ge 84% | 0.36 | 0.36 | −1.28 | −0.18 |
| 36 | 1.76 | Ge 99% | −0.16 | −0.16 | −1.40 | −0.58 |
| 37 | 1.76 | Ge 99% | −0.16 | −0.16 | −1.40 | −0.58 |
| 38 | 1.78 | Ge 85% | 0.23 | 0.23 | −1.17 | −0.23 |
| 39 | 1.78 | Ge 86% | 0.23 | 0.23 | −1.17 | −0.23 |
| 40 | 1.82 | Ge 100% | −0.23 | −0.23 | −1.95 | −0.80 |
| 41 | 1.83 | Ge 100% | −0.23 | −0.23 | −1.95 | −0.80 |
| 42 | 1.83 | Ge 99% | −0.23 | −0.23 | −1.95 | −0.80 |
| 43 | 1.83 | Ge 100% | −0.23 | −0.23 | −1.95 | −0.80 |
| 44 | 1.84 | Ge 100% | −0.26 | −0.26 | −1.88 | −0.80 |
| 45 | 1.84 | Ge 99% | −0.26 | −0.26 | −1.88 | −0.80 |
| 46 | 1.84 | Ge 100% | −0.26 | −0.26 | −1.88 | −0.80 |
| 47 | 1.84 | Ge 99% | −0.26 | −0.26 | −1.88 | −0.80 |
| 48 | 2.14 | Ge 90% | 0.88 | 0.88 | 2.39 | 1.39 |
| 49 | 2.22 | Ge 52% | 1.08 | 1.08 | 0.26 | 0.81 |
| 50 | 2.22 | Ge 52% | 1.08 | 1.08 | 0.26 | 0.81 |
| 51 | 2.22 | Ge 84% | 0.87 | 0.87 | 2.16 | 1.30 |
| 52 | 2.80 | Ge 80% | 0.81 | 0.81 | 2.75 | 1.46 |
| 53 | 2.91 | Ge 89% | 0.85 | 0.85 | 2.07 | 1.25 |
| 54 | 3.38 | Ge 72% | 0.80 | 0.80 | 2.86 | 1.49 |
| 55 | 3.55 | Ge 92% | 0.86 | 0.86 | 1.96 | 1.23 |
| 56 | 3.88 | Ge 68% | 0.75 | 0.75 | 2.85 | 1.45 |
| 57 | 4.13 | Ge 95% | 0.90 | 0.90 | 1.82 | 1.21 |
| 58 | 4.33 | Ge 71% | 0.86 | 0.86 | 2.89 | 1.54 |
| 59 | 4.65 | Ge 92% | 0.91 | 0.91 | 1.57 | 1.13 |
| 60 | 4.75 | Ge 77% | 0.87 | 0.87 | 2.23 | 1.32 |
| 61 | 5.12 | Ge 89% | 0.97 | 0.97 | 1.31 | 1.08 |
| 62 | 5.21 | Ge 85% | 0.87 | 0.87 | 1.67 | 1.14 |
| 63 | 5.55 | Ge 86% | 0.97 | 0.97 | 1.15 | 1.03 |
| 64 | 5.67 | Ge 87% | 0.86 | 0.86 | 1.21 | 0.97 |
| 65 | 5.83 | Ga 47% | 1.62 | 1.62 | 1.59 | 1.61 |
| 66 | 5.83 | Ga 47% | 1.62 | 1.62 | 1.59 | 1.61 |
| 67 | 5.96 | Ge 84% | 0.96 | 0.96 | 1.01 | 0.98 |
| 68 | 6.01 | Mg 40% | 1.72 | 1.72 | 1.79 | 1.75 |
| 69 | 6.01 | Mg 40% | 1.72 | 1.72 | 1.79 | 1.75 |
| 70 | 6.10 | Ge 89% | 0.85 | 0.85 | 0.82 | 0.84 |
| 71 | 6.32 | Ge 89% | 0.91 | 0.91 | 0.67 | 0.83 |
| 72 | 6.42 | Ge 93% | 0.81 | 0.81 | 0.26 | 0.63 |
| 73 | 6.86 | Ge 50% | 1.17 | 1.17 | 1.52 | 1.29 |
| 74 | 7.19 | Ge 82% | 0.85 | 0.85 | 2.67 | 1.46 |
| 75 | 7.32 | Ge 93% | 0.75 | 0.75 | 2.91 | 1.47 |
| 76 | 7.49 | Ge 86% | 0.83 | 0.83 | 2.21 | 1.29 |
| 77 | 7.53 | Ge 87% | 0.74 | 0.74 | 2.49 | 1.33 |
| 78 | 7.62 | Ge 47% | 1.76 | 1.76 | 1.33 | 1.61 |
| 79 | 7.62 | Ge 47% | 1.76 | 1.76 | 1.33 | 1.61 |
| 80 | 7.69 | Ge 51% | 1.40 | 1.40 | 0.84 | 1.21 |
| 81 | 7.69 | Ge 51% | 1.40 | 1.40 | 0.84 | 1.21 |
| 82 | 7.77 | Ge 83% | 0.82 | 0.82 | 2.01 | 1.21 |
| 83 | 7.78 | Ge 86% | 0.75 | 0.75 | 2.12 | 1.21 |
| 84 | 8.02 | Ge 84% | 0.80 | 0.80 | 1.85 | 1.15 |
| 85 | 8.04 | Ge 92% | 0.75 | 0.75 | 1.90 | 1.13 |
| 86 | 8.14 | Mg 42% | 1.36 | 1.36 | 1.54 | 1.42 |
| 87 | 8.14 | Mg 42% | 1.36 | 1.36 | 1.54 | 1.42 |
| 88 | 8.26 | Ge 89% | 0.77 | 0.77 | 1.73 | 1.09 |
| 89 | 8.26 | Ge 91% | 0.77 | 0.77 | 1.73 | 1.09 |
| 90 | 8.38 | Ga 50% | 1.61 | 1.61 | 0.90 | 1.37 |
| 91 | 8.38 | Ga 49% | 1.61 | 1.61 | 0.90 | 1.37 |
| 92 | 8.46 | Ge 93% | 0.77 | 0.77 | 1.64 | 1.06 |
| 93 | 8.47 | Ge 100% | 1.31 | 1.31 | 0.96 | 1.19 |
| 94 | 8.47 | Ge 100% | 1.31 | 1.31 | 0.96 | 1.19 |
| 95 | 8.48 | Ge 98% | 1.16 | 1.16 | 1.21 | 1.17 |
| 96 | 8.48 | Ge 97% | 1.16 | 1.16 | 1.21 | 1.17 |
| 97 | 8.48 | Ge 97% | 1.16 | 1.16 | 1.21 | 1.17 |
| 98 | 8.50 | Ge 100% | 1.36 | 1.36 | 0.95 | 1.23 |
| 99 | 8.50 | Ge 100% | 1.36 | 1.36 | 0.95 | 1.23 |
| 100 | 8.50 | Ge 100% | 1.36 | 1.36 | 0.96 | 1.22 |
| 101 | 8.50 | Ge 100% | 1.36 | 1.36 | 0.96 | 1.22 |
| 102 | 8.51 | Ge 100% | 1.36 | 1.36 | 0.96 | 1.22 |
| 103 | 8.51 | Ge 100% | 1.36 | 1.36 | 0.96 | 1.22 |
| 104 | 8.51 | Ge 100% | 1.36 | 1.36 | 0.96 | 1.22 |
| 105 | 8.51 | Ge 100% | 1.36 | 1.36 | 0.96 | 1.22 |
| 106 | 8.54 | Ge 100% | 1.34 | 1.34 | 0.90 | 1.19 |
| 107 | 8.54 | Ge 100% | 1.34 | 1.34 | 0.90 | 1.19 |
| 108 | 8.54 | Ge 100% | 1.34 | 1.34 | 0.90 | 1.19 |
| 109 | 8.54 | Ge 100% | 1.34 | 1.34 | 0.90 | 1.19 |
| 110 | 8.58 | Ge 100% | 1.33 | 1.33 | 0.83 | 1.17 |
| 111 | 8.58 | Ge 100% | 1.33 | 1.33 | 0.83 | 1.17 |
| 112 | 8.58 | Ge 100% | 1.33 | 1.33 | 0.83 | 1.17 |
| 113 | 8.58 | Ge 100% | 1.33 | 1.33 | 0.83 | 1.17 |
| 114 | 8.65 | Ge 100% | 1.20 | 1.20 | 0.92 | 1.11 |
| 115 | 8.65 | Ge 100% | 1.20 | 1.20 | 0.92 | 1.11 |
| 116 | 8.65 | Ge 100% | 1.20 | 1.20 | 0.92 | 1.11 |
| 117 | 8.65 | Ge 100% | 1.20 | 1.20 | 0.92 | 1.11 |
| 118 | 8.65 | Ge 96% | 1.20 | 1.20 | 0.92 | 1.11 |
| 119 | 8.66 | Ge 98% | 0.73 | 0.73 | 1.58 | 1.02 |
| 120 | 8.73 | Ge 100% | 1.28 | 1.28 | 0.72 | 1.10 |
| 121 | 8.73 | Ge 100% | 1.28 | 1.28 | 0.72 | 1.10 |
| 122 | 8.73 | Ge 100% | 1.28 | 1.28 | 0.72 | 1.10 |
| 123 | 8.74 | Ge 100% | 1.28 | 1.28 | 0.72 | 1.10 |
| 124 | 8.80 | Ge 99% | 0.73 | 0.73 | 1.50 | 0.99 |
| 125 | 8.80 | Ge 100% | 0.73 | 0.73 | 1.50 | 0.99 |
| 126 | 8.82 | Ge 100% | 1.26 | 1.26 | 0.66 | 1.06 |
| 127 | 8.82 | Ge 100% | 1.26 | 1.26 | 0.66 | 1.06 |
| 128 | 8.83 | Ge 100% | 1.26 | 1.26 | 0.67 | 1.06 |
| 129 | 8.83 | Ge 100% | 1.26 | 1.26 | 0.67 | 1.06 |
| 130 | 8.89 | Ge 100% | 1.24 | 1.24 | 0.63 | 1.04 |
| 131 | 8.90 | Ge 100% | 1.24 | 1.24 | 0.63 | 1.04 |
| 132 | 8.91 | Ge 100% | 1.07 | 1.07 | 0.89 | 1.01 |
| 133 | 8.91 | Ge 100% | 1.07 | 1.07 | 0.89 | 1.01 |
| 134 | 8.91 | Ge 100% | 1.07 | 1.07 | 0.89 | 1.01 |
| 135 | 8.93 | Ge 100% | 0.74 | 0.74 | 1.47 | 0.98 |
| 136 | 8.97 | Ge 100% | 0.74 | 0.74 | 1.44 | 0.97 |
| 137 | 8.99 | Ge 100% | 0.74 | 0.74 | 1.47 | 0.99 |
| 138 | 10.08 | Mg 59% | 0.74 | 0.74 | 3.07 | 1.52 |

Over the whole mesh, with the branches numbered by frequency at each wave vector:

| Branch | Range (THz) | Mean γ | Its standard deviation | Heat capacity at 300 K (k) | Mostly |
| --- | --- | --- | --- | --- | --- |
| 1 | 0.24 to 1.66 | −0.74 | 1.06 | 0.996 | Ge 61% |
| 2 | 0.25 to 2.14 | −0.02 | 0.70 | 0.994 | Ge 60% |
| 3 | 0.37 to 2.17 | −0.02 | 0.49 | 0.994 | Ge 66% |
| 4 | 0.40 to 2.22 | 0.18 | 0.25 | 0.993 | Ge 68% |
| 5 | 0.41 to 2.42 | 0.17 | 0.33 | 0.992 | Ge 74% |
| 6 | 0.54 to 2.46 | 0.04 | 0.31 | 0.992 | Ge 86% |
| 7 | 0.57 to 2.47 | −0.05 | 0.29 | 0.991 | Ge 91% |
| 8 | 0.63 to 2.52 | 0.02 | 0.31 | 0.991 | Ge 89% |
| 9 | 0.71 to 2.52 | 0.01 | 0.29 | 0.991 | Ge 90% |
| 10 | 0.74 to 2.56 | 0.00 | 0.28 | 0.991 | Ge 89% |
| 11 | 0.87 to 2.61 | 0.04 | 0.28 | 0.990 | Ge 90% |
| 12 | 0.90 to 2.62 | 0.05 | 0.26 | 0.990 | Ge 90% |
| 13 | 0.96 to 2.65 | 0.09 | 0.27 | 0.990 | Ge 90% |
| 14 | 1.02 to 2.67 | 0.09 | 0.25 | 0.989 | Ge 89% |
| 15 | 1.05 to 2.69 | 0.12 | 0.23 | 0.989 | Ge 88% |
| 16 | 1.16 to 2.71 | 0.12 | 0.23 | 0.988 | Ge 90% |
| 17 | 1.18 to 2.75 | 0.09 | 0.25 | 0.988 | Ge 91% |
| 18 | 1.27 to 2.78 | 0.12 | 0.25 | 0.988 | Ge 90% |
| 19 | 1.29 to 2.83 | 0.15 | 0.23 | 0.987 | Ge 89% |
| 20 | 1.31 to 2.88 | 0.12 | 0.26 | 0.987 | Ge 92% |
| 21 | 1.38 to 2.93 | 0.10 | 0.30 | 0.987 | Ge 92% |
| 22 | 1.41 to 3.02 | 0.14 | 0.24 | 0.986 | Ge 91% |
| 23 | 1.44 to 3.07 | 0.10 | 0.33 | 0.986 | Ge 92% |
| 24 | 1.47 to 3.13 | 0.08 | 0.32 | 0.986 | Ge 91% |
| 25 | 1.57 to 3.17 | 0.03 | 0.35 | 0.986 | Ge 93% |
| 26 | 1.59 to 3.21 | 0.04 | 0.35 | 0.985 | Ge 93% |
| 27 | 1.59 to 3.37 | 0.06 | 0.35 | 0.985 | Ge 92% |
| 28 | 1.62 to 3.41 | 0.03 | 0.36 | 0.985 | Ge 93% |
| 29 | 1.66 to 3.43 | −0.01 | 0.36 | 0.985 | Ge 94% |
| 30 | 1.69 to 3.45 | −0.02 | 0.36 | 0.984 | Ge 94% |
| 31 | 1.71 to 3.46 | −0.03 | 0.31 | 0.984 | Ge 95% |
| 32 | 1.71 to 3.48 | 0.05 | 0.33 | 0.984 | Ge 93% |
| 33 | 1.74 to 3.49 | 0.14 | 0.33 | 0.984 | Ge 91% |
| 34 | 1.75 to 3.53 | 0.19 | 0.32 | 0.983 | Ge 91% |
| 35 | 1.78 to 3.54 | 0.25 | 0.30 | 0.983 | Ge 90% |
| 36 | 1.78 to 3.54 | 0.31 | 0.30 | 0.983 | Ge 90% |
| 37 | 1.79 to 3.55 | 0.34 | 0.28 | 0.982 | Ge 89% |
| 38 | 1.80 to 3.55 | 0.37 | 0.26 | 0.981 | Ge 91% |
| 39 | 1.81 to 3.56 | 0.40 | 0.26 | 0.981 | Ge 88% |
| 40 | 1.84 to 3.58 | 0.41 | 0.21 | 0.980 | Ge 89% |
| 41 | 1.84 to 3.58 | 0.38 | 0.20 | 0.979 | Ge 90% |
| 42 | 1.85 to 3.59 | 0.42 | 0.22 | 0.978 | Ge 89% |
| 43 | 1.85 to 3.60 | 0.36 | 0.19 | 0.978 | Ge 93% |
| 44 | 1.86 to 3.62 | 0.41 | 0.21 | 0.977 | Ge 91% |
| 45 | 1.87 to 3.62 | 0.33 | 0.21 | 0.977 | Ge 97% |
| 46 | 1.88 to 3.65 | 0.37 | 0.17 | 0.976 | Ge 93% |
| 47 | 1.88 to 4.41 | 1.22 | 0.53 | 0.969 | Ge 70% |
| 48 | 2.01 to 5.13 | 1.21 | 0.39 | 0.966 | Ge 78% |
| 49 | 2.23 to 5.29 | 1.27 | 0.38 | 0.963 | Ge 67% |
| 50 | 2.25 to 5.38 | 1.19 | 0.14 | 0.959 | Ge 86% |
| 51 | 2.36 to 5.46 | 1.22 | 0.13 | 0.958 | Ge 84% |
| 52 | 2.68 to 5.50 | 1.28 | 0.10 | 0.956 | Ge 80% |
| 53 | 2.99 to 5.54 | 1.28 | 0.10 | 0.955 | Ge 78% |
| 54 | 3.25 to 5.57 | 1.30 | 0.09 | 0.953 | Ge 69% |
| 55 | 3.53 to 5.61 | 1.24 | 0.09 | 0.951 | Ge 78% |
| 56 | 3.69 to 5.65 | 1.26 | 0.09 | 0.950 | Ge 77% |
| 57 | 3.98 to 5.70 | 1.22 | 0.08 | 0.948 | Ge 81% |
| 58 | 4.05 to 5.75 | 1.23 | 0.10 | 0.947 | Ge 80% |
| 59 | 4.36 to 5.83 | 1.18 | 0.07 | 0.945 | Ge 82% |
| 60 | 4.39 to 5.88 | 1.16 | 0.08 | 0.944 | Ge 86% |
| 61 | 4.70 to 5.93 | 1.12 | 0.10 | 0.942 | Ge 88% |
| 62 | 4.73 to 5.96 | 1.12 | 0.10 | 0.941 | Ge 87% |
| 63 | 4.99 to 6.14 | 1.12 | 0.14 | 0.938 | Ge 86% |
| 64 | 5.02 to 6.17 | 1.12 | 0.13 | 0.937 | Ge 86% |
| 65 | 5.26 to 6.21 | 1.17 | 0.20 | 0.935 | Ge 82% |
| 66 | 5.28 to 6.24 | 1.16 | 0.17 | 0.934 | Ge 83% |
| 67 | 5.39 to 6.39 | 1.28 | 0.24 | 0.932 | Ge 72% |
| 68 | 5.44 to 6.44 | 1.17 | 0.19 | 0.931 | Ge 84% |
| 69 | 5.46 to 6.54 | 1.16 | 0.18 | 0.929 | Ge 87% |
| 70 | 5.51 to 6.56 | 1.32 | 0.26 | 0.928 | Ge 75% |
| 71 | 5.72 to 6.63 | 1.38 | 0.23 | 0.925 | Ge 62% |
| 72 | 6.02 to 6.77 | 1.40 | 0.21 | 0.921 | Ge 70% |
| 73 | 6.03 to 6.83 | 1.39 | 0.19 | 0.916 | Ge 77% |
| 74 | 6.14 to 7.17 | 1.34 | 0.09 | 0.912 | Ge 90% |
| 75 | 6.22 to 7.33 | 1.35 | 0.07 | 0.910 | Ge 92% |
| 76 | 6.24 to 7.44 | 1.32 | 0.05 | 0.908 | Ge 89% |
| 77 | 6.35 to 7.56 | 1.34 | 0.05 | 0.906 | Ge 86% |
| 78 | 6.36 to 7.62 | 1.31 | 0.05 | 0.904 | Ge 80% |
| 79 | 6.42 to 7.67 | 1.34 | 0.05 | 0.903 | Ge 87% |
| 80 | 6.42 to 7.70 | 1.32 | 0.09 | 0.901 | Ge 83% |
| 81 | 6.46 to 7.71 | 1.32 | 0.06 | 0.898 | Ge 89% |
| 82 | 6.46 to 7.75 | 1.31 | 0.08 | 0.897 | Ge 85% |
| 83 | 6.49 to 7.80 | 1.32 | 0.08 | 0.893 | Ge 85% |
| 84 | 6.49 to 7.97 | 1.29 | 0.08 | 0.893 | Ge 86% |
| 85 | 6.51 to 8.05 | 1.34 | 0.07 | 0.890 | Ge 84% |
| 86 | 6.51 to 8.14 | 1.28 | 0.08 | 0.889 | Ge 86% |
| 87 | 6.52 to 8.16 | 1.31 | 0.06 | 0.888 | Ge 89% |
| 88 | 6.52 to 8.22 | 1.28 | 0.07 | 0.887 | Ge 91% |
| 89 | 6.52 to 8.26 | 1.29 | 0.06 | 0.886 | Ge 90% |
| 90 | 6.52 to 8.37 | 1.28 | 0.07 | 0.885 | Ge 92% |
| 91 | 6.59 to 8.38 | 1.28 | 0.06 | 0.884 | Ge 92% |
| 92 | 6.73 to 8.43 | 1.29 | 0.08 | 0.884 | Ge 92% |
| 93 | 7.24 to 8.46 | 1.35 | 0.10 | 0.880 | Ge 85% |
| 94 | 7.55 to 8.46 | 1.32 | 0.07 | 0.877 | Ge 80% |
| 95 | 7.62 to 8.47 | 1.37 | 0.09 | 0.876 | Ge 81% |
| 96 | 7.80 to 8.48 | 1.37 | 0.08 | 0.875 | Ge 80% |
| 97 | 7.84 to 8.48 | 1.31 | 0.08 | 0.874 | Ge 79% |
| 98 | 7.89 to 8.49 | 1.39 | 0.07 | 0.873 | Ge 85% |
| 99 | 7.93 to 8.49 | 1.40 | 0.09 | 0.872 | Ge 96% |
| 100 | 7.96 to 8.50 | 1.39 | 0.08 | 0.872 | Ge 98% |
| 101 | 7.96 to 8.50 | 1.38 | 0.08 | 0.871 | Ge 96% |
| 102 | 7.97 to 8.50 | 1.38 | 0.08 | 0.870 | Ge 97% |
| 103 | 7.98 to 8.50 | 1.37 | 0.09 | 0.870 | Ge 98% |
| 104 | 7.98 to 8.50 | 1.36 | 0.09 | 0.870 | Ge 98% |
| 105 | 8.02 to 8.51 | 1.36 | 0.07 | 0.869 | Ge 97% |
| 106 | 8.02 to 8.53 | 1.35 | 0.07 | 0.869 | Ge 98% |
| 107 | 8.06 to 8.53 | 1.35 | 0.07 | 0.869 | Ge 97% |
| 108 | 8.07 to 8.54 | 1.34 | 0.07 | 0.868 | Ge 98% |
| 109 | 8.07 to 8.54 | 1.34 | 0.07 | 0.868 | Ge 96% |
| 110 | 8.08 to 8.57 | 1.35 | 0.06 | 0.868 | Ge 98% |
| 111 | 8.14 to 8.57 | 1.33 | 0.06 | 0.867 | Ge 97% |
| 112 | 8.14 to 8.57 | 1.33 | 0.06 | 0.867 | Ge 97% |
| 113 | 8.15 to 8.57 | 1.34 | 0.06 | 0.866 | Ge 95% |
| 114 | 8.16 to 8.63 | 1.32 | 0.07 | 0.866 | Ge 98% |
| 115 | 8.17 to 8.64 | 1.33 | 0.07 | 0.866 | Ge 95% |
| 116 | 8.17 to 8.64 | 1.31 | 0.07 | 0.865 | Ge 97% |
| 117 | 8.21 to 8.64 | 1.31 | 0.06 | 0.865 | Ge 95% |
| 118 | 8.21 to 8.65 | 1.30 | 0.07 | 0.864 | Ge 96% |
| 119 | 8.22 to 8.65 | 1.31 | 0.07 | 0.864 | Ge 94% |
| 120 | 8.22 to 8.73 | 1.29 | 0.07 | 0.863 | Ge 97% |
| 121 | 8.24 to 8.73 | 1.29 | 0.08 | 0.863 | Ge 94% |
| 122 | 8.25 to 8.73 | 1.27 | 0.08 | 0.863 | Ge 96% |
| 123 | 8.27 to 8.73 | 1.27 | 0.07 | 0.862 | Ge 96% |
| 124 | 8.27 to 8.78 | 1.27 | 0.09 | 0.862 | Ge 95% |
| 125 | 8.29 to 8.79 | 1.27 | 0.09 | 0.861 | Ge 94% |
| 126 | 8.30 to 8.81 | 1.25 | 0.08 | 0.861 | Ge 95% |
| 127 | 8.32 to 8.81 | 1.25 | 0.08 | 0.861 | Ge 95% |
| 128 | 8.33 to 8.82 | 1.25 | 0.10 | 0.860 | Ge 93% |
| 129 | 8.34 to 8.83 | 1.24 | 0.09 | 0.860 | Ge 94% |
| 130 | 8.34 to 8.89 | 1.24 | 0.11 | 0.859 | Ge 92% |
| 131 | 8.37 to 8.89 | 1.22 | 0.10 | 0.859 | Ge 95% |
| 132 | 8.38 to 8.90 | 1.23 | 0.10 | 0.858 | Ge 91% |
| 133 | 8.39 to 8.90 | 1.23 | 0.11 | 0.858 | Ge 90% |
| 134 | 8.40 to 8.90 | 1.23 | 0.13 | 0.857 | Ge 87% |
| 135 | 8.48 to 8.92 | 1.32 | 0.20 | 0.856 | Ge 66% |
| 136 | 8.56 to 8.97 | 1.36 | 0.19 | 0.854 | Ge 53% |
| 137 | 8.62 to 8.98 | 1.35 | 0.18 | 0.853 | Ge 53% |
| 138 | 9.61 to 10.06 | 1.53 | 0.02 | 0.822 | Mg 51% |

#### Expansion to first order

Warming at a fixed cell builds up a thermal pressure, positive in compression, whose slope with temperature is Σ c·γᵢ/V over the modes, where c is a mode's heat capacity. Letting the cell yield turns that into α = S·Σ c·γ/V. At 300 K, Cv = 2.7743 k per atom and V = 22.285 Å³ per atom, so Cv/V = 1.7188 MPa/K.

| Direction | γ, weighted by heat capacity | Thermal pressure's slope (MPa/K) | α (10⁻⁶/K) |
| --- | --- | --- | --- |
| xx | 0.833 | 1.432 | 6.43 |
| yy | 0.833 | 1.432 | 6.43 |
| zz | 0.963 | 1.655 | 8.57 |
| yz | 0.000 | 0.000 | 0.00 |
| xz | 0.000 | 0.000 | 0.00 |
| xy | 0.000 | 0.000 | 0.00 |

The first three add up to a volume coefficient of 21.4×10⁻⁶/K, and the shears are engineering strains. The tensor's principal values are 6.4, 6.4, 8.6×10⁻⁶/K. Zero-point motion alone swells the static cell by 0.40% in volume. The heat capacity at constant pressure adds T·V·α·C·α, which is 0.0158 k per atom at 300 K.

| T (K) | γ = αBV/Cv | α along a (10⁻⁶/K) | along b | along c | α volume | Volume over the static one (%) | Cp (J/(K mol of atoms)) |
| --- | --- | --- | --- | --- | --- | --- | --- |
| 30 | 0.145 | −0.26 | −0.26 | 0.96 | 0.44 | 0.402 | 2.873 |
| 40 | 0.233 | −0.14 | −0.14 | 1.45 | 1.17 | 0.403 | 4.746 |
| 50 | 0.334 | 0.17 | 0.17 | 1.97 | 2.31 | 0.404 | 6.537 |
| 75 | 0.553 | 1.43 | 1.43 | 3.44 | 6.29 | 0.415 | 10.752 |
| 100 | 0.684 | 2.75 | 2.75 | 4.82 | 10.33 | 0.436 | 14.272 |
| 125 | 0.757 | 3.81 | 3.81 | 5.90 | 13.54 | 0.466 | 16.902 |
| 150 | 0.800 | 4.59 | 4.59 | 6.70 | 15.89 | 0.503 | 18.788 |
| 200 | 0.845 | 5.57 | 5.57 | 7.69 | 18.84 | 0.590 | 21.128 |
| 250 | 0.866 | 6.11 | 6.11 | 8.24 | 20.47 | 0.689 | 22.421 |
| 300 | 0.878 | 6.43 | 6.43 | 8.57 | 21.44 | 0.794 | 23.198 |
| 350 | 0.885 | 6.63 | 6.63 | 8.78 | 22.05 | 0.903 | 23.701 |
| 400 | 0.890 | 6.77 | 6.77 | 8.92 | 22.46 | 1.014 | 24.047 |
| 450 | 0.893 | 6.87 | 6.87 | 9.02 | 22.75 | 1.127 | 24.298 |
| 500 | 0.895 | 6.94 | 6.94 | 9.09 | 22.96 | 1.241 | 24.487 |
| 600 | 0.898 | 7.03 | 7.03 | 9.18 | 23.24 | 1.473 | 24.757 |
| 700 | 0.900 | 7.08 | 7.08 | 9.24 | 23.41 | 1.706 | 24.943 |
| 800 | 0.901 | 7.12 | 7.12 | 9.28 | 23.52 | 1.941 | 25.084 |
| 900 | 0.902 | 7.14 | 7.14 | 9.30 | 23.60 | 2.176 | 25.198 |
| 1000 | 0.902 | 7.16 | 7.16 | 9.32 | 23.65 | 2.412 | 25.295 |

Under 30 K the mesh is too coarse for the few modes that count.

#### The quasi-harmonic approximation over volume

At each of these volumes the cell's shape and the atoms were relaxed in the static potential, and the phonons were calculated again. Energies are in meV per atom, the static one being measured from the static minimum.

| Change (%) | Volume (Å³/atom) | Static energy | Static pressure (GPa) | Lowest mode (THz) | Mean (THz) | Phonons' free energy at 0 K | 300 K | 600 K | 900 K | In the fit |
| --- | --- | --- | --- | --- | --- | --- | --- | --- | --- | --- |
| −3.5 | 21.505 | 6.41 | 2.724 | 0.24 | 5.841 | 36.24 | −12.88 | −138.32 | −303.24 | yes |
| −2.0 | 21.840 | 2.03 | 1.490 | 0.24 | 5.743 | 35.63 | −14.03 | −140.44 | −306.37 | yes |
| −1.0 | 22.062 | 0.50 | 0.724 | 0.24 | 5.678 | 35.22 | −14.81 | −141.88 | −308.48 | yes |
| 0.0 | 22.285 | 0.00 | 0.000 | 0.24 | 5.614 | 34.83 | −15.59 | −143.33 | −310.63 | yes |
| 1.0 | 22.508 | 0.48 | −0.684 | 0.24 | 5.551 | 34.44 | −16.36 | −144.76 | −312.74 | yes |
| 2.0 | 22.731 | 1.89 | −1.331 | 0.24 | 5.489 | 34.05 | −17.14 | −146.21 | −314.89 | yes |
| 3.5 | 23.065 | 5.62 | −2.235 | 0.24 | 5.397 | 33.48 | −18.32 | −148.42 | −318.16 | yes |
| 5.0 | 23.400 | 11.16 | −3.063 | 0.24 | 5.306 | 32.92 | −19.53 | −150.68 | −321.50 | yes |
| 7.0 | 23.845 | 21.09 | −4.059 | 0.23 | 5.187 | 32.18 | −21.15 | −153.73 | −326.02 | yes |
| 9.5 | 24.402 | 37.15 | −5.150 | 0.23 | 5.042 | 31.28 | −23.20 | −157.60 | −331.77 | yes |

The static energy is fitted by a third-order Birch–Murnaghan curve, which gives the calculated pressures within 0.01 GPa, and the phonons' free energy by a parabola, which misses it at 300 K by at most 0.013 meV per atom. Their sum F is least at the equilibrium volume. There B = V·∂²F/∂V², α = (∂s/∂V)/B with s the entropy, and Cp = Cv + T·V·B·α².

| T (K) | Volume (Å³/atom) | B (GPa) | α volume (10⁻⁶/K) | The same to first order | Cp (J/(K mol of atoms)) |
| --- | --- | --- | --- | --- | --- |
| 0 | 22.3752 | 69.4 | 0.0 | 0.0 | 0.000 |
| 50 | 22.3759 | 69.3 | 2.5 | 2.3 | 6.562 |
| 75 | 22.3781 | 69.2 | 6.6 | 6.3 | 10.802 |
| 100 | 22.3832 | 69.1 | 10.7 | 10.3 | 14.332 |
| 125 | 22.3897 | 68.9 | 14.0 | 13.5 | 16.962 |
| 150 | 22.3984 | 68.7 | 16.5 | 15.9 | 18.846 |
| 200 | 22.4187 | 68.3 | 19.6 | 18.8 | 21.179 |
| 250 | 22.4418 | 67.8 | 21.5 | 20.5 | 22.467 |
| 300 | 22.4672 | 67.4 | 22.7 | 21.4 | 23.241 |
| 350 | 22.4933 | 66.9 | 23.5 | 22.1 | 23.744 |
| 400 | 22.5200 | 66.4 | 24.1 | 22.5 | 24.091 |
| 450 | 22.5476 | 65.9 | 24.6 | 22.8 | 24.344 |
| 500 | 22.5751 | 65.4 | 25.1 | 23.0 | 24.538 |
| 600 | 22.6330 | 64.4 | 25.8 | 23.2 | 24.819 |
| 700 | 22.6924 | 63.4 | 26.5 | 23.4 | 25.020 |
| 800 | 22.7533 | 62.4 | 27.1 | 23.5 | 25.180 |
| 900 | 22.8156 | 61.4 | 27.7 | 23.6 | 25.318 |
| 1000 | 22.8800 | 60.3 | 28.4 | 23.7 | 25.444 |

#### Error bars

The first-order calculation was repeated with a supercell of 1794 atoms, a mesh of 14×14×2 and strains of ±1.0%. Its lowest mode is 0.31 THz. At 300 K the two runs give the following.

| Run | α along a (10⁻⁶/K) | along b | along c | α volume | γ = αBV/Cv | Static B (GPa) | Cp (J/(K mol of atoms)) | Entropy (J/(K mol of atoms)) |
| --- | --- | --- | --- | --- | --- | --- | --- | --- |
| Main | 6.43 | 6.43 | 8.57 | 21.44 | 0.88 | 70.39 | 23.20 | 31.93 |
| Repeated | 6.38 | 6.38 | 8.62 | 21.38 | 0.88 | 70.41 | 23.20 | 31.93 |

The fit over volume was repeated without an outer volume.

| Fit | B (GPa) | α volume (10⁻⁶/K) |
| --- | --- | --- |
| All volumes | 67.36 | 22.67 |
| Without the smallest | 67.41 | 22.62 |
| Without the largest | 67.37 | 22.66 |

The potential was tested against r²SCAN+rVV10 in a cell of 46 atoms of ordering F2-3, at rest and with every atom moved at random by about 0.06 Å along each axis, one way and then the opposite way. The part of the forces that changes sign is harmonic, and the part that keeps its sign is anharmonic.

| Part | DFT's rms force (eV/Å) | The potential's over DFT's, by least squares | Rms miss |
| --- | --- | --- | --- |
| Harmonic | 0.8052 | 1.03 | 3% |
| Anharmonic | 0.1661 | 1.00 | 3% |

Scaling each set of constants to match DFT gives a further row. The expansion goes as the cubic constants over the square of the harmonic ones, γ as their plain ratio, B as the harmonic ones, and the entropy as −1.5R times their logarithm.

| Value | Source | Arithmetic | Change |
| --- | --- | --- | --- |
| Volume expansion, first order (10⁻⁶/K) | supercell, mesh and strain | 21.38 − 21.44 | −0.06 |
| Volume expansion, first order (10⁻⁶/K) | the two theories | 22.67 − 21.44 | 1.23 |
| Volume expansion, first order (10⁻⁶/K) | the overall force ratio to DFT | 21.44 × (1.03²/1.00 − 1) | 1.31 |
| Volume expansion, quasi-harmonic over volume (10⁻⁶/K) | the two theories | 21.44 − 22.67 | −1.23 |
| Volume expansion, quasi-harmonic over volume (10⁻⁶/K) | the fit's range | 22.62 − 22.67 | −0.05 |
| Volume expansion, quasi-harmonic over volume (10⁻⁶/K) | the overall force ratio to DFT | 22.67 × (1.03²/1.00 − 1) | 1.38 |
| Grüneisen parameter, αBV/Cv | supercell, mesh and strain | 0.88 − 0.88 | 0.00 |
| Grüneisen parameter, αBV/Cv | the two theories | 1.23 × 0.0410, which is BV/Cv in 10⁶ K | 0.05 |
| Grüneisen parameter, αBV/Cv | the overall force ratio to DFT | 0.88 × (1.03/1.00 − 1) | 0.03 |
| Cp (J/(K mol of atoms)) | supercell, mesh and strain | 23.20 − 23.20 | 0.00 |
| Cp (J/(K mol of atoms)) | the expansion's bar | 2 × 1.80/21.44 × 0.13, which is Cp − Cv | 0.02 |
| Vibrational entropy (J/(K mol of atoms)) | supercell, mesh and strain | 31.93 − 31.93 | 0.00 |
| Vibrational entropy (J/(K mol of atoms)) | the overall force ratio to DFT | 1.5R × ln 1.03 | 0.37 |
| Static bulk modulus (GPa) | supercell, mesh and strain | 70.41 − 70.39 | 0.02 |
| Static bulk modulus (GPa) | the overall force ratio to DFT | 70.39 × (1/1.03 − 1) | −2.05 |
| Bulk modulus, quasi-harmonic over volume (GPa) | the fit's range | 67.41 − 67.36 | 0.05 |
| Bulk modulus, quasi-harmonic over volume (GPa) | the overall force ratio to DFT | 67.36 × (1/1.03 − 1) | −1.96 |

A value's bar is the root of the sum of the squares of its changes, and at least one in the last place that is printed.

### The polymorph's values

| At 300 K | Value | Error bar | The bar covers | Spread among orderings |
| --- | --- | --- | --- | --- |
| Volume expansion, first order (10⁻⁶/K) | 21.4 | ±1.3 | supercell, mesh and strain; the two theories; the overall force ratio to DFT (for some orderings) | 0.0 |
| Volume expansion, quasi-harmonic over volume (10⁻⁶/K) | 22.5 | ±1.3 | the two theories; the fit's range; the overall force ratio to DFT (for some orderings) | 0.1 |
| Grüneisen parameter, αBV/Cv | 0.88 | ±0.05 | supercell, mesh and strain; the two theories; the overall force ratio to DFT (for some orderings) | 0.00 |
| Cp (J/(K mol of atoms)) | 23.20 | ±0.01 | supercell, mesh and strain; the expansion's bar | 0.00 |
| Vibrational entropy (J/(K mol of atoms)) | 31.92 | ±0.12 | supercell, mesh and strain; the overall force ratio to DFT (for some orderings) | 0.00 |
| Static bulk modulus (GPa) | 70.4 | ±0.7 | supercell, mesh and strain; the overall force ratio to DFT (for some orderings) | 0.0 |
| Bulk modulus, quasi-harmonic over volume (GPa) | 67.4 | ±0.6 | the fit's range; the overall force ratio to DFT (for some orderings) | 0.0 |
| Cp (J/(g K)) | 0.330 | ±0.001 | supercell, mesh and strain; the expansion's bar | 0.000 |
| Debye temperature of the hot limit, from the mean square frequency (K) | 381 | not calculated | nothing | 0 |

The linear expansion of ordering F2-1 at 300 K, to first order and in 10⁻⁶/K, is:

| Run | Along a | Along b | Along c | Least principal value | Middle | Greatest |
| --- | --- | --- | --- | --- | --- | --- |
| Main | 6.4 | 6.4 | 8.6 | 6.4 | 6.4 | 8.6 |
| Repeated with other settings | 6.3 | 6.3 | 8.7 | 6.3 | 6.3 | 8.7 |

Each error bar is the weighted mean of the orderings' own. No bar covers anharmonicity beyond the quasi-harmonic level or the functional's error. The test against DFT enters only as overall ratios of the forces in a fixed cell, and strains nothing, so the potential's error can be far over these bars, most of all in the bulk modulus. Values above room temperature assume that the phase survives. The electrons' heat capacity is left out.

## Powder patterns and thermal motion of polymorph F2

DFT here is VASP in r²SCAN+rVV10.

The phonons here are calculated in the learned interatomic potential that was used for the structure search.

A powder pattern is how a laboratory would recognise the phase. The lines' places follow from the cell by Bragg's law, λ = 2d sin θ, and their strengths from the structure factor F = Σ f·exp(−2π² g·U·g)·exp(2πi g·r), summed over the atoms. Here g is the reciprocal vector of length 1/d, r an atom's place, U its tensor of mean square displacements, and f its scattering strength. For X-rays f starts at the atomic number and falls with sin θ/λ, and for neutrons it's a fixed length, which doesn't grow with the atomic number. Both come from standard tables for neutral, natural atoms. The wavelength is set to λ = 1.5406 Å (copper Kα₁) throughout.

Polymorph F2 is an ensemble of orderings. Patterns were simulated for ordering F2-1 (Cm, 46 atoms) and ordering F2-3 (P1, 46 atoms), which stand for 69% and 31% of its weight at 300 K, each for itself and for any uncalculated orderings that are assigned to it. The drawn pattern is their sum with those weights. Each is a periodic ordering, so disorder within a crystal isn't included.

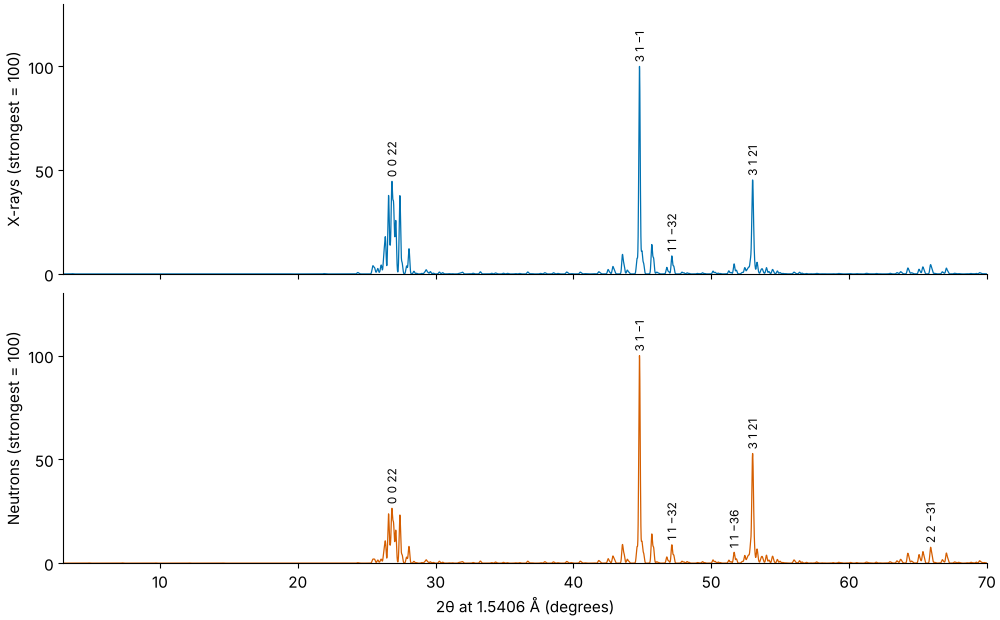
The calculated powder pattern of ordering F2-1 and ordering F2-3, added by their weights as separate crystallites, for X-rays (top) and neutrons (bottom). Lines are given a full width of 0.12°, and some strong peaks are labelled, in the conventional cell of ordering F2-1, by the reflection that adds the most at their top.

### Ordering F2-1

DFT's static cell, in Cm, has a = 6.985, b = 4.034 and c = 72.856 Å, with α = 90.0°, β = 91.8° and γ = 90.0°. The thermal strain comes from the learned potential's phonons in twelve strained cells. To first order it is the elastic compliance times Σ E·γ/V, where E is a mode's energy with its zero-point part, γ its Grüneisen tensor and V the volume. At 300 K that gives 0.24%, 0.24% and 0.31% along a, b and c. The cell then has a = 7.002, b = 4.043 and c = 73.081 Å, with α = 90.0°, β = 91.8° and γ = 90.0°, which is 0.8% larger in volume. The fractional coordinates are left as DFT's.

#### Thermal motion

An atom of mass m has U = Σ E·e·e*/(m·ω²), averaged over the mesh's wave vectors and summed over the branches, where E is a mode's energy with its zero-point part and e the atom's part of its eigenvector. These come from the learned potential's harmonic phonons, on a mesh of 20×20×2. A finite mesh misses a little of the longest waves' motion. At 300 K the distinct sites have the following, in Å², with B = 8π²U for the mean.

| Element and Wyckoff letter | x | y | z | Least U | Middle | Greatest | Mean U | B |
| --- | --- | --- | --- | --- | --- | --- | --- | --- |
| Mg a | 0.8912 | 0.0000 | 0.3596 | 0.0123 | 0.0124 | 0.0168 | 0.0138 | 1.09 |
| Mg a | 0.8934 | 0.5000 | 0.8623 | 0.0096 | 0.0169 | 0.0169 | 0.0144 | 1.14 |
| Ga a | 0.5474 | 0.0000 | 0.3285 | 0.0080 | 0.0103 | 0.0103 | 0.0095 | 0.75 |
| Ga a | 0.5685 | 0.0000 | 0.3907 | 0.0080 | 0.0102 | 0.0103 | 0.0095 | 0.75 |
| Ga a | 0.5520 | 0.5000 | 0.8378 | 0.0084 | 0.0085 | 0.0161 | 0.0110 | 0.87 |
| Ga a | 0.2365 | 0.5000 | 0.8918 | 0.0088 | 0.0105 | 0.0105 | 0.0099 | 0.78 |
| Ge a | 0.7811 | 0.0000 | 0.0261 | 0.0070 | 0.0071 | 0.0071 | 0.0070 | 0.56 |
| Ge a | 0.8101 | 0.0000 | 0.1159 | 0.0068 | 0.0071 | 0.0072 | 0.0071 | 0.56 |
| Ge a | 0.5023 | 0.0000 | 0.1942 | 0.0070 | 0.0071 | 0.0071 | 0.0071 | 0.56 |
| Ge a | 0.8542 | 0.0000 | 0.2500 | 0.0071 | 0.0072 | 0.0072 | 0.0072 | 0.57 |
| Ge a | 0.7180 | 0.5000 | 0.3404 | 0.0086 | 0.0086 | 0.0118 | 0.0096 | 0.76 |
| Ge a | 0.5808 | 0.0000 | 0.4244 | 0.0075 | 0.0076 | 0.0076 | 0.0076 | 0.60 |
| Ge a | 0.7312 | 0.5000 | 0.3788 | 0.0085 | 0.0086 | 0.0117 | 0.0096 | 0.76 |
| Ge a | 0.5359 | 0.0000 | 0.2948 | 0.0075 | 0.0076 | 0.0077 | 0.0076 | 0.60 |
| Ge a | 0.6839 | 0.5000 | 0.2390 | 0.0071 | 0.0071 | 0.0072 | 0.0071 | 0.56 |
| Ge a | 0.8655 | 0.0000 | 0.2837 | 0.0074 | 0.0074 | 0.0075 | 0.0074 | 0.59 |
| Ge a | 0.9297 | 0.0000 | 0.4692 | 0.0071 | 0.0072 | 0.0072 | 0.0072 | 0.57 |
| Ge a | 0.9180 | 0.0000 | 0.4355 | 0.0074 | 0.0074 | 0.0075 | 0.0074 | 0.59 |
| Ge a | 0.4440 | 0.0000 | 0.0150 | 0.0070 | 0.0071 | 0.0071 | 0.0071 | 0.56 |
| Ge a | 0.8210 | 0.0000 | 0.1495 | 0.0069 | 0.0070 | 0.0071 | 0.0070 | 0.56 |
| Ge a | 0.7669 | 0.5000 | 0.4802 | 0.0071 | 0.0071 | 0.0072 | 0.0071 | 0.56 |
| Ge a | 0.1398 | 0.0000 | 0.1048 | 0.0071 | 0.0071 | 0.0071 | 0.0071 | 0.56 |
| Ge a | 0.1290 | 0.0000 | 0.0708 | 0.0071 | 0.0071 | 0.0072 | 0.0071 | 0.56 |
| Ge a | 0.7920 | 0.0000 | 0.0597 | 0.0069 | 0.0071 | 0.0072 | 0.0071 | 0.56 |
| Ge a | 0.6726 | 0.5000 | 0.2053 | 0.0071 | 0.0071 | 0.0071 | 0.0071 | 0.56 |
| Ge a | 0.4913 | 0.0000 | 0.1606 | 0.0070 | 0.0070 | 0.0071 | 0.0071 | 0.56 |
| Ge a | 0.6156 | 0.0000 | 0.5249 | 0.0070 | 0.0071 | 0.0071 | 0.0071 | 0.56 |
| Ge a | 0.6459 | 0.0000 | 0.6147 | 0.0069 | 0.0071 | 0.0072 | 0.0071 | 0.56 |
| Ge a | 0.8381 | 0.5000 | 0.6930 | 0.0070 | 0.0071 | 0.0071 | 0.0071 | 0.56 |
| Ge a | 0.1894 | 0.5000 | 0.7488 | 0.0071 | 0.0072 | 0.0072 | 0.0072 | 0.57 |
| Ge a | 0.8818 | 0.5000 | 0.8269 | 0.0067 | 0.0097 | 0.0098 | 0.0087 | 0.69 |
| Ge a | 0.2468 | 0.5000 | 0.9256 | 0.0077 | 0.0077 | 0.0081 | 0.0078 | 0.62 |
| Ge a | 0.5655 | 0.5000 | 0.8787 | 0.0083 | 0.0083 | 0.0201 | 0.0122 | 0.97 |
| Ge a | 0.8704 | 0.5000 | 0.7934 | 0.0073 | 0.0075 | 0.0076 | 0.0074 | 0.59 |
| Ge a | 0.5191 | 0.5000 | 0.7378 | 0.0071 | 0.0071 | 0.0072 | 0.0071 | 0.56 |
| Ge a | 0.2001 | 0.5000 | 0.7825 | 0.0073 | 0.0074 | 0.0075 | 0.0074 | 0.58 |
| Ge a | 0.5956 | 0.5000 | 0.9704 | 0.0071 | 0.0072 | 0.0073 | 0.0072 | 0.57 |
| Ge a | 0.5839 | 0.5000 | 0.9367 | 0.0075 | 0.0075 | 0.0076 | 0.0075 | 0.59 |
| Ge a | 0.7785 | 0.5000 | 0.5139 | 0.0071 | 0.0071 | 0.0071 | 0.0071 | 0.56 |
| Ge a | 0.6570 | 0.0000 | 0.6483 | 0.0069 | 0.0070 | 0.0071 | 0.0070 | 0.56 |
| Ge a | 0.9326 | 0.5000 | 0.9814 | 0.0071 | 0.0071 | 0.0072 | 0.0071 | 0.56 |
| Ge a | 0.9756 | 0.0000 | 0.6036 | 0.0071 | 0.0071 | 0.0072 | 0.0071 | 0.56 |
| Ge a | 0.9642 | 0.0000 | 0.5696 | 0.0071 | 0.0071 | 0.0072 | 0.0071 | 0.56 |
| Ge a | 0.6271 | 0.0000 | 0.5585 | 0.0069 | 0.0071 | 0.0072 | 0.0071 | 0.56 |
| Ge a | 0.5084 | 0.5000 | 0.7041 | 0.0070 | 0.0071 | 0.0071 | 0.0071 | 0.56 |
| Ge a | 0.8273 | 0.5000 | 0.6594 | 0.0070 | 0.0070 | 0.0071 | 0.0070 | 0.56 |

| T (K) | Mean U of Mg | Mean U of Ga | Mean U of Ge |
| --- | --- | --- | --- |
| 0 | 0.0038 | 0.0020 | 0.0017 |
| 100 | 0.0059 | 0.0038 | 0.0029 |
| 200 | 0.0098 | 0.0068 | 0.0051 |
| 300 | 0.0141 | 0.0100 | 0.0075 |
| 400 | 0.0185 | 0.0132 | 0.0099 |
| 600 | 0.0274 | 0.0197 | 0.0147 |
| 900 | 0.0409 | 0.0295 | 0.0220 |

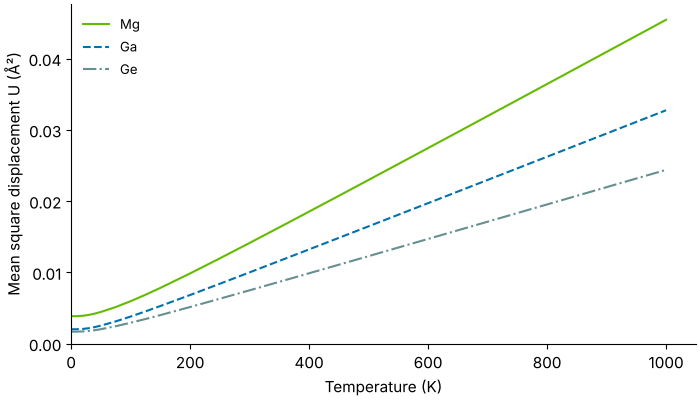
The harmonic mean square displacement along one direction in ordering F2-1, averaged over directions and over each element's atoms. What remains at 0 K is zero-point motion.

#### The strongest X-ray line, worked through

For 3 1 −1, d = 2.0214 Å, so 2θ = 44.80° and sin θ/λ = 0.2474 per Å. Each element's sum is over its atoms in the calculated cell of 46, and holds their phases and thermal factors.

| Element | f (electrons) | Sum, real part | Imaginary part |
| --- | --- | --- | --- |
| Mg | 8.12 | −0.750 | 1.706 |
| Ga | 23.27 | −1.540 | 3.489 |
| Ge | 23.89 | −15.881 | 35.176 |

Adding f times each sum gives |F| = 1025.7 electrons. The line's strength is |F|² times the number of equivalent reflections, 4, times the Lorentz and polarisation factor (1 + cos²2θ)/(sin²θ·cos θ) = 11.2. Neutrons have the same form without the factor 1 + cos²2θ.

#### Lines

From 2θ = 3.1° to 70°, 117 distinct reflections reach 1% of the strongest for X-rays or for neutrons. Reflections that overlap are listed apart.

| h k l | d (Å) | 2θ (°) | Equivalents | X-ray F (electrons) | X-ray strength (strongest = 100) | Neutron F (fm) | Neutron strength (strongest = 100) |
| --- | --- | --- | --- | --- | --- | --- | --- |
| 0 0 20 | 3.6522 | 24.35 | 2 | 89.1 | 1.4 | 19.7 | 0.5 |
| 1 1 −1 | 3.4996 | 25.43 | 4 | 66.9 | 1.5 | 13.5 | 0.4 |
| 1 1 1 | 3.4943 | 25.47 | 4 | 63.3 | 1.3 | 18.2 | 0.8 |
| 1 1 2 | 3.4797 | 25.58 | 4 | 88.3 | 2.5 | 26.9 | 1.6 |
| 2 0 −3 | 3.4793 | 25.58 | 2 | 86.7 | 1.2 | 26.6 | 0.8 |
| 1 1 −4 | 3.4486 | 25.81 | 4 | 83.9 | 2.2 | 24.9 | 1.4 |
| 2 0 3 | 3.4482 | 25.82 | 2 | 84.3 | 1.1 | 24.9 | 0.7 |
| 1 1 −5 | 3.4170 | 26.06 | 4 | 114.7 | 4.1 | 29.1 | 1.8 |
| 2 0 4 | 3.4166 | 26.06 | 2 | 118.3 | 2.2 | 30.1 | 1.0 |
| 1 1 5 | 3.3923 | 26.25 | 4 | 167.1 | 8.5 | 49.2 | 5.2 |
| 2 0 −6 | 3.3920 | 26.25 | 2 | 173.2 | 4.6 | 51.1 | 2.8 |
| 1 1 −6 | 3.3790 | 26.35 | 4 | 237.0 | 17.0 | 69.3 | 10.2 |
| 2 0 5 | 3.3786 | 26.36 | 2 | 236.9 | 8.5 | 69.2 | 5.1 |
| 1 1 6 | 3.3504 | 26.58 | 4 | 358.6 | 38.2 | 107.2 | 24.0 |
| 2 0 −7 | 3.3501 | 26.59 | 2 | 355.0 | 18.7 | 106.2 | 11.8 |
| 1 1 −7 | 3.3353 | 26.71 | 4 | 177.3 | 9.2 | 53.2 | 5.9 |
| 2 0 6 | 3.3349 | 26.71 | 2 | 181.0 | 4.8 | 54.4 | 3.1 |
| 0 0 22 | 3.3202 | 26.83 | 2 | 793.2 | 91.6 | 230.2 | 54.3 |
| 1 1 7 | 3.3032 | 26.97 | 4 | 230.9 | 15.4 | 62.5 | 7.9 |
| 2 0 −8 | 3.3030 | 26.97 | 2 | 239.5 | 8.3 | 65.1 | 4.3 |
| 1 1 −8 | 3.2865 | 27.11 | 4 | 303.2 | 26.2 | 90.1 | 16.3 |
| 2 0 7 | 3.2861 | 27.11 | 2 | 301.3 | 12.9 | 89.6 | 8.1 |
| 1 1 8 | 3.2516 | 27.41 | 4 | 373.1 | 38.7 | 110.3 | 23.9 |
| 2 0 −9 | 3.2513 | 27.41 | 2 | 367.3 | 18.8 | 108.6 | 11.6 |
| 1 1 −9 | 3.2335 | 27.56 | 4 | 139.6 | 5.4 | 45.6 | 4.1 |
| 2 0 8 | 3.2331 | 27.57 | 2 | 141.7 | 2.8 | 46.3 | 2.1 |
| 1 1 9 | 3.1961 | 27.89 | 4 | 121.5 | 4.0 | 39.8 | 3.0 |
| 2 0 −10 | 3.1959 | 27.89 | 2 | 126.1 | 2.1 | 41.2 | 1.6 |
| 1 1 −10 | 3.1769 | 28.06 | 4 | 217.9 | 12.6 | 66.1 | 8.2 |
| 2 0 9 | 3.1766 | 28.07 | 2 | 214.6 | 6.1 | 65.2 | 4.0 |
| 1 1 10 | 3.1376 | 28.42 | 4 | 71.9 | 1.3 | 22.2 | 0.9 |
| 0 0 24 | 3.0435 | 29.32 | 2 | 187.1 | 4.2 | 62.4 | 3.4 |
| 1 1 12 | 3.0140 | 29.61 | 4 | 71.4 | 1.2 | 19.9 | 0.7 |
| 1 1 13 | 2.9503 | 30.27 | 4 | 66.5 | 1.0 | 24.9 | 1.0 |
| 1 1 17 | 2.6931 | 33.24 | 4 | 81.4 | 1.2 | 29.2 | 1.2 |
| 1 1 21 | 2.4480 | 36.68 | 4 | 90.6 | 1.2 | 32.5 | 1.2 |
| 1 1 24 | 2.2789 | 39.51 | 4 | 98.6 | 1.2 | 32.9 | 1.1 |
| 1 1 25 | 2.2258 | 40.50 | 4 | 100.0 | 1.2 | 37.0 | 1.3 |
| 1 1 −27 | 2.1574 | 41.84 | 4 | 114.3 | 1.4 | 44.0 | 1.7 |
| 1 1 27 | 2.1243 | 42.52 | 4 | 166.9 | 3.0 | 58.7 | 3.0 |
| 2 0 −28 | 2.1243 | 42.52 | 2 | 172.5 | 1.6 | 60.5 | 1.6 |
| 1 1 −28 | 2.1081 | 42.87 | 4 | 219.0 | 5.0 | 74.9 | 4.8 |
| 2 0 27 | 2.1079 | 42.87 | 2 | 220.5 | 2.6 | 75.4 | 2.5 |
| 1 1 28 | 2.0760 | 43.56 | 4 | 365.3 | 13.5 | 124.1 | 12.9 |
| 2 0 −29 | 2.0760 | 43.56 | 2 | 361.9 | 6.6 | 122.9 | 6.3 |
| 1 1 −29 | 2.0603 | 43.91 | 4 | 162.0 | 2.6 | 56.6 | 2.7 |
| 2 0 28 | 2.0601 | 43.91 | 2 | 166.6 | 1.4 | 58.1 | 1.4 |
| 1 1 29 | 2.0293 | 44.62 | 4 | 327.6 | 10.3 | 116.5 | 10.9 |
| 2 0 −30 | 2.0292 | 44.62 | 2 | 338.5 | 5.5 | 120.2 | 5.8 |
| 0 2 0 | 2.0216 | 44.80 | 2 | 1025.8 | 50.0 | 353.7 | 50.0 |
| 3 1 −1 | 2.0214 | 44.80 | 4 | 1025.7 | 100.0 | 353.7 | 100.0 |
| 1 1 −30 | 2.0141 | 44.97 | 4 | 409.0 | 15.8 | 137.4 | 15.0 |
| 2 0 29 | 2.0139 | 44.98 | 2 | 407.7 | 7.8 | 136.9 | 7.4 |
| 1 1 30 | 1.9841 | 45.69 | 4 | 477.1 | 20.7 | 163.2 | 20.6 |
| 2 0 −31 | 1.9841 | 45.69 | 2 | 469.1 | 10.0 | 160.5 | 9.9 |
| 1 1 −31 | 1.9694 | 46.05 | 4 | 119.2 | 1.3 | 35.2 | 0.9 |
| 1 1 31 | 1.9404 | 46.78 | 4 | 230.0 | 4.6 | 76.1 | 4.3 |
| 2 0 −32 | 1.9404 | 46.78 | 2 | 236.2 | 2.4 | 78.2 | 2.3 |
| 1 1 −32 | 1.9263 | 47.14 | 4 | 388.4 | 12.8 | 133.5 | 13.0 |
| 2 0 31 | 1.9261 | 47.15 | 2 | 384.2 | 6.2 | 132.0 | 6.4 |
| 1 1 32 | 1.8983 | 47.88 | 4 | 126.8 | 1.3 | 44.5 | 1.4 |
| 1 1 −33 | 1.8846 | 48.25 | 4 | 96.0 | 0.7 | 37.9 | 1.0 |
| 1 1 −34 | 1.8443 | 49.38 | 4 | 105.4 | 0.8 | 39.7 | 1.1 |
| 1 1 34 | 1.8182 | 50.13 | 4 | 166.3 | 2.0 | 59.3 | 2.3 |
| 2 0 −35 | 1.8182 | 50.13 | 2 | 162.6 | 1.0 | 57.9 | 1.1 |
| 1 1 35 | 1.7801 | 51.28 | 4 | 176.7 | 2.2 | 57.9 | 2.1 |
| 2 0 −36 | 1.7801 | 51.28 | 2 | 179.1 | 1.1 | 58.7 | 1.1 |
| 1 1 −36 | 1.7678 | 51.66 | 4 | 304.5 | 6.4 | 107.0 | 7.2 |
| 2 0 35 | 1.7677 | 51.67 | 2 | 301.4 | 3.1 | 105.8 | 3.5 |
| 1 1 36 | 1.7434 | 52.44 | 4 | 241.9 | 3.9 | 88.5 | 4.8 |
| 2 0 −37 | 1.7434 | 52.44 | 2 | 239.3 | 1.9 | 87.6 | 2.3 |
| 2 2 −6 | 1.7366 | 52.66 | 4 | 136.2 | 1.2 | 49.2 | 1.5 |
| 2 2 5 | 1.7348 | 52.72 | 4 | 186.2 | 2.3 | 66.6 | 2.7 |
| 4 0 −7 | 1.7346 | 52.73 | 2 | 186.4 | 1.1 | 66.7 | 1.4 |
| 1 1 −37 | 1.7315 | 52.83 | 4 | 149.5 | 1.5 | 58.7 | 2.1 |
| 2 0 36 | 1.7314 | 52.83 | 2 | 157.7 | 0.8 | 61.7 | 1.2 |
| 2 2 −7 | 1.7309 | 52.85 | 4 | 280.1 | 5.1 | 102.4 | 6.3 |
| 4 0 5 | 1.7307 | 52.86 | 2 | 285.7 | 2.7 | 104.3 | 3.3 |
| 2 2 6 | 1.7288 | 52.92 | 4 | 142.7 | 1.3 | 52.4 | 1.7 |
| 0 2 22 | 1.7267 | 52.99 | 4 | 627.0 | 25.5 | 222.3 | 29.8 |
| 3 1 −23 | 1.7266 | 52.99 | 4 | 626.7 | 25.5 | 222.2 | 29.8 |
| 3 1 21 | 1.7265 | 52.99 | 4 | 627.2 | 25.5 | 222.4 | 29.8 |
| 2 2 −8 | 1.7243 | 53.07 | 4 | 189.8 | 2.3 | 63.1 | 2.4 |
| 4 0 6 | 1.7241 | 53.08 | 2 | 176.1 | 1.0 | 58.1 | 1.0 |
| 2 2 7 | 1.7219 | 53.15 | 4 | 238.2 | 3.7 | 86.4 | 4.5 |
| 4 0 −9 | 1.7217 | 53.15 | 2 | 241.2 | 1.9 | 87.4 | 2.3 |
| 2 2 −9 | 1.7168 | 53.32 | 4 | 290.5 | 5.4 | 104.7 | 6.5 |
| 4 0 7 | 1.7166 | 53.33 | 2 | 299.7 | 2.9 | 108.0 | 3.5 |
| 2 2 8 | 1.7141 | 53.41 | 4 | 111.3 | 0.8 | 44.3 | 1.2 |
| 1 1 37 | 1.7080 | 53.62 | 4 | 153.9 | 1.5 | 56.4 | 1.9 |
| 2 2 9 | 1.7055 | 53.70 | 4 | 170.7 | 1.8 | 63.0 | 2.3 |
| 4 0 −11 | 1.7054 | 53.70 | 2 | 176.0 | 1.0 | 64.9 | 1.2 |
| 1 1 −38 | 1.6964 | 54.01 | 4 | 264.9 | 4.4 | 97.3 | 5.5 |
| 2 0 37 | 1.6963 | 54.01 | 2 | 262.8 | 2.1 | 96.6 | 2.7 |
| 0 2 24 | 1.6840 | 54.44 | 4 | 149.4 | 1.4 | 60.1 | 2.1 |
| 3 1 −25 | 1.6839 | 54.45 | 4 | 146.3 | 1.3 | 59.0 | 2.0 |
| 3 1 23 | 1.6838 | 54.45 | 4 | 152.3 | 1.4 | 61.2 | 2.2 |
| 1 1 38 | 1.6737 | 54.81 | 4 | 184.1 | 2.0 | 66.3 | 2.5 |
| 2 0 −39 | 1.6737 | 54.81 | 2 | 183.8 | 1.0 | 66.3 | 1.3 |
| 1 1 −40 | 1.6298 | 56.41 | 4 | 145.1 | 1.2 | 55.8 | 1.7 |
| 2 2 −28 | 1.4644 | 63.47 | 4 | 142.2 | 0.9 | 58.1 | 1.5 |
| 2 2 27 | 1.4591 | 63.73 | 4 | 183.0 | 1.4 | 72.9 | 2.4 |
| 4 0 −29 | 1.4590 | 63.74 | 2 | 180.7 | 0.7 | 72.0 | 1.2 |
| 2 2 −29 | 1.4483 | 64.26 | 4 | 299.2 | 3.8 | 118.4 | 6.3 |
| 4 0 27 | 1.4482 | 64.27 | 2 | 304.7 | 2.0 | 120.7 | 3.3 |
| 2 2 28 | 1.4429 | 64.53 | 4 | 137.9 | 0.8 | 55.8 | 1.4 |
| 2 2 −30 | 1.4322 | 65.07 | 4 | 280.7 | 3.2 | 115.7 | 5.9 |
| 4 0 28 | 1.4320 | 65.08 | 2 | 262.6 | 1.4 | 108.5 | 2.6 |
| 2 2 29 | 1.4268 | 65.35 | 4 | 338.2 | 4.6 | 132.0 | 7.6 |
| 4 0 −31 | 1.4267 | 65.36 | 2 | 340.3 | 2.4 | 133.0 | 3.9 |
| 2 2 −31 | 1.4160 | 65.91 | 4 | 389.3 | 6.0 | 154.5 | 10.3 |
| 4 0 29 | 1.4159 | 65.92 | 2 | 402.6 | 3.2 | 159.8 | 5.5 |
| 2 2 −32 | 1.3999 | 66.77 | 4 | 197.2 | 1.5 | 75.6 | 2.4 |
| 4 0 30 | 1.3998 | 66.78 | 2 | 186.7 | 0.7 | 71.5 | 1.1 |
| 2 2 31 | 1.3945 | 67.06 | 4 | 319.7 | 3.9 | 127.1 | 6.8 |
| 4 0 −33 | 1.3945 | 67.06 | 2 | 326.8 | 2.1 | 130.0 | 3.6 |
| 2 2 −35 | 1.3519 | 69.47 | 4 | 135.5 | 0.7 | 55.6 | 1.2 |

### Ordering F2-3

DFT's static cell, in P1, has a = 4.033, b = 4.033 and c = 72.573 Å, with α = 88.4°, β = 88.4° and γ = 60.0°. The thermal strain comes from the learned potential's phonons in twelve strained cells. To first order it is the elastic compliance times Σ E·γ/V, where E is a mode's energy with its zero-point part, γ its Grüneisen tensor and V the volume. At 300 K that gives 0.24%, 0.24% and 0.31% along a, b and c. The cell then has a = 4.043, b = 4.043 and c = 72.796 Å, with α = 88.4°, β = 88.4° and γ = 60.0°, which is 0.8% larger in volume. The fractional coordinates are left as DFT's.

#### Thermal motion

An atom of mass m has U = Σ E·e·e*/(m·ω²), averaged over the mesh's wave vectors and summed over the branches, where E is a mode's energy with its zero-point part and e the atom's part of its eigenvector. These come from the learned potential's harmonic phonons, on a mesh of 20×20×2. A finite mesh misses a little of the longest waves' motion. At 300 K the distinct sites have the following, in Å², with B = 8π²U for the mean.

| Element and Wyckoff letter | x | y | z | Least U | Middle | Greatest | Mean U | B |
| --- | --- | --- | --- | --- | --- | --- | --- | --- |
| Mg a | 0.1083 | 0.1054 | 0.3595 | 0.0141 | 0.0142 | 0.0199 | 0.0161 | 1.27 |
| Mg a | 0.6074 | 0.6059 | 0.8625 | 0.0096 | 0.0168 | 0.0169 | 0.0144 | 1.14 |
| Ga a | 0.7819 | 0.7800 | 0.3390 | 0.0096 | 0.0097 | 0.0138 | 0.0110 | 0.87 |
| Ga a | 0.4314 | 0.4278 | 0.3901 | 0.0082 | 0.0105 | 0.0106 | 0.0097 | 0.77 |
| Ga a | 0.9502 | 0.9487 | 0.8382 | 0.0084 | 0.0085 | 0.0161 | 0.0110 | 0.87 |
| Ga a | 0.2638 | 0.2637 | 0.8916 | 0.0088 | 0.0104 | 0.0105 | 0.0099 | 0.78 |
| Ge a | 0.2191 | 0.2267 | 0.0259 | 0.0070 | 0.0071 | 0.0071 | 0.0070 | 0.56 |
| Ge a | 0.1883 | 0.1987 | 0.1156 | 0.0069 | 0.0071 | 0.0072 | 0.0071 | 0.56 |
| Ge a | 0.4957 | 0.5047 | 0.1941 | 0.0070 | 0.0071 | 0.0071 | 0.0071 | 0.56 |
| Ge a | 0.1441 | 0.1503 | 0.2500 | 0.0071 | 0.0072 | 0.0072 | 0.0072 | 0.57 |
| Ge a | 0.4198 | 0.4140 | 0.4238 | 0.0076 | 0.0076 | 0.0077 | 0.0076 | 0.60 |
| Ge a | 0.7689 | 0.7656 | 0.3777 | 0.0089 | 0.0090 | 0.0121 | 0.0100 | 0.79 |
| Ge a | 0.4627 | 0.4665 | 0.2949 | 0.0075 | 0.0076 | 0.0078 | 0.0076 | 0.60 |
| Ge a | 0.8144 | 0.8209 | 0.2389 | 0.0071 | 0.0071 | 0.0072 | 0.0071 | 0.56 |
| Ge a | 0.4520 | 0.4504 | 0.3288 | 0.0081 | 0.0091 | 0.0092 | 0.0088 | 0.69 |
| Ge a | 0.1331 | 0.1372 | 0.2838 | 0.0074 | 0.0074 | 0.0075 | 0.0074 | 0.58 |
| Ge a | 0.0719 | 0.0643 | 0.4689 | 0.0071 | 0.0072 | 0.0073 | 0.0072 | 0.57 |
| Ge a | 0.0828 | 0.0767 | 0.4350 | 0.0074 | 0.0075 | 0.0075 | 0.0074 | 0.59 |
| Ge a | 0.5562 | 0.5634 | 0.0149 | 0.0070 | 0.0071 | 0.0071 | 0.0071 | 0.56 |
| Ge a | 0.1767 | 0.1876 | 0.1493 | 0.0069 | 0.0070 | 0.0071 | 0.0070 | 0.56 |
| Ge a | 0.7349 | 0.7270 | 0.4800 | 0.0071 | 0.0072 | 0.0072 | 0.0071 | 0.56 |
| Ge a | 0.8587 | 0.8691 | 0.1046 | 0.0071 | 0.0071 | 0.0072 | 0.0071 | 0.56 |
| Ge a | 0.8702 | 0.8804 | 0.0706 | 0.0071 | 0.0071 | 0.0072 | 0.0071 | 0.56 |
| Ge a | 0.2073 | 0.2173 | 0.0596 | 0.0068 | 0.0071 | 0.0072 | 0.0071 | 0.56 |
| Ge a | 0.8254 | 0.8342 | 0.2051 | 0.0071 | 0.0071 | 0.0071 | 0.0071 | 0.56 |
| Ge a | 0.5064 | 0.5172 | 0.1603 | 0.0070 | 0.0070 | 0.0071 | 0.0071 | 0.56 |
| Ge a | 0.3873 | 0.3770 | 0.5251 | 0.0070 | 0.0070 | 0.0071 | 0.0071 | 0.56 |
| Ge a | 0.3592 | 0.3436 | 0.6156 | 0.0069 | 0.0071 | 0.0072 | 0.0071 | 0.56 |
| Ge a | 0.6668 | 0.6512 | 0.6941 | 0.0070 | 0.0071 | 0.0071 | 0.0071 | 0.56 |
| Ge a | 0.3153 | 0.3013 | 0.7494 | 0.0071 | 0.0072 | 0.0072 | 0.0072 | 0.57 |
| Ge a | 0.6210 | 0.6188 | 0.8272 | 0.0067 | 0.0097 | 0.0098 | 0.0088 | 0.69 |
| Ge a | 0.2541 | 0.2547 | 0.9254 | 0.0077 | 0.0077 | 0.0081 | 0.0078 | 0.62 |
| Ge a | 0.9351 | 0.9341 | 0.8786 | 0.0083 | 0.0083 | 0.0200 | 0.0122 | 0.96 |
| Ge a | 0.6333 | 0.6215 | 0.7937 | 0.0073 | 0.0075 | 0.0076 | 0.0074 | 0.59 |
| Ge a | 0.9856 | 0.9713 | 0.7386 | 0.0071 | 0.0071 | 0.0072 | 0.0071 | 0.56 |
| Ge a | 0.3036 | 0.2913 | 0.7830 | 0.0073 | 0.0074 | 0.0075 | 0.0074 | 0.58 |
| Ge a | 0.9055 | 0.9092 | 0.9702 | 0.0071 | 0.0072 | 0.0073 | 0.0072 | 0.57 |
| Ge a | 0.9171 | 0.9179 | 0.9364 | 0.0075 | 0.0075 | 0.0076 | 0.0075 | 0.59 |
| Ge a | 0.7243 | 0.7143 | 0.5139 | 0.0070 | 0.0071 | 0.0071 | 0.0071 | 0.56 |
| Ge a | 0.3483 | 0.3323 | 0.6494 | 0.0069 | 0.0070 | 0.0071 | 0.0070 | 0.56 |
| Ge a | 0.5684 | 0.5725 | 0.9812 | 0.0071 | 0.0071 | 0.0072 | 0.0071 | 0.56 |
| Ge a | 0.0295 | 0.0141 | 0.6044 | 0.0071 | 0.0071 | 0.0072 | 0.0071 | 0.56 |
| Ge a | 0.0400 | 0.0266 | 0.5702 | 0.0071 | 0.0071 | 0.0072 | 0.0071 | 0.56 |
| Ge a | 0.3769 | 0.3639 | 0.5590 | 0.0068 | 0.0072 | 0.0072 | 0.0071 | 0.56 |
| Ge a | 0.9966 | 0.9811 | 0.7049 | 0.0071 | 0.0071 | 0.0071 | 0.0071 | 0.56 |
| Ge a | 0.6780 | 0.6620 | 0.6603 | 0.0070 | 0.0070 | 0.0071 | 0.0071 | 0.56 |

| T (K) | Mean U of Mg | Mean U of Ga | Mean U of Ge |
| --- | --- | --- | --- |
| 0 | 0.0040 | 0.0020 | 0.0017 |
| 100 | 0.0063 | 0.0039 | 0.0029 |
| 200 | 0.0106 | 0.0071 | 0.0051 |
| 300 | 0.0153 | 0.0104 | 0.0075 |
| 400 | 0.0200 | 0.0138 | 0.0099 |
| 600 | 0.0297 | 0.0206 | 0.0147 |
| 900 | 0.0444 | 0.0308 | 0.0219 |

#### The strongest X-ray line, worked through

For 0 0 22, d = 3.3072 Å, so 2θ = 26.94° and sin θ/λ = 0.1512 per Å. Each element's sum is over its atoms in the calculated cell of 46, and holds their phases and thermal factors.

| Element | f (electrons) | Sum, real part | Imaginary part |
| --- | --- | --- | --- |
| Mg | 9.47 | 1.785 | −0.668 |
| Ga | 26.72 | −3.438 | −0.521 |
| Ge | 27.44 | −21.893 | 16.585 |

Adding f times each sum gives |F| = 803.6 electrons. The line's strength is |F|² times the number of equivalent reflections, 2, times the Lorentz and polarisation factor (1 + cos²2θ)/(sin²θ·cos θ) = 34.0. Neutrons have the same form without the factor 1 + cos²2θ.

#### Lines

From 2θ = 3.1° to 70°, 179 distinct reflections reach 1% of the strongest for X-rays or for neutrons. These are the 150 strongest. Reflections that overlap are listed apart.

| h k l | d (Å) | 2θ (°) | Equivalents | X-ray F (electrons) | X-ray strength (strongest = 100) | Neutron F (fm) | Neutron strength (strongest = 100) |
| --- | --- | --- | --- | --- | --- | --- | --- |
| 0 1 4 | 3.4478 | 25.82 | 2 | 89.4 | 1.4 | 27.5 | 1.5 |
| 0 1 5 | 3.4160 | 26.06 | 2 | 109.8 | 2.0 | 26.6 | 1.4 |
| 1 1 −4 | 3.4159 | 26.06 | 2 | 124.1 | 2.6 | 30.9 | 1.9 |
| 1 0 5 | 3.4159 | 26.06 | 2 | 117.4 | 2.3 | 28.9 | 1.6 |
| 0 1 −5 | 3.3912 | 26.26 | 2 | 153.7 | 3.9 | 45.5 | 4.0 |
| 1 0 −5 | 3.3911 | 26.26 | 2 | 168.7 | 4.7 | 50.2 | 4.9 |
| 1 1 6 | 3.3911 | 26.26 | 2 | 174.9 | 5.0 | 52.2 | 5.3 |
| 0 1 6 | 3.3777 | 26.36 | 2 | 245.3 | 9.8 | 71.4 | 9.8 |
| 1 1 −5 | 3.3777 | 26.37 | 2 | 233.3 | 8.8 | 67.9 | 8.8 |
| 1 0 6 | 3.3777 | 26.37 | 2 | 239.3 | 9.3 | 69.6 | 9.3 |
| 0 1 −6 | 3.3490 | 26.60 | 2 | 367.2 | 21.5 | 110.0 | 22.8 |
| 1 0 −6 | 3.3489 | 26.60 | 2 | 356.0 | 20.2 | 106.6 | 21.4 |
| 1 1 7 | 3.3489 | 26.60 | 2 | 350.8 | 19.6 | 105.0 | 20.8 |
| 0 1 7 | 3.3337 | 26.72 | 2 | 163.8 | 4.2 | 48.8 | 4.4 |
| 1 1 −6 | 3.3337 | 26.72 | 2 | 188.2 | 5.6 | 55.9 | 5.8 |
| 1 0 7 | 3.3337 | 26.72 | 2 | 176.8 | 4.9 | 52.6 | 5.2 |
| 0 0 22 | 3.3072 | 26.94 | 2 | 803.6 | 100.0 | 233.2 | 100.0 |
| 0 1 −7 | 3.3015 | 26.98 | 2 | 207.9 | 6.7 | 56.6 | 5.9 |
| 1 0 −7 | 3.3015 | 26.99 | 2 | 230.8 | 8.2 | 63.4 | 7.4 |
| 1 1 8 | 3.3015 | 26.99 | 2 | 240.0 | 8.9 | 66.2 | 8.0 |
| 0 1 8 | 3.2847 | 27.13 | 2 | 306.8 | 14.4 | 90.2 | 14.8 |
| 1 1 −7 | 3.2846 | 27.13 | 2 | 292.9 | 13.1 | 86.0 | 13.4 |
| 1 0 8 | 3.2846 | 27.13 | 2 | 299.6 | 13.7 | 88.0 | 14.1 |
| 0 1 −8 | 3.2495 | 27.42 | 2 | 385.5 | 22.2 | 113.2 | 22.8 |
| 1 0 −8 | 3.2495 | 27.43 | 2 | 373.3 | 20.8 | 109.5 | 21.3 |
| 1 1 9 | 3.2495 | 27.43 | 2 | 368.0 | 20.2 | 107.9 | 20.7 |
| 0 1 9 | 3.2313 | 27.58 | 2 | 128.9 | 2.4 | 43.7 | 3.4 |
| 1 1 −8 | 3.2313 | 27.58 | 2 | 149.5 | 3.3 | 49.9 | 4.4 |
| 1 0 9 | 3.2313 | 27.58 | 2 | 139.3 | 2.9 | 46.8 | 3.9 |
| 0 1 −9 | 3.1938 | 27.91 | 2 | 101.6 | 1.5 | 33.1 | 1.9 |
| 1 0 −9 | 3.1937 | 27.91 | 2 | 119.4 | 2.0 | 38.6 | 2.6 |
| 1 1 10 | 3.1937 | 27.91 | 2 | 126.4 | 2.3 | 40.8 | 2.9 |
| 0 1 10 | 3.1744 | 28.09 | 2 | 216.7 | 6.7 | 66.9 | 7.6 |
| 1 1 −9 | 3.1744 | 28.09 | 2 | 209.5 | 6.2 | 64.7 | 7.1 |
| 1 0 10 | 3.1744 | 28.09 | 2 | 213.1 | 6.4 | 65.8 | 7.4 |
| 0 0 24 | 3.0316 | 29.44 | 2 | 171.9 | 3.8 | 58.8 | 5.4 |
| 0 0 26 | 2.7984 | 31.96 | 2 | 96.7 | 1.0 | 35.8 | 1.7 |
| 1 1 −26 | 2.1521 | 41.95 | 2 | 131.8 | 1.0 | 48.6 | 1.9 |
| 0 1 27 | 2.1521 | 41.95 | 2 | 118.9 | 0.8 | 44.3 | 1.6 |
| 1 0 27 | 2.1521 | 41.95 | 2 | 125.3 | 0.9 | 46.4 | 1.7 |
| 0 1 −27 | 2.1190 | 42.63 | 2 | 142.2 | 1.2 | 50.8 | 2.0 |
| 1 0 −27 | 2.1190 | 42.63 | 2 | 152.6 | 1.3 | 54.0 | 2.3 |
| 1 1 28 | 2.1190 | 42.63 | 2 | 156.8 | 1.4 | 55.1 | 2.4 |
| 1 1 −27 | 2.1027 | 42.98 | 2 | 230.7 | 3.0 | 78.0 | 4.7 |
| 0 1 28 | 2.1027 | 42.98 | 2 | 242.4 | 3.3 | 82.1 | 5.2 |
| 1 0 28 | 2.1027 | 42.98 | 2 | 237.2 | 3.1 | 80.2 | 5.0 |
| 0 1 −28 | 2.0707 | 43.68 | 2 | 379.3 | 7.8 | 129.3 | 12.6 |
| 1 0 −28 | 2.0707 | 43.68 | 2 | 367.7 | 7.3 | 125.3 | 11.9 |
| 1 1 29 | 2.0706 | 43.68 | 2 | 362.9 | 7.1 | 123.7 | 11.6 |
| 1 1 −28 | 2.0549 | 44.03 | 2 | 175.5 | 1.6 | 61.5 | 2.8 |
| 0 1 29 | 2.0549 | 44.03 | 2 | 148.9 | 1.2 | 52.6 | 2.1 |
| 1 0 29 | 2.0549 | 44.03 | 2 | 163.3 | 1.4 | 57.4 | 2.5 |
| 0 1 −29 | 2.0240 | 44.74 | 2 | 270.5 | 3.7 | 97.1 | 6.8 |
| 1 0 −29 | 2.0239 | 44.74 | 2 | 297.6 | 4.5 | 106.4 | 8.2 |
| 1 1 30 | 2.0239 | 44.74 | 2 | 309.1 | 4.9 | 110.4 | 8.8 |
| 1 2 1 | 2.0213 | 44.80 | 2 | 1021.7 | 53.2 | 352.3 | 89.7 |
| 1 −1 0 | 2.0213 | 44.80 | 2 | 1023.9 | 53.4 | 353.0 | 90.1 |
| 2 1 1 | 2.0213 | 44.80 | 2 | 1025.2 | 53.6 | 353.5 | 90.3 |
| 1 1 −29 | 2.0087 | 45.10 | 2 | 396.0 | 7.9 | 132.6 | 12.6 |
| 0 1 30 | 2.0087 | 45.10 | 2 | 408.6 | 8.4 | 136.9 | 13.4 |
| 1 0 30 | 2.0087 | 45.10 | 2 | 402.4 | 8.1 | 134.8 | 13.0 |
| 0 1 −30 | 1.9788 | 45.82 | 2 | 522.4 | 13.2 | 179.0 | 22.3 |
| 1 0 −30 | 1.9788 | 45.82 | 2 | 505.1 | 12.4 | 173.0 | 20.8 |
| 1 1 31 | 1.9788 | 45.82 | 2 | 498.6 | 12.0 | 170.8 | 20.3 |
| 0 1 −31 | 1.9351 | 46.91 | 2 | 186.3 | 1.6 | 61.5 | 2.5 |
| 1 0 −31 | 1.9351 | 46.91 | 2 | 211.0 | 2.0 | 69.9 | 3.3 |
| 1 1 32 | 1.9351 | 46.91 | 2 | 219.9 | 2.2 | 73.0 | 3.6 |
| 1 1 −31 | 1.9209 | 47.28 | 2 | 365.2 | 6.0 | 126.5 | 10.5 |
| 0 1 32 | 1.9209 | 47.28 | 2 | 375.7 | 6.4 | 130.2 | 11.2 |
| 1 0 32 | 1.9209 | 47.28 | 2 | 369.7 | 6.2 | 128.1 | 10.8 |
| 0 1 −32 | 1.8930 | 48.02 | 2 | 154.0 | 1.0 | 53.9 | 1.9 |
| 1 0 −32 | 1.8930 | 48.02 | 2 | 144.5 | 0.9 | 50.5 | 1.6 |
| 1 1 33 | 1.8930 | 48.02 | 2 | 139.4 | 0.8 | 48.6 | 1.5 |
| 0 1 −34 | 1.8129 | 50.29 | 2 | 187.1 | 1.4 | 66.6 | 2.6 |
| 1 0 −34 | 1.8129 | 50.29 | 2 | 182.8 | 1.3 | 65.1 | 2.5 |
| 1 1 35 | 1.8129 | 50.29 | 2 | 179.8 | 1.3 | 64.1 | 2.4 |
| 0 1 −35 | 1.7750 | 51.44 | 2 | 171.0 | 1.1 | 56.0 | 1.8 |
| 1 0 −35 | 1.7750 | 51.44 | 2 | 181.8 | 1.2 | 59.9 | 2.1 |
| 1 1 36 | 1.7749 | 51.44 | 2 | 189.6 | 1.3 | 62.7 | 2.2 |
| 1 1 −35 | 1.7626 | 51.83 | 2 | 283.5 | 2.9 | 100.4 | 5.7 |
| 0 1 36 | 1.7626 | 51.83 | 2 | 298.0 | 3.3 | 105.6 | 6.3 |
| 1 0 36 | 1.7626 | 51.83 | 2 | 288.6 | 3.0 | 102.3 | 5.9 |
| 0 1 −36 | 1.7383 | 52.61 | 2 | 241.7 | 2.1 | 88.6 | 4.3 |
| 1 0 −36 | 1.7383 | 52.61 | 2 | 234.1 | 1.9 | 85.9 | 4.1 |
| 1 1 37 | 1.7383 | 52.61 | 2 | 226.5 | 1.8 | 83.1 | 3.8 |
| 0 2 6 | 1.7363 | 52.67 | 2 | 149.1 | 0.8 | 54.6 | 1.6 |
| 0 2 −5 | 1.7345 | 52.73 | 2 | 177.9 | 1.1 | 63.3 | 2.2 |
| 2 0 −5 | 1.7345 | 52.73 | 2 | 188.5 | 1.3 | 67.2 | 2.5 |
| 2 2 7 | 1.7344 | 52.73 | 2 | 197.0 | 1.4 | 70.2 | 2.7 |
| 0 2 7 | 1.7306 | 52.86 | 2 | 266.4 | 2.5 | 97.4 | 5.2 |
| 2 2 −5 | 1.7305 | 52.86 | 2 | 293.4 | 3.0 | 107.4 | 6.3 |
| 2 0 7 | 1.7305 | 52.86 | 2 | 286.3 | 2.9 | 104.7 | 6.0 |
| 0 2 −6 | 1.7284 | 52.93 | 2 | 158.0 | 0.9 | 57.3 | 1.8 |
| 1 1 −36 | 1.7263 | 53.00 | 2 | 192.6 | 1.3 | 73.9 | 3.0 |
| 0 1 37 | 1.7263 | 53.00 | 2 | 164.3 | 0.9 | 63.7 | 2.2 |
| 1 0 37 | 1.7263 | 53.00 | 2 | 184.0 | 1.2 | 70.8 | 2.7 |
| 1 2 −21 | 1.7247 | 53.05 | 2 | 634.5 | 14.0 | 224.8 | 27.5 |
| −1 1 22 | 1.7247 | 53.06 | 2 | 632.6 | 13.9 | 224.2 | 27.3 |
| 1 −1 22 | 1.7247 | 53.06 | 2 | 635.9 | 14.0 | 225.4 | 27.6 |
| 2 1 −21 | 1.7247 | 53.06 | 2 | 635.1 | 14.0 | 225.1 | 27.6 |
| 1 2 23 | 1.7247 | 53.06 | 2 | 631.2 | 13.8 | 223.6 | 27.2 |
| 2 1 23 | 1.7247 | 53.06 | 2 | 635.2 | 14.0 | 225.1 | 27.5 |
| 0 2 8 | 1.7239 | 53.08 | 2 | 207.4 | 1.5 | 70.4 | 2.7 |
| 2 2 −6 | 1.7239 | 53.08 | 2 | 157.3 | 0.9 | 52.1 | 1.5 |
| 2 0 8 | 1.7239 | 53.08 | 2 | 172.6 | 1.0 | 57.7 | 1.8 |
| 0 2 −7 | 1.7215 | 53.16 | 2 | 224.7 | 1.7 | 80.5 | 3.5 |
| 2 0 −7 | 1.7215 | 53.16 | 2 | 237.4 | 1.9 | 85.1 | 3.9 |
| 2 2 9 | 1.7214 | 53.16 | 2 | 246.9 | 2.1 | 88.6 | 4.3 |
| 0 2 9 | 1.7164 | 53.33 | 2 | 279.5 | 2.7 | 99.9 | 5.4 |
| 2 2 −7 | 1.7163 | 53.33 | 2 | 308.2 | 3.3 | 110.4 | 6.6 |
| 2 0 9 | 1.7163 | 53.33 | 2 | 301.1 | 3.1 | 107.8 | 6.3 |
| 0 2 −9 | 1.7050 | 53.72 | 2 | 163.3 | 0.9 | 61.2 | 2.0 |
| 2 0 −9 | 1.7050 | 53.72 | 2 | 169.9 | 1.0 | 63.7 | 2.2 |
| 2 2 11 | 1.7050 | 53.72 | 2 | 175.0 | 1.0 | 65.6 | 2.3 |
| 1 0 −37 | 1.7028 | 53.79 | 2 | 148.3 | 0.7 | 53.8 | 1.5 |
| 1 1 38 | 1.7028 | 53.79 | 2 | 155.3 | 0.8 | 56.5 | 1.7 |
| 1 1 −37 | 1.6913 | 54.19 | 2 | 237.6 | 1.9 | 87.2 | 4.0 |
| 0 1 38 | 1.6913 | 54.19 | 2 | 250.9 | 2.1 | 92.1 | 4.5 |
| 1 0 38 | 1.6913 | 54.19 | 2 | 241.7 | 1.9 | 88.7 | 4.1 |
| 1 2 −23 | 1.6818 | 54.52 | 2 | 135.8 | 0.6 | 56.0 | 1.6 |
| −1 1 24 | 1.6818 | 54.52 | 2 | 138.6 | 0.6 | 57.1 | 1.7 |
| 1 −1 24 | 1.6818 | 54.52 | 2 | 134.9 | 0.6 | 55.7 | 1.6 |
| 2 1 −23 | 1.6818 | 54.52 | 2 | 139.1 | 0.6 | 57.2 | 1.7 |
| 1 2 25 | 1.6818 | 54.52 | 2 | 136.1 | 0.6 | 56.1 | 1.6 |
| 2 1 25 | 1.6817 | 54.52 | 2 | 135.6 | 0.6 | 56.0 | 1.6 |
| 0 1 −38 | 1.6686 | 54.99 | 2 | 180.4 | 1.0 | 65.3 | 2.2 |
| 1 0 −38 | 1.6686 | 54.99 | 2 | 175.0 | 1.0 | 63.3 | 2.1 |
| 1 1 39 | 1.6686 | 54.99 | 2 | 168.2 | 0.9 | 60.8 | 1.9 |
| 0 2 −27 | 1.4572 | 63.82 | 2 | 186.1 | 0.8 | 73.3 | 2.2 |
| 2 0 −27 | 1.4572 | 63.82 | 2 | 195.6 | 0.9 | 77.2 | 2.4 |
| 2 2 29 | 1.4572 | 63.82 | 2 | 205.5 | 1.0 | 81.2 | 2.7 |
| 0 2 29 | 1.4464 | 64.36 | 2 | 289.0 | 1.9 | 114.7 | 5.3 |
| 2 2 −27 | 1.4464 | 64.36 | 2 | 317.4 | 2.3 | 125.9 | 6.4 |
| 2 0 29 | 1.4464 | 64.36 | 2 | 310.3 | 2.2 | 123.1 | 6.1 |
| 0 2 −28 | 1.4410 | 64.63 | 2 | 156.6 | 0.5 | 63.5 | 1.6 |
| 0 2 30 | 1.4302 | 65.18 | 2 | 277.3 | 1.7 | 114.5 | 5.2 |
| 2 2 −28 | 1.4302 | 65.18 | 2 | 214.1 | 1.0 | 89.4 | 3.2 |
| 2 0 30 | 1.4302 | 65.18 | 2 | 234.2 | 1.2 | 97.4 | 3.8 |
| 0 2 −29 | 1.4248 | 65.45 | 2 | 321.9 | 2.2 | 125.4 | 6.2 |
| 2 0 −29 | 1.4248 | 65.45 | 2 | 334.1 | 2.4 | 130.2 | 6.7 |
| 2 2 31 | 1.4248 | 65.45 | 2 | 343.3 | 2.6 | 133.8 | 7.1 |
| 0 2 31 | 1.4140 | 66.02 | 2 | 397.0 | 3.4 | 157.7 | 9.7 |
| 2 2 −29 | 1.4140 | 66.02 | 2 | 438.2 | 4.1 | 174.1 | 11.8 |
| 2 0 31 | 1.4140 | 66.02 | 2 | 429.0 | 3.9 | 170.5 | 11.3 |
| 0 2 32 | 1.3978 | 66.88 | 2 | 203.3 | 0.9 | 78.4 | 2.4 |
| 2 0 32 | 1.3978 | 66.88 | 2 | 163.3 | 0.6 | 62.6 | 1.5 |
| 0 2 −31 | 1.3924 | 67.17 | 2 | 298.3 | 1.8 | 119.5 | 5.4 |
| 2 0 −31 | 1.3924 | 67.17 | 2 | 310.0 | 2.0 | 124.2 | 5.9 |
| 2 2 33 | 1.3924 | 67.18 | 2 | 316.2 | 2.1 | 126.7 | 6.1 |
| 2 2 −33 | 1.3496 | 69.61 | 2 | 157.9 | 0.5 | 64.8 | 1.5 |

### Limits

Texture, absorption, anomalous scattering and diffuse scattering are left out. Each ordering is periodic, so lines that come only from its order would be weaker, broader or absent in a disordered sample.

The cell of ordering F2-1 is still the learned potential's, as DFT didn't relax it, so the peaks' shifts between the two cells are no test of either.

## Local structure and the atoms' vibrations of polymorph F2

The phonons here are calculated in the learned interatomic potential that was used for the structure search.

Total scattering and X-ray absorption fine structure see distances between atoms, blurred by vibration. Neighbours tend to move together, so the blur is less than their separate motions would give. For two atoms joined by the unit vector d, the mean square relative displacement is σ² = d·U₁·d + d·U₂·d − 2⟨(d·u₁)(d·u₂)⟩, where U is an atom's own mean square displacement and the last term is summed over all the phonons with their phases.

Polymorph F2 is an ensemble of orderings. This covers ordering F2-1 (Cm, 46 atoms) and ordering F2-3 (P1, 46 atoms), which stand for 69% and 31% of its weight at 300 K, each for itself and for any uncalculated orderings that are assigned to it.

### Ordering F2-1

The phonons are the learned potential's, from a supercell of 3450 atoms and a mesh of 20×20×2 wave vectors. Distances are those of its static structure, with no thermal expansion.

#### Near contacts

Each row is a set of contacts that symmetry makes equal, in the first shell of its two elements. Two elements are listed if their shortest distance is within 1.25 times the larger of their nearest-neighbour distances. A shell ends at the widest gap in their distances that begins within 1.35 times the shortest. σ² is in Å². The last column is the share of the two atoms' separate motion at 300 K that their moving together removes.

| Pair | Length (Å) | In the primitive cell | σ² at 20 K | σ² at 100 K | σ² at 200 K | σ² at 300 K | σ² at 450 K | σ² at 600 K | Correlation |
| --- | --- | --- | --- | --- | --- | --- | --- | --- | --- |
| Mg–Ga | 2.934 | 3 | 0.0048 | 0.0065 | 0.0103 | 0.0146 | 0.0213 | 0.0282 | 43% |
| Mg–Ga | 3.167 | 3 | 0.0052 | 0.0079 | 0.0130 | 0.0186 | 0.0273 | 0.0361 | 20% |
| Mg–Ga | 3.248 | 3 | 0.0057 | 0.0086 | 0.0144 | 0.0207 | 0.0304 | 0.0403 | 13% |
| Mg–Ga | 3.249 | 3 | 0.0057 | 0.0086 | 0.0144 | 0.0207 | 0.0304 | 0.0403 | 13% |
| Mg–Ge | 2.578 | 1 | 0.0033 | 0.0035 | 0.0046 | 0.0061 | 0.0086 | 0.0111 | 63% |
| Mg–Ge | 2.616 | 3 | 0.0036 | 0.0040 | 0.0055 | 0.0074 | 0.0104 | 0.0136 | 72% |
| Mg–Ge | 2.716 | 3 | 0.0042 | 0.0049 | 0.0072 | 0.0099 | 0.0142 | 0.0187 | 57% |
| Mg–Ge | 2.716 | 3 | 0.0042 | 0.0049 | 0.0071 | 0.0098 | 0.0142 | 0.0186 | 57% |
| Ga–Ge | 2.451 | 1 | 0.0019 | 0.0021 | 0.0028 | 0.0038 | 0.0054 | 0.0070 | 76% |
| Ga–Ge | 2.452 | 1 | 0.0019 | 0.0021 | 0.0028 | 0.0038 | 0.0054 | 0.0070 | 76% |
| Ga–Ge | 2.460 | 3 | 0.0021 | 0.0023 | 0.0032 | 0.0044 | 0.0063 | 0.0082 | 77% |
| Ga–Ge | 2.460 | 1 | 0.0019 | 0.0021 | 0.0029 | 0.0039 | 0.0055 | 0.0072 | 77% |
| Ga–Ge | 2.485 | 3 | 0.0022 | 0.0025 | 0.0036 | 0.0050 | 0.0072 | 0.0095 | 74% |
| Ga–Ge | 2.485 | 3 | 0.0022 | 0.0025 | 0.0036 | 0.0050 | 0.0072 | 0.0094 | 74% |
| Ga–Ge | 2.516 | 3 | 0.0023 | 0.0028 | 0.0041 | 0.0057 | 0.0082 | 0.0109 | 72% |
| Ga–Ge | 2.977 | 1 | 0.0062 | 0.0145 | 0.0273 | 0.0405 | 0.0605 | 0.0805 | −12% |
| Ge–Ge | 2.435 | 1 | 0.0018 | 0.0019 | 0.0026 | 0.0035 | 0.0049 | 0.0064 | 75% |
| Ge–Ge | 2.449 | 1 | 0.0018 | 0.0019 | 0.0025 | 0.0034 | 0.0048 | 0.0062 | 75% |
| Ge–Ge | 2.450 | 1 | 0.0018 | 0.0019 | 0.0025 | 0.0034 | 0.0048 | 0.0062 | 76% |
| Ge–Ge | 2.450 | 1 | 0.0018 | 0.0019 | 0.0025 | 0.0034 | 0.0048 | 0.0062 | 75% |
| Ge–Ge | 2.450 | 1 | 0.0018 | 0.0019 | 0.0025 | 0.0034 | 0.0048 | 0.0062 | 76% |
| Ge–Ge | 2.451 | 1 | 0.0018 | 0.0019 | 0.0026 | 0.0034 | 0.0048 | 0.0063 | 76% |
| Ge–Ge | 2.451 | 1 | 0.0018 | 0.0019 | 0.0026 | 0.0034 | 0.0048 | 0.0063 | 76% |
| Ge–Ge | 2.451 | 1 | 0.0018 | 0.0019 | 0.0026 | 0.0034 | 0.0048 | 0.0063 | 76% |
| Ge–Ge | 2.452 | 1 | 0.0018 | 0.0019 | 0.0026 | 0.0034 | 0.0048 | 0.0063 | 76% |
| Ge–Ge | 2.452 | 1 | 0.0018 | 0.0019 | 0.0026 | 0.0034 | 0.0048 | 0.0063 | 76% |
| Ge–Ge | 2.452 | 1 | 0.0018 | 0.0019 | 0.0026 | 0.0034 | 0.0048 | 0.0063 | 76% |
| Ge–Ge | 2.452 | 1 | 0.0018 | 0.0020 | 0.0026 | 0.0035 | 0.0049 | 0.0064 | 77% |
| Ge–Ge | 2.453 | 1 | 0.0018 | 0.0019 | 0.0026 | 0.0035 | 0.0049 | 0.0064 | 76% |
| Ge–Ge | 2.453 | 1 | 0.0018 | 0.0019 | 0.0026 | 0.0035 | 0.0049 | 0.0064 | 76% |
| Ge–Ge | 2.453 | 1 | 0.0018 | 0.0019 | 0.0026 | 0.0035 | 0.0049 | 0.0064 | 76% |
| Ge–Ge | 2.461 | 3 | 0.0018 | 0.0020 | 0.0027 | 0.0036 | 0.0051 | 0.0066 | 76% |
| Ge–Ge | 2.463 | 3 | 0.0018 | 0.0020 | 0.0027 | 0.0035 | 0.0050 | 0.0066 | 75% |
| Ge–Ge | 2.463 | 3 | 0.0018 | 0.0020 | 0.0027 | 0.0035 | 0.0050 | 0.0066 | 75% |
| Ge–Ge | 2.464 | 3 | 0.0018 | 0.0020 | 0.0027 | 0.0036 | 0.0050 | 0.0066 | 75% |
| Ge–Ge | 2.464 | 3 | 0.0018 | 0.0020 | 0.0027 | 0.0036 | 0.0050 | 0.0066 | 75% |
| Ge–Ge | 2.464 | 3 | 0.0018 | 0.0020 | 0.0027 | 0.0036 | 0.0050 | 0.0066 | 75% |
| Ge–Ge | 2.464 | 3 | 0.0018 | 0.0020 | 0.0027 | 0.0036 | 0.0050 | 0.0066 | 75% |
| Ge–Ge | 2.464 | 3 | 0.0018 | 0.0020 | 0.0027 | 0.0035 | 0.0050 | 0.0066 | 75% |
| Ge–Ge | 2.464 | 3 | 0.0018 | 0.0020 | 0.0027 | 0.0036 | 0.0050 | 0.0066 | 75% |
| Ge–Ge | 2.464 | 3 | 0.0018 | 0.0020 | 0.0027 | 0.0036 | 0.0051 | 0.0066 | 75% |
| Ge–Ge | 2.464 | 3 | 0.0018 | 0.0020 | 0.0027 | 0.0036 | 0.0050 | 0.0066 | 75% |
| Ge–Ge | 2.465 | 3 | 0.0018 | 0.0020 | 0.0027 | 0.0036 | 0.0051 | 0.0066 | 75% |
| Ge–Ge | 2.465 | 3 | 0.0019 | 0.0020 | 0.0027 | 0.0036 | 0.0051 | 0.0067 | 76% |
| Ge–Ge | 2.465 | 3 | 0.0019 | 0.0020 | 0.0027 | 0.0036 | 0.0051 | 0.0067 | 76% |
| Ge–Ge | 2.465 | 3 | 0.0018 | 0.0020 | 0.0027 | 0.0036 | 0.0051 | 0.0066 | 75% |
| Ge–Ge | 2.465 | 3 | 0.0018 | 0.0020 | 0.0027 | 0.0036 | 0.0051 | 0.0066 | 75% |
| Ge–Ge | 2.465 | 3 | 0.0018 | 0.0020 | 0.0027 | 0.0036 | 0.0051 | 0.0066 | 75% |
| Ge–Ge | 2.466 | 3 | 0.0019 | 0.0020 | 0.0027 | 0.0037 | 0.0052 | 0.0068 | 76% |
| Ge–Ge | 2.471 | 1 | 0.0018 | 0.0020 | 0.0026 | 0.0035 | 0.0050 | 0.0065 | 75% |
| Ge–Ge | 2.471 | 1 | 0.0018 | 0.0020 | 0.0026 | 0.0035 | 0.0050 | 0.0065 | 75% |
| Ge–Ge | 2.796 | 1 | 0.0038 | 0.0061 | 0.0107 | 0.0156 | 0.0231 | 0.0307 | 34% |

Where a shell is narrow, a measurement sees its thermal σ² and the static variance of its lengths added together. By kind, and split at any gap of over 0.2 Å, these are:

| Pair | Contacts in the primitive cell | Mean length (Å) | Static variance (Å²) | Thermal σ² at 20 K (Å²) | At 300 K | Range of lengths (Å) | Range of σ² at 300 K |
| --- | --- | --- | --- | --- | --- | --- | --- |
| Mg–Ga from 2.93 Å | 3 | 2.934 | 0.0000 | 0.0048 | 0.0146 | 2.934 to 2.934 | 0.0146 to 0.0146 |
| Mg–Ga from 3.17 Å | 9 | 3.221 | 0.0015 | 0.0056 | 0.0200 | 3.167 to 3.249 | 0.0186 to 0.0207 |
| Mg–Ge | 10 | 2.672 | 0.0030 | 0.0039 | 0.0087 | 2.578 to 2.716 | 0.0061 to 0.0099 |
| Ga–Ge from 2.45 Å | 15 | 2.480 | 0.0005 | 0.0022 | 0.0048 | 2.451 to 2.516 | 0.0038 to 0.0057 |
| Ga–Ge from 2.98 Å | 1 | 2.977 | 0.0000 | 0.0062 | 0.0405 | 2.977 to 2.977 | 0.0405 to 0.0405 |
| Ge–Ge from 2.44 Å | 71 | 2.461 | 0.0000 | 0.0018 | 0.0035 | 2.435 to 2.471 | 0.0034 to 0.0037 |
| Ge–Ge from 2.80 Å | 1 | 2.796 | 0.0000 | 0.0038 | 0.0156 | 2.796 to 2.796 | 0.0156 to 0.0156 |

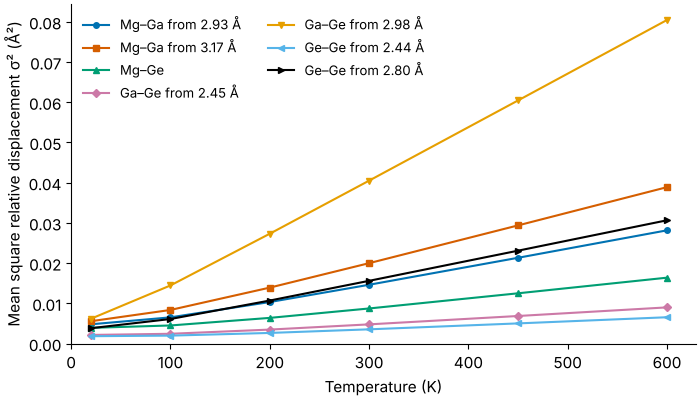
The mean σ² of each kind of near contact in ordering F2-1. A stiff bond has a small value that rises slowly.

#### Pair distribution

Every pair within 13.5 Å adds a Gaussian of variance σ² at its distance. With ρᵢⱼ(r) the pairs of two elements per Å and per atom, each counted from both of its atoms, ρ the atoms per Å³ and w an element's weight, G(r) = Σ wᵢ·wⱼ·ρᵢⱼ(r)/(⟨w⟩²·r) − 4πr·ρ. Here ρ = 1/22.300. For X-rays w is taken as the atomic number, and for neutrons it is the natural element's scattering length in pymatgen's table. At 300 K, in 1/Å²:

| r (Å) | X-rays | neutrons |
| --- | --- | --- |
| 1.20 | −0.68 | −0.68 |
| 1.30 | −0.73 | −0.73 |
| 1.40 | −0.79 | −0.79 |
| 1.50 | −0.85 | −0.85 |
| 1.60 | −0.90 | −0.90 |
| 1.70 | −0.96 | −0.96 |
| 1.80 | −1.01 | −1.01 |
| 1.90 | −1.07 | −1.07 |
| 2.00 | −1.13 | −1.13 |
| 2.10 | −1.18 | −1.18 |
| 2.20 | −1.24 | −1.24 |
| 2.30 | −0.98 | −0.99 |
| 2.40 | 4.92 | 4.79 |
| 2.50 | 7.17 | 7.02 |
| 2.60 | −0.30 | −0.19 |
| 2.70 | −1.22 | −1.06 |
| 2.80 | −1.36 | −1.25 |
| 2.90 | −1.48 | −1.42 |
| 3.00 | −1.55 | −1.50 |
| 3.10 | −1.60 | −1.54 |
| 3.20 | −1.66 | −1.58 |
| 3.30 | −1.74 | −1.68 |
| 3.40 | −1.86 | −1.82 |
| 3.50 | −1.95 | −1.94 |
| 3.60 | −2.02 | −2.01 |
| 3.70 | −1.98 | −1.98 |
| 3.80 | −0.97 | −0.99 |
| 3.90 | 3.55 | 3.46 |
| 4.00 | 8.84 | 8.66 |
| 4.10 | 5.99 | 5.86 |
| 4.20 | 0.25 | 0.21 |
| 4.30 | −1.77 | −1.79 |
| 4.40 | −1.89 | −1.92 |
| 4.50 | −0.78 | −0.83 |
| 4.60 | 2.59 | 2.50 |
| 4.70 | 5.53 | 5.44 |
| 4.80 | 3.64 | 3.61 |
| 4.90 | −0.15 | −0.10 |
| 5.00 | −1.97 | −1.88 |
| 5.10 | −2.43 | −2.31 |
| 5.20 | −2.59 | −2.48 |
| 5.30 | −2.75 | −2.67 |
| 5.40 | −2.76 | −2.72 |
| 5.50 | −2.07 | −2.07 |
| 5.60 | −0.39 | −0.42 |
| 5.70 | 0.56 | 0.50 |
| 5.80 | −0.63 | −0.67 |
| 5.90 | −2.00 | −2.02 |
| 6.00 | −1.51 | −1.55 |
| 6.10 | 1.36 | 1.28 |
| 6.20 | 3.25 | 3.21 |
| 6.30 | 0.85 | 0.93 |
| 6.40 | −2.01 | −1.83 |
| 6.50 | −2.89 | −2.70 |
| 6.60 | −2.99 | −2.83 |
| 6.70 | −2.45 | −2.35 |
| 6.80 | 0.42 | 0.43 |
| 6.90 | 5.30 | 5.20 |
| 7.00 | 6.28 | 6.14 |
| 7.10 | 2.14 | 2.04 |
| 7.20 | −0.22 | −0.29 |
| 7.30 | 1.39 | 1.30 |
| 7.40 | 2.45 | 2.36 |
| 7.50 | 0.33 | 0.29 |
| 7.60 | −1.87 | −1.85 |
| 7.70 | −2.65 | −2.59 |
| 7.80 | −2.81 | −2.77 |
| 7.90 | −1.67 | −1.68 |
| 8.00 | 0.43 | 0.36 |

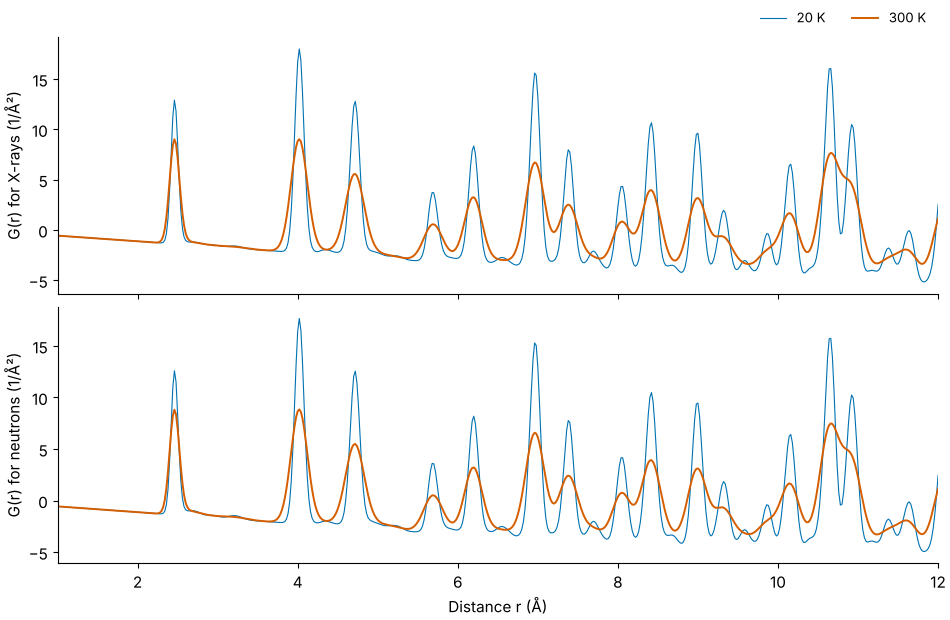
The reduced pair distribution function of ordering F2-1 at 20 and 300 K, weighted for X-rays and for neutrons. The peaks' widths come from harmonic vibration alone, with no instrument's blur.

#### Kinetic energies and isotopes

An atom's kinetic energy K is half of its share of every mode's energy, and its mean force constant is its mass times its mean square angular frequency. K exceeds the classical 3kT/2 by an amount that, when hot, goes as the force constant over the mass, so among one element's sites the stiffest draws the heavy isotopes most. Modes too soft to count elsewhere are given their classical energy here. For a nominal isotope one unit heavier than the element's mean mass m, whether or not it has one, ln β = (K/kT − 3/2)/(m + 1), to first order in the mass. For the first site below at 300 K that is (42.491/25.852 − 1.5)/(24.30 + 1) = 5.68×10⁻³. Between two phases at equilibrium the difference of their 1000 ln β is the vibrational part of the fractionation, per thousand. In the heaviest elements the nucleus's size matters more.

| Element | Atoms | Nearest neighbour (Å) | K at 20 K (meV) | K at 300 K | K at 600 K | Force constant (N/m) | 1000 ln β at 300 K | At 600 K |
| --- | --- | --- | --- | --- | --- | --- | --- | --- |
| Mg | 1 | 2.716 | 20.029 | 42.491 | 79.447 | 73 | 5.68 | 1.44 |
| Mg | 1 | 2.578 | 21.984 | 43.245 | 79.838 | 89 | 6.83 | 1.74 |
| Ga | 1 | 2.451 | 15.253 | 41.134 | 78.751 | 133 | 1.29 | 0.33 |
| Ga | 1 | 2.452 | 15.260 | 41.136 | 78.752 | 133 | 1.29 | 0.33 |
| Ga | 1 | 2.460 | 14.970 | 41.142 | 78.757 | 133 | 1.29 | 0.33 |
| Ga | 1 | 2.460 | 14.852 | 41.000 | 78.682 | 125 | 1.22 | 0.31 |
| Ge | 1 | 2.450 | 17.757 | 41.932 | 79.162 | 186 | 1.66 | 0.42 |
| Ge | 1 | 2.450 | 17.733 | 41.923 | 79.157 | 185 | 1.65 | 0.42 |
| Ge | 1 | 2.451 | 17.752 | 41.930 | 79.160 | 186 | 1.66 | 0.42 |
| Ge | 1 | 2.453 | 17.702 | 41.914 | 79.152 | 185 | 1.65 | 0.42 |
| Ge | 1 | 2.485 | 15.464 | 41.252 | 78.812 | 145 | 1.30 | 0.33 |
| Ge | 1 | 2.452 | 17.253 | 41.773 | 79.080 | 176 | 1.57 | 0.40 |
| Ge | 1 | 2.485 | 15.468 | 41.252 | 78.813 | 145 | 1.30 | 0.33 |
| Ge | 1 | 2.451 | 17.251 | 41.773 | 79.080 | 176 | 1.57 | 0.40 |
| Ge | 1 | 2.452 | 17.724 | 41.921 | 79.156 | 185 | 1.65 | 0.42 |
| Ge | 1 | 2.453 | 17.564 | 41.873 | 79.131 | 182 | 1.63 | 0.41 |
| Ge | 1 | 2.453 | 17.704 | 41.915 | 79.153 | 185 | 1.65 | 0.42 |
| Ge | 1 | 2.453 | 17.567 | 41.874 | 79.132 | 183 | 1.63 | 0.41 |
| Ge | 1 | 2.452 | 17.744 | 41.927 | 79.159 | 186 | 1.65 | 0.42 |
| Ge | 1 | 2.450 | 17.763 | 41.934 | 79.163 | 186 | 1.66 | 0.42 |
| Ge | 1 | 2.452 | 17.726 | 41.922 | 79.156 | 185 | 1.65 | 0.42 |
| Ge | 1 | 2.465 | 17.620 | 41.881 | 79.135 | 183 | 1.63 | 0.41 |
| Ge | 1 | 2.465 | 17.616 | 41.880 | 79.135 | 183 | 1.63 | 0.41 |
| Ge | 1 | 2.450 | 17.728 | 41.921 | 79.156 | 185 | 1.65 | 0.42 |
| Ge | 1 | 2.452 | 17.742 | 41.927 | 79.159 | 186 | 1.65 | 0.42 |
| Ge | 1 | 2.451 | 17.757 | 41.932 | 79.161 | 186 | 1.66 | 0.42 |
| Ge | 1 | 2.450 | 17.759 | 41.933 | 79.162 | 186 | 1.66 | 0.42 |
| Ge | 1 | 2.449 | 17.737 | 41.925 | 79.158 | 186 | 1.65 | 0.42 |
| Ge | 1 | 2.451 | 17.749 | 41.929 | 79.160 | 186 | 1.66 | 0.42 |
| Ge | 1 | 2.453 | 17.688 | 41.909 | 79.150 | 185 | 1.64 | 0.42 |
| Ge | 1 | 2.435 | 17.068 | 41.783 | 79.087 | 177 | 1.58 | 0.40 |
| Ge | 1 | 2.460 | 17.191 | 41.754 | 79.070 | 175 | 1.56 | 0.40 |
| Ge | 1 | 2.516 | 15.324 | 41.316 | 78.847 | 150 | 1.33 | 0.34 |
| Ge | 1 | 2.435 | 17.484 | 41.847 | 79.118 | 181 | 1.61 | 0.41 |
| Ge | 1 | 2.451 | 17.722 | 41.920 | 79.156 | 185 | 1.65 | 0.42 |
| Ge | 1 | 2.453 | 17.692 | 41.919 | 79.155 | 185 | 1.65 | 0.42 |
| Ge | 1 | 2.452 | 17.705 | 41.915 | 79.153 | 185 | 1.65 | 0.42 |
| Ge | 1 | 2.452 | 17.532 | 41.863 | 79.126 | 182 | 1.62 | 0.41 |
| Ge | 1 | 2.452 | 17.747 | 41.929 | 79.160 | 186 | 1.66 | 0.42 |
| Ge | 1 | 2.449 | 17.765 | 41.935 | 79.163 | 186 | 1.66 | 0.42 |
| Ge | 1 | 2.452 | 17.725 | 41.921 | 79.156 | 185 | 1.65 | 0.42 |
| Ge | 1 | 2.465 | 17.623 | 41.883 | 79.136 | 183 | 1.63 | 0.42 |
| Ge | 1 | 2.465 | 17.617 | 41.881 | 79.135 | 183 | 1.63 | 0.41 |
| Ge | 1 | 2.450 | 17.730 | 41.923 | 79.157 | 185 | 1.65 | 0.42 |
| Ge | 1 | 2.451 | 17.743 | 41.927 | 79.159 | 186 | 1.65 | 0.42 |
| Ge | 1 | 2.451 | 17.760 | 41.933 | 79.162 | 186 | 1.66 | 0.42 |

### Ordering F2-3

The phonons are the learned potential's, from a supercell of 3450 atoms and a mesh of 20×20×2 wave vectors. Distances are those of its static structure, with no thermal expansion.

#### Near contacts

Each row is a set of contacts that symmetry makes equal, in the first shell of its two elements. Two elements are listed if their shortest distance is within 1.25 times the larger of their nearest-neighbour distances. A shell ends at the widest gap in their distances that begins within 1.35 times the shortest. σ² is in Å². The last column is the share of the two atoms' separate motion at 300 K that their moving together removes.

| Pair | Length (Å) | In the primitive cell | σ² at 20 K | σ² at 100 K | σ² at 200 K | σ² at 300 K | σ² at 450 K | σ² at 600 K | Correlation |
| --- | --- | --- | --- | --- | --- | --- | --- | --- | --- |
| Mg–Ga | 2.782 | 3 | 0.0045 | 0.0056 | 0.0084 | 0.0117 | 0.0169 | 0.0223 | 56% |
| Mg–Ga | 2.934 | 3 | 0.0048 | 0.0065 | 0.0103 | 0.0146 | 0.0213 | 0.0282 | 43% |
| Mg–Ga | 3.167 | 3 | 0.0052 | 0.0079 | 0.0130 | 0.0186 | 0.0273 | 0.0361 | 20% |
| Mg–Ga | 3.223 | 3 | 0.0060 | 0.0094 | 0.0159 | 0.0230 | 0.0339 | 0.0449 | 13% |
| Mg–Ge | 2.578 | 1 | 0.0033 | 0.0035 | 0.0046 | 0.0061 | 0.0086 | 0.0111 | 63% |
| Mg–Ge | 2.616 | 3 | 0.0036 | 0.0040 | 0.0055 | 0.0074 | 0.0104 | 0.0136 | 72% |
| Mg–Ge | 2.672 | 3 | 0.0041 | 0.0047 | 0.0067 | 0.0093 | 0.0133 | 0.0174 | 63% |
| Mg–Ge | 3.235 | 3 | 0.0061 | 0.0098 | 0.0168 | 0.0244 | 0.0360 | 0.0477 | 5% |
| Ga–Ge | 2.438 | 3 | 0.0020 | 0.0022 | 0.0030 | 0.0041 | 0.0059 | 0.0077 | 78% |
| Ga–Ge | 2.451 | 1 | 0.0019 | 0.0021 | 0.0028 | 0.0038 | 0.0053 | 0.0070 | 76% |
| Ga–Ge | 2.460 | 3 | 0.0021 | 0.0023 | 0.0032 | 0.0044 | 0.0063 | 0.0082 | 77% |
| Ga–Ge | 2.460 | 1 | 0.0019 | 0.0021 | 0.0029 | 0.0039 | 0.0055 | 0.0072 | 77% |
| Ga–Ge | 2.503 | 3 | 0.0023 | 0.0027 | 0.0039 | 0.0054 | 0.0079 | 0.0103 | 72% |
| Ga–Ge | 2.516 | 3 | 0.0023 | 0.0028 | 0.0041 | 0.0057 | 0.0082 | 0.0109 | 72% |
| Ga–Ge | 2.832 | 1 | 0.0044 | 0.0077 | 0.0138 | 0.0203 | 0.0301 | 0.0400 | 21% |
| Ga–Ge | 2.978 | 1 | 0.0062 | 0.0144 | 0.0272 | 0.0404 | 0.0603 | 0.0803 | −12% |
| Ge–Ge | 2.436 | 1 | 0.0018 | 0.0019 | 0.0026 | 0.0035 | 0.0049 | 0.0064 | 75% |
| Ge–Ge | 2.449 | 1 | 0.0018 | 0.0019 | 0.0025 | 0.0034 | 0.0048 | 0.0062 | 76% |
| Ge–Ge | 2.449 | 1 | 0.0018 | 0.0019 | 0.0025 | 0.0034 | 0.0048 | 0.0062 | 75% |
| Ge–Ge | 2.450 | 1 | 0.0018 | 0.0019 | 0.0025 | 0.0034 | 0.0048 | 0.0062 | 76% |
| Ge–Ge | 2.450 | 1 | 0.0018 | 0.0019 | 0.0025 | 0.0034 | 0.0048 | 0.0062 | 76% |
| Ge–Ge | 2.451 | 1 | 0.0018 | 0.0019 | 0.0026 | 0.0034 | 0.0048 | 0.0063 | 76% |
| Ge–Ge | 2.451 | 1 | 0.0018 | 0.0019 | 0.0026 | 0.0034 | 0.0048 | 0.0063 | 76% |
| Ge–Ge | 2.451 | 1 | 0.0018 | 0.0019 | 0.0026 | 0.0034 | 0.0048 | 0.0063 | 76% |
| Ge–Ge | 2.452 | 1 | 0.0018 | 0.0019 | 0.0026 | 0.0034 | 0.0048 | 0.0063 | 76% |
| Ge–Ge | 2.452 | 1 | 0.0018 | 0.0019 | 0.0026 | 0.0034 | 0.0048 | 0.0063 | 76% |
| Ge–Ge | 2.452 | 1 | 0.0018 | 0.0019 | 0.0026 | 0.0034 | 0.0048 | 0.0063 | 76% |
| Ge–Ge | 2.452 | 1 | 0.0018 | 0.0020 | 0.0026 | 0.0035 | 0.0049 | 0.0064 | 77% |
| Ge–Ge | 2.453 | 1 | 0.0018 | 0.0020 | 0.0026 | 0.0035 | 0.0049 | 0.0064 | 76% |
| Ge–Ge | 2.453 | 1 | 0.0018 | 0.0020 | 0.0026 | 0.0035 | 0.0049 | 0.0064 | 76% |
| Ge–Ge | 2.453 | 1 | 0.0018 | 0.0019 | 0.0026 | 0.0035 | 0.0049 | 0.0064 | 76% |
| Ge–Ge | 2.458 | 1 | 0.0019 | 0.0020 | 0.0028 | 0.0037 | 0.0052 | 0.0069 | 77% |
| Ge–Ge | 2.461 | 3 | 0.0018 | 0.0020 | 0.0027 | 0.0036 | 0.0051 | 0.0066 | 76% |
| Ge–Ge | 2.463 | 3 | 0.0018 | 0.0020 | 0.0027 | 0.0036 | 0.0051 | 0.0067 | 76% |
| Ge–Ge | 2.464 | 3 | 0.0018 | 0.0020 | 0.0027 | 0.0036 | 0.0050 | 0.0066 | 75% |
| Ge–Ge | 2.464 | 3 | 0.0018 | 0.0020 | 0.0027 | 0.0036 | 0.0050 | 0.0066 | 75% |
| Ge–Ge | 2.464 | 3 | 0.0018 | 0.0020 | 0.0027 | 0.0036 | 0.0051 | 0.0066 | 75% |
| Ge–Ge | 2.464 | 3 | 0.0018 | 0.0020 | 0.0027 | 0.0036 | 0.0050 | 0.0066 | 75% |
| Ge–Ge | 2.464 | 3 | 0.0018 | 0.0020 | 0.0027 | 0.0035 | 0.0050 | 0.0066 | 75% |
| Ge–Ge | 2.464 | 3 | 0.0018 | 0.0020 | 0.0027 | 0.0036 | 0.0050 | 0.0066 | 75% |
| Ge–Ge | 2.464 | 3 | 0.0018 | 0.0020 | 0.0027 | 0.0036 | 0.0050 | 0.0066 | 75% |
| Ge–Ge | 2.464 | 3 | 0.0018 | 0.0020 | 0.0027 | 0.0036 | 0.0051 | 0.0066 | 75% |
| Ge–Ge | 2.464 | 3 | 0.0018 | 0.0020 | 0.0027 | 0.0036 | 0.0050 | 0.0066 | 75% |
| Ge–Ge | 2.464 | 3 | 0.0018 | 0.0020 | 0.0027 | 0.0036 | 0.0050 | 0.0066 | 75% |
| Ge–Ge | 2.465 | 3 | 0.0018 | 0.0020 | 0.0027 | 0.0036 | 0.0051 | 0.0066 | 75% |
| Ge–Ge | 2.465 | 3 | 0.0019 | 0.0020 | 0.0027 | 0.0036 | 0.0051 | 0.0067 | 76% |
| Ge–Ge | 2.465 | 3 | 0.0018 | 0.0020 | 0.0027 | 0.0036 | 0.0051 | 0.0066 | 75% |
| Ge–Ge | 2.465 | 3 | 0.0018 | 0.0020 | 0.0027 | 0.0036 | 0.0051 | 0.0066 | 75% |
| Ge–Ge | 2.465 | 3 | 0.0018 | 0.0020 | 0.0027 | 0.0036 | 0.0051 | 0.0066 | 75% |
| Ge–Ge | 2.466 | 3 | 0.0019 | 0.0020 | 0.0027 | 0.0037 | 0.0052 | 0.0068 | 76% |
| Ge–Ge | 2.471 | 1 | 0.0018 | 0.0020 | 0.0026 | 0.0035 | 0.0050 | 0.0065 | 75% |
| Ge–Ge | 2.471 | 1 | 0.0018 | 0.0020 | 0.0026 | 0.0035 | 0.0050 | 0.0065 | 75% |

Where a shell is narrow, a measurement sees its thermal σ² and the static variance of its lengths added together. By kind, and split at any gap of over 0.2 Å, these are:

| Pair | Contacts in the primitive cell | Mean length (Å) | Static variance (Å²) | Thermal σ² at 20 K (Å²) | At 300 K | Range of lengths (Å) | Range of σ² at 300 K |
| --- | --- | --- | --- | --- | --- | --- | --- |
| Mg–Ga from 2.78 Å | 6 | 2.858 | 0.0058 | 0.0047 | 0.0132 | 2.782 to 2.934 | 0.0117 to 0.0146 |
| Mg–Ga from 3.17 Å | 6 | 3.195 | 0.0008 | 0.0056 | 0.0208 | 3.167 to 3.223 | 0.0186 to 0.0230 |
| Mg–Ge from 2.58 Å | 7 | 2.635 | 0.0012 | 0.0038 | 0.0080 | 2.578 to 2.672 | 0.0061 to 0.0093 |
| Mg–Ge from 3.23 Å | 3 | 3.235 | 0.0000 | 0.0061 | 0.0244 | 3.235 to 3.235 | 0.0244 to 0.0244 |
| Ga–Ge from 2.44 Å | 14 | 2.476 | 0.0009 | 0.0021 | 0.0048 | 2.438 to 2.516 | 0.0038 to 0.0057 |
| Ga–Ge from 2.83 Å | 2 | 2.905 | 0.0053 | 0.0053 | 0.0304 | 2.832 to 2.978 | 0.0203 to 0.0404 |
| Ge–Ge | 72 | 2.461 | 0.0000 | 0.0018 | 0.0035 | 2.436 to 2.471 | 0.0034 to 0.0037 |

#### Pair distribution

Every pair within 13.5 Å adds a Gaussian of variance σ² at its distance. With ρᵢⱼ(r) the pairs of two elements per Å and per atom, each counted from both of its atoms, ρ the atoms per Å³ and w an element's weight, G(r) = Σ wᵢ·wⱼ·ρᵢⱼ(r)/(⟨w⟩²·r) − 4πr·ρ. Here ρ = 1/22.285. For X-rays w is taken as the atomic number, and for neutrons it is the natural element's scattering length in pymatgen's table. At 300 K, in 1/Å²:

| r (Å) | X-rays | neutrons |
| --- | --- | --- |
| 1.20 | −0.68 | −0.68 |
| 1.30 | −0.73 | −0.73 |
| 1.40 | −0.79 | −0.79 |
| 1.50 | −0.85 | −0.85 |
| 1.60 | −0.90 | −0.90 |
| 1.70 | −0.96 | −0.96 |
| 1.80 | −1.01 | −1.01 |
| 1.90 | −1.07 | −1.07 |
| 2.00 | −1.13 | −1.13 |
| 2.10 | −1.18 | −1.18 |
| 2.20 | −1.24 | −1.24 |
| 2.30 | −0.96 | −0.97 |
| 2.40 | 5.01 | 4.87 |
| 2.50 | 7.09 | 6.95 |
| 2.60 | −0.33 | −0.22 |
| 2.70 | −1.25 | −1.12 |
| 2.80 | −1.37 | −1.29 |
| 2.90 | −1.46 | −1.39 |
| 3.00 | −1.53 | −1.47 |
| 3.10 | −1.59 | −1.52 |
| 3.20 | −1.66 | −1.58 |
| 3.30 | −1.75 | −1.69 |
| 3.40 | −1.86 | −1.83 |
| 3.50 | −1.95 | −1.94 |
| 3.60 | −2.02 | −2.01 |
| 3.70 | −1.97 | −1.97 |
| 3.80 | −0.93 | −0.95 |
| 3.90 | 3.58 | 3.49 |
| 4.00 | 8.81 | 8.63 |
| 4.10 | 5.97 | 5.84 |
| 4.20 | 0.26 | 0.22 |
| 4.30 | −1.79 | −1.80 |
| 4.40 | −1.90 | −1.93 |
| 4.50 | −0.74 | −0.79 |
| 4.60 | 2.61 | 2.52 |
| 4.70 | 5.49 | 5.40 |
| 4.80 | 3.57 | 3.55 |
| 4.90 | −0.18 | −0.14 |
| 5.00 | −1.95 | −1.87 |
| 5.10 | −2.40 | −2.28 |
| 5.20 | −2.59 | −2.47 |
| 5.30 | −2.75 | −2.68 |
| 5.40 | −2.76 | −2.72 |
| 5.50 | −2.06 | −2.06 |
| 5.60 | −0.38 | −0.41 |
| 5.70 | 0.56 | 0.50 |
| 5.80 | −0.63 | −0.67 |
| 5.90 | −1.98 | −2.00 |
| 6.00 | −1.47 | −1.51 |
| 6.10 | 1.37 | 1.29 |
| 6.20 | 3.21 | 3.17 |
| 6.30 | 0.82 | 0.91 |
| 6.40 | −2.00 | −1.83 |
| 6.50 | −2.90 | −2.71 |
| 6.60 | −3.00 | −2.84 |
| 6.70 | −2.41 | −2.31 |
| 6.80 | 0.47 | 0.48 |
| 6.90 | 5.30 | 5.20 |
| 7.00 | 6.25 | 6.11 |
| 7.10 | 2.13 | 2.04 |
| 7.20 | −0.22 | −0.30 |
| 7.30 | 1.36 | 1.26 |
| 7.40 | 2.41 | 2.31 |
| 7.50 | 0.31 | 0.27 |
| 7.60 | −1.88 | −1.86 |
| 7.70 | −2.65 | −2.60 |
| 7.80 | −2.77 | −2.74 |
| 7.90 | −1.58 | −1.59 |
| 8.00 | 0.49 | 0.42 |

#### Kinetic energies and isotopes

An atom's kinetic energy K is half of its share of every mode's energy, and its mean force constant is its mass times its mean square angular frequency. K exceeds the classical 3kT/2 by an amount that, when hot, goes as the force constant over the mass, so among one element's sites the stiffest draws the heavy isotopes most. Modes too soft to count elsewhere are given their classical energy here. For a nominal isotope one unit heavier than the element's mean mass m, whether or not it has one, ln β = (K/kT − 3/2)/(m + 1), to first order in the mass. For the first site below at 300 K that is (42.294/25.852 − 1.5)/(24.30 + 1) = 5.38×10⁻³. Between two phases at equilibrium the difference of their 1000 ln β is the vibrational part of the fractionation, per thousand. In the heaviest elements the nucleus's size matters more.

| Element | Atoms | Nearest neighbour (Å) | K at 20 K (meV) | K at 300 K | K at 600 K | Force constant (N/m) | 1000 ln β at 300 K | At 600 K |
| --- | --- | --- | --- | --- | --- | --- | --- | --- |
| Mg | 1 | 2.672 | 19.344 | 42.294 | 79.346 | 69 | 5.38 | 1.37 |
| Mg | 1 | 2.578 | 21.979 | 43.243 | 79.837 | 89 | 6.83 | 1.74 |
| Ga | 1 | 2.438 | 15.578 | 41.382 | 78.881 | 147 | 1.42 | 0.36 |
| Ga | 1 | 2.451 | 14.957 | 41.039 | 78.702 | 127 | 1.24 | 0.31 |
| Ga | 1 | 2.460 | 14.967 | 41.141 | 78.756 | 133 | 1.29 | 0.33 |
| Ga | 1 | 2.460 | 14.852 | 41.000 | 78.682 | 125 | 1.22 | 0.31 |
| Ge | 1 | 2.450 | 17.757 | 41.932 | 79.162 | 186 | 1.66 | 0.42 |
| Ge | 1 | 2.449 | 17.735 | 41.924 | 79.158 | 186 | 1.65 | 0.42 |
| Ge | 1 | 2.451 | 17.751 | 41.930 | 79.160 | 186 | 1.66 | 0.42 |
| Ge | 1 | 2.453 | 17.687 | 41.909 | 79.150 | 185 | 1.64 | 0.42 |
| Ge | 1 | 2.451 | 17.281 | 41.784 | 79.085 | 177 | 1.58 | 0.40 |
| Ge | 1 | 2.503 | 15.442 | 41.252 | 78.813 | 145 | 1.30 | 0.33 |
| Ge | 1 | 2.458 | 17.429 | 41.832 | 79.110 | 180 | 1.60 | 0.41 |
| Ge | 1 | 2.452 | 17.723 | 41.921 | 79.156 | 185 | 1.65 | 0.42 |
| Ge | 1 | 2.438 | 16.809 | 41.633 | 79.008 | 168 | 1.50 | 0.38 |
| Ge | 1 | 2.453 | 17.642 | 41.900 | 79.145 | 184 | 1.64 | 0.42 |
| Ge | 1 | 2.453 | 17.693 | 41.911 | 79.151 | 185 | 1.65 | 0.42 |
| Ge | 1 | 2.453 | 17.562 | 41.873 | 79.131 | 182 | 1.63 | 0.41 |
| Ge | 1 | 2.452 | 17.744 | 41.928 | 79.159 | 186 | 1.65 | 0.42 |
| Ge | 1 | 2.449 | 17.765 | 41.935 | 79.163 | 186 | 1.66 | 0.42 |
| Ge | 1 | 2.452 | 17.715 | 41.918 | 79.154 | 185 | 1.65 | 0.42 |
| Ge | 1 | 2.465 | 17.622 | 41.883 | 79.136 | 183 | 1.63 | 0.42 |
| Ge | 1 | 2.465 | 17.617 | 41.881 | 79.135 | 183 | 1.63 | 0.41 |
| Ge | 1 | 2.450 | 17.730 | 41.922 | 79.157 | 185 | 1.65 | 0.42 |
| Ge | 1 | 2.452 | 17.743 | 41.927 | 79.159 | 186 | 1.65 | 0.42 |
| Ge | 1 | 2.451 | 17.759 | 41.933 | 79.162 | 186 | 1.66 | 0.42 |
| Ge | 1 | 2.450 | 17.747 | 41.928 | 79.160 | 186 | 1.66 | 0.42 |
| Ge | 1 | 2.449 | 17.729 | 41.922 | 79.156 | 185 | 1.65 | 0.42 |
| Ge | 1 | 2.451 | 17.744 | 41.927 | 79.159 | 186 | 1.65 | 0.42 |
| Ge | 1 | 2.453 | 17.684 | 41.908 | 79.149 | 185 | 1.64 | 0.42 |
| Ge | 1 | 2.436 | 17.066 | 41.783 | 79.087 | 177 | 1.58 | 0.40 |
| Ge | 1 | 2.460 | 17.190 | 41.754 | 79.070 | 175 | 1.56 | 0.40 |
| Ge | 1 | 2.516 | 15.325 | 41.315 | 78.847 | 150 | 1.33 | 0.34 |
| Ge | 1 | 2.436 | 17.481 | 41.845 | 79.117 | 181 | 1.61 | 0.41 |
| Ge | 1 | 2.451 | 17.718 | 41.919 | 79.155 | 185 | 1.65 | 0.42 |
| Ge | 1 | 2.453 | 17.689 | 41.918 | 79.155 | 185 | 1.65 | 0.42 |
| Ge | 1 | 2.452 | 17.704 | 41.915 | 79.153 | 185 | 1.65 | 0.42 |
| Ge | 1 | 2.452 | 17.531 | 41.863 | 79.126 | 182 | 1.62 | 0.41 |
| Ge | 1 | 2.452 | 17.734 | 41.924 | 79.158 | 186 | 1.65 | 0.42 |
| Ge | 1 | 2.449 | 17.759 | 41.932 | 79.162 | 186 | 1.66 | 0.42 |
| Ge | 1 | 2.452 | 17.725 | 41.921 | 79.156 | 185 | 1.65 | 0.42 |
| Ge | 1 | 2.465 | 17.614 | 41.880 | 79.134 | 183 | 1.63 | 0.41 |
| Ge | 1 | 2.465 | 17.608 | 41.877 | 79.133 | 183 | 1.63 | 0.41 |
| Ge | 1 | 2.450 | 17.719 | 41.918 | 79.155 | 185 | 1.65 | 0.42 |
| Ge | 1 | 2.451 | 17.738 | 41.925 | 79.158 | 186 | 1.65 | 0.42 |
| Ge | 1 | 2.451 | 17.754 | 41.931 | 79.161 | 186 | 1.66 | 0.42 |

### Limits

The motion is harmonic, so the peaks are symmetric. These values have no error bar of their own.

## Electron–phonon coupling and superconductivity of MgGa2Ge20 in polymorph F2

Structure: F2-1 (Cm), 46 atoms, which stands for 69% of the polymorph's weight at 300 K; these results are for that ordering alone

Phonons scatter a metal's electrons between states at the Fermi level, and the strength λ of that scattering sets their extra mass and whether they pair. It is λ = N Σ ⟨|∂H/∂q|²⟩/ω², summed over the modes of a supercell, where N is its density of states for one spin, q is a mode's mass-weighted amplitude, and the mean is over pairs of states at the Fermi level.

The modes are sorted by frequency into groups. A group's modes are displaced together, each by A/ω with a random sign, so that the mean square change ΔH of the Hamiltonian is A² times the group's sum, apart from cross terms that average out over patterns of signs. A is set so that no atom moves by more than 0.04 Å. VASP calculates each arrangement forward and reversed. Its Hamiltonian is rebuilt among the states at rest within 2 eV of the Fermi level, from its levels and the overlaps of the smooth orbitals, and ΔH is half the difference of the two.

Gaussians stand for the Fermi surface, and their width is their standard deviation. S is the weighted sum of |ΔH|² over pairs of different states, and P their weight. Pairs that lie too close in wave vector for the supercell to tell apart have the rest of the weight, n² − P, where n is the mesh's own density of states. They take D, the variance of the states' own shifts. So the mean square is [S + (n² − P) D]/n², or S/P where P exceeds n².

The modes are those of the learned potential PET-MAD. The same runs correct their stiffness: r is DFT's restoring work on a group, −Σ F·u over the atoms' forces and displacements, over the potential's, which is A² for each mode. A group's coupling is then λ = N × mean square/(A² r), and its frequency is the potential's times √r.

### The density of states

The electron density of the primitive cell of 46 atoms was converged on a mesh of 7×7×1, in r²SCAN+rVV10:

```
ENCUT = 500
EDIFF = 1.38e-05
NBANDS = 350
ISMEAR = 0
SIGMA = 0.15
METAGGA = R2SCAN
LUSE_VDW = True
BPARAM = 11.95
CPARAM = 0.0093
ISYM = -1
```

```
       N       E                     dE             d eps       ncg     rms          rms(c)
DAV:   1    -0.590096963181E+03   -0.59010E+03   -0.17264E-03 16980   0.739E-01    0.855E-02
DAV:   2    -0.590096969656E+03   -0.64754E-05   -0.16360E-04 19800   0.495E-02    0.796E-02
DAV:   3    -0.590096947190E+03    0.22466E-04   -0.21881E-05 15210   0.112E-01    0.643E-02
DAV:   4    -0.590096940593E+03    0.65966E-05   -0.47967E-05 13485   0.283E-01    0.288E-02
DAV:   5    -0.590096932191E+03    0.84021E-05   -0.16184E-05 14850   0.508E-02    0.130E-02
DAV:   6    -0.590096916115E+03    0.16076E-04   -0.21334E-05 12360   0.195E-01    0.498E-03
DAV:   7    -0.590096915343E+03    0.77217E-06   -0.49766E-06 13380   0.136E-02    0.584E-03
DAV:   8    -0.590096916924E+03   -0.15817E-05   -0.20676E-06 11775   0.159E-02
   1 F= -.59009692E+03 E0= -.59008456E+03  d E =-.247091E-01
 E-fermi :   3.1743
```

With that density and the kinetic-energy density held, the levels were found again on a mesh of 14×14×1, where the electrons fill them to 3.2318 eV. That mesh gives:

| Gaussians' width (eV) | States per eV, spin and cell at the Fermi level |
| --- | --- |
| 0.05 | 0.5699 |
| 0.1 | 0.6638 |
| 0.15 | 0.7639 |
| 0.2 | 0.8856 |
| 0.3 | 1.2098 |

With Gaussians of 0.1 eV, from −1 to +1 eV about the Fermi level in steps of 0.05 eV, it is:

```
3.899 3.621 3.379 3.148 2.922 2.710 2.517 2.340 2.170 1.984 1.761 1.510 1.269 1.071 0.919 0.800 0.702 0.627 0.588 0.599 0.664 0.774 0.914 1.072 1.246 1.445 1.672 1.927 2.208 2.527 2.903 3.348 3.852 4.387 4.926 5.462 6.019 6.653 7.428 8.373 9.431
```

λ and the Sommerfeld coefficient take the density of states at 0.15 eV, 0.033 per eV and atom.

### The main supercell, of 46 atoms

Its vectors are 4.03, 4.03 and 72.86 Å long. The potential's phonons, in THz, are:

```
0.33 0.34 0.35 0.35 0.66 0.66 0.67 0.67 0.67 0.67 0.93 0.93 0.97 0.98 1.16 1.17
1.23 1.23 1.33 1.34 1.35 1.36 1.43 1.44 1.49 1.50 1.57 1.59 1.60 1.61 1.67 1.68
1.69 1.70 1.73 1.74 1.75 1.75 1.76 1.76 1.78 1.78 1.84 1.84 1.99 2.01 2.36 2.37
2.62 2.67 3.23 3.31 3.76 3.91 4.25 4.44 4.72 4.95 5.17 5.38 5.58 5.77 5.80 5.81
5.98 6.15 6.28 6.34 6.36 6.74 6.98 7.04 7.21 7.24 7.29 7.35 7.60 7.63 7.66 7.72
7.85 7.90 8.06 8.06 8.06 8.06 8.09 8.10 8.10 8.11 8.14 8.15 8.16 8.17 8.18 8.19
8.20 8.21 8.21 8.22 8.22 8.24 8.25 8.26 8.27 8.27 8.29 8.29 8.30 8.32 8.32 8.35
8.36 8.36 8.38 8.39 8.39 8.42 8.43 8.45 8.46 8.46 8.48 8.48 8.50 8.51 8.52 8.52
8.54 8.55 8.57 8.58 8.63 8.64 9.89
```

| Group | Modes | From (THz) | To (THz) | Geometric mean (THz) | Share on Mg | Share on Ga | Share on Ge |
| --- | --- | --- | --- | --- | --- | --- | --- |
| 1 | 10 | 0.33 | 0.67 | 0.51 | 0.01 | 0.09 | 0.90 |
| 2 | 36 | 0.93 | 2.01 | 1.49 | 0.01 | 0.06 | 0.93 |
| 3 | 8 | 2.36 | 3.91 | 2.98 | 0.00 | 0.24 | 0.76 |
| 4 | 15 | 4.25 | 6.36 | 5.49 | 0.10 | 0.21 | 0.69 |
| 5 | 66 | 6.74 | 9.89 | 8.15 | 0.06 | 0.05 | 0.89 |

At rest, on a 7×7×1 mesh of 25 distinct wave vectors, VASP gave the lines below. Each batch of displaced runs had its own run at rest, so n and P can differ in their last digits from those shown.

```
       N       E                     dE             d eps       ncg     rms          rms(c)
DAV:   1    -0.590433949630E+03   -0.59043E+03   -0.11330E+01 21660   0.425E+01    0.229E+00
DAV:   2    -0.590232702984E+03    0.20125E+00   -0.46959E+00 22905   0.131E+01    0.194E+00
DAV:   3    -0.590119665214E+03    0.11304E+00   -0.11405E+00 28140   0.714E+00    0.504E+00
DAV:   4    -0.590164132754E+03   -0.44468E-01   -0.38162E-01 26670   0.233E+00    0.571E+00
DAV:   5    -0.590155360148E+03    0.87726E-02   -0.43765E-02 26970   0.234E+00    0.651E+00
DAV:   6    -0.590153051138E+03    0.23090E-02   -0.23963E-02 23310   0.235E+00    0.612E+00
DAV:   7    -0.590161027485E+03   -0.79763E-02   -0.18560E-01 26295   0.774E+00    0.492E+00
DAV:   8    -0.590168682909E+03   -0.76554E-02   -0.86067E-02 22170   0.124E+00    0.509E+00
DAV:   9    -0.590174424365E+03   -0.57415E-02   -0.88656E-03 29265   0.615E-01    0.565E+00
DAV:  10    -0.590143547866E+03    0.30876E-01   -0.15935E-02 22905   0.222E+00    0.546E+00
DAV:  11    -0.590105911393E+03    0.37636E-01   -0.67809E-02 22845   0.404E+00    0.480E+00
DAV:  12    -0.590106075496E+03   -0.16410E-03   -0.25682E-02 22920   0.124E+00    0.421E+00
DAV:  13    -0.590105530037E+03    0.54546E-03   -0.67072E-03 27705   0.623E-01    0.417E+00
DAV:  14    -0.590105065003E+03    0.46503E-03   -0.29559E-03 28005   0.297E-01    0.423E+00
DAV:  15    -0.590105013350E+03    0.51653E-04   -0.62493E-04 31200   0.120E-01    0.426E+00
DAV:  16    -0.590105677057E+03   -0.66371E-03   -0.20290E-04 23505   0.279E-01    0.427E+00
DAV:  17    -0.590105218810E+03    0.45825E-03   -0.70840E-05 25680   0.112E-01    0.431E+00
DAV:  18    -0.590109339249E+03   -0.41204E-02   -0.92258E-03 24675   0.125E+00    0.348E+00
DAV:  19    -0.590112578605E+03   -0.32394E-02   -0.70594E-03 24045   0.959E-01    0.279E+00
DAV:  20    -0.590108099365E+03    0.44792E-02   -0.29858E-03 23640   0.989E-01    0.248E+00
DAV:  21    -0.590106836353E+03    0.12630E-02   -0.13257E-03 23250   0.312E-01    0.252E+00
DAV:  22    -0.590106720433E+03    0.11592E-03   -0.36380E-04 26460   0.106E-01    0.253E+00
DAV:  23    -0.590106099881E+03    0.62055E-03   -0.22718E-04 23400   0.502E-01    0.232E+00
DAV:  24    -0.590105953281E+03    0.14660E-03   -0.95265E-05 23670   0.320E-01    0.218E+00
DAV:  25    -0.590099970516E+03    0.59828E-02   -0.63860E-03 22650   0.174E+00    0.990E-01
DAV:  26    -0.590099257560E+03    0.71296E-03   -0.51252E-03 22125   0.467E-01    0.884E-01
DAV:  27    -0.590099755174E+03   -0.49761E-03   -0.64207E-04 26130   0.274E-01    0.836E-01
DAV:  28    -0.590099454587E+03    0.30059E-03   -0.15656E-04 30345   0.169E-01    0.756E-01
DAV:  29    -0.590099377505E+03    0.77082E-04   -0.40433E-05 27630   0.720E-02    0.740E-01
DAV:  30    -0.590099476476E+03   -0.98971E-04   -0.34585E-05 23310   0.572E-02    0.748E-01
DAV:  31    -0.590099363226E+03    0.11325E-03   -0.30962E-05 18555   0.181E-01    0.742E-01
DAV:  32    -0.590097566246E+03    0.17970E-02   -0.19552E-03 23190   0.128E+00    0.353E-01
DAV:  33    -0.590097015691E+03    0.55056E-03   -0.13928E-03 22785   0.435E-01    0.260E-01
DAV:  34    -0.590097042951E+03   -0.27260E-04   -0.52986E-04 23625   0.163E-01    0.265E-01
DAV:  35    -0.590097057606E+03   -0.14656E-04   -0.10958E-04 28155   0.477E-02    0.297E-01
DAV:  36    -0.590097073423E+03   -0.15817E-04   -0.39696E-06 13755   0.232E-02    0.293E-01
DAV:  37    -0.590097071331E+03    0.20921E-05   -0.20221E-06 11655   0.133E-02
   1 F= -.59009707E+03 E0= -.59008473E+03  d E =-.246821E-01
 E-fermi :   3.1750
```

The root mean square force is 0.016 eV/Å. The levels within 0.45 eV of the Fermi level, measured from it, are:

```
Γ: −0.354 −0.353 −0.236 −0.235 −0.164 −0.163 −0.098 −0.011 0.056 0.085 0.087 0.113 0.128 0.242 0.244 0.259 0.280 0.339 0.355
(0, 0.143, 0): −0.314 −0.245
(0, 0.286, 0): 0.421
(0, 0.429, 0): 0.025 0.163 0.313 0.395
(0.143, 0, 0): −0.314 −0.245
(0.143, 0.143, 0): −0.316 −0.246
(0.286, 0, 0): 0.419
(0.286, 0.286, 0): 0.417
(0.429, 0, 0): 0.024 0.163 0.317 0.391
(0.429, 0.429, 0): 0.022 0.163 0.315 0.392
```

With Gaussians of 0.15 eV this mesh has n = 1.1599 states per eV and spin, and its pairs of different states have the weight P = 11.6804 per eV².

As an example of the elements, these are the sizes in meV of pattern 1's ΔH among the levels nearest the Fermi level at Γ, which lie at −0.098, −0.011, 0.056, 0.085, 0.087 and 0.113 eV:

```
Group 1
   1.19    0.79    0.41    2.87    3.00    0.35
   0.79    5.20    1.75    0.15    4.11    2.16
   0.41    1.75    3.08    1.10    2.94    1.42
   2.87    0.15    1.10    1.32    0.24    0.86
   3.00    4.11    2.94    0.24    2.22    1.45
   0.35    2.16    1.42    0.86    1.45    2.54
Group 2
   0.28    0.44    1.01    3.78    0.83    0.18
   0.44    2.78    5.12   19.56    4.83    1.23
   1.01    5.12    5.79   10.15    0.77    0.38
   3.78   19.56   10.15    3.49    3.53    0.55
   0.83    4.83    0.77    3.53    1.88    1.16
   0.18    1.23    0.38    0.55    1.16    0.78
Group 3
   3.47    3.45    0.80    0.03    0.16    0.05
   3.45   13.76   10.28    0.03    0.11    5.08
   0.80   10.28    0.21    0.02    0.07    2.46
   0.03    0.03    0.02   10.12    0.01    0.01
   0.16    0.11    0.07    0.01   10.62    0.08
   0.05    5.08    2.46    0.01    0.08    6.44
Group 4
   4.71    0.79   12.24    3.25    2.44    9.97
   0.79   12.64    2.12    3.86    3.49    5.84
  12.24    2.12    1.70    4.37    3.74   19.34
   3.25    3.86    4.37   25.92    7.83    2.52
   2.44    3.49    3.74    7.83   13.63    2.06
   9.97    5.84   19.34    2.52    2.06    6.55
Group 5
  36.31    0.27    4.88    1.85    3.00    4.48
   0.27   23.24    4.05    3.18    4.27    7.34
   4.88    4.05   14.22    1.19    0.74    7.08
   1.85    3.18    1.19   33.37   44.01    0.03
   3.00    4.27    0.74   44.01   58.18    2.55
   4.48    7.34    7.08    0.03    2.55    6.69
```

Pattern 1. VASP's last line for each group, forward and then reversed:

```
   1 F= -.59009484E+03 E0= -.59008253E+03  d E =-.246374E-01
   1 F= -.59009559E+03 E0= -.59008320E+03  d E =-.247896E-01
   1 F= -.59009191E+03 E0= -.59007962E+03  d E =-.245709E-01
   1 F= -.59009029E+03 E0= -.59007797E+03  d E =-.246347E-01
   1 F= -.59008850E+03 E0= -.59007586E+03  d E =-.252847E-01
   1 F= -.59007394E+03 E0= -.59006183E+03  d E =-.242112E-01
   1 F= -.59004875E+03 E0= -.59003620E+03  d E =-.251084E-01
   1 F= -.59004539E+03 E0= -.59003262E+03  d E =-.255499E-01
   1 F= -.58992535E+03 E0= -.58991279E+03  d E =-.251168E-01
   1 F= -.58992778E+03 E0= -.58991442E+03  d E =-.267172E-01
```

| Group | A² (meV) | DFT's work (meV) | S (meV²/eV²) | D (meV²) | Mean square (meV²) | Its λ |
| --- | --- | --- | --- | --- | --- | --- |
| 1 | 0.2410 | 4.68 | 29.796 | 5.511 | 2.551 | 0.0028 |
| 2 | 0.2867 | 12.45 | 173.838 | 8.793 | 14.883 | 0.0312 |
| 3 | 3.8218 | 29.76 | 113.219 | 113.175 | 9.697 | 0.0020 |
| 4 | 6.5397 | 100.25 | 396.901 | 346.128 | 33.994 | 0.0040 |
| 5 | 4.9561 | 342.06 | 975.712 | 559.679 | 83.579 | 0.0123 |

Pattern 3. VASP's last line for each group, forward and then reversed:

```
   1 F= -.59009578E+03 E0= -.59008342E+03  d E =-.247114E-01
   1 F= -.59009611E+03 E0= -.59008377E+03  d E =-.246888E-01
   1 F= -.59009110E+03 E0= -.59007885E+03  d E =-.245085E-01
   1 F= -.59009000E+03 E0= -.59007757E+03  d E =-.248593E-01
   1 F= -.59008328E+03 E0= -.59007080E+03  d E =-.249668E-01
   1 F= -.59007491E+03 E0= -.59006271E+03  d E =-.244031E-01
   1 F= -.59007777E+03 E0= -.59006466E+03  d E =-.262247E-01
   1 F= -.59008076E+03 E0= -.59006837E+03  d E =-.247727E-01
   1 F= -.59001256E+03 E0= -.58999990E+03  d E =-.253234E-01
   1 F= -.59001706E+03 E0= -.59000449E+03  d E =-.251391E-01
```

| Group | A² (meV) | DFT's work (meV) | S (meV²/eV²) | D (meV²) | Mean square (meV²) | Its λ |
| --- | --- | --- | --- | --- | --- | --- |
| 1 | 0.1435 | 5.50 | 26.097 | 2.494 | 2.234 | 0.0041 |
| 2 | 0.3186 | 15.36 | 84.265 | 13.999 | 7.215 | 0.0136 |
| 3 | 4.2145 | 32.43 | 231.910 | 106.663 | 19.825 | 0.0037 |
| 4 | 2.4916 | 35.42 | 49.466 | 515.773 | 4.229 | 0.0013 |
| 5 | 2.3952 | 165.80 | 273.643 | 146.770 | 23.447 | 0.0071 |

Here N = 1 × 0.7639 = 0.7639 per eV, which is kept at every width. Pattern 2 wasn't run to its end, and isn't used. Averaged over the patterns:

| Group | r | Frequency times √r (THz) | λ at 0.05 eV | λ at 0.1 eV | λ at 0.15 eV | λ at 0.2 eV | λ at 0.3 eV |
| --- | --- | --- | --- | --- | --- | --- | --- |
| 1 | 2.886 | 0.87 | 0.0060 | 0.0039 | 0.0035 | 0.0036 | 0.0038 |
| 2 | 1.273 | 1.68 | 0.0825 | 0.0353 | 0.0224 | 0.0184 | 0.0164 |
| 3 | 0.968 | 2.93 | 0.0083 | 0.0028 | 0.0029 | 0.0034 | 0.0040 |
| 4 | 0.985 | 5.45 | 0.0024 | 0.0023 | 0.0027 | 0.0035 | 0.0047 |
| 5 | 1.047 | 8.34 | 0.0082 | 0.0096 | 0.0097 | 0.0112 | 0.0143 |
| Sum |  |  | 0.1073 | 0.0540 | 0.0411 | 0.0400 | 0.0432 |

### The coupling and the temperature

| Gaussians' width (eV) | States per eV and atom at the Fermi level | λ in 46 atoms, at a fixed density of states |
| --- | --- | --- |
| 0.05 | 0.0248 | 0.107 |
| 0.1 | 0.0289 | 0.054 |
| 0.15 | 0.0332 | 0.041 |
| 0.2 | 0.0385 | 0.040 |
| 0.3 | 0.0526 | 0.043 |

The main supercell's patterns give 0.052 and 0.030 at 0.15 eV, and their mean is λ = 0.041. Each group's standard deviation over the patterns, as a share of its mean, is 0.27, 0.56, 0.42, 0.72 and 0.38. Times its part of λ and over √2, these give 0.0007, 0.0088, 0.0009, 0.0014 and 0.0026, which in quadrature are the sampling error. The other errors are the average's largest change over the widths at which its mesh keeps half its density of states, and the density of states' largest change with the width:

| Sampling | Difference from the smaller cell, its sampling included | Gaussians' width in the average | In the density of states | In quadrature |
| --- | --- | --- | --- | --- |
| 0.009 | not tested | 0.066 | 0.024 | 0.071 |

At 47.99 K for each THz the groups' frequencies are 42, 81, 141, 261 and 400 K. Weighted by their parts of λ, their logarithmic mean is ω_log = 125 K and their root mean square is ω₂ = 218 K.

Allen and Dynes's formula is Tc = f₁ f₂ (ω_log/1.2) exp[−1.04 (1 + λ)/(λ − μ* (1 + 0.62 λ))], with f₁ = [1 + (λ/(2.46 (1 + 3.8 μ*)))^(3/2)]^(1/3) and f₂ = 1 + (ω₂/ω_log − 1) λ²/(λ² + (1.82 (1 + 6.3 μ*) ω₂/ω_log)²). It is zero where the denominator isn't positive. For μ* = 0.1 the denominator is −0.061, f₁ = 1.000 and f₂ = 1.000. In K, at λ and at the two ends of its bar:

| Coulomb repulsion μ*, a setting | At λ = 0.04 | At λ = 0.00 | At λ = 0.11 |
| --- | --- | --- | --- |
| 0 | under 0.01 | under 0.01 | under 0.01 |
| 0.1 | under 0.01 | under 0.01 | under 0.01 |
| 0.13 | under 0.01 | under 0.01 | under 0.01 |
| 0.16 | under 0.01 | under 0.01 | under 0.01 |

The electrons' heat capacity is γT, with γ = (π²k²/3) × 0.0332 per eV and atom × (1 + λ) = 0.082 mJ/K² for a mole of atoms.

The density's relative error, 0.584, moves both factors, and λ's other errors come to 0.067, so γ's bar is 0.078 × √(0.067² + [0.584 × (1 + 2λ)]²) = 0.050 mJ/K².

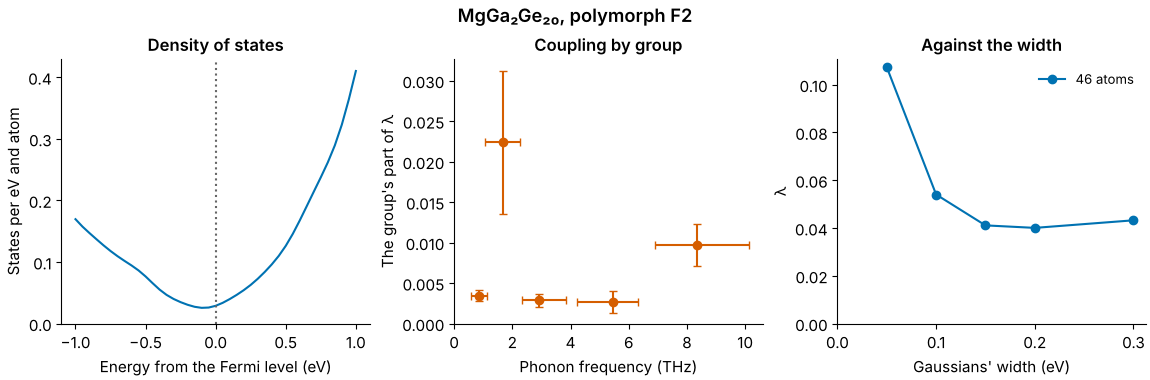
The density of states of both spins, with Gaussians of 0.1 eV (left). Each group of phonons' part of the coupling λ in the main supercell, with its range of frequencies and its sampling error (middle). The whole of λ against the width of the Gaussians that stand for the Fermi surface, at a fixed density of states (right).

### Limits

The strongest group's part scatters by 56% between patterns, pooled over the 2 patterns of the supercell. The main supercell's 2 can't average that out. So λ may be well off in either direction.

λ changes by over a quarter among the Gaussians' widths that were tried, on a mesh of 25 wave vectors. Its bar holds that change, and no finer mesh was tried.

On this mesh pairs of different states have all the weight, so the states' own shifts add nothing to λ, which no bar covers.

The supercell is the primitive cell, so only the phonons at Γ are sampled, and no acoustic ones. No bar covers that, and it may be the largest error.

The Coulomb repulsion μ* wasn't calculated, so the temperature is given for several settings, and always with the same mean phonon.

Every mode takes its group's mean correction to the stiffness, though the coupling itself softens the modes that couple most. Using the mean therefore tends to underestimate λ, which no bar covers.

The theory is isotropic and harmonic. Spin polarisation, spin fluctuations and spin–orbit coupling are left out, and no bar covers those or the functional's error.

### The polymorph's orderings together

The coupling in each ordering, from its own calculation, and their mean with the weights of 300 K (the mean's bar is the weighted mean of theirs; the spread is their weighted standard deviation, which includes sampling and any difference in size, and is no error bar)
| Ordering | Weight (%) | λ | Its error bar | Logarithmic mean phonon (K) | Atoms in its supercell |
| --- | --- | --- | --- | --- | --- |
| F2-1 | 69 | 0.041 | ±0.071 | 125 | 46 |
| F2-3 | 31 | 0.039 | ±0.026 | 201 | 46 |
| Weighted mean | 100 | 0.040 | ±0.057 | 149 |  |
| Spread |  | 0.001 |  | 35 |  |

### Wall time and hardware

Phonons by finite displacements in PET-MAD, supercells of 46 atoms: 56 s of wall time on 16 virtual x86-64 CPUs (Intel(R) Xeon(R) Processor @ 2.80GHz), loading included

## Core levels of MgGa2Ge20, polymorph F2

A core electron's binding energy has two parts: the depth of its level in the ground state, and the energy that the other electrons gain as they screen the hole. Only the first is calculated here. The second differs between sites and between crystals, by as much or more, so these aren't the shifts that a spectrum would show. The levels are from r²SCAN, at a cutoff of 500 eV, on the structure that r²SCAN+rVV10 relaxed, and are repeated in LAK, a meta-GGA of another design, for an error bar.

No hole is made. The ground state of this crystal's supercell of 184 atoms didn't settle.

Orderings of polymorph F2: F2-1, Cm, 46 atoms, standing for orderings with 69% of the polymorph's weight at 300 K; F2-3, P1, 46 atoms, standing for orderings with 31% of the polymorph's weight at 300 K. Taken as metals: MgGa2Ge20, Ga. Within 0.1 Å F2-1 has the symmetry R3m, so small splittings between sites which that makes alike may be left over from the relaxation. Within 0.1 Å F2-3 has the symmetry R3m, so small splittings between sites which that makes alike may be left over from the relaxation.

For reference, Ge, Ga and Mg2Ge are relaxed in the same way and put through the same calculation. They made up the lowest mixture of competing phases at 0 K in the learned potential of the structure search. DFT may favour another mixture, so a sample that split could hold other phases, with other spectra.

### MgGa2Ge20, polymorph F2, ordering F2-1

Within 0.02 Å its space group is Cm, and its cell of 46 atoms has these vectors in Å, which fix x, y and z: a₁ = (3.4926, -2.0168, 0.0000); a₂ = (3.4926, 2.0168, 0.0000); a₃ = (1.1613, 2.0168, 72.8183). Each atom's number in VASP's tables for this cell (a supercell has its own), its site and its fractional coordinates are:

(This output is printed above, under “Field gradients at the nuclei of MgGa2Ge20, polymorph F2”.)

(This table is printed above, under “Field gradients at the nuclei of MgGa2Ge20, polymorph F2”.)

The ground state in r²SCAN, on a 10×10×1 mesh, where the Fermi level is at 3.8263 eV. Its core levels, by atom, are:

```
       N       E                     dE             d eps       ncg     rms          rms(c)
DAV:  16    -0.609114969663E+03   -0.26390E-05   -0.86048E-05 21632   0.234E-02
   1 F= -.60911497E+03 E0= -.60910999E+03  d E =-.996677E-02

the core state eigenenergies are
   1-  1s  -1275.3509  2s    -79.7394  2p    -45.8631
   2-  1s  -1275.1100  2s    -79.5793  2p    -45.7023
   3-  1s -10287.8173  2s  -1276.3712  2p  -1114.1686  3s   -149.3917  3p    -99.3330
   4-  1s -10287.8234  2s  -1276.3774  2p  -1114.1747  3s   -149.3981  3p    -99.3395
   5-  1s -10287.7224  2s  -1276.2843  2p  -1114.0816  3s   -149.2795  3p    -99.2198
   6-  1s -10287.9649  2s  -1276.5067  2p  -1114.3048  3s   -149.5386  3p    -99.4803
   7-  1s -11020.8737  2s  -1386.2862  2p  -1214.5529  3s   -169.7602  3p   -116.1006
       3d    -27.7051
   8-  1s -11020.8405  2s  -1386.2520  2p  -1214.5188  3s   -169.7242  3p   -116.0645
       3d    -27.6684
   9-  1s -11020.8387  2s  -1386.2518  2p  -1214.5185  3s   -169.7263  3p   -116.0668
       3d    -27.6715
  10-  1s -11020.8274  2s  -1386.2405  2p  -1214.5072  3s   -169.7151  3p   -116.0556
       3d    -27.6604
  11-  1s -11020.5395  2s  -1386.0057  2p  -1214.2664  3s   -169.5367  3p   -115.8807
       3d    -27.5094
  12-  1s -11020.8130  2s  -1386.2257  2p  -1214.4927  3s   -169.6872  3p   -116.0273
       3d    -27.6312
  13-  1s -11020.5421  2s  -1386.0083  2p  -1214.2690  3s   -169.5394  3p   -115.8834
       3d    -27.5121
  14-  1s -11020.7959  2s  -1386.2086  2p  -1214.4757  3s   -169.6704  3p   -116.0104
       3d    -27.6144
  15-  1s -11020.8289  2s  -1386.2423  2p  -1214.5089  3s   -169.7171  3p   -116.0575
       3d    -27.6624
  16-  1s -11020.8451  2s  -1386.2552  2p  -1214.5222  3s   -169.7257  3p   -116.0660
       3d    -27.6694
  17-  1s -11020.8646  2s  -1386.2779  2p  -1214.5445  3s   -169.7528  3p   -116.0933
       3d    -27.6982
  18-  1s -11020.8663  2s  -1386.2763  2p  -1214.5433  3s   -169.7468  3p   -116.0871
       3d    -27.6905
  19-  1s -11020.8716  2s  -1386.2847  2p  -1214.5513  3s   -169.7591  3p   -116.0996
       3d    -27.7043
  20-  1s -11020.8479  2s  -1386.2603  2p  -1214.5270  3s   -169.7343  3p   -116.0748
       3d    -27.6792
  21-  1s -11020.8707  2s  -1386.2843  2p  -1214.5509  3s   -169.7595  3p   -116.1000
       3d    -27.7050
  22-  1s -11020.8521  2s  -1386.2623  2p  -1214.5294  3s   -169.7286  3p   -116.0687
       3d    -27.6719
  23-  1s -11020.8597  2s  -1386.2699  2p  -1214.5370  3s   -169.7361  3p   -116.0762
       3d    -27.6793
  24-  1s -11020.8526  2s  -1386.2640  2p  -1214.5308  3s   -169.7361  3p   -116.0764
       3d    -27.6803
  25-  1s -11020.8368  2s  -1386.2499  2p  -1214.5166  3s   -169.7244  3p   -116.0649
       3d    -27.6697
  26-  1s -11020.8418  2s  -1386.2549  2p  -1214.5215  3s   -169.7293  3p   -116.0698
       3d    -27.6745
  27-  1s -11020.9026  2s  -1386.3156  2p  -1214.5822  3s   -169.7906  3p   -116.1311
       3d    -27.7358
  28-  1s -11020.9601  2s  -1386.3720  2p  -1214.6387  3s   -169.8451  3p   -116.1854
       3d    -27.7895
  29-  1s -11021.0491  2s  -1386.4625  2p  -1214.7291  3s   -169.9378  3p   -116.2783
       3d    -27.8833
  30-  1s -11021.1215  2s  -1386.5349  2p  -1214.8015  3s   -170.0095  3p   -116.3500
       3d    -27.9549
  31-  1s -11020.4479  2s  -1385.9049  2p  -1214.1661  3s   -169.4385  3p   -115.7821
       3d    -27.4070
  32-  1s -11020.8412  2s  -1386.2538  2p  -1214.5209  3s   -169.7134  3p   -116.0534
       3d    -27.6572
  33-  1s -11020.4793  2s  -1385.9573  2p  -1214.2170  3s   -169.4854  3p   -115.8294
       3d    -27.4621
  34-  1s -11021.2574  2s  -1386.6663  2p  -1214.9333  3s   -170.1406  3p   -116.4811
       3d    -28.0844
  35-  1s -11021.1083  2s  -1386.5216  2p  -1214.7882  3s   -169.9966  3p   -116.3371
       3d    -27.9420
  36-  1s -11021.1487  2s  -1386.5647  2p  -1214.8310  3s   -170.0443  3p   -116.3851
       3d    -27.9914
  37-  1s -11020.8833  2s  -1386.2958  2p  -1214.5625  3s   -169.7700  3p   -116.1104
       3d    -27.7150
  38-  1s -11020.9016  2s  -1386.3106  2p  -1214.5777  3s   -169.7797  3p   -116.1199
       3d    -27.7227
  39-  1s -11020.8909  2s  -1386.3045  2p  -1214.5711  3s   -169.7799  3p   -116.1204
       3d    -27.7254
  40-  1s -11021.0045  2s  -1386.4173  2p  -1214.6839  3s   -169.8919  3p   -116.2323
       3d    -27.8370
  41-  1s -11020.8771  2s  -1386.2902  2p  -1214.5568  3s   -169.7646  3p   -116.1050
       3d    -27.7098
  42-  1s -11020.9589  2s  -1386.3696  2p  -1214.6367  3s   -169.8369  3p   -116.1771
       3d    -27.7805
  43-  1s -11020.9288  2s  -1386.3396  2p  -1214.6067  3s   -169.8073  3p   -116.1474
       3d    -27.7509
  44-  1s -11020.9107  2s  -1386.3229  2p  -1214.5896  3s   -169.7967  3p   -116.1371
       3d    -27.7414
  45-  1s -11021.0612  2s  -1386.4747  2p  -1214.7413  3s   -169.9500  3p   -116.2905
       3d    -27.8955
  46-  1s -11021.0107  2s  -1386.4242  2p  -1214.6908  3s   -169.8995  3p   -116.2400
       3d    -27.8450
```

The ground state in LAK, on a 10×10×1 mesh, where the Fermi level is at 4.2086 eV. Its core levels, by atom, are:

```
       N       E                     dE             d eps       ncg     rms          rms(c)
DAV:  18     0.551333163919E+03    0.62994E-05   -0.48594E-05 19624   0.269E-02
   1 F= 0.55133316E+03 E0= 0.55133670E+03  d E =-.707757E-02

the core state eigenenergies are
   1-  1s  -1276.6804  2s    -81.0168  2p    -46.7074
   2-  1s  -1276.4506  2s    -80.8655  2p    -46.5568
   3-  1s -10299.6416  2s  -1281.8615  2p  -1120.3952  3s   -151.8928  3p   -101.4865
   4-  1s -10299.6509  2s  -1281.8710  2p  -1120.4046  3s   -151.9027  3p   -101.4964
   5-  1s -10299.5155  2s  -1281.7407  2p  -1120.2748  3s   -151.7487  3p   -101.3413
   6-  1s -10299.8313  2s  -1282.0395  2p  -1120.5738  3s   -152.0742  3p   -101.6680
   7-  1s -11033.5315  2s  -1392.3932  2p  -1221.4216  3s   -172.5704  3p   -118.5755
       3d    -29.2886
   8-  1s -11033.4932  2s  -1392.3542  2p  -1221.3827  3s   -172.5302  3p   -118.5352
       3d    -29.2480
   9-  1s -11033.4804  2s  -1392.3426  2p  -1221.3710  3s   -172.5203  3p   -118.5254
       3d    -29.2388
  10-  1s -11033.4629  2s  -1392.3251  2p  -1221.3535  3s   -172.5028  3p   -118.5079
       3d    -29.2215
  11-  1s -11033.2952  2s  -1392.1950  2p  -1221.2200  3s   -172.4064  3p   -118.4140
       3d    -29.1425
  12-  1s -11033.4541  2s  -1392.3163  2p  -1221.3451  3s   -172.4827  3p   -118.4876
       3d    -29.2008
  13-  1s -11033.2994  2s  -1392.1991  2p  -1221.2241  3s   -172.4104  3p   -118.4180
       3d    -29.1464
  14-  1s -11033.4238  2s  -1392.2860  2p  -1221.3148  3s   -172.4527  3p   -118.4576
       3d    -29.1708
  15-  1s -11033.4655  2s  -1392.3279  2p  -1221.3563  3s   -172.5059  3p   -118.5110
       3d    -29.2246
  16-  1s -11033.4719  2s  -1392.3317  2p  -1221.3603  3s   -172.5061  3p   -118.5110
       3d    -29.2234
  17-  1s -11033.5259  2s  -1392.3884  2p  -1221.4167  3s   -172.5666  3p   -118.5718
       3d    -29.2855
  18-  1s -11033.5100  2s  -1392.3697  2p  -1221.3983  3s   -172.5440  3p   -118.5490
       3d    -29.2613
  19-  1s -11033.5309  2s  -1392.3930  2p  -1221.4213  3s   -172.5706  3p   -118.5756
       3d    -29.2891
  20-  1s -11033.4939  2s  -1392.3558  2p  -1221.3841  3s   -172.5334  3p   -118.5384
       3d    -29.2517
  21-  1s -11033.5371  2s  -1392.3997  2p  -1221.4280  3s   -172.5782  3p   -118.5833
       3d    -29.2970
  22-  1s -11033.5084  2s  -1392.3679  2p  -1221.3967  3s   -172.5377  3p   -118.5425
       3d    -29.2545
  23-  1s -11033.5196  2s  -1392.3790  2p  -1221.4078  3s   -172.5484  3p   -118.5532
       3d    -29.2651
  24-  1s -11033.5109  2s  -1392.3717  2p  -1221.4002  3s   -172.5473  3p   -118.5522
       3d    -29.2650
  25-  1s -11033.4770  2s  -1392.3393  2p  -1221.3676  3s   -172.5169  3p   -118.5220
       3d    -29.2356
  26-  1s -11033.4872  2s  -1392.3495  2p  -1221.3779  3s   -172.5275  3p   -118.5326
       3d    -29.2462
  27-  1s -11033.5882  2s  -1392.4504  2p  -1221.4787  3s   -172.6285  3p   -118.6336
       3d    -29.3470
  28-  1s -11033.6796  2s  -1392.5407  2p  -1221.5692  3s   -172.7170  3p   -118.7220
       3d    -29.4349
  29-  1s -11033.7722  2s  -1392.6347  2p  -1221.6630  3s   -172.8129  3p   -118.8180
       3d    -29.5316
  30-  1s -11033.8349  2s  -1392.6973  2p  -1221.7256  3s   -172.8749  3p   -118.8800
       3d    -29.5936
  31-  1s -11033.1253  2s  -1392.0236  2p  -1221.0480  3s   -172.2500  3p   -118.2574
       3d    -28.9863
  32-  1s -11033.5067  2s  -1392.3682  2p  -1221.3972  3s   -172.5317  3p   -118.5364
       3d    -29.2491
  33-  1s -11033.3012  2s  -1392.2082  2p  -1221.2331  3s   -172.4110  3p   -118.4181
       3d    -29.1473
  34-  1s -11033.9550  2s  -1392.8133  2p  -1221.8419  3s   -172.9904  3p   -118.9955
       3d    -29.7076
  35-  1s -11033.8237  2s  -1392.6860  2p  -1221.7144  3s   -172.8640  3p   -118.8691
       3d    -29.5826
  36-  1s -11033.8520  2s  -1392.7167  2p  -1221.7448  3s   -172.8989  3p   -118.9044
       3d    -29.6192
  37-  1s -11033.5416  2s  -1392.4034  2p  -1221.4318  3s   -172.5808  3p   -118.5859
       3d    -29.2992
  38-  1s -11033.5617  2s  -1392.4202  2p  -1221.4490  3s   -172.5928  3p   -118.5976
       3d    -29.3093
  39-  1s -11033.5728  2s  -1392.4354  2p  -1221.4637  3s   -172.6138  3p   -118.6190
       3d    -29.3327
  40-  1s -11033.7263  2s  -1392.5882  2p  -1221.6166  3s   -172.7659  3p   -118.7709
       3d    -29.4842
  41-  1s -11033.5365  2s  -1392.3987  2p  -1221.4270  3s   -172.5762  3p   -118.5812
       3d    -29.2946
  42-  1s -11033.6787  2s  -1392.5384  2p  -1221.5672  3s   -172.7086  3p   -118.7134
       3d    -29.4256
  43-  1s -11033.6391  2s  -1392.4990  2p  -1221.5277  3s   -172.6694  3p   -118.6742
       3d    -29.3863
  44-  1s -11033.6144  2s  -1392.4758  2p  -1221.5043  3s   -172.6527  3p   -118.6577
       3d    -29.3707
  45-  1s -11033.7842  2s  -1392.6467  2p  -1221.6750  3s   -172.8248  3p   -118.8299
       3d    -29.5436
  46-  1s -11033.7339  2s  -1392.5964  2p  -1221.6247  3s   -172.7747  3p   -118.7798
       3d    -29.4935
```

A level's depth is the Fermi level less its own energy:

| Site | Shell | Depth in r²SCAN (eV) | Depth in LAK (eV) |
| --- | --- | --- | --- |
| Mg1 | 2p | 49.689 | 50.916 |
| Mg2 | 2p | 49.529 | 50.765 |
| Ga1 | 2p | 1117.995 | 1124.604 |
| Ga2 | 2p | 1118.001 | 1124.613 |
| Ga3 | 2p | 1117.908 | 1124.483 |
| Ga4 | 2p | 1118.131 | 1124.782 |
| Ge1 | 3d | 31.531 | 33.497 |
| Ge2 | 3d | 31.495 | 33.457 |
| Ge3 | 3d | 31.498 | 33.447 |
| Ge4 | 3d | 31.487 | 33.430 |
| Ge5 | 3d | 31.336 | 33.351 |
| Ge6 | 3d | 31.457 | 33.409 |
| Ge7 | 3d | 31.338 | 33.355 |
| Ge8 | 3d | 31.441 | 33.379 |
| Ge9 | 3d | 31.489 | 33.433 |
| Ge10 | 3d | 31.496 | 33.432 |
| Ge11 | 3d | 31.524 | 33.494 |
| Ge12 | 3d | 31.517 | 33.470 |
| Ge13 | 3d | 31.531 | 33.498 |
| Ge14 | 3d | 31.505 | 33.460 |
| Ge15 | 3d | 31.531 | 33.506 |
| Ge16 | 3d | 31.498 | 33.463 |
| Ge17 | 3d | 31.506 | 33.474 |
| Ge18 | 3d | 31.507 | 33.474 |
| Ge19 | 3d | 31.496 | 33.444 |
| Ge20 | 3d | 31.501 | 33.455 |
| Ge21 | 3d | 31.562 | 33.556 |
| Ge22 | 3d | 31.616 | 33.644 |
| Ge23 | 3d | 31.710 | 33.740 |
| Ge24 | 3d | 31.781 | 33.802 |
| Ge25 | 3d | 31.233 | 33.195 |
| Ge26 | 3d | 31.483 | 33.458 |
| Ge27 | 3d | 31.288 | 33.356 |
| Ge28 | 3d | 31.911 | 33.916 |
| Ge29 | 3d | 31.768 | 33.791 |
| Ge30 | 3d | 31.818 | 33.828 |
| Ge31 | 3d | 31.541 | 33.508 |
| Ge32 | 3d | 31.549 | 33.518 |
| Ge33 | 3d | 31.552 | 33.541 |
| Ge34 | 3d | 31.663 | 33.693 |
| Ge35 | 3d | 31.536 | 33.503 |
| Ge36 | 3d | 31.607 | 33.634 |
| Ge37 | 3d | 31.577 | 33.595 |
| Ge38 | 3d | 31.568 | 33.579 |
| Ge39 | 3d | 31.722 | 33.752 |
| Ge40 | 3d | 31.671 | 33.702 |

### MgGa2Ge20, polymorph F2, ordering F2-3

Within 0.02 Å its space group is P1, and its cell of 46 atoms has these vectors in Å, which fix x, y and z: a₁ = (4.0328, 0.0001, 0.0002); a₂ = (2.0163, 3.4926, -0.0001); a₃ = (2.0141, -1.1592, 72.5355). Each atom's number in VASP's tables for this cell (a supercell has its own), its site and its fractional coordinates are:

(This output is printed above, under “Field gradients at the nuclei of MgGa2Ge20, polymorph F2”.)

(This table is printed above, under “Field gradients at the nuclei of MgGa2Ge20, polymorph F2”.)

The ground state in r²SCAN, on a 10×10×1 mesh, where the Fermi level is at 3.8435 eV. Its core levels, by atom, are:

```
       N       E                     dE             d eps       ncg     rms          rms(c)
DAV:  12    -0.609037468354E+03    0.38536E-05   -0.89160E-05 23024   0.232E-02
   1 F= -.60903747E+03 E0= -.60903244E+03  d E =-.100606E-01

the core state eigenenergies are
   1-  1s  -1275.2938  2s    -79.6805  2p    -45.8042
   2-  1s  -1275.0702  2s    -79.5608  2p    -45.6838
   3-  1s -10287.8432  2s  -1276.4369  2p  -1114.2323  3s   -149.3968  3p    -99.3354
   4-  1s -10287.6822  2s  -1276.2304  2p  -1114.0281  3s   -149.2576  3p    -99.1992
   5-  1s -10287.6923  2s  -1276.2556  2p  -1114.0528  3s   -149.2507  3p    -99.1910
   6-  1s -10287.9934  2s  -1276.5389  2p  -1114.3367  3s   -149.5698  3p    -99.5115
   7-  1s -11020.8858  2s  -1386.3009  2p  -1214.5672  3s   -169.7811  3p   -116.1218
       3d    -27.7276
   8-  1s -11020.8838  2s  -1386.2976  2p  -1214.5641  3s   -169.7759  3p   -116.1165
       3d    -27.7216
   9-  1s -11020.9296  2s  -1386.3434  2p  -1214.6099  3s   -169.8201  3p   -116.1607
       3d    -27.7658
  10-  1s -11020.9653  2s  -1386.3779  2p  -1214.6446  3s   -169.8516  3p   -116.1920
       3d    -27.7966
  11-  1s -11020.6042  2s  -1386.0180  2p  -1214.2849  3s   -169.4821  3p   -115.8222
       3d    -27.4267
  12-  1s -11020.2506  2s  -1385.7249  2p  -1213.9848  3s   -169.2590  3p   -115.6031
       3d    -27.2351
  13-  1s -11021.0352  2s  -1386.4436  2p  -1214.7109  3s   -169.9122  3p   -116.2524
       3d    -27.8552
  14-  1s -11020.9552  2s  -1386.3683  2p  -1214.6349  3s   -169.8430  3p   -116.1835
       3d    -27.7883
  15-  1s -11020.6724  2s  -1386.1065  2p  -1214.3704  3s   -169.6142  3p   -115.9564
       3d    -27.5713
  16-  1s -11020.9727  2s  -1386.3859  2p  -1214.6526  3s   -169.8602  3p   -116.2007
       3d    -27.8056
  17-  1s -11020.6905  2s  -1386.1020  2p  -1214.3689  3s   -169.5729  3p   -115.9132
       3d    -27.5172
  18-  1s -11020.6809  2s  -1386.0899  2p  -1214.3571  3s   -169.5582  3p   -115.8984
       3d    -27.5012
  19-  1s -11020.8840  2s  -1386.2993  2p  -1214.5656  3s   -169.7791  3p   -116.1198
       3d    -27.7257
  20-  1s -11020.9078  2s  -1386.3221  2p  -1214.5885  3s   -169.8009  3p   -116.1415
       3d    -27.7470
  21-  1s -11020.7071  2s  -1386.1179  2p  -1214.3849  3s   -169.5872  3p   -115.9274
       3d    -27.5310
  22-  1s -11020.8912  2s  -1386.3037  2p  -1214.5704  3s   -169.7755  3p   -116.1159
       3d    -27.7202
  23-  1s -11020.8854  2s  -1386.2981  2p  -1214.5649  3s   -169.7703  3p   -116.1107
       3d    -27.7151
  24-  1s -11020.8739  2s  -1386.2881  2p  -1214.5545  3s   -169.7669  3p   -116.1075
       3d    -27.7128
  25-  1s -11020.9378  2s  -1386.3512  2p  -1214.6178  3s   -169.8267  3p   -116.1672
       3d    -27.7722
  26-  1s -11020.9114  2s  -1386.3258  2p  -1214.5922  3s   -169.8038  3p   -116.1444
       3d    -27.7498
  27-  1s -11020.7550  2s  -1386.1650  2p  -1214.4321  3s   -169.6332  3p   -115.9734
       3d    -27.5766
  28-  1s -11020.8386  2s  -1386.2499  2p  -1214.5167  3s   -169.7218  3p   -116.0621
       3d    -27.6659
  29-  1s -11020.9649  2s  -1386.3815  2p  -1214.6476  3s   -169.8646  3p   -116.2054
       3d    -27.8120
  30-  1s -11021.0504  2s  -1386.4693  2p  -1214.7350  3s   -169.9574  3p   -116.2984
       3d    -27.9062
  31-  1s -11020.3987  2s  -1385.8584  2p  -1214.1192  3s   -169.3975  3p   -115.7413
       3d    -27.3675
  32-  1s -11020.8282  2s  -1386.2440  2p  -1214.5107  3s   -169.7108  3p   -116.0511
       3d    -27.6564
  33-  1s -11020.4779  2s  -1385.9616  2p  -1214.2204  3s   -169.5025  3p   -115.8470
       3d    -27.4825
  34-  1s -11021.2098  2s  -1386.6225  2p  -1214.8889  3s   -170.1064  3p   -116.4473
       3d    -28.0526
  35-  1s -11021.0350  2s  -1386.4536  2p  -1214.7194  3s   -169.9416  3p   -116.2827
       3d    -27.8903
  36-  1s -11021.0878  2s  -1386.5089  2p  -1214.7743  3s   -170.0008  3p   -116.3422
       3d    -27.9511
  37-  1s -11020.8846  2s  -1386.2995  2p  -1214.5659  3s   -169.7791  3p   -116.1198
       3d    -27.7255
  38-  1s -11020.8998  2s  -1386.3108  2p  -1214.5776  3s   -169.7846  3p   -116.1250
       3d    -27.7288
  39-  1s -11020.7385  2s  -1386.1490  2p  -1214.4161  3s   -169.6175  3p   -115.9577
       3d    -27.5612
  40-  1s -11020.9024  2s  -1386.3160  2p  -1214.5825  3s   -169.7928  3p   -116.1333
       3d    -27.7383
  41-  1s -11020.8808  2s  -1386.2962  2p  -1214.5625  3s   -169.7759  3p   -116.1166
       3d    -27.7225
  42-  1s -11020.8417  2s  -1386.2506  2p  -1214.5179  3s   -169.7136  3p   -116.0535
       3d    -27.6560
  43-  1s -11020.7964  2s  -1386.2044  2p  -1214.4719  3s   -169.6657  3p   -116.0056
       3d    -27.6076
  44-  1s -11020.7750  2s  -1386.1843  2p  -1214.4515  3s   -169.6511  3p   -115.9912
       3d    -27.5939
  45-  1s -11020.9726  2s  -1386.3906  2p  -1214.6565  3s   -169.8767  3p   -116.2177
       3d    -27.8249
  46-  1s -11020.9048  2s  -1386.3202  2p  -1214.5865  3s   -169.8000  3p   -116.1407
       3d    -27.7466
```

The ground state in LAK, on a 10×10×1 mesh, where the Fermi level is at 4.2342 eV. Its core levels, by atom, are:

```
       N       E                     dE             d eps       ncg     rms          rms(c)
DAV:  12     0.551496174998E+03    0.14671E-06   -0.49015E-05 19928   0.524E-02
   1 F= 0.55149617E+03 E0= 0.55149975E+03  d E =-.715023E-02

the core state eigenenergies are
   1-  1s  -1276.6209  2s    -80.9541  2p    -46.6447
   2-  1s  -1276.4065  2s    -80.8409  2p    -46.5326
   3-  1s -10299.6114  2s  -1281.8668  2p  -1120.3988  3s   -151.8718  3p   -101.4639
   4-  1s -10299.5067  2s  -1281.7214  2p  -1120.2553  3s   -151.7563  3p   -101.3501
   5-  1s -10299.4767  2s  -1281.7033  2p  -1120.2372  3s   -151.7124  3p   -101.3051
   6-  1s -10299.8578  2s  -1282.0695  2p  -1120.6035  3s   -152.1051  3p   -101.6989
   7-  1s -11033.5800  2s  -1392.4440  2p  -1221.4721  3s   -172.6270  3p   -118.6323
       3d    -29.3467
   8-  1s -11033.5880  2s  -1392.4510  2p  -1221.4792  3s   -172.6322  3p   -118.6373
       3d    -29.3511
   9-  1s -11033.6149  2s  -1392.4777  2p  -1221.5059  3s   -172.6573  3p   -118.6624
       3d    -29.3762
  10-  1s -11033.6336  2s  -1392.4957  2p  -1221.5241  3s   -172.6731  3p   -118.6782
       3d    -29.3916
  11-  1s -11033.2338  2s  -1392.0968  2p  -1221.1254  3s   -172.2649  3p   -118.2699
       3d    -28.9834
  12-  1s -11033.0179  2s  -1391.9242  2p  -1220.9488  3s   -172.1368  3p   -118.1444
       3d    -28.8742
  13-  1s -11033.6855  2s  -1392.5445  2p  -1221.5732  3s   -172.7184  3p   -118.7235
       3d    -29.4358
  14-  1s -11033.6273  2s  -1392.4896  2p  -1221.5179  3s   -172.6678  3p   -118.6729
       3d    -29.3865
  15-  1s -11033.3474  2s  -1392.2263  2p  -1221.2528  3s   -172.4296  3p   -118.4361
       3d    -29.1572
  16-  1s -11033.6268  2s  -1392.4899  2p  -1221.5182  3s   -172.6688  3p   -118.6740
       3d    -29.3880
  17-  1s -11033.3211  2s  -1392.1824  2p  -1221.2109  3s   -172.3578  3p   -118.3629
       3d    -29.0760
  18-  1s -11033.3073  2s  -1392.1661  2p  -1221.1949  3s   -172.3381  3p   -118.3430
       3d    -29.0548
  19-  1s -11033.5769  2s  -1392.4410  2p  -1221.4691  3s   -172.6236  3p   -118.6289
       3d    -29.3433
  20-  1s -11033.6033  2s  -1392.4666  2p  -1221.4948  3s   -172.6483  3p   -118.6535
       3d    -29.3676
  21-  1s -11033.3389  2s  -1392.1997  2p  -1221.2283  3s   -172.3736  3p   -118.3786
       3d    -29.0914
  22-  1s -11033.5988  2s  -1392.4601  2p  -1221.4887  3s   -172.6347  3p   -118.6396
       3d    -29.3525
  23-  1s -11033.5925  2s  -1392.4541  2p  -1221.4826  3s   -172.6289  3p   -118.6339
       3d    -29.3469
  24-  1s -11033.5777  2s  -1392.4410  2p  -1221.4691  3s   -172.6226  3p   -118.6278
       3d    -29.3417
  25-  1s -11033.6199  2s  -1392.4824  2p  -1221.5107  3s   -172.6611  3p   -118.6662
       3d    -29.3798
  26-  1s -11033.6054  2s  -1392.4687  2p  -1221.4969  3s   -172.6496  3p   -118.6548
       3d    -29.3689
  27-  1s -11033.3959  2s  -1392.2559  2p  -1221.2846  3s   -172.4287  3p   -118.4336
       3d    -29.1460
  28-  1s -11033.5091  2s  -1392.3695  2p  -1221.3981  3s   -172.5443  3p   -118.5492
       3d    -29.2616
  29-  1s -11033.6571  2s  -1392.5221  2p  -1221.5500  3s   -172.7070  3p   -118.7124
       3d    -29.4273
  30-  1s -11033.7468  2s  -1392.6143  2p  -1221.6418  3s   -172.8048  3p   -118.8104
       3d    -29.5266
  31-  1s -11033.0727  2s  -1391.9728  2p  -1220.9970  3s   -172.2034  3p   -118.2110
       3d    -28.9408
  32-  1s -11033.5019  2s  -1392.3665  2p  -1221.3950  3s   -172.5370  3p   -118.5420
       3d    -29.2562
  33-  1s -11033.3022  2s  -1392.2139  2p  -1221.2381  3s   -172.4280  3p   -118.4355
       3d    -29.1669
  34-  1s -11033.8955  2s  -1392.7574  2p  -1221.7855  3s   -172.9439  3p   -118.9493
       3d    -29.6633
  35-  1s -11033.7311  2s  -1392.5983  2p  -1221.6259  3s   -172.7885  3p   -118.7941
       3d    -29.5102
  36-  1s -11033.7785  2s  -1392.6479  2p  -1221.6752  3s   -172.8420  3p   -118.8478
       3d    -29.5651
  37-  1s -11033.5660  2s  -1392.4299  2p  -1221.4580  3s   -172.6121  3p   -118.6174
       3d    -29.3318
  38-  1s -11033.5716  2s  -1392.4320  2p  -1221.4605  3s   -172.6091  3p   -118.6142
       3d    -29.3268
  39-  1s -11033.3773  2s  -1392.2378  2p  -1221.2664  3s   -172.4110  3p   -118.4159
       3d    -29.1285
  40-  1s -11033.5829  2s  -1392.4450  2p  -1221.4733  3s   -172.6236  3p   -118.6287
       3d    -29.3422
  41-  1s -11033.5661  2s  -1392.4303  2p  -1221.4583  3s   -172.6125  3p   -118.6177
       3d    -29.3322
  42-  1s -11033.5109  2s  -1392.3688  2p  -1221.3979  3s   -172.5348  3p   -118.5395
       3d    -29.2507
  43-  1s -11033.4552  2s  -1392.3128  2p  -1221.3419  3s   -172.4778  3p   -118.4824
       3d    -29.1934
  44-  1s -11033.4283  2s  -1392.2874  2p  -1221.3161  3s   -172.4584  3p   -118.4631
       3d    -29.1750
  45-  1s -11033.6667  2s  -1392.5330  2p  -1221.5607  3s   -172.7209  3p   -118.7264
       3d    -29.4420
  46-  1s -11033.5899  2s  -1392.4535  2p  -1221.4816  3s   -172.6349  3p   -118.6401
       3d    -29.3543
```

A level's depth is the Fermi level less its own energy:

| Site | Shell | Depth in r²SCAN (eV) | Depth in LAK (eV) |
| --- | --- | --- | --- |
| Mg1 | 2p | 49.648 | 50.879 |
| Mg2 | 2p | 49.527 | 50.767 |
| Ga1 | 2p | 1118.076 | 1124.633 |
| Ga2 | 2p | 1117.872 | 1124.490 |
| Ga3 | 2p | 1117.896 | 1124.471 |
| Ga4 | 2p | 1118.180 | 1124.838 |
| Ge1 | 3d | 31.571 | 33.581 |
| Ge2 | 3d | 31.565 | 33.585 |
| Ge3 | 3d | 31.609 | 33.610 |
| Ge4 | 3d | 31.640 | 33.626 |
| Ge5 | 3d | 31.270 | 33.218 |
| Ge6 | 3d | 31.079 | 33.108 |
| Ge7 | 3d | 31.699 | 33.670 |
| Ge8 | 3d | 31.632 | 33.621 |
| Ge9 | 3d | 31.415 | 33.391 |
| Ge10 | 3d | 31.649 | 33.622 |
| Ge11 | 3d | 31.361 | 33.310 |
| Ge12 | 3d | 31.345 | 33.289 |
| Ge13 | 3d | 31.569 | 33.578 |
| Ge14 | 3d | 31.590 | 33.602 |
| Ge15 | 3d | 31.374 | 33.326 |
| Ge16 | 3d | 31.564 | 33.587 |
| Ge17 | 3d | 31.559 | 33.581 |
| Ge18 | 3d | 31.556 | 33.576 |
| Ge19 | 3d | 31.616 | 33.614 |
| Ge20 | 3d | 31.593 | 33.603 |
| Ge21 | 3d | 31.420 | 33.380 |
| Ge22 | 3d | 31.509 | 33.496 |
| Ge23 | 3d | 31.655 | 33.662 |
| Ge24 | 3d | 31.750 | 33.761 |
| Ge25 | 3d | 31.211 | 33.175 |
| Ge26 | 3d | 31.500 | 33.490 |
| Ge27 | 3d | 31.326 | 33.401 |
| Ge28 | 3d | 31.896 | 33.898 |
| Ge29 | 3d | 31.734 | 33.744 |
| Ge30 | 3d | 31.795 | 33.799 |
| Ge31 | 3d | 31.569 | 33.566 |
| Ge32 | 3d | 31.572 | 33.561 |
| Ge33 | 3d | 31.405 | 33.363 |
| Ge34 | 3d | 31.582 | 33.576 |
| Ge35 | 3d | 31.566 | 33.566 |
| Ge36 | 3d | 31.499 | 33.485 |
| Ge37 | 3d | 31.451 | 33.428 |
| Ge38 | 3d | 31.437 | 33.409 |
| Ge39 | 3d | 31.668 | 33.676 |
| Ge40 | 3d | 31.590 | 33.589 |

### Ge, a competing phase

Within 0.02 Å its space group is Fd-3m, and its cell of 2 atoms has these vectors in Å, which fix x, y and z: a₁ = (0.0000, 2.8275, 2.8275); a₂ = (2.8275, 0.0000, 2.8275); a₃ = (2.8275, 2.8275, 0.0000). Each atom's number in VASP's tables for this cell (a supercell has its own), its site and its fractional coordinates are:

```
  1 Ge1   0.50000 0.50000 0.50000
  2 Ge1   0.75000 0.75000 0.75000
```

| Site | Atoms in the cell | Neighbours (within 1.2 times either atom's nearest, as they are or scaled by covalent radii, with no atom but hydrogen between; a cation among anions lists only those) |
| --- | --- | --- |
| Ge1 | 2 | 4 Ge at 2.45 Å |

The ground state in r²SCAN, on a 7×7×7 mesh, where the highest filled level is at 3.5624 and the lowest empty one at 4.0640 eV. Its core levels, by atom, are:

```
       N       E                     dE             d eps       ncg     rms          rms(c)
DAV:   6    -0.277140043522E+02    0.58763E-07   -0.12580E-08   848   0.607E-04
   1 F= -.27714004E+02 E0= -.27714004E+02  d E =-.192718E-24

the core state eigenenergies are
   1-  1s -11020.9352  2s  -1386.3549  2p  -1214.6205  3s   -169.8463  3p   -116.1874
       3d    -27.7954
   2-  1s -11020.9352  2s  -1386.3549  2p  -1214.6205  3s   -169.8463  3p   -116.1874
       3d    -27.7954
```

The ground state in LAK, on a 7×7×7 mesh, where the highest filled level is at 3.8195 and the lowest empty one at 4.6589 eV. Its core levels, by atom, are:

```
       N       E                     dE             d eps       ncg     rms          rms(c)
DAV:   7     0.249815979699E+02   -0.20743E-06   -0.49734E-07   880   0.296E-03
   1 F= 0.24981598E+02 E0= 0.24981598E+02  d E =-.305199E-25

the core state eigenenergies are
   1-  1s -11033.5903  2s  -1392.4586  2p  -1221.4860  3s   -172.6525  3p   -118.6581
       3d    -29.3745
   2-  1s -11033.5903  2s  -1392.4586  2p  -1221.4860  3s   -172.6525  3p   -118.6581
       3d    -29.3745
```

A level's depth is the highest filled level less its own energy:

| Site | Shell | Depth in r²SCAN (eV) | Depth in LAK (eV) |
| --- | --- | --- | --- |
| Ge1 | 3d | 31.358 | 33.194 |

### Ga, a competing phase

Within 0.02 Å its space group is Cmce, and its cell of 4 atoms has these vectors in Å, which fix x, y and z: a₁ = (2.2186, -3.7771, 0.0000); a₂ = (2.2186, 3.7771, 0.0000); a₃ = (0.0000, 0.0000, 4.5170). Each atom's number in VASP's tables for this cell (a supercell has its own), its site and its fractional coordinates are:

```
  1 Ga1   0.15553 0.84447 0.41328
  2 Ga1   0.34447 0.65553 0.91328
  3 Ga1   0.84447 0.15553 0.58672
  4 Ga1   0.65553 0.34447 0.08672
```

| Site | Atoms in the cell | Neighbours (within 1.2 times either atom's nearest, as they are or scaled by covalent radii, with no atom but hydrogen between; a cation among anions lists only those) |
| --- | --- | --- |
| Ga1 | 4 | 7 Ga at 2.48–2.75 Å |

The ground state in r²SCAN, on a 9×9×7 mesh, where the Fermi level is at 4.9964 eV. Its core levels, by atom, are:

```
       N       E                     dE             d eps       ncg     rms          rms(c)
DAV:   8    -0.458656323427E+02   -0.21751E-06   -0.27971E-07  4145   0.715E-03
   1 F= -.45865632E+02 E0= -.45863584E+02  d E =-.409661E-02

the core state eigenenergies are
   1-  1s -10286.3642  2s  -1274.9097  2p  -1112.7084  3s   -147.9146  3p    -97.8559
   2-  1s -10286.3642  2s  -1274.9097  2p  -1112.7084  3s   -147.9146  3p    -97.8559
   3-  1s -10286.3642  2s  -1274.9097  2p  -1112.7084  3s   -147.9146  3p    -97.8559
   4-  1s -10286.3642  2s  -1274.9097  2p  -1112.7084  3s   -147.9146  3p    -97.8559
```

The ground state in LAK, on a 9×9×7 mesh, where the Fermi level is at 5.3516 eV. Its core levels, by atom, are:

```
       N       E                     dE             d eps       ncg     rms          rms(c)
DAV:  10     0.538385568390E+02    0.37642E-06   -0.10879E-07  3846   0.427E-03
   1 F= 0.53838557E+02 E0= 0.53840748E+02  d E =-.438318E-02

the core state eigenenergies are
   1-  1s -10298.2342  2s  -1280.4469  2p  -1118.9815  3s   -150.4648  3p   -100.0592
   2-  1s -10298.2342  2s  -1280.4469  2p  -1118.9815  3s   -150.4648  3p   -100.0592
   3-  1s -10298.2342  2s  -1280.4469  2p  -1118.9815  3s   -150.4648  3p   -100.0592
   4-  1s -10298.2342  2s  -1280.4469  2p  -1118.9815  3s   -150.4648  3p   -100.0592
```

A level's depth is the Fermi level less its own energy:

| Site | Shell | Depth in r²SCAN (eV) | Depth in LAK (eV) |
| --- | --- | --- | --- |
| Ga1 | 2p | 1117.705 | 1124.333 |

### Mg2Ge, a competing phase

Within 0.02 Å its space group is Fm-3m, and its cell of 3 atoms has these vectors in Å, which fix x, y and z: a₁ = (0.0000, 3.1699, 3.1699); a₂ = (3.1699, 0.0000, 3.1699); a₃ = (3.1699, 3.1699, 0.0000). Each atom's number in VASP's tables for this cell (a supercell has its own), its site and its fractional coordinates are:

```
  1 Mg1   0.75000 0.75000 0.75000
  2 Mg1   0.25000 0.25000 0.25000
  3 Ge1   0.00000 0.00000 0.00000
```

| Site | Atoms in the cell | Neighbours (within 1.2 times either atom's nearest, as they are or scaled by covalent radii, with no atom but hydrogen between; a cation among anions lists only those) |
| --- | --- | --- |
| Mg1 | 2 | 4 Ge at 2.75 Å; 6 Mg at 3.17 Å |
| Ge1 | 1 | 8 Mg at 2.75 Å |

The ground state in r²SCAN, on a 6×6×6 mesh, where the highest filled level is at 3.0999 and the lowest empty one at 3.5052 eV. Its core levels, by atom, are:

```
       N       E                     dE             d eps       ncg     rms          rms(c)
DAV:   8    -0.231806520602E+02    0.93510E-07   -0.81814E-09   320   0.488E-04
   1 F= -.23180652E+02 E0= -.23180652E+02  d E =-.192964E-11

the core state eigenenergies are
   1-  1s  -1274.9738  2s    -79.4137  2p    -45.5355
   2-  1s  -1274.9738  2s    -79.4137  2p    -45.5355
   3-  1s -11020.1576  2s  -1385.6234  2p  -1213.8864  3s   -169.0655  3p   -115.4055
       3d    -27.0288
```

The ground state in LAK, on a 6×6×6 mesh, where the highest filled level is at 3.1940 and the lowest empty one at 3.8776 eV. Its core levels, by atom, are:

```
       N       E                     dE             d eps       ncg     rms          rms(c)
DAV:   8     0.100936303505E+02    0.79618E-07   -0.33187E-08   416   0.114E-03
   1 F= 0.10093630E+02 E0= 0.10093630E+02  d E =-.160257E-14

the core state eigenenergies are
   1-  1s  -1276.5407  2s    -80.9187  2p    -46.6078
   2-  1s  -1276.5407  2s    -80.9187  2p    -46.6078
   3-  1s -11033.3105  2s  -1392.1871  2p  -1221.2181  3s   -172.2734  3p   -118.2745
       3d    -28.9849
```

A level's depth is the highest filled level less its own energy:

| Site | Shell | Depth in r²SCAN (eV) | Depth in LAK (eV) |
| --- | --- | --- | --- |
| Mg1 | 2p | 48.635 | 49.802 |
| Ge1 | 3d | 30.129 | 32.179 |

### Shifts

A shift is a site's depth less the mean of that element's depths in the reference, weighted by atoms.

| Line | Phase | Site | Atoms | Reference | That shell's level, without the hole (eV) |
| --- | --- | --- | --- | --- | --- |
| Mg 2p | F2-1 | Mg1 | 1 | Mg2Ge | +1.05 ± 0.06 |
| Mg 2p | F2-1 | Mg2 | 1 | Mg2Ge | +0.89 ± 0.07 |
| Mg 2p | F2-3 | Mg1 | 1 | Mg2Ge | +1.01 ± 0.06 |
| Mg 2p | F2-3 | Mg2 | 1 | Mg2Ge | +0.89 ± 0.07 |
| Mg 2p | Mg2Ge | Mg1 | 2 | Mg2Ge | the reference |
| Ga 2p | F2-1 | Ga1 | 1 | Ga | +0.29 ± 0.02 |
| Ga 2p | F2-1 | Ga2 | 1 | Ga | +0.30 ± 0.02 |
| Ga 2p | F2-1 | Ga3 | 1 | Ga | +0.20 ± 0.05 |
| Ga 2p | F2-1 | Ga4 | 1 | Ga | +0.43 ± 0.02 |
| Ga 2p | F2-3 | Ga1 | 1 | Ga | +0.37 ± 0.07 |
| Ga 2p | F2-3 | Ga2 | 1 | Ga | +0.17 ± 0.01 |
| Ga 2p | F2-3 | Ga3 | 1 | Ga | +0.19 ± 0.05 |
| Ga 2p | F2-3 | Ga4 | 1 | Ga | +0.48 ± 0.03 |
| Ga 2p | Ga | Ga1 | 4 | Ga | the reference |
| Ge 3d | F2-1 | Ge1 | 1 | Ge | +0.17 ± 0.13 |
| Ge 3d | F2-1 | Ge2 | 1 | Ge | +0.14 ± 0.13 |
| Ge 3d | F2-1 | Ge3 | 1 | Ge | +0.14 ± 0.11 |
| Ge 3d | F2-1 | Ge4 | 1 | Ge | +0.13 ± 0.11 |
| Ge 3d | F2-1 | Ge5 | 1 | Ge | -0.02 ± 0.18 |
| Ge 3d | F2-1 | Ge6 | 1 | Ge | +0.10 ± 0.12 |
| Ge 3d | F2-1 | Ge7 | 1 | Ge | -0.02 ± 0.18 |
| Ge 3d | F2-1 | Ge8 | 1 | Ge | +0.08 ± 0.10 |
| Ge 3d | F2-1 | Ge9 | 1 | Ge | +0.13 ± 0.11 |
| Ge 3d | F2-1 | Ge10 | 1 | Ge | +0.14 ± 0.10 |
| Ge 3d | F2-1 | Ge11 | 1 | Ge | +0.17 ± 0.13 |
| Ge 3d | F2-1 | Ge12 | 1 | Ge | +0.16 ± 0.12 |
| Ge 3d | F2-1 | Ge13 | 1 | Ge | +0.17 ± 0.13 |
| Ge 3d | F2-1 | Ge14 | 1 | Ge | +0.15 ± 0.12 |
| Ge 3d | F2-1 | Ge15 | 1 | Ge | +0.17 ± 0.14 |
| Ge 3d | F2-1 | Ge16 | 1 | Ge | +0.14 ± 0.13 |
| Ge 3d | F2-1 | Ge17 | 1 | Ge | +0.15 ± 0.13 |
| Ge 3d | F2-1 | Ge18 | 1 | Ge | +0.15 ± 0.13 |
| Ge 3d | F2-1 | Ge19 | 1 | Ge | +0.14 ± 0.11 |
| Ge 3d | F2-1 | Ge20 | 1 | Ge | +0.14 ± 0.12 |
| Ge 3d | F2-1 | Ge21 | 1 | Ge | +0.20 ± 0.16 |
| Ge 3d | F2-1 | Ge22 | 1 | Ge | +0.26 ± 0.19 |
| Ge 3d | F2-1 | Ge23 | 1 | Ge | +0.35 ± 0.19 |
| Ge 3d | F2-1 | Ge24 | 1 | Ge | +0.42 ± 0.18 |
| Ge 3d | F2-1 | Ge25 | 1 | Ge | -0.12 ± 0.13 |
| Ge 3d | F2-1 | Ge26 | 1 | Ge | +0.13 ± 0.14 |
| Ge 3d | F2-1 | Ge27 | 1 | Ge | -0.07 ± 0.23 |
| Ge 3d | F2-1 | Ge28 | 1 | Ge | +0.55 ± 0.17 |
| Ge 3d | F2-1 | Ge29 | 1 | Ge | +0.41 ± 0.19 |
| Ge 3d | F2-1 | Ge30 | 1 | Ge | +0.46 ± 0.17 |
| Ge 3d | F2-1 | Ge31 | 1 | Ge | +0.18 ± 0.13 |
| Ge 3d | F2-1 | Ge32 | 1 | Ge | +0.19 ± 0.13 |
| Ge 3d | F2-1 | Ge33 | 1 | Ge | +0.19 ± 0.15 |
| Ge 3d | F2-1 | Ge34 | 1 | Ge | +0.31 ± 0.19 |
| Ge 3d | F2-1 | Ge35 | 1 | Ge | +0.18 ± 0.13 |
| Ge 3d | F2-1 | Ge36 | 1 | Ge | +0.25 ± 0.19 |
| Ge 3d | F2-1 | Ge37 | 1 | Ge | +0.22 ± 0.18 |
| Ge 3d | F2-1 | Ge38 | 1 | Ge | +0.21 ± 0.18 |
| Ge 3d | F2-1 | Ge39 | 1 | Ge | +0.36 ± 0.19 |
| Ge 3d | F2-1 | Ge40 | 1 | Ge | +0.31 ± 0.19 |
| Ge 3d | F2-3 | Ge1 | 1 | Ge | +0.21 ± 0.17 |
| Ge 3d | F2-3 | Ge2 | 1 | Ge | +0.21 ± 0.18 |
| Ge 3d | F2-3 | Ge3 | 1 | Ge | +0.25 ± 0.16 |
| Ge 3d | F2-3 | Ge4 | 1 | Ge | +0.28 ± 0.15 |
| Ge 3d | F2-3 | Ge5 | 1 | Ge | -0.09 ± 0.11 |
| Ge 3d | F2-3 | Ge6 | 1 | Ge | -0.28 ± 0.19 |
| Ge 3d | F2-3 | Ge7 | 1 | Ge | +0.34 ± 0.14 |
| Ge 3d | F2-3 | Ge8 | 1 | Ge | +0.27 ± 0.15 |
| Ge 3d | F2-3 | Ge9 | 1 | Ge | +0.06 ± 0.14 |
| Ge 3d | F2-3 | Ge10 | 1 | Ge | +0.29 ± 0.14 |
| Ge 3d | F2-3 | Ge11 | 1 | Ge | +0.00 ± 0.11 |
| Ge 3d | F2-3 | Ge12 | 1 | Ge | -0.01 ± 0.11 |
| Ge 3d | F2-3 | Ge13 | 1 | Ge | +0.21 ± 0.17 |
| Ge 3d | F2-3 | Ge14 | 1 | Ge | +0.23 ± 0.18 |
| Ge 3d | F2-3 | Ge15 | 1 | Ge | +0.02 ± 0.11 |
| Ge 3d | F2-3 | Ge16 | 1 | Ge | +0.21 ± 0.19 |
| Ge 3d | F2-3 | Ge17 | 1 | Ge | +0.20 ± 0.19 |
| Ge 3d | F2-3 | Ge18 | 1 | Ge | +0.20 ± 0.18 |
| Ge 3d | F2-3 | Ge19 | 1 | Ge | +0.26 ± 0.16 |
| Ge 3d | F2-3 | Ge20 | 1 | Ge | +0.24 ± 0.17 |
| Ge 3d | F2-3 | Ge21 | 1 | Ge | +0.06 ± 0.12 |
| Ge 3d | F2-3 | Ge22 | 1 | Ge | +0.15 ± 0.15 |
| Ge 3d | F2-3 | Ge23 | 1 | Ge | +0.30 ± 0.17 |
| Ge 3d | F2-3 | Ge24 | 1 | Ge | +0.39 ± 0.17 |
| Ge 3d | F2-3 | Ge25 | 1 | Ge | -0.15 ± 0.13 |
| Ge 3d | F2-3 | Ge26 | 1 | Ge | +0.14 ± 0.15 |
| Ge 3d | F2-3 | Ge27 | 1 | Ge | -0.03 ± 0.24 |
| Ge 3d | F2-3 | Ge28 | 1 | Ge | +0.54 ± 0.17 |
| Ge 3d | F2-3 | Ge29 | 1 | Ge | +0.38 ± 0.17 |
| Ge 3d | F2-3 | Ge30 | 1 | Ge | +0.44 ± 0.17 |
| Ge 3d | F2-3 | Ge31 | 1 | Ge | +0.21 ± 0.16 |
| Ge 3d | F2-3 | Ge32 | 1 | Ge | +0.21 ± 0.15 |
| Ge 3d | F2-3 | Ge33 | 1 | Ge | +0.05 ± 0.12 |
| Ge 3d | F2-3 | Ge34 | 1 | Ge | +0.22 ± 0.16 |
| Ge 3d | F2-3 | Ge35 | 1 | Ge | +0.21 ± 0.16 |
| Ge 3d | F2-3 | Ge36 | 1 | Ge | +0.14 ± 0.15 |
| Ge 3d | F2-3 | Ge37 | 1 | Ge | +0.09 ± 0.14 |
| Ge 3d | F2-3 | Ge38 | 1 | Ge | +0.08 ± 0.14 |
| Ge 3d | F2-3 | Ge39 | 1 | Ge | +0.31 ± 0.17 |
| Ge 3d | F2-3 | Ge40 | 1 | Ge | +0.23 ± 0.16 |
| Ge 3d | Ge | Ge1 | 2 | Ge | the reference |
| Ge 3d | Mg2Ge | Ge1 | 1 | Ge | -1.23 ± 0.21 |

Each is the whole time from the start to the converged result. Like runs can differ several times over from one machine to another.

```
```

## Native point defects in polymorph F2 of MgGa₂Ge₂₀

### The set-up

The host is state F2-1, which belongs to polymorph F2. Its space group is Cm, with 46 atoms in its smallest cell. Only one of the polymorph's orderings was used, and it stands for orderings with 69% of the weight at 300 K.

Each defect is put in a supercell of 92 atoms, whose edges are 4.03, 6.99 and 72.86 Å and whose angles are 89.1°, 91.6° and 90.0°. A defect lies 4.03 Å from its nearest image. The supercell's vectors are the rows (1, −1, 0), (1, 1, 0) and (0, 0, 1) in the small cell's. The cell is held at the perfect crystal's size and shape, as suits a dilute defect, and all the atoms move, with no symmetry imposed.

The energies are from VASP in r²SCAN+rVV10, with plane waves to 330 eV and lighter PAW datasets than the crystal's own relaxation had, as is usual for supercells. The supercell's k-mesh is 5×3×1, with a Gaussian smearing of 0.1 eV. The atoms are relaxed on it. A mesh with one more point along each axis then gives the energies that are used, and the difference measures their error. VASP's output for the small cell, with these settings, ended as follows.

```
       N       E                     dE             d eps       ncg     rms          rms(c)
...
DAV:   8    -0.603878192336E+03    0.59918E-02   -0.51266E-03 19830   0.463E-01    0.143E-01
DAV:   9    -0.603878147858E+03    0.44478E-04   -0.39366E-03 18600   0.124E-01    0.116E-01
DAV:  10    -0.603878033972E+03    0.11389E-03   -0.47312E-04 19320   0.429E-02    0.909E-02
DAV:  11    -0.603876707447E+03    0.13265E-02   -0.85004E-04 19380   0.263E-01    0.614E-02
DAV:  12    -0.603876413068E+03    0.29438E-03   -0.39818E-04 19850   0.123E-01    0.801E-02
DAV:  13    -0.603876234965E+03    0.17810E-03   -0.24476E-04 18870   0.684E-02    0.283E-02
DAV:  14    -0.603876049962E+03    0.18500E-03   -0.15610E-04 17420   0.106E-01    0.339E-02
DAV:  15    -0.603876027904E+03    0.22058E-04   -0.18536E-04 18080   0.479E-02
   1 F= -.60387603E+03 E0= -.60387086E+03  d E =-.103385E-01

  free  energy   TOTEN  =      -603.87602790 eV
  energy  without entropy=     -603.86568945  energy(sigma->0) =     -603.87085868
```

VASP's last iterations for it, and its energy in eV, were these.

```
       N       E                     dE             d eps       ncg     rms          rms(c)
...
DAV:   6    -0.120698989463E+04    0.22020E-01   -0.45165E-02  4984   0.848E-01    0.214E-01
DAV:   7    -0.120698928955E+04    0.60508E-03   -0.49800E-02  5176   0.478E-01    0.166E-01
DAV:   8    -0.120698772959E+04    0.15600E-02   -0.11075E-02  4856   0.281E-01    0.121E-01
DAV:   9    -0.120698728985E+04    0.43973E-03   -0.36387E-03  5000   0.158E-01    0.722E-02
DAV:  10    -0.120698696209E+04    0.32776E-03   -0.87428E-04  4368   0.113E-01    0.412E-02
DAV:  11    -0.120698685350E+04    0.10859E-03   -0.54289E-04  3740   0.666E-02
   1 F= -.12069869E+04 E0= -.12069693E+04  d E =-.351961E-01

  free  energy   TOTEN  =     -1206.98685350 eV
  energy  without entropy=    -1206.95165740  energy(sigma->0) =    -1206.96925545
```

With the second sampling of k, which measures the error of the first, it gave this.

```
   1 F= -.12075147E+04 E0= -.12075051E+04  d E =-.191839E-01
```

With these settings the largest force in the small cell was 0.054 eV/Å, so its atoms were relaxed again, which left 0.068 eV/Å on a 10×10×1 mesh. The perfect supercell's energy is −1206.9693 eV, or −13.1192 eV per atom, against −603.8709/46 = −13.1276 from the small cell on that mesh. On the denser mesh the supercell's is −1207.5051 eV, which is the one that the defects are compared with. The runs have no spin.

A defect's formation energy is

E_f = E_defect − E_perfect − Σ n_i μ_i,

where n_i atoms of element i are added from a reservoir at the chemical potential μ_i. With no gap to speak of in these runs, the electrons screen any charge, so only neutral cells are needed.

### The chemical potentials

The potentials must add up to the crystal's energy, and mustn't be so high that another phase would grow instead. From the competing phases that the structure search had relaxed in its learned potential, those that bound this region were picked, with the pure elements, and calculated with the supercells' settings. Each takes the form that that potential puts lowest at 0 K, or a nearly equal one, so molecular elements are solids or lone molecules with no thermal energy. A phase whose cell had already been relaxed in DFT, for the crystal's stability, keeps that cell, and only its atoms move.

VASP's last line for each phase is this, with the cell that it's for.

```
Mg2Ge1          1 F= -.22856866E+02 E0= -.22856866E+02  d E =-.751365E-21
Ga4             1 F= -.44131000E+02 E0= -.44128874E+02  d E =-.425191E-02
Ge2             1 F= -.27568360E+02 E0= -.27568359E+02  d E =-.189328E-05
Mg2             1 F= -.80571146E+01 E0= -.80553713E+01  d E =-.348669E-02
```

A phase's energy is its E0 over its atoms, and its formation energy is that less the pure elements' in the same proportions. For the crystal that is −13.1276 − (0.0435 × (−4.0277) + 0.0870 × (−11.0322) + 0.8696 × (−13.7842)) = −0.007 eV per atom.

| Phase | Space group | Energy (eV/atom) | Formation energy (eV/atom) | In the learned potential | Source |
|---|---|---|---|---|---|
| Mg₂Ge | Fm-3m | −7.6190 | −0.339 | −0.312 | DFT |
| Ga | Cmce | −11.0322 | 0.000 | 0.000 | DFT |
| Ge | Fd-3m | −13.7842 | 0.000 | 0.000 | DFT |
| Mg | P6_3/mmc | −4.0277 | 0.000 | 0.000 | DFT |
| MgGa₂Ge₂₀ | Cm | −13.1276 | −0.007 |  | DFT |

With these settings the crystal lies 15 meV per atom above a mixture of Mg₂Ge, Ga and Ge, so no chemical potentials make it stable. A choice has to be made, and the one made here is to raise every other phase by those 15 meV per atom. The crystal then just touches that mixture, and the potentials can move only as far as the mixture's own can. This describes a metastable crystal that is kept from splitting, and a potential can exceed its pure element's by that much.

Writing Δμ for a potential less the pure element's, the crystal requires 0.0435 Δμ(Mg) + 0.0870 Δμ(Ga) + 0.8696 Δμ(Ge) = −0.007 eV. The region's corners are these, in eV.

| Δμ(Mg) | Δμ(Ga) | Δμ(Ge) | Phases that it touches |
|---|---|---|---|
| −0.49 | 0.02 | 0.02 | Mg₂Ge, Ga, Ge |

So the neighbouring phases leave the potentials no room, and there is only one condition, fixed by those rival phases.

### Choosing each defect's site

The small cell has 46 distinct sites. Its vectors are (3.493, −2.017, 0.000), (3.493, 2.017, 0.000) and (1.161, 2.017, 72.818) Å.

| Site | Fractional coordinates | In the small cell | Nearest atom (Å) |
|---|---|---|---|
| Mg1 | 0.891 0.532 0.360 | 1 |  |
| Mg2 | 0.393 0.531 0.862 | 1 |  |
| Ga1 | 0.547 0.219 0.328 | 1 |  |
| Ga2 | 0.569 0.178 0.391 | 1 |  |
| Ga3 | 0.052 0.214 0.838 | 1 |  |
| Ga4 | 0.736 0.845 0.892 | 1 |  |
| Ge1 | 0.781 0.755 0.026 | 1 |  |
| Ge2 | 0.810 0.694 0.116 | 1 |  |
| Ge3 | 0.502 0.308 0.194 | 1 |  |
| Ge4 | 0.854 0.604 0.250 | 1 |  |
| Ge5 | 0.218 0.878 0.340 | 1 |  |
| Ge6 | 0.581 0.156 0.424 | 1 |  |
| Ge7 | 0.231 0.852 0.379 | 1 |  |
| Ge8 | 0.536 0.241 0.295 | 1 |  |
| Ge9 | 0.184 0.945 0.239 | 1 |  |
| Ge10 | 0.865 0.582 0.284 | 1 |  |
| Ge11 | 0.930 0.461 0.469 | 1 |  |
| Ge12 | 0.918 0.482 0.435 | 1 |  |
| Ge13 | 0.444 0.429 0.015 | 1 |  |
| Ge14 | 0.821 0.671 0.150 | 1 |  |
| Ge15 | 0.267 0.787 0.480 | 1 |  |
| Ge16 | 0.140 0.035 0.105 | 1 |  |
| Ge17 | 0.129 0.058 0.071 | 1 |  |
| Ge18 | 0.792 0.732 0.060 | 1 |  |
| Ge19 | 0.173 0.967 0.205 | 1 |  |
| Ge20 | 0.491 0.331 0.161 | 1 |  |
| Ge21 | 0.616 0.091 0.525 | 1 |  |
| Ge22 | 0.646 0.031 0.615 | 1 |  |
| Ge23 | 0.338 0.645 0.693 | 1 |  |
| Ge24 | 0.689 0.941 0.749 | 1 |  |
| Ge25 | 0.382 0.555 0.827 | 1 |  |
| Ge26 | 0.747 0.821 0.926 | 1 |  |
| Ge27 | 0.065 0.187 0.879 | 1 |  |
| Ge28 | 0.370 0.577 0.793 | 1 |  |
| Ge29 | 0.019 0.281 0.738 | 1 |  |
| Ge30 | 0.700 0.918 0.783 | 1 |  |
| Ge31 | 0.096 0.125 0.970 | 1 |  |
| Ge32 | 0.084 0.147 0.937 | 1 |  |
| Ge33 | 0.279 0.765 0.514 | 1 |  |
| Ge34 | 0.657 0.009 0.648 | 1 |  |
| Ge35 | 0.433 0.451 0.981 | 1 |  |
| Ge36 | 0.976 0.372 0.604 | 1 |  |
| Ge37 | 0.964 0.395 0.570 | 1 |  |
| Ge38 | 0.627 0.069 0.559 | 1 |  |
| Ge39 | 0.008 0.304 0.704 | 1 |  |
| Ge40 | 0.327 0.668 0.659 | 1 |  |

No interstitial was tried. Every vacancy and antisite was first relaxed, shaken and neutral, in the potential PET-MAD, with the far atoms held, and the lowest site of each kind went on to DFT. The table gives the energy that it returned for each, in eV, with a star where the relaxation hadn't ended. The perfect supercell's was −438.786.

| Defect | Sites | Chosen |
|---|---|---|
| Mg vacancy | Mg1 −436.628; Mg2 −436.481 | Mg1 |
| Mg-on-Ga antisite | Ga1 −436.863; Ga2 −436.867; Ga3 −436.224; Ga4 −436.961 | Ga4 |
| Mg-on-Ge antisite | Ge1 −434.155; Ge2 −434.228; Ge3 −434.185; Ge4 −434.170; Ge5 −434.391; Ge6 −434.063; Ge7 −434.404; Ge8 −434.062; Ge9 −434.153; Ge10 −434.087; Ge11 −434.167; Ge12 −434.087; Ge13 −434.173; Ge14 −434.178; Ge15 −434.142; Ge16 −434.256; Ge17 −434.250; Ge18 −434.226; Ge19 −434.190; Ge20 −434.200; Ge21 −434.160; Ge22 −434.228; Ge23 −434.197; Ge24 −434.219; Ge25 −434.488; Ge26 −434.131; Ge27 −434.691; Ge28 −434.526; Ge29 −434.220; Ge30 −434.312; Ge31 −434.142; Ge32 −434.085; Ge33 −434.181; Ge34 −434.179; Ge35 −434.131; Ge36 −434.256; Ge37 −434.253; Ge38 −434.228; Ge39 −434.204; Ge40 −434.202 | Ge27 |
| Ga vacancy | Ga1 −433.516; Ga2 −433.533; Ga3 −433.704; Ga4 −433.751 | Ga4 |
| Ga-on-Mg antisite | Mg1 −439.179; Mg2 −439.305 | Mg2 |
| Ga-on-Ge antisite | Ge1 −437.230; Ge2 −437.253; Ge3 −437.244; Ge4 −437.191; Ge5 −437.179; Ge6 −437.073; Ge7 −437.178; Ge8 −437.074; Ge9 −437.204; Ge10 −437.103; Ge11 −437.186; Ge12 −437.098; Ge13 −437.227; Ge14 −437.246; Ge15 −437.200; Ge16 −437.251; Ge17 −437.249; Ge18 −437.248; Ge19 −437.241; Ge20 −437.252; Ge21 −437.233; Ge22 −437.253; Ge23 −437.253; Ge24 −437.270; Ge25 −437.061; Ge26 −437.073; Ge27 −436.998; Ge28 −437.360; Ge29 −437.262; Ge30 −437.305; Ge31 −437.179; Ge32 −437.099; Ge33 −437.231; Ge34 −437.246; Ge35 −437.190; Ge36 −437.251; Ge37 −437.249; Ge38 −437.248; Ge39 −437.257; Ge40 −437.252 | Ge28 |
| Ge vacancy | Ge1 −431.199; Ge2 −431.247; Ge3 −431.197; Ge4 −431.155; Ge5 −432.735; Ge6 −432.165*; Ge7 −432.742; Ge8 −432.157; Ge9 −431.158; Ge10 −431.089; Ge11 −431.166; Ge12 −431.098; Ge13 −431.207; Ge14 −431.215; Ge15 −431.161; Ge16 −431.196; Ge17 −431.195; Ge18 −431.246; Ge19 −431.195; Ge20 −431.221; Ge21 −431.203; Ge22 −431.241; Ge23 −431.221; Ge24 −431.271; Ge25 −432.315; Ge26 −432.351*; Ge27 −432.907; Ge28 −431.586; Ge29 −431.251; Ge30 −431.348; Ge31 −431.163; Ge32 −431.132; Ge33 −431.213; Ge34 −431.214; Ge35 −431.163; Ge36 −431.195; Ge37 −431.197; Ge38 −431.250; Ge39 −431.220; Ge40 −431.223 | Ge27 |
| Ge-on-Mg antisite | Mg1 −439.946; Mg2 −440.130 | Mg2 |
| Ge-on-Ga antisite | Ga1 −439.529; Ga2 −439.537; Ga3 −439.834; Ga4 −439.555 | Ga3 |

Together these 138 relaxations took 4 min of wall time on 60 CPU cores.

### The defects, one by one

Each energy's error bar adds these in quadrature, in this order: its change with the second sampling of k, and the energy that the optimiser still expected to gain, or that of the last three steps where a large force was left. The sum goes up to the next 0.01 eV, unless it's within 0.003 eV of the one below, and is never under 0.01 eV. In VASP's lines F is the free energy and E0 the energy without smearing, which is the one used, and the count of steps starts again whenever the program did.

#### The Mg vacancy, on site Mg1

##### Charge 0

VASP printed this energy after each step of the relaxation, in eV, and then these last iterations.

```
   1 F= -.12024222E+04 E0= -.12023971E+04  d E =-.500834E-01
   1 F= -.12025108E+04 E0= -.12024867E+04  d E =-.120251E+04
   2 F= -.12025295E+04 E0= -.12025085E+04  d E =-.120253E+04
   3 F= -.12025343E+04 E0= -.12025131E+04  d E =-.120253E+04
   1 F= -.12025356E+04 E0= -.12025141E+04  d E =-.430942E-01

       N       E                     dE             d eps       ncg     rms          rms(c)
...
DAV:   8    -0.120253807771E+04    0.73675E-02   -0.44224E-02  4800   0.515E-01    0.198E-01
DAV:   9    -0.120253680165E+04    0.12761E-02   -0.20217E-02  5568   0.306E-01    0.138E-01
DAV:  10    -0.120253642231E+04    0.37934E-03   -0.49735E-03  4832   0.142E-01    0.118E-01
DAV:  11    -0.120253589738E+04    0.52493E-03   -0.44545E-04  3576   0.874E-02    0.628E-02
DAV:  12    -0.120253557309E+04    0.32429E-03   -0.76166E-04  3856   0.129E-01    0.220E-02
DAV:  13    -0.120253559796E+04   -0.24870E-04   -0.63528E-04  3832   0.607E-02
   1 F= -.12025356E+04 E0= -.12025141E+04  d E =-.430942E-01

  free  energy   TOTEN  =     -1202.53559796 eV
  energy  without entropy=    -1202.49250371  energy(sigma->0) =    -1202.51405084
```

It started from PET-MAD's structure, slightly shaken. In 5 steps F fell by 0.11 eV, E0 ended at −1202.5140 eV, and the largest force ended at 0.048 eV/Å.

Its atoms are Mg 1 to 3, Ga 4 to 11 and Ge 12 to 91. These are the relaxed atoms nearest to the defect, and any others that moved far.

| Atom | From the defect (Å) | Offset x, y, z (Å) | Moved (Å) |
|---|---|---|---|
| Ge18 | 2.59 | −1.06 −2.01 1.24 | 0.18 |
| Ge16 | 2.59 | −1.07 −2.01 −1.24 | 0.18 |
| Ge58 | 2.60 | 2.25 0.00 1.30 | 0.13 |
| Ge56 | 2.60 | 2.25 0.01 −1.31 | 0.11 |
| Ga5 | 3.12 | −2.30 0.01 2.12 | 0.14 |
| Ga4 | 3.13 | −2.30 0.00 −2.12 | 0.13 |
| Ga9 | 3.21 | 1.17 −2.01 2.21 | 0.04 |
| Ga8 | 3.22 | 1.17 −2.01 −2.22 | 0.03 |
| Mg2 | 4.01 | −3.47 −2.01 0.00 | 0.03 |
| Ge17 | 5.13 | −2.32 0.01 4.58 | 0.11 |
| Ge19 | 5.15 | −2.33 0.01 −4.59 | 0.11 |
| Ge57 | 5.21 | 1.20 −2.01 4.65 | 0.04 |
| Ge59 | 5.21 | 1.18 −2.01 −4.66 | 0.04 |
| Ge23 | 5.45 | 0.01 0.01 5.45 | 0.06 |

E_defect − E_perfect = −1202.5140 − (−1206.9693) = 4.455 eV.

With the second sampling of k the same atoms gave this.

```
   1 F= -.12030197E+04 E0= -.12030000E+04  d E =-.393169E-01
```

There the difference is −1203.0000 − (−1207.5051) = 4.505 eV, which is the one used, as that mesh is denser. The error bar is √(0.050² + 0.001²), which is rounded to 0.05 eV.

Against the pure elements, E_f = 4.505 + (−4.028) = 0.48 ± 0.05 eV. It becomes 0.48 + (−0.49) = −0.02 eV when fixed by the rival phases.

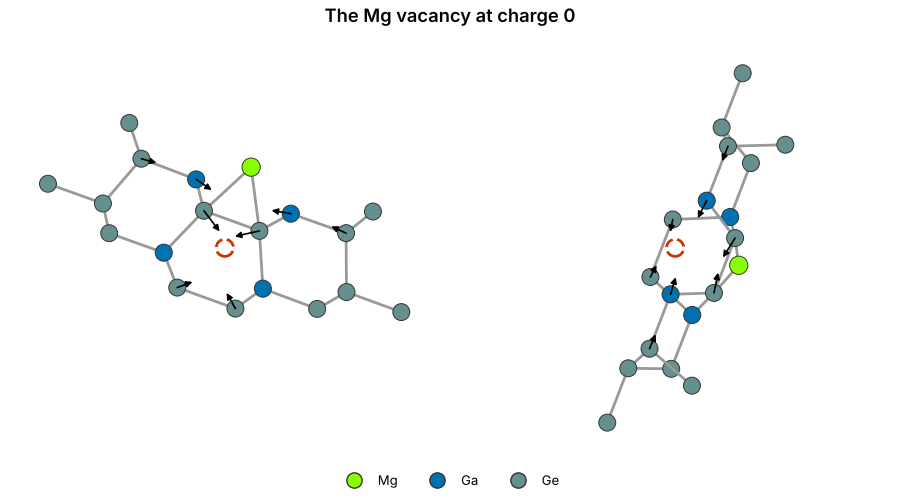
The relaxed atoms within 8.0 Å of the Mg vacancy at charge 0, in two views. The dashed ring is the site that was emptied. An arrow starts at an atom's new place and shows the move that brought it there, 6 times enlarged, where that is over 0.1 Å.

#### The Mg-on-Ga antisite, on site Ga4

##### Charge 0

VASP printed this energy after each step of the relaxation, in eV, and then these last iterations.

```
   1 F= -.11998910E+04 E0= -.11998741E+04  d E =-.338103E-01
   1 F= -.11999324E+04 E0= -.11999142E+04  d E =-.119993E+04
   2 F= -.11999441E+04 E0= -.11999259E+04  d E =-.119994E+04
   3 F= -.11999499E+04 E0= -.11999316E+04  d E =-.119995E+04
   4 F= -.11999539E+04 E0= -.11999352E+04  d E =-.119995E+04
   5 F= -.11999570E+04 E0= -.11999383E+04  d E =-.119996E+04
   6 F= -.11999587E+04 E0= -.11999399E+04  d E =-.119996E+04
   1 F= -.11999601E+04 E0= -.11999409E+04  d E =-.384061E-01

       N       E                     dE             d eps       ncg     rms          rms(c)
...
DAV:   5    -0.119997687831E+04    0.17114E-01   -0.19995E-01  5056   0.939E-01    0.361E-01
DAV:   6    -0.119997165361E+04    0.52247E-02   -0.52607E-02  5240   0.444E-01    0.304E-01
DAV:   7    -0.119996413959E+04    0.75140E-02   -0.48592E-03  5648   0.295E-01    0.176E-01
DAV:   8    -0.119995934408E+04    0.47955E-02   -0.71798E-03  5568   0.373E-01    0.739E-02
DAV:   9    -0.119996004319E+04   -0.69911E-03   -0.10570E-02  4856   0.220E-01    0.905E-02
DAV:  10    -0.119996008110E+04   -0.37907E-04   -0.14353E-03  4456   0.692E-02
   1 F= -.11999601E+04 E0= -.11999409E+04  d E =-.384061E-01

  free  energy   TOTEN  =     -1199.96008110 eV
  energy  without entropy=    -1199.92167504  energy(sigma->0) =    -1199.94087807
```

It started from PET-MAD's structure, slightly shaken. In 8 steps F fell by 0.07 eV, E0 ended at −1199.9409 eV, and the largest force ended at 0.019 eV/Å.

Its atoms are Mg 1 to 5, Ga 6 to 12 and Ge 13 to 92. These are the relaxed atoms nearest to the defect, and any others that moved far.

| Atom | From the defect (Å) | Offset x, y, z (Å) | Moved (Å) |
|---|---|---|---|
| Mg3 (the defect's) | 0.00 | 0.00 0.00 0.00 | 0.09 |
| Ge38 | 2.55 | 0.10 0.00 2.55 | 0.12 |
| Ge39 | 2.62 | 2.45 0.00 −0.93 | 0.06 |
| Ge79 | 2.63 | −1.07 −2.01 −1.30 | 0.32 |
| Mg2 | 3.22 | −2.33 0.00 −2.23 | 0.12 |
| Mg5 | 3.23 | 1.35 2.01 −2.13 | 0.10 |
| Ga12 | 3.85 | −3.28 2.01 −0.06 | 0.13 |
| Ge84 | 4.07 | −1.03 −2.01 3.39 | 0.15 |
| Ge44 | 4.09 | 2.46 0.00 3.27 | 0.05 |
| Ga11 | 4.58 | −1.11 2.02 −3.96 | 0.05 |
| Ge78 | 4.60 | −3.33 2.02 2.45 | 0.08 |
| Ga8 | 4.64 | 2.41 −0.01 −3.96 | 0.04 |
| Ge77 | 5.30 | 1.22 2.00 −4.76 | 0.04 |
| Ge37 | 5.35 | −2.26 0.00 −4.85 | 0.12 |

E_defect − E_perfect = −1199.9409 − (−1206.9693) = 7.028 eV.

With the second sampling of k the same atoms gave this.

```
   1 F= -.12004322E+04 E0= -.12004157E+04  d E =-.328608E-01
```

There the difference is −1200.4157 − (−1207.5051) = 7.089 eV, which is the one used, as that mesh is denser. The error bar is √(0.061² + 0.001²), which is rounded to 0.06 eV.

Against the pure elements, E_f = 7.089 − (−4.028) + (−11.032) = 0.08 ± 0.06 eV. It becomes 0.08 − (−0.49) + (0.02) = 0.59 eV when fixed by the rival phases.

#### The Mg-on-Ge antisite, on site Ge27

##### Charge 0

VASP printed this energy after each step of the relaxation, in eV, and then these last iterations.

```
   1 F= -.11964349E+04 E0= -.11964074E+04  d E =-.551473E-01
   1 F= -.11965108E+04 E0= -.11964859E+04  d E =-.119651E+04
   2 F= -.11965277E+04 E0= -.11965057E+04  d E =-.119653E+04
   3 F= -.11965345E+04 E0= -.11965124E+04  d E =-.119653E+04
   4 F= -.11965370E+04 E0= -.11965157E+04  d E =-.119654E+04
   5 F= -.11965392E+04 E0= -.11965179E+04  d E =-.119654E+04
   6 F= -.11965396E+04 E0= -.11965182E+04  d E =-.119654E+04
   7 F= -.11965407E+04 E0= -.11965192E+04  d E =-.119654E+04
   1 F= -.11965413E+04 E0= -.11965200E+04  d E =-.427244E-01

       N       E                     dE             d eps       ncg     rms          rms(c)
...
DAV:  10    -0.119654751319E+04   -0.14337E-03   -0.19538E-03  4536   0.784E-02    0.186E-01
DAV:  11    -0.119654704786E+04    0.46533E-03   -0.63432E-05  2904   0.455E-02    0.180E-01
DAV:  12    -0.119654161731E+04    0.54306E-02   -0.54546E-03  5264   0.448E-01    0.199E-01
DAV:  13    -0.119654113935E+04    0.47796E-03   -0.30154E-03  4544   0.158E-01    0.199E-01
DAV:  14    -0.119654134354E+04   -0.20419E-03   -0.18480E-03  4544   0.640E-02    0.222E-01
DAV:  15    -0.119654132092E+04    0.22621E-04   -0.47317E-05  2728   0.174E-02
   1 F= -.11965413E+04 E0= -.11965200E+04  d E =-.427244E-01

  free  energy   TOTEN  =     -1196.54132092 eV
  energy  without entropy=    -1196.49859653  energy(sigma->0) =    -1196.51995872
```

It started from PET-MAD's structure, slightly shaken. In 9 steps F fell by 0.11 eV, E0 ended at −1196.5200 eV, and the largest force ended at 0.030 eV/Å.

Its atoms are Mg 1 to 5, Ga 6 to 13 and Ge 14 to 92. These are the relaxed atoms nearest to the defect, and any others that moved far.

| Atom | From the defect (Å) | Offset x, y, z (Å) | Moved (Å) |
|---|---|---|---|
| Mg3 (the defect's) | 0.00 | 0.00 0.00 0.00 | 1.58 |
| Ga13 | 2.59 | 1.47 −2.02 −0.68 | 0.36 |
| Ga9 | 2.59 | −2.42 0.00 −0.91 | 0.29 |
| Ge44 | 2.73 | −0.08 0.00 2.73 | 0.09 |
| Ge39 | 2.96 | −2.43 0.00 1.70 | 0.14 |
| Ge78 | 2.99 | 1.20 −2.02 1.85 | 0.09 |
| Mg2 | 3.10 | 1.75 0.00 −2.56 | 0.56 |
| Mg5 | 3.28 | −0.69 2.01 −2.50 | 0.58 |
| Ge79 | 4.41 | −3.39 −2.02 −1.96 | 0.41 |
| Ga8 | 4.47 | −0.14 −0.01 −4.46 | 0.10 |
| Ge84 | 4.82 | −3.47 2.01 2.67 | 0.08 |
| Ge43 | 5.18 | −0.04 0.00 5.18 | 0.08 |
| Ge38 | 5.76 | 2.18 −0.01 −5.33 | 0.09 |
| Ge77 | 5.83 | −1.26 2.01 −5.33 | 0.04 |

E_defect − E_perfect = −1196.5200 − (−1206.9693) = 10.449 eV.

With the second sampling of k the same atoms gave this.

```
   1 F= -.11970324E+04 E0= -.11970100E+04  d E =-.447296E-01
```

There the difference is −1197.0100 − (−1207.5051) = 10.495 eV, which is the one used, as that mesh is denser. The error bar is √(0.046² + 0.001²), which is rounded to 0.05 eV.

Against the pure elements, E_f = 10.495 − (−4.028) + (−13.784) = 0.74 ± 0.05 eV. It becomes 0.74 − (−0.49) + (0.02) = 1.25 eV when fixed by the rival phases.

#### The Ga vacancy, on site Ga4

##### Charge 0

VASP printed this energy after each step of the relaxation, in eV, and then these last iterations.

```
   1 F= -.11943882E+04 E0= -.11943620E+04  d E =-.523398E-01
   1 F= -.11945182E+04 E0= -.11944967E+04  d E =-.119452E+04
   2 F= -.11945642E+04 E0= -.11945449E+04  d E =-.119456E+04
   3 F= -.11946026E+04 E0= -.11945845E+04  d E =-.119460E+04
   4 F= -.11946232E+04 E0= -.11946063E+04  d E =-.119462E+04
   5 F= -.11946421E+04 E0= -.11946242E+04  d E =-.119464E+04
   6 F= -.11946579E+04 E0= -.11946396E+04  d E =-.119466E+04
   7 F= -.11946717E+04 E0= -.11946528E+04  d E =-.119467E+04
   8 F= -.11946865E+04 E0= -.11946669E+04  d E =-.119469E+04
   9 F= -.11946942E+04 E0= -.11946739E+04  d E =-.119469E+04
  10 F= -.11947002E+04 E0= -.11946796E+04  d E =-.119470E+04
  11 F= -.11947064E+04 E0= -.11946855E+04  d E =-.119471E+04
  12 F= -.11947135E+04 E0= -.11946926E+04  d E =-.119471E+04
  13 F= -.11947190E+04 E0= -.11946977E+04  d E =-.119472E+04
  14 F= -.11947092E+04 E0= -.11946868E+04  d E =-.119471E+04
  15 F= -.11947193E+04 E0= -.11946971E+04  d E =-.119472E+04
  16 F= -.11947067E+04 E0= -.11946853E+04  d E =-.119471E+04
  17 F= -.11947248E+04 E0= -.11947029E+04  d E =-.119472E+04
  18 F= -.11947159E+04 E0= -.11946935E+04  d E =-.119472E+04
  19 F= -.11947263E+04 E0= -.11947041E+04  d E =-.119473E+04
  20 F= -.11947196E+04 E0= -.11946982E+04  d E =-.119472E+04
  21 F= -.11947254E+04 E0= -.11947037E+04  d E =-.119473E+04
  22 F= -.11947105E+04 E0= -.11946879E+04  d E =-.119471E+04
  23 F= -.11947270E+04 E0= -.11947050E+04  d E =-.119473E+04
   1 F= -.11947266E+04 E0= -.11947046E+04  d E =-.439809E-01

       N       E                     dE             d eps       ncg     rms          rms(c)
...
DAV:   8    -0.119472928474E+04    0.15183E-01   -0.15457E-02  4728   0.585E-01    0.214E-01
DAV:   9    -0.119472819971E+04    0.10850E-02   -0.10132E-02  5256   0.291E-01    0.225E-01
DAV:  10    -0.119472821022E+04   -0.10507E-04   -0.62924E-03  4288   0.126E-01    0.158E-01
DAV:  11    -0.119472792797E+04    0.28225E-03   -0.32317E-04  3240   0.531E-02    0.121E-01
DAV:  12    -0.119472659597E+04    0.13320E-02   -0.15121E-03  4024   0.221E-01    0.592E-02
DAV:  13    -0.119472661901E+04   -0.23039E-04   -0.16524E-03  4472   0.774E-02
   1 F= -.11947266E+04 E0= -.11947046E+04  d E =-.439809E-01

  free  energy   TOTEN  =     -1194.72661901 eV
  energy  without entropy=    -1194.68263809  energy(sigma->0) =    -1194.70462855
```

It started from PET-MAD's structure, slightly shaken. In 25 steps F fell by 0.34 eV, E0 ended at −1194.7046 eV, and the largest force ended at 0.021 eV/Å.

Its atoms are Mg 1 to 4, Ga 5 to 11 and Ge 12 to 91. These are the relaxed atoms nearest to the defect, and any others that moved far.

| Atom | From the defect (Å) | Offset x, y, z (Å) | Moved (Å) |
|---|---|---|---|
| Ge78 | 2.17 | −0.75 2.01 0.31 | 1.31 |
| Ge37 | 2.21 | −0.57 0.00 2.13 | 0.67 |
| Mg2 | 2.40 | −1.58 −0.01 −1.80 | 0.80 |
| Mg4 | 2.81 | 1.13 2.01 −1.61 | 0.51 |
| Ge38 | 3.05 | 2.80 0.00 −1.20 | 0.53 |
| Ge43 | 3.53 | 1.76 0.00 3.06 | 0.62 |
| Ga11 | 3.86 | −3.29 2.01 −0.03 | 0.19 |
| Ge83 | 4.18 | −1.77 −2.02 3.21 | 0.63 |
| Ge77 | 4.24 | 2.93 −2.02 2.31 | 0.59 |
| Ga10 | 4.35 | −0.64 2.00 −3.81 | 0.52 |
| Ga7 | 4.69 | 2.90 −0.02 −3.69 | 0.59 |
| Ge36 | 4.93 | −1.81 −0.02 −4.59 | 0.52 |
| Ge76 | 5.24 | 1.71 2.00 −4.52 | 0.57 |
| Ge42 | 5.84 | 1.85 0.00 5.54 | 0.53 |
| Ge82 | 6.21 | −1.59 −2.01 5.65 | 0.45 |
| Ge86 | 6.78 | 0.74 −2.01 6.43 | 0.45 |
| Ge46 | 6.97 | −2.80 0.00 6.39 | 0.51 |
| Ge39 | 7.28 | −1.88 −0.01 −7.03 | 0.44 |
| Ge79 | 7.43 | 1.59 2.01 −6.98 | 0.43 |
| Ge41 | 7.84 | 0.44 −0.01 −7.83 | 0.43 |
| Ge81 | 8.64 | −3.07 2.01 −7.82 | 0.41 |
| Ge64 | 9.14 | 0.77 2.01 8.88 | 0.44 |
| Ge24 | 9.28 | −2.74 0.00 8.86 | 0.46 |
| Ge12 | 9.68 | −0.40 0.00 9.68 | 0.44 |

E_defect − E_perfect = −1194.7046 − (−1206.9693) = 12.265 eV.

With the second sampling of k the same atoms gave this.

```
   1 F= -.11951949E+04 E0= -.11951816E+04  d E =-.265917E-01
```

There the difference is −1195.1816 − (−1207.5051) = 12.324 eV, which is the one used, as that mesh is denser. The error bar is √(0.059² + 0.002²), which is rounded to 0.06 eV.

Against the pure elements, E_f = 12.324 + (−11.032) = 1.29 ± 0.06 eV. It becomes 1.29 + (0.02) = 1.31 eV when fixed by the rival phases.

#### The Ga-on-Mg antisite, on site Mg2

##### Charge 0

VASP printed this energy after each step of the relaxation, in eV, and then these last iterations.

```
   1 F= -.12128497E+04 E0= -.12128320E+04  d E =-.352951E-01
   1 F= -.12128917E+04 E0= -.12128764E+04  d E =-.121289E+04
   2 F= -.12128969E+04 E0= -.12128813E+04  d E =-.121290E+04
   3 F= -.12128998E+04 E0= -.12128843E+04  d E =-.121290E+04
   1 F= -.12129050E+04 E0= -.12128896E+04  d E =-.307054E-01
   1 F= -.12128910E+04 E0= -.12128765E+04  d E =-.289673E-01
   1 F= -.12129029E+04 E0= -.12128883E+04  d E =-.292785E-01

       N       E                     dE             d eps       ncg     rms          rms(c)
...
DAV:   6    -0.121291910918E+04   -0.28624E-01   -0.51650E-01  5528   0.158E+00    0.793E-01
DAV:   7    -0.121291677015E+04    0.23390E-02   -0.44664E-02  5464   0.463E-01    0.682E-01
DAV:   8    -0.121290643853E+04    0.10332E-01   -0.69830E-03  5296   0.669E-01    0.288E-01
DAV:   9    -0.121290271281E+04    0.37257E-02   -0.13570E-02  5112   0.429E-01    0.194E-01
DAV:  10    -0.121290309855E+04   -0.38574E-03   -0.88011E-03  5152   0.252E-01    0.143E-01
DAV:  11    -0.121290291605E+04    0.18250E-03   -0.86844E-04  4544   0.118E-01
   1 F= -.12129029E+04 E0= -.12128883E+04  d E =-.292785E-01

  free  energy   TOTEN  =     -1212.90291605 eV
  energy  without entropy=    -1212.87363759  energy(sigma->0) =    -1212.88827682
```

It started from PET-MAD's structure, slightly shaken. In 7 steps F fell by 0.05 eV, E0 ended at −1212.8883 eV, and the largest force ended at 0.032 eV/Å.

Its atoms are Mg 1 to 3, Ga 4 to 12 and Ge 13 to 92. These are the relaxed atoms nearest to the defect, and any others that moved far.

| Atom | From the defect (Å) | Offset x, y, z (Å) | Moved (Å) |
|---|---|---|---|
| Ga4 (the defect's) | 0.00 | 0.00 0.00 0.00 | 0.06 |
| Ge79 | 2.54 | 1.03 −2.02 1.15 | 0.09 |
| Ge37 | 2.59 | −0.08 −0.01 −2.59 | 0.03 |
| Ge39 | 2.60 | −2.33 0.01 1.15 | 0.06 |
| Ga11 | 2.92 | 1.10 2.01 −1.80 | 0.04 |
| Ga7 | 2.94 | −2.38 0.00 −1.72 | 0.05 |
| Ga8 | 3.14 | 2.29 0.00 2.15 | 0.03 |
| Ga12 | 3.23 | −1.26 −2.00 2.19 | 0.08 |
| Mg3 | 3.95 | 3.40 −2.01 0.05 | 0.07 |
| Ge77 | 4.74 | 3.45 2.02 −2.55 | 0.03 |
| Ge40 | 5.05 | −0.09 0.01 −5.05 | 0.06 |
| Ge38 | 5.15 | 2.30 0.01 4.61 | 0.04 |
| Ge78 | 5.20 | −1.21 −2.00 4.64 | 0.06 |
| Ge84 | 5.89 | 1.13 −2.00 5.42 | 0.03 |

E_defect − E_perfect = −1212.8883 − (−1206.9693) = −5.919 eV.

With the second sampling of k the same atoms gave this.

```
   1 F= -.12133982E+04 E0= -.12133857E+04  d E =-.249210E-01
```

There the difference is −1213.3857 − (−1207.5051) = −5.881 eV, which is the one used, as that mesh is denser. The error bar is √(0.038² + 0.004²), which is rounded to 0.04 eV.

Against the pure elements, E_f = −5.881 + (−4.028) − (−11.032) = 1.12 ± 0.04 eV. It becomes 1.12 + (−0.49) − (0.02) = 0.61 eV when fixed by the rival phases.

#### The Ga-on-Ge antisite, on site Ge28

##### Charge 0

VASP printed this energy after each step of the relaxation, in eV, and then these last iterations.

```
   1 F= -.12044141E+04 E0= -.12043987E+04  d E =-.307307E-01
   1 F= -.12044508E+04 E0= -.12044355E+04  d E =-.120445E+04
   2 F= -.12044555E+04 E0= -.12044407E+04  d E =-.120446E+04
   3 F= -.12044583E+04 E0= -.12044434E+04  d E =-.120446E+04
   1 F= -.12044592E+04 E0= -.12044447E+04  d E =-.289359E-01

       N       E                     dE             d eps       ncg     rms          rms(c)
...
DAV:   6    -0.120446460099E+04    0.62284E-02   -0.58444E-02  5016   0.589E-01    0.201E-01
DAV:   7    -0.120446224751E+04    0.23535E-02   -0.17588E-02  5632   0.306E-01    0.152E-01
DAV:   8    -0.120445985497E+04    0.23925E-02   -0.25614E-03  5000   0.240E-01    0.582E-02
DAV:   9    -0.120445913138E+04    0.72358E-03   -0.21920E-03  5136   0.191E-01    0.429E-02
DAV:  10    -0.120445924342E+04   -0.11204E-03   -0.34158E-03  4656   0.136E-01    0.528E-02
DAV:  11    -0.120445915655E+04    0.86868E-04   -0.32305E-04  3168   0.578E-02
   1 F= -.12044592E+04 E0= -.12044447E+04  d E =-.289359E-01

  free  energy   TOTEN  =     -1204.45915655 eV
  energy  without entropy=    -1204.43022064  energy(sigma->0) =    -1204.44468860
```

It started from PET-MAD's structure, slightly shaken. In 5 steps F fell by 0.05 eV, E0 ended at −1204.4447 eV, and the largest force ended at 0.027 eV/Å.

Its atoms are Mg 1 to 4, Ga 5 to 13 and Ge 14 to 92. These are the relaxed atoms nearest to the defect, and any others that moved far.

| Atom | From the defect (Å) | Offset x, y, z (Å) | Moved (Å) |
|---|---|---|---|
| Ga9 (the defect's) | 0.00 | 0.00 0.00 0.00 | 0.02 |
| Ge42 | 2.43 | 2.31 0.00 −0.76 | 0.03 |
| Ge82 | 2.44 | −1.14 −2.02 −0.77 | 0.01 |
| Ge38 | 2.44 | 0.00 −0.01 2.44 | 0.01 |
| Ge76 | 3.97 | −1.17 −2.01 −3.21 | 0.03 |
| Ge37 | 3.98 | 2.35 0.01 −3.21 | 0.02 |
| Ge80 | 4.01 | −3.46 −2.01 −0.04 | 0.06 |
| Ga7 | 4.01 | −2.32 −0.01 3.27 | 0.01 |
| Ga12 | 4.03 | 1.16 2.00 3.30 | 0.03 |
| Ge81 | 4.64 | 1.17 −2.01 −4.02 | 0.02 |
| Ge41 | 4.67 | −2.32 0.00 −4.05 | 0.02 |
| Ge77 | 4.70 | 3.48 2.01 2.43 | 0.03 |
| Mg2 | 5.03 | 0.00 0.00 5.03 | 0.01 |
| Mg4 | 6.43 | 3.49 2.02 5.02 | 0.02 |

E_defect − E_perfect = −1204.4447 − (−1206.9693) = 2.525 eV.

With the second sampling of k the same atoms gave this.

```
   1 F= -.12049270E+04 E0= -.12049123E+04  d E =-.293372E-01
```

There the difference is −1204.9123 − (−1207.5051) = 2.593 eV, which is the one used, as that mesh is denser. The error bar is √(0.068² + 0.001²), which is rounded to 0.07 eV.

Against the pure elements, E_f = 2.593 − (−11.032) + (−13.784) = −0.16 ± 0.07 eV. It becomes −0.16 − (0.02) + (0.02) = −0.16 eV when fixed by the rival phases.

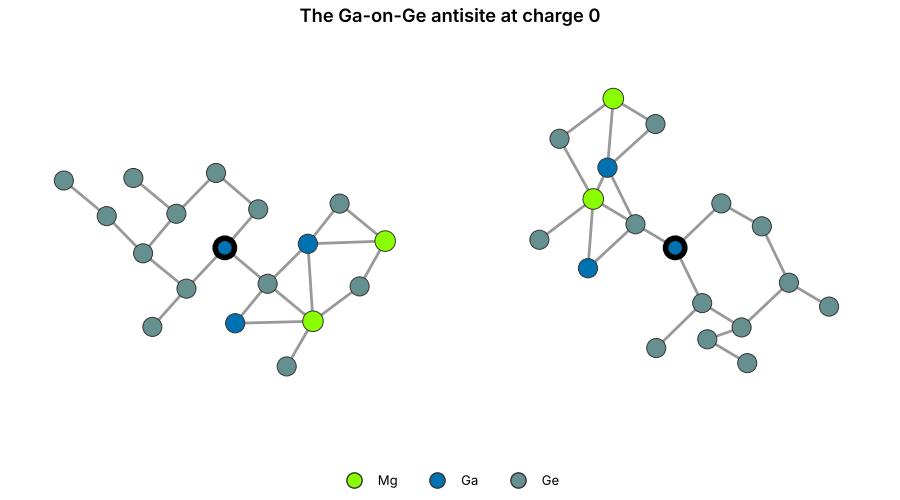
The relaxed atoms within 7.0 Å of the Ga-on-Ge antisite at charge 0, in two views. The defect's own atom has a thick black ring. No atom here has moved over 0.1 Å.

#### The Ge vacancy, on site Ge27

##### Charge 0

VASP printed this energy after each step of the relaxation, in eV, and then these last iterations.

```
   1 F= -.11924494E+04 E0= -.11924325E+04  d E =-.337427E-01
   1 F= -.11924958E+04 E0= -.11924779E+04  d E =-.119250E+04
   2 F= -.11925148E+04 E0= -.11924976E+04  d E =-.119251E+04
   3 F= -.11925202E+04 E0= -.11925032E+04  d E =-.119252E+04
   4 F= -.11925224E+04 E0= -.11925054E+04  d E =-.119252E+04
   5 F= -.11925232E+04 E0= -.11925065E+04  d E =-.119252E+04
   6 F= -.11925248E+04 E0= -.11925080E+04  d E =-.119252E+04
   7 F= -.11925252E+04 E0= -.11925083E+04  d E =-.119253E+04
   8 F= -.11925274E+04 E0= -.11925105E+04  d E =-.119253E+04
   1 F= -.11925280E+04 E0= -.11925113E+04  d E =-.334151E-01

       N       E                     dE             d eps       ncg     rms          rms(c)
...
DAV:   6    -0.119253717754E+04    0.17551E-01   -0.11078E-01  4776   0.831E-01    0.266E-01
DAV:   7    -0.119253257319E+04    0.46043E-02   -0.36290E-02  5312   0.465E-01    0.143E-01
DAV:   8    -0.119252858511E+04    0.39881E-02   -0.60656E-03  5760   0.361E-01    0.729E-02
DAV:   9    -0.119252752028E+04    0.10648E-02   -0.48633E-03  5008   0.282E-01    0.564E-02
DAV:  10    -0.119252802959E+04   -0.50931E-03   -0.76058E-03  4416   0.154E-01    0.744E-02
DAV:  11    -0.119252802061E+04    0.89780E-05   -0.58745E-04  3576   0.509E-02
   1 F= -.11925280E+04 E0= -.11925113E+04  d E =-.334151E-01

  free  energy   TOTEN  =     -1192.52802061 eV
  energy  without entropy=    -1192.49460547  energy(sigma->0) =    -1192.51131304
```

It started from PET-MAD's structure, slightly shaken. In 10 steps F fell by 0.08 eV, E0 ended at −1192.5113 eV, and the largest force ended at 0.052 eV/Å.

Its atoms are Mg 1 to 4, Ga 5 to 12 and Ge 13 to 91. These are the relaxed atoms nearest to the defect, and any others that moved far.

| Atom | From the defect (Å) | Offset x, y, z (Å) | Moved (Å) |
|---|---|---|---|
| Mg2 | 1.95 | 1.71 −0.03 −0.93 | 0.67 |
| Mg4 | 2.33 | −0.75 1.99 −0.94 | 0.48 |
| Ga12 | 2.54 | 1.28 1.99 0.93 | 0.11 |
| Ga8 | 2.69 | −2.54 −0.02 0.89 | 0.22 |
| Ga7 | 2.90 | −0.15 −0.03 −2.89 | 0.16 |
| Ge78 | 3.95 | −3.40 1.99 −0.26 | 0.27 |
| Ge38 | 4.01 | −2.23 −0.03 3.34 | 0.11 |
| Ge77 | 4.12 | 1.30 1.99 3.37 | 0.14 |
| Ge43 | 4.16 | 0.11 −0.02 4.15 | 0.12 |
| Ge37 | 4.27 | 2.22 −0.03 −3.64 | 0.16 |
| Ge76 | 4.39 | −1.28 1.99 −3.70 | 0.13 |
| Ga11 | 4.86 | 3.42 1.99 −2.82 | 0.15 |
| Ge83 | 5.74 | −3.37 1.99 4.19 | 0.12 |
| Ge39 | 6.51 | 2.28 0.00 −6.10 | 0.12 |

E_defect − E_perfect = −1192.5113 − (−1206.9693) = 14.458 eV.

With the second sampling of k the same atoms gave this.

```
   1 F= -.11930013E+04 E0= -.11929839E+04  d E =-.347847E-01
```

There the difference is −1192.9840 − (−1207.5051) = 14.521 eV, which is the one used, as that mesh is denser. The error bar is √(0.063² + 0.001²), which is rounded to 0.07 eV.

Against the pure elements, E_f = 14.521 + (−13.784) = 0.74 ± 0.07 eV. It becomes 0.74 + (0.02) = 0.75 eV when fixed by the rival phases.

#### The Ge-on-Mg antisite, on site Mg2

##### Charge 0

VASP printed this energy after each step of the relaxation, in eV, and then these last iterations.

```
   1 F= -.12149828E+04 E0= -.12149675E+04  d E =-.305763E-01
   1 F= -.12150323E+04 E0= -.12150163E+04  d E =-.121503E+04
   2 F= -.12150403E+04 E0= -.12150247E+04  d E =-.121504E+04
   3 F= -.12150456E+04 E0= -.12150297E+04  d E =-.121505E+04
   4 F= -.12150481E+04 E0= -.12150326E+04  d E =-.121505E+04
   5 F= -.12150498E+04 E0= -.12150343E+04  d E =-.121505E+04
   6 F= -.12150511E+04 E0= -.12150356E+04  d E =-.121505E+04
   7 F= -.12150517E+04 E0= -.12150362E+04  d E =-.121505E+04
   1 F= -.12150522E+04 E0= -.12150367E+04  d E =-.310869E-01

       N       E                     dE             d eps       ncg     rms          rms(c)
...
DAV:   5    -0.121505683436E+04    0.14475E-01   -0.24743E-02  5544   0.549E-01    0.172E-01
DAV:   6    -0.121505372203E+04    0.31123E-02   -0.17645E-02  4880   0.337E-01    0.118E-01
DAV:   7    -0.121505282307E+04    0.89896E-03   -0.68584E-03  5400   0.208E-01    0.768E-02
DAV:   8    -0.121505250985E+04    0.31322E-03   -0.23239E-03  4736   0.124E-01    0.550E-02
DAV:   9    -0.121505232291E+04    0.18693E-03   -0.54867E-04  3920   0.856E-02    0.300E-02
DAV:  10    -0.121505221701E+04    0.10590E-03   -0.21263E-04  3280   0.760E-02
   1 F= -.12150522E+04 E0= -.12150367E+04  d E =-.310869E-01

  free  energy   TOTEN  =     -1215.05221701 eV
  energy  without entropy=    -1215.02113009  energy(sigma->0) =    -1215.03667355
```

It started from PET-MAD's structure, slightly shaken. In 9 steps F fell by 0.07 eV, E0 ended at −1215.0367 eV, and the largest force ended at 0.016 eV/Å.

Its atoms are Mg 1 to 3, Ga 4 to 11 and Ge 12 to 92. These are the relaxed atoms nearest to the defect, and any others that moved far.

| Atom | From the defect (Å) | Offset x, y, z (Å) | Moved (Å) |
|---|---|---|---|
| Ge12 (the defect's) | 0.00 | 0.00 0.00 0.00 | 0.12 |
| Ge79 | 2.60 | 1.03 2.01 1.28 | 0.09 |
| Ge37 | 2.61 | −0.16 −0.03 −2.60 | 0.05 |
| Ge39 | 2.65 | −2.39 −0.01 1.14 | 0.07 |
| Ga10 | 2.93 | 1.06 1.99 −1.88 | 0.12 |
| Ga6 | 3.00 | −2.46 −0.02 −1.72 | 0.04 |
| Ga7 | 3.18 | 2.28 0.00 2.21 | 0.10 |
| Ga11 | 3.25 | −1.33 2.01 2.19 | 0.07 |
| Mg3 | 3.89 | 3.33 2.01 0.04 | 0.06 |
| Ge77 | 4.72 | 3.41 1.99 −2.59 | 0.05 |
| Ge40 | 5.08 | −0.09 −0.01 −5.08 | 0.07 |
| Ge38 | 5.15 | 2.19 −0.01 4.66 | 0.07 |
| Ge78 | 5.23 | −1.32 2.01 4.65 | 0.07 |
| Ge84 | 5.90 | 1.02 2.01 5.45 | 0.06 |

E_defect − E_perfect = −1215.0367 − (−1206.9693) = −8.067 eV.

With the second sampling of k the same atoms gave this.

```
   1 F= -.12155334E+04 E0= -.12155233E+04  d E =-.202702E-01
```

There the difference is −1215.5233 − (−1207.5051) = −8.018 eV, which is the one used, as that mesh is denser. The error bar is √(0.049² + 0.000²), which is rounded to 0.05 eV.

Against the pure elements, E_f = −8.018 + (−4.028) − (−13.784) = 1.74 ± 0.05 eV. It becomes 1.74 + (−0.49) − (0.02) = 1.23 eV when fixed by the rival phases.

#### The Ge-on-Ga antisite, on site Ga3

##### Charge 0

VASP printed this energy after each step of the relaxation, in eV, and then these last iterations.

```
   1 F= -.12089077E+04 E0= -.12088851E+04  d E =-.452556E-01
   1 F= -.12089533E+04 E0= -.12089344E+04  d E =-.120895E+04
   2 F= -.12089814E+04 E0= -.12089624E+04  d E =-.120898E+04
   3 F= -.12090110E+04 E0= -.12089931E+04  d E =-.120901E+04
   4 F= -.12090217E+04 E0= -.12090046E+04  d E =-.120902E+04
   5 F= -.12090327E+04 E0= -.12090152E+04  d E =-.120903E+04
   6 F= -.12090349E+04 E0= -.12090173E+04  d E =-.120903E+04
   7 F= -.12090353E+04 E0= -.12090177E+04  d E =-.120904E+04
   1 F= -.12090359E+04 E0= -.12090182E+04  d E =-.354331E-01

       N       E                     dE             d eps       ncg     rms          rms(c)
...
DAV:   4    -0.120904584826E+04    0.75248E-02   -0.42217E-02  4824   0.552E-01    0.191E-01
DAV:   5    -0.120903862609E+04    0.72222E-02   -0.11342E-02  5576   0.449E-01    0.996E-02
DAV:   6    -0.120903653527E+04    0.20908E-02   -0.64169E-03  4944   0.301E-01    0.698E-02
DAV:   7    -0.120903605501E+04    0.48026E-03   -0.50462E-03  5104   0.201E-01    0.592E-02
DAV:   8    -0.120903601563E+04    0.39378E-04   -0.27770E-03  4568   0.126E-01    0.517E-02
DAV:   9    -0.120903590899E+04    0.10664E-03   -0.33214E-04  3192   0.837E-02
   1 F= -.12090359E+04 E0= -.12090182E+04  d E =-.354331E-01

  free  energy   TOTEN  =     -1209.03590899 eV
  energy  without entropy=    -1209.00047588  energy(sigma->0) =    -1209.01819244
```

It started from PET-MAD's structure, slightly shaken. In 9 steps F fell by 0.13 eV, E0 ended at −1209.0182 eV, and the largest force ended at 0.011 eV/Å.

Its atoms are Mg 1 to 4, Ga 5 to 11 and Ge 12 to 92. These are the relaxed atoms nearest to the defect, and any others that moved far.

| Atom | From the defect (Å) | Offset x, y, z (Å) | Moved (Å) |
|---|---|---|---|
| Ge12 (the defect's) | 0.00 | 0.00 0.00 0.00 | 0.14 |
| Ge37 | 2.49 | 2.38 −0.01 −0.73 | 0.05 |
| Ge77 | 2.49 | −1.23 2.02 −0.80 | 0.18 |
| Mg4 | 2.89 | −0.73 −2.00 1.95 | 0.35 |
| Mg2 | 2.91 | 2.19 0.00 1.92 | 0.23 |
| Ge39 | 3.59 | 0.16 0.02 3.58 | 0.53 |
| Ge80 | 3.97 | −1.09 −2.02 −3.24 | 0.11 |
| Ge40 | 3.99 | 2.41 0.00 −3.18 | 0.05 |
| Ga10 | 4.03 | 3.49 2.01 0.17 | 0.10 |
| Ge42 | 4.60 | −2.26 0.00 −4.01 | 0.09 |
| Ga7 | 4.61 | −2.27 0.00 4.01 | 0.03 |
| Ge82 | 4.62 | 1.25 −2.01 −3.97 | 0.04 |
| Ga11 | 4.82 | 1.46 −2.00 4.13 | 0.24 |
| Ge79 | 4.82 | −3.29 2.01 2.89 | 0.20 |

E_defect − E_perfect = −1209.0182 − (−1206.9693) = −2.049 eV.

With the second sampling of k the same atoms gave this.

```
   1 F= -.12095552E+04 E0= -.12095422E+04  d E =-.260047E-01
```

There the difference is −1209.5422 − (−1207.5051) = −2.037 eV, which is the one used, as that mesh is denser. The error bar is √(0.012² + 0.000²), which is rounded to 0.01 eV.

Against the pure elements, E_f = −2.037 + (−11.032) − (−13.784) = 0.71 ± 0.01 eV. It becomes 0.71 + (0.02) − (0.02) = 0.71 eV when fixed by the rival phases.

### All the formation energies

| Defect | fixed by the rival phases (eV) | Error bar (eV) |
|---|---|---|
| Mg vacancy | −0.02 | 0.05 |
| Mg-on-Ga antisite | 0.59 | 0.06 |
| Mg-on-Ge antisite | 1.25 | 0.05 |
| Ga vacancy | 1.31 | 0.06 |
| Ga-on-Mg antisite | 0.61 | 0.04 |
| Ga-on-Ge antisite | −0.16 | 0.07 |
| Ge vacancy | 0.75 | 0.07 |
| Ge-on-Mg antisite | 1.23 | 0.05 |
| Ge-on-Ga antisite | 0.71 | 0.01 |

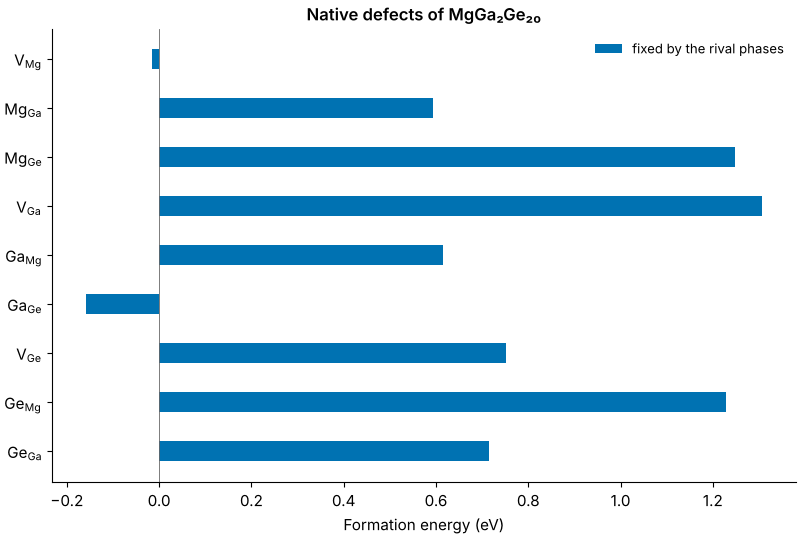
Each defect's formation energy at the chemical potentials that the neighbouring phases fix. V is a vacancy. A pair of elements is an atom of the first on a site of the second.

### Disorder that keeps the composition

A set of defects that keeps the composition has an energy that depends on no chemical potential. Its members are far apart. In its error bar their changes with k add with their signs.

| Set | Defects | Their E_f against the pure elements (eV) | Sum (eV) | For each defect (eV) |
|---|---|---|---|---|
| Ga–Ge exchange | Ga-on-Ge antisite, Ge-on-Ga antisite | (−0.16) + (0.71) | 0.56 ± 0.09 | 0.28 |
| Mg–Ga exchange | Mg-on-Ga antisite, Ga-on-Mg antisite | (0.08) + (1.12) | 1.21 ± 0.10 | 0.60 |
| Schottky set | 2 × Ga vacancy, 20 × Ge vacancy, Mg vacancy | 2 × (1.29) + 20 × (0.74) + (0.48), with 23 atoms returned to the crystal at −0.007 each | 17.64 ± 1.44 | 0.77 |
| Mg–Ge exchange | Mg-on-Ge antisite, Ge-on-Mg antisite | (0.74) + (1.74) | 2.48 ± 0.10 | 1.24 |

### Limits

The supercell has 92 atoms, and no larger one was tried. Each kind was calculated on one site, from one start. Clusters and impurities are left out, so the cheapest defect is only that among defects of single atoms. The error bars cover the k-points, and the unfinished relaxation, and leave out the cell's size, the functional and any lower minimum that no start found. Only one of the polymorph's orderings was used, and it stands for orderings with 69% of the weight at 300 K.
